# Simulated properties of SrNb5Pt3, polymorph F1

SrNb5Pt3 is treated as an alloy, with no charges. A structure search gave the polymorphs and their orderings their names. “The learned potential” is the interatomic potential of that search. PET-MAD and PET-OMat are open learned potentials, and are named wherever they're used. Our DFT code, like VASP, is a plane-wave DFT code. These logs supplement a report on the compound, whose other calculations supply the inputs that aren't derived here.

F1-1, one ordering of polymorph F1, as relaxed in r²SCAN+rVV10 with no U, in fractional coordinates:
P1; a 6.431, b 6.688, c 15.775, α 83.9, β 84.1, γ 90.0
Sr 0.774 0.277 0.890
Sr 0.279 0.277 0.890
Sr 0.777 0.777 0.890
Sr 0.276 0.777 0.890
Nb 0.120 0.114 0.542
Nb 0.837 0.336 0.647
Nb 0.219 0.216 0.135
Nb 0.940 0.442 0.236
Nb 0.178 0.167 0.330
Nb 0.607 0.114 0.542
Nb 0.336 0.339 0.653
Nb 0.712 0.216 0.134
Nb 0.655 0.167 0.330
Nb 0.389 0.389 0.440
Nb 0.112 0.615 0.537
Nb 0.837 0.840 0.647
Nb 0.210 0.718 0.126
Nb 0.940 0.940 0.236
Nb 0.151 0.665 0.340
Nb 0.618 0.615 0.537
Nb 0.336 0.834 0.652
Nb 0.725 0.718 0.126
Nb 0.677 0.665 0.340
Nb 0.389 0.890 0.440
Pt 0.062 0.064 0.739
Pt 0.989 0.475 0.039
Pt 0.889 0.359 0.440
Pt 0.566 0.063 0.739
Pt 0.489 0.492 0.041
Pt 0.440 0.477 0.237
Pt 0.057 0.566 0.738
Pt 0.990 0.004 0.039
Pt 0.889 0.920 0.440
Pt 0.572 0.567 0.738
Pt 0.488 0.987 0.041
Pt 0.440 0.904 0.236
Sr has 6 to 10 neighbours at 3.19–3.35 Å (uncounted ones from 3.31); Nb has 8 to 14 neighbours at 2.69–3.71 Å (uncounted ones from 3.07); Pt has 8 to 13 neighbours at 2.69–3.35 Å (uncounted ones from 3.06).

A calculation below may use another cell or other axes, or relax the structure again.

## Elastic constants of SrNb5Pt3, polymorph F1

The elastic tensor says how hard the crystal is to deform in each way, and so whether it is mechanically stable, how stiff a polycrystal or a film of it would be, and how fast sound travels in it. It is found here by straining the cell a little, relaxing the atoms and reading the stress.

The values are for this polymorph's structure F1-1.

### The set-up

The calculations are in VASP, with the projector augmented-wave method, plane waves up to 600 eV and r²SCAN+rVV10. The cell has 36 atoms, and its k-mesh is 7×6×3, centred on Γ. Since it is treated as a metal, as this cell has no gap at rest in this functional without spin polarisation, the levels are filled by linear tetrahedra, without Blöchl's correction and ignoring SIGMA, and the strains are twice the usual ones. Both lessen the swing of the shear constants with the mesh. There is no spin polarisation or spin–orbit coupling. Every distorted cell keeps that mesh and the same Fourier grids, of which the finer is 96×96×240, so that the errors of the grids cancel between cells. VASP calculates one fixed geometry at a time, which is called a point, and a quasi-Newton optimiser outside it moves the atoms between points, with a first guess at the curvatures that it corrects as it goes. The first point of a run starts from rough orbitals in PBE.

These settings move the minimum a little, so the cell was relaxed again, from where an earlier relaxation had ended, and then the atoms alone. The points' volumes were 671.05, 671.05, 671.05, 671.10, 671.16, 671.16, 671.16, 671.16, 671.16, 671.16, 671.16, 671.16, 671.16, 671.16, 671.16, 671.16 and 671.16 Å³. A soft crystal's stress depends strongly on where its atoms sit, so the limit on forces is 3 meV/Å, or 6 after eight points. VASP's input for the last of these points was:

```
ENCUT = 600
PREC = Normal
LASPH = True
GGA_COMPAT = False
LMAXMIX = 6
LREAL = False
ISIF = 2
ALGO = Normal
EDIFF = 1.8e-06
NELM = 100
NELMIN = 14
NBANDS = 291
ISMEAR = -4
SIGMA = 0.03
NGXF = 96
NGYF = 96
NGZF = 240
NGX = 40
NGY = 48
NGZ = 100
AMIX = 0.4
AMIX_MAG = 0.6
BMIX_MAG = 0.3
AMIN = 0.1
METAGGA = R2SCAN
LUSE_VDW = True
IVDW_NL = 2
BPARAM = 11.95
CPARAM = 0.0093
```

The run was last resumed at point 10, which starts the electrons afresh. There they settled in these cycles, whose columns are the step, the energy in eV, its change, the change of the band energy, the number of evaluations, and the residuals of the orbitals and of the density:

```
DAV:   1    -0.220291694963E+04   -0.22029E+04   -0.30946E+03 66220   0.146E+02    0.247E+02
DAV:   2    -0.516208883791E+04   -0.29592E+04   -0.63414E+04 66430   0.247E+02    0.147E+03
DAV:   3    -0.446710438519E+04    0.69498E+03   -0.96176E+03 57060   0.292E+02    0.632E+02
DAV:   4    -0.105188733857E+04    0.34152E+04   -0.44169E+03 63660   0.157E+02    0.380E+02
DAV:   5    -0.111249891666E+04   -0.60612E+02   -0.53035E+03 56700   0.108E+02    0.200E+02
DAV:   6    -0.126881167843E+04   -0.15631E+03   -0.20614E+03 58420   0.842E+01    0.114E+02
DAV:   7    -0.124740471670E+04    0.21407E+02   -0.29443E+02 58450   0.294E+01    0.844E+01
DAV:   8    -0.124583676875E+04    0.15679E+01   -0.77556E+01 57410   0.225E+01    0.694E+01
DAV:   9    -0.123772117398E+04    0.81156E+01   -0.48828E+01 59140   0.159E+01    0.553E+01
DAV:  10    -0.122732069790E+04    0.10400E+02   -0.35850E+01 61150   0.137E+01    0.448E+01
DAV:  11    -0.122976023608E+04   -0.24395E+01   -0.22166E+01 59990   0.144E+01    0.326E+01
DAV:  12    -0.122565877187E+04    0.41015E+01   -0.14876E+01 55740   0.102E+01    0.325E+01
DAV:  13    -0.122566030891E+04   -0.15370E-02   -0.52341E+00 59410   0.584E+00    0.295E+01
DAV:  14    -0.122576634674E+04   -0.10604E+00   -0.13724E+00 59550   0.294E+00    0.283E+01
DAV:  15    -0.122587755164E+04   -0.11120E+00   -0.58858E-01 61090   0.176E+00    0.276E+01
DAV:  16    -0.122559410119E+04    0.28345E+00   -0.39402E-01 61200   0.179E+00    0.243E+01
DAV:  17    -0.122551630860E+04    0.77793E-01   -0.27211E-01 61420   0.137E+00    0.217E+01
DAV:  18    -0.122540594557E+04    0.11036E+00   -0.19014E-01 60930   0.104E+00    0.191E+01
DAV:  19    -0.122541581547E+04   -0.98699E-02   -0.33603E-02 52790   0.462E-01    0.189E+01
DAV:  20    -0.122539295995E+04    0.22856E-01   -0.15960E-02 61330   0.357E-01    0.191E+01
DAV:  21    -0.122543298358E+04   -0.40024E-01   -0.22913E-02 61860   0.447E-01    0.194E+01
DAV:  22    -0.122540047362E+04    0.32510E-01   -0.11726E-02 61340   0.316E-01    0.192E+01
DAV:  23    -0.122536967654E+04    0.30797E-01   -0.11346E-01 61680   0.953E-01    0.201E+01
DAV:  24    -0.122539301119E+04   -0.23335E-01   -0.30141E-02 57270   0.437E-01    0.213E+01
DAV:  25    -0.122538927724E+04    0.37339E-02   -0.19033E-02 55640   0.322E-01    0.216E+01
DAV:  26    -0.122535518125E+04    0.34096E-01   -0.30984E-02 55940   0.414E-01    0.209E+01
DAV:  27    -0.122536820235E+04   -0.13021E-01   -0.52913E-02 52070   0.564E-01    0.209E+01
DAV:  28    -0.122538697283E+04   -0.18770E-01   -0.10906E-02 58950   0.313E-01    0.217E+01
DAV:  29    -0.122541779659E+04   -0.30824E-01   -0.16504E-02 52030   0.336E-01    0.232E+01
DAV:  30    -0.122547338034E+04   -0.55584E-01   -0.32512E-02 58230   0.490E-01    0.262E+01
DAV:  31    -0.122548113782E+04   -0.77575E-02   -0.32050E-03 58420   0.144E-01    0.272E+01
DAV:  32    -0.122547791754E+04    0.32203E-02   -0.16759E-04 54910   0.469E-02    0.271E+01
DAV:  33    -0.122547600300E+04    0.19145E-02   -0.52578E-04 59820   0.507E-02    0.269E+01
DAV:  34    -0.122544473552E+04    0.31267E-01   -0.13415E-02 50660   0.269E-01    0.262E+01
DAV:  35    -0.122539095544E+04    0.53780E-01   -0.41263E-02 52990   0.528E-01    0.240E+01
DAV:  36    -0.122536160940E+04    0.29346E-01   -0.25336E-02 55460   0.389E-01    0.219E+01
DAV:  37    -0.122534483412E+04    0.16775E-01   -0.80177E-03 57800   0.242E-01    0.207E+01
DAV:  38    -0.122533399209E+04    0.10842E-01   -0.72038E-03 54650   0.212E-01    0.200E+01
DAV:  39    -0.122529723053E+04    0.36762E-01   -0.18769E-01 51730   0.121E+00    0.165E+01
DAV:  40    -0.122529447000E+04    0.27605E-02   -0.19120E-02 60320   0.368E-01    0.155E+01
DAV:  41    -0.122529711779E+04   -0.26478E-02   -0.99325E-03 52090   0.262E-01    0.154E+01
DAV:  42    -0.122527704770E+04    0.20070E-01   -0.13431E-02 58680   0.282E-01    0.141E+01
DAV:  43    -0.122526096946E+04    0.16078E-01   -0.19962E-02 57090   0.319E-01    0.122E+01
DAV:  44    -0.122525787423E+04    0.30952E-02   -0.11262E-02 60910   0.281E-01    0.108E+01
DAV:  45    -0.122525643921E+04    0.14350E-02   -0.26767E-03 52730   0.126E-01    0.998E+00
DAV:  46    -0.122525531010E+04    0.11291E-02   -0.19252E-03 59900   0.942E-02    0.897E+00
DAV:  47    -0.122528007240E+04   -0.24762E-01   -0.20251E-01 52670   0.120E+00    0.477E+00
DAV:  48    -0.122526345501E+04    0.16617E-01   -0.28165E-02 52600   0.543E-01    0.390E+00
DAV:  49    -0.122525766866E+04    0.57864E-02   -0.10640E-02 57290   0.316E-01    0.266E+00
DAV:  50    -0.122525327687E+04    0.43918E-02   -0.55489E-03 56260   0.224E-01    0.283E+00
DAV:  51    -0.122524974070E+04    0.35362E-02   -0.51728E-03 55720   0.188E-01    0.254E+00
DAV:  52    -0.122524774231E+04    0.19984E-02   -0.61809E-03 53770   0.215E-01    0.217E+00
DAV:  53    -0.122524769838E+04    0.43934E-04   -0.10440E-03 57000   0.848E-02    0.148E+00
DAV:  54    -0.122524767722E+04    0.21156E-04   -0.70008E-04 54520   0.787E-02    0.755E-01
DAV:  55    -0.122524771942E+04   -0.42204E-04   -0.42037E-04 56660   0.613E-02    0.383E-01
DAV:  56    -0.122524761712E+04    0.10230E-03   -0.17926E-04 52130   0.385E-02    0.286E-01
DAV:  57    -0.122524770527E+04   -0.88149E-04   -0.34838E-04 58690   0.580E-02    0.505E-01
DAV:  58    -0.122524758453E+04    0.12074E-03   -0.27540E-04 51910   0.478E-02    0.494E-01
DAV:  59    -0.122524761053E+04   -0.25993E-04   -0.36762E-05 52600   0.187E-02    0.534E-01
DAV:  60    -0.122524757170E+04    0.38828E-04   -0.56254E-05 51570   0.228E-02    0.372E-01
DAV:  61    -0.122524756897E+04    0.27319E-05   -0.87637E-06 37660   0.861E-03    0.288E-01
DAV:  62    -0.122524755599E+04    0.12981E-04   -0.36756E-05 52860   0.159E-02    0.207E-01
DAV:  63    -0.122524755512E+04    0.86757E-06   -0.22318E-06 21790   0.632E-03
```

For each point the next listing has VASP's last cycle, its energy in eV and its stress, and then the largest force. The stress is in kbar, in the order xx, yy, zz, xy, yz, zx, and is positive in compression. Below, stresses are multiplied by −0.1, to be in GPa and positive in tension, and are put in the order xx, yy, zz, yz, xz, xy.

```
point 1
DAV:  57    -0.122524401161E+04    0.10771E-05   -0.88866E-06 37544   0.941E-03
   1 F= -.12252440E+04 E0= -.12252440E+04  d E =0.000000E+00
  in kB      -8.79371    -6.33848    -5.63106    -0.13200     0.00030    -0.01374
  largest force 89.0 meV/Å
point 2
DAV:  45    -0.122524402654E+04   -0.11398E-05   -0.11010E-05 39820   0.889E-03
   1 F= -.12252440E+04 E0= -.12252440E+04  d E =0.000000E+00
  in kB      -8.70034    -6.28287    -5.43489    -0.13383     0.00088    -0.01421
  largest force 89.7 meV/Å
point 3
DAV:  45    -0.122524403093E+04    0.15948E-05   -0.13491E-05 45130   0.936E-03
   1 F= -.12252440E+04 E0= -.12252440E+04  d E =0.000000E+00
  in kB      -8.67118    -6.26467    -5.36716    -0.13356     0.00118    -0.01449
  largest force 89.1 meV/Å
point 4
DAV:  13    -0.122524693563E+04   -0.33889E-06   -0.11082E-05 39980   0.105E-02
   1 F= -.12252469E+04 E0= -.12252469E+04  d E =0.000000E+00
  in kB      -6.85905    -7.75954    -8.34851    -0.01908    -0.00889    -0.01917
  largest force 27.5 meV/Å
point 5
DAV:  10    -0.122524745922E+04   -0.17768E-05   -0.15925E-05 47750   0.117E-02
   1 F= -.12252475E+04 E0= -.12252475E+04  d E =0.000000E+00
  in kB      -7.64053    -7.63586    -7.77427     0.00383     0.00029     0.00136
  largest force 9.2 meV/Å
point 6
DAV:   5    -0.122524746051E+04    0.17807E-05   -0.72009E-06 28450   0.107E-02
   1 F= -.12252475E+04 E0= -.12252475E+04  d E =0.000000E+00
  in kB      -7.57699    -7.61359    -7.76257     0.00142    -0.00058    -0.00006
  largest force 20.4 meV/Å
point 7
DAV:  10    -0.122524742637E+04   -0.68449E-06   -0.10689E-05 41400   0.968E-03
   1 F= -.12252474E+04 E0= -.12252474E+04  d E =0.000000E+00
  in kB      -7.63170    -7.78287    -7.73017     0.01711     0.00709     0.01731
  largest force 17.6 meV/Å
point 8
DAV:   9    -0.122524754336E+04   -0.57349E-07   -0.37076E-06 28530   0.829E-03
   1 F= -.12252475E+04 E0= -.12252475E+04  d E =0.000000E+00
  in kB      -7.56879    -7.66270    -7.69901     0.00807     0.00455     0.00957
  largest force 9.6 meV/Å
point 9
DAV:  16    -0.122521771720E+04   -0.99243E-06   -0.18776E-06 28300   0.505E-03
   1 F= -.12252177E+04 E0= -.12252177E+04  d E =0.000000E+00
  in kB      -6.52789    -5.73101    -8.51270    -0.24335    -0.04099    -0.21689
  largest force 293.9 meV/Å
point 10
DAV:  63    -0.122524755512E+04    0.86757E-06   -0.22318E-06 21790   0.632E-03
   1 F= -.12252476E+04 E0= -.12252476E+04  d E =0.000000E+00
  in kB      -7.48725    -7.58904    -7.60029     0.00831     0.00437     0.00989
  largest force 6.7 meV/Å
point 11
DAV:  10    -0.122524753008E+04   -0.15282E-06   -0.16317E-06 25130   0.451E-03
   1 F= -.12252475E+04 E0= -.12252475E+04  d E =0.000000E+00
  in kB      -7.61611    -7.65833    -7.78958     0.00300     0.00059    -0.00027
  largest force 7.8 meV/Å
point 12
DAV:  14    -0.122524754463E+04   -0.84634E-07   -0.10404E-07 21120   0.115E-03
   1 F= -.12252475E+04 E0= -.12252475E+04  d E =0.000000E+00
  in kB      -7.60093    -7.65750    -7.76748     0.00492    -0.00256    -0.00385
  largest force 4.3 meV/Å
point 13
DAV:  14    -0.122524414337E+04    0.12451E-05   -0.60588E-06 32830   0.104E-02
   1 F= -.12252441E+04 E0= -.12252441E+04  d E =0.000000E+00
  in kB      -7.30478    -7.72928    -7.37027     0.05593    -0.05354    -0.05843
  largest force 139.6 meV/Å
point 14
DAV:  14    -0.122524755223E+04    0.84004E-06   -0.78543E-06 38320   0.103E-02
   1 F= -.12252476E+04 E0= -.12252476E+04  d E =0.000000E+00
  in kB      -7.56287    -7.63497    -7.72451     0.00551    -0.00489    -0.00627
  largest force 5.2 meV/Å
point 15
DAV:  14    -0.122524755015E+04    0.12617E-07   -0.58789E-08 21120   0.821E-04
   1 F= -.12252476E+04 E0= -.12252476E+04  d E =0.000000E+00
  in kB      -7.55912    -7.64988    -7.71381     0.00882    -0.00781    -0.00973
  largest force 6.6 meV/Å
point 16
DAV:  14    -0.122524755719E+04   -0.59255E-07   -0.77093E-08 21120   0.908E-04
   1 F= -.12252476E+04 E0= -.12252476E+04  d E =0.000000E+00
  in kB      -7.56629    -7.64933    -7.72233     0.00647    -0.00232    -0.00300
  largest force 4.4 meV/Å
point 17
DAV:  14    -0.122524755726E+04   -0.44820E-08   -0.10901E-08 21120   0.263E-04
   1 F= -.12252476E+04 E0= -.12252476E+04  d E =0.000000E+00
  in kB      -7.57123    -7.65405    -7.72718     0.00646    -0.00272    -0.00340
  largest force 4.0 meV/Å
```

The last point's cell, and its atoms' positions in Å and forces in eV/Å, follow. The atoms are in the order 4 Sr, 20 Nb and 12 Pt.

```
  volume of cell :      671.16
      direct lattice vectors                 reciprocal lattice vectors
     6.419731500 -0.000704700 -0.000208200     0.155769237  0.000016941 -0.016002639
    -0.000707500  6.691933500  0.000197500     0.000015884  0.149434117 -0.016006527
     1.604781300  1.673240100 15.622667200     0.000002076 -0.000001889  0.064009546

 POSITION                                       TOTAL-FORCE (eV/Angst)
 -----------------------------------------------------------------------------------
      6.39850      3.34262     13.91228        -0.000261      0.000209      0.000661
      3.21882      3.34554     13.91119         0.000251      0.000013      0.000747
      6.41354      6.69064     13.91342         0.000416     -0.000127      0.000671
      3.20294      6.68573     13.91072        -0.000418      0.000101      0.000680
      1.64128      1.67131      8.46428         0.000315     -0.000006      0.000084
      6.41201      3.33177     10.11300        -0.000230     -0.000049      0.000216
      1.61954      1.67214      2.09749         0.003862     -0.000334     -0.000426
      6.41290      3.34850      3.68482         0.000233     -0.002660      0.000308
      1.67122      1.67003      5.15213         0.001102     -0.000063      0.000328
      4.76544      1.67219      8.46472        -0.000481     -0.000239      0.000547
      3.20385      3.36104     10.18678         0.000110     -0.000250     -0.000062
      4.78751      1.67037      2.09540        -0.004010      0.000387     -0.000362
      4.73302      1.67029      5.15174        -0.000937      0.000274     -0.000127
      3.20338      3.34017      6.86944         0.000273     -0.000878     -0.000086
      1.58065      5.01462      8.38903        -0.000254     -0.000227      0.000522
      6.41348      6.70007     10.10224         0.000041      0.000280      0.000598
      1.55186      5.01542      1.97424        -0.001191      0.000411     -0.001917
      6.41132      6.68343      3.68529        -0.000647      0.002895     -0.000110
      1.51165      5.01640      5.30873        -0.000473      0.000077     -0.000670
      4.82477      5.01598      8.39009        -0.000043     -0.000182      0.000738
      3.20279      6.67237     10.17717        -0.000172      0.000375      0.000660
      4.85405      5.01697      1.97358         0.000971     -0.000202     -0.001690
      4.89343      5.01687      5.30876         0.000692     -0.000284     -0.000645
      3.20204      6.69278      6.86899         0.000233      0.000288     -0.000178
      1.59176      1.66535     11.54463        -0.000189     -0.000173     -0.001254
      6.41020      3.24568      0.60504        -0.000235      0.001377     -0.000635
      6.41263      3.13867      6.87664        -0.000249     -0.001342      0.000022
      4.81595      1.66087     11.54752         0.000053      0.000359     -0.000506
      3.20300      3.35634      0.64383         0.000380     -0.002467     -0.000489
      3.20402      3.58249      3.69786         0.000515      0.000353      0.002641
      1.55280      5.02139     11.52910        -0.000280      0.000079     -0.000915
      6.41931      0.09506      0.60720         0.000201     -0.001344     -0.000713
      6.41205      6.89438      6.87723        -0.000121      0.001211      0.000201
      4.85255      5.02599     11.53292         0.000254     -0.000259     -0.000775
      3.20033      6.67706      0.64503        -0.000129      0.002752      0.000092
      3.20122      6.45019      3.69713         0.000418     -0.000357      0.001847
 -----------------------------------------------------------------------------------
    total drift:                                0.003982      0.000756     -0.002622
```

This is the unstrained structure of polymorph F1. Reduced by its symmetry, with the conventional cell in Å and degrees and one atom of each site, it is:

```
P1; a 6.420, b 6.692, c 15.794, α 96.1, β 95.8, γ 90.0
Sr 0.226 0.723 0.891
Sr 0.721 0.723 0.890
Sr 0.224 0.223 0.891
Sr 0.724 0.224 0.890
Nb 0.880 0.886 0.542
Nb 0.163 0.664 0.647
Nb 0.781 0.784 0.134
Nb 0.060 0.558 0.236
Nb 0.822 0.833 0.330
Nb 0.393 0.886 0.542
Nb 0.664 0.661 0.652
Nb 0.288 0.784 0.134
Nb 0.345 0.833 0.330
Nb 0.611 0.611 0.440
Nb 0.888 0.385 0.537
Nb 0.163 0.160 0.647
Nb 0.790 0.282 0.126
Nb 0.060 0.060 0.236
Nb 0.849 0.335 0.340
Nb 0.383 0.385 0.537
Nb 0.664 0.166 0.651
Nb 0.275 0.282 0.126
Nb 0.323 0.335 0.340
Nb 0.611 0.110 0.440
Pt 0.937 0.936 0.739
Pt 0.011 0.525 0.039
Pt 0.111 0.641 0.440
Pt 0.435 0.937 0.739
Pt 0.511 0.509 0.041
Pt 0.560 0.524 0.237
Pt 0.943 0.434 0.738
Pt 0.010 0.995 0.039
Pt 0.111 0.080 0.440
Pt 0.429 0.433 0.738
Pt 0.512 0.012 0.041
Pt 0.560 0.095 0.237
Sr has 6 to 10 neighbours at 3.18–3.35 Å; Nb has 8 to 14 neighbours at 2.69–3.73 Å; Pt has 8 to 13 neighbours at 2.69–3.36 Å.
```

Tensors and directions refer to the frame that has x along a and y along b. In it the conventional cell's vectors, in Å, are:

```
a = -6.4197 0.0007 0.0002
b = 0.0007 -6.6919 -0.0002
c = 1.6048 1.6732 15.6227
```

### The strained cells

Hooke's law in Voigt's notation is σ = C ε, where the indices 1 to 6 stand for xx, yy, zz, yz, xz and xy, and a shear is the engineering strain, twice the tensor's entry. The symmetry of this cell leaves 21 independent constants. Each strain gives six stresses, and 6 strains fix them all. Each is taken with both signs, and half the difference of the two stresses is used, which cancels the stress at rest and the term of second order. In each run the first point has the atoms carried along by the strain, and the later ones relax them at a fixed cell. The last geometry is calculated again, from its own orbitals, since the stress settles later than the energy. The forces' change between such repeats is their noise, and can take them a little over the limit.

Strain 1 is ε₄ = 3%.

```
point 1
DAV:  68    -0.122512946532E+04    0.64305E-06   -0.13264E-06 21120   0.395E-03
   1 F= -.12251295E+04 E0= -.12251295E+04  d E =0.000000E+00
  in kB      -5.98295    -6.28138    -6.52649    -0.00969   -18.75947    -0.01129
  largest force 163.5 meV/Å
point 2
DAV:  15    -0.122515538390E+04    0.49091E-06   -0.61907E-06 35260   0.710E-03
   1 F= -.12251554E+04 E0= -.12251554E+04  d E =0.000000E+00
  in kB      -5.96980    -6.17076    -5.99025     0.01398   -14.49834     0.06181
  largest force 33.5 meV/Å
point 3
DAV:  11    -0.122515581528E+04   -0.13979E-05   -0.39219E-06 27620   0.791E-03
   1 F= -.12251558E+04 E0= -.12251558E+04  d E =0.000000E+00
  in kB      -6.01306    -6.36596    -6.14427     0.01499   -14.51497     0.03614
  largest force 12.4 meV/Å
point 4
DAV:  10    -0.122515577418E+04   -0.77610E-06   -0.26929E-06 27940   0.531E-03
   1 F= -.12251558E+04 E0= -.12251558E+04  d E =0.000000E+00
  in kB      -6.14168    -6.48953    -6.31543     0.01611   -14.70230     0.02314
  largest force 11.8 meV/Å
point 5
DAV:  25    -0.122512046877E+04    0.87830E-06   -0.26697E-06 27450   0.579E-03
   1 F= -.12251205E+04 E0= -.12251205E+04  d E =0.000000E+00
  in kB      -7.95090    -8.09448    -8.32840     0.04527   -17.22335    -0.12442
  largest force 129.6 meV/Å
point 6
DAV:  51    -0.122515577309E+04    0.11331E-05   -0.15200E-06 22790   0.422E-03
   1 F= -.12251558E+04 E0= -.12251558E+04  d E =0.000000E+00
  in kB      -6.20668    -6.54234    -6.41067     0.01651   -14.68384     0.02349
  largest force 10.2 meV/Å
point 7
DAV:  14    -0.122515593077E+04    0.27625E-06   -0.10949E-06 22690   0.512E-03
   1 F= -.12251559E+04 E0= -.12251559E+04  d E =0.000000E+00
  in kB      -6.18124    -6.47527    -6.29122     0.01662   -14.48340     0.03525
  largest force 7.7 meV/Å
point 8
DAV:  14    -0.122515594778E+04    0.24593E-08   -0.34455E-07 21120   0.273E-03
   1 F= -.12251559E+04 E0= -.12251559E+04  d E =0.000000E+00
  in kB      -6.19186    -6.50358    -6.32049     0.01599   -14.54678     0.03218
  largest force 3.4 meV/Å
point 9
DAV:  14    -0.122515594609E+04   -0.59270E-07   -0.13403E-07 21120   0.157E-03
   1 F= -.12251559E+04 E0= -.12251559E+04  d E =0.000000E+00
  in kB      -6.18988    -6.49769    -6.31868     0.01744   -14.50578     0.03340
  largest force 2.1 meV/Å
point 10
DAV:  14    -0.122515594619E+04   -0.60245E-08   -0.12460E-08 21120   0.325E-04
   1 F= -.12251559E+04 E0= -.12251559E+04  d E =0.000000E+00
  in kB      -6.18986    -6.49817    -6.31928     0.01742   -14.50647     0.03337
  largest force 1.3 meV/Å
```

The last point's cell, positions and forces are:

```
  volume of cell :      671.01
      direct lattice vectors                 reciprocal lattice vectors
     6.419731500 -0.000707800 -0.000218800     0.155769237  0.000257038 -0.016006495
    -0.000707500  6.691936500  0.100576500     0.000015884  0.149707898 -0.018252145
     1.604781300  1.907580100 15.647765800     0.000002076 -0.000962249  0.064023979

 POSITION                                       TOTAL-FORCE (eV/Angst)
 -----------------------------------------------------------------------------------
      6.39813      3.54155     13.96663        -0.000004      0.000053     -0.000156
      3.21795      3.56032     13.95756         0.000025      0.000022     -0.000105
      6.41333      6.88974     14.00784         0.000039      0.000117      0.000143
      3.20218      6.90111     14.01602        -0.000009      0.000123      0.000162
      1.64123      1.77896      8.48911         0.000040      0.000483      0.000020
      6.41125      3.45961     10.16056         0.000021      0.000445      0.000023
      1.62023      1.73008      2.12270        -0.000183      0.000714     -0.000189
      6.41292      3.42633      3.72950         0.000128     -0.000149      0.000784
      1.67162      1.75585      5.17771        -0.000203     -0.000452     -0.000087
      4.76579      1.78004      8.48853         0.000042      0.000515      0.000182
      3.20408      3.47928     10.22945        -0.000039      0.000559      0.000096
      4.78707      1.72762      2.12096         0.000144      0.000940     -0.000037
      4.73275      1.75573      5.17748         0.000132     -0.000486     -0.000095
      3.20354      3.43859      6.91976        -0.000001     -0.000002     -0.000030
      1.58000      5.12079      8.46328         0.000039      0.000483     -0.000002
      6.41364      6.82885     10.20591         0.000035      0.000261     -0.000014
      1.55204      5.06383      2.05024         0.000262     -0.000977      0.000080
      6.41155      6.76186      3.79195         0.000044     -0.000899     -0.000588
      1.51205      5.11233      5.38403         0.000007     -0.000655      0.000314
      4.82456      5.12270      8.46605        -0.000020      0.000469     -0.000072
      3.20207      6.79194     10.28355        -0.000074      0.000315     -0.000049
      4.85459      5.06577      2.04719        -0.000280     -0.001255      0.000184
      4.89358      5.11245      5.38498        -0.000056     -0.000691      0.000316
      3.20211      6.79112      6.96969        -0.000055      0.000115      0.000167
      1.59201      1.79593     11.57057        -0.000014     -0.000166     -0.000439
      6.41010      3.29262      0.64125         0.000013     -0.000009     -0.000784
      6.41301      3.23429      6.91020         0.000009     -0.000231      0.000203
      4.81525      1.79015     11.56948         0.000044     -0.000159     -0.000163
      3.20325      3.40685      0.69938        -0.000055      0.000123     -0.000639
      3.20485      3.67460      3.76949        -0.000023      0.000090      0.000138
      1.55213      5.13707     11.59983         0.000039      0.000207     -0.000096
      6.42104      0.14661      0.62441        -0.000041     -0.000061      0.000696
      6.41223      6.98943      6.99260         0.000001     -0.000292      0.000162
      4.85249      5.14611     11.60788        -0.000068      0.000083     -0.000215
      3.19909      6.72646      0.74109         0.000057      0.000513      0.000307
      3.20212      6.54282      3.77980         0.000004     -0.000147     -0.000219
 -----------------------------------------------------------------------------------
    total drift:                                0.003342     -0.003777     -0.001795
```

Strain 1 reversed is ε₄ = −3%.

```
point 1
DAV:  51    -0.122513004699E+04   -0.10556E-05   -0.97738E-06 37810   0.961E-03
   1 F= -.12251300E+04 E0= -.12251300E+04  d E =0.000000E+00
  in kB      -6.24398    -6.24567    -6.83665     0.02098    18.68407     0.00923
  largest force 163.4 meV/Å
point 2
DAV:  15    -0.122515596378E+04   -0.42096E-06   -0.61584E-06 35110   0.666E-03
   1 F= -.12251560E+04 E0= -.12251560E+04  d E =0.000000E+00
  in kB      -6.00354    -5.95650    -6.10790     0.00483    14.45820    -0.06303
  largest force 27.7 meV/Å
point 3
DAV:  10    -0.122515635131E+04   -0.32863E-06   -0.41837E-06 29840   0.750E-03
   1 F= -.12251564E+04 E0= -.12251564E+04  d E =0.000000E+00
  in kB      -6.09283    -6.19149    -6.30722     0.01523    14.45387    -0.04407
  largest force 12.9 meV/Å
point 4
DAV:  13    -0.122515551203E+04    0.33960E-06   -0.60289E-06 32420   0.107E-02
   1 F= -.12251555E+04 E0= -.12251555E+04  d E =0.000000E+00
  in kB      -6.20522    -6.31434    -6.48506     0.02864    14.75470    -0.01987
  largest force 33.8 meV/Å
point 5
DAV:  14    -0.122515634005E+04   -0.78959E-07   -0.94151E-07 22200   0.498E-03
   1 F= -.12251563E+04 E0= -.12251563E+04  d E =0.000000E+00
  in kB      -6.17712    -6.25181    -6.39217     0.01609    14.54471    -0.03579
  largest force 10.5 meV/Å
point 6
DAV:  14    -0.122515638109E+04    0.52081E-07   -0.68452E-07 21120   0.375E-03
   1 F= -.12251564E+04 E0= -.12251564E+04  d E =0.000000E+00
  in kB      -6.29904    -6.32881    -6.50910     0.01660    14.56899    -0.03406
  largest force 7.6 meV/Å
point 7
DAV:  14    -0.122515641389E+04   -0.24986E-07   -0.21906E-07 21120   0.236E-03
   1 F= -.12251564E+04 E0= -.12251564E+04  d E =0.000000E+00
  in kB      -6.28490    -6.32840    -6.48399     0.01520    14.53941    -0.03716
  largest force 4.8 meV/Å
point 8
DAV:  14    -0.122515643165E+04   -0.69849E-08   -0.12482E-07 21120   0.145E-03
   1 F= -.12251564E+04 E0= -.12251564E+04  d E =0.000000E+00
  in kB      -6.25351    -6.28851    -6.44931     0.01273    14.51171    -0.03932
  largest force 4.1 meV/Å
point 9
DAV:  55    -0.122515643474E+04    0.12237E-05   -0.19826E-06 22930   0.541E-03
   1 F= -.12251564E+04 E0= -.12251564E+04  d E =0.000000E+00
  in kB      -6.26763    -6.31550    -6.47429     0.01288    14.51229    -0.03919
  largest force 3.9 meV/Å
point 10
DAV:  14    -0.122515644789E+04   -0.21115E-07   -0.28564E-07 21120   0.252E-03
   1 F= -.12251564E+04 E0= -.12251564E+04  d E =0.000000E+00
  in kB      -6.30143    -6.32056    -6.47966     0.01385    14.44646    -0.04124
  largest force 3.0 meV/Å
point 11
DAV:  14    -0.122515644797E+04   -0.16007E-09   -0.23917E-08 21120   0.480E-04
   1 F= -.12251564E+04 E0= -.12251564E+04  d E =0.000000E+00
  in kB      -6.30018    -6.31995    -6.47798     0.01387    14.44689    -0.04122
  largest force 1.5 meV/Å
```

The last point's cell, positions and forces are:

```
  volume of cell :      671.01
      direct lattice vectors                 reciprocal lattice vectors
     6.419731500 -0.000701600 -0.000197600     0.155769237 -0.000223149 -0.016005986
    -0.000707500  6.691930500 -0.100181500     0.000015885  0.149227596 -0.013768113
     1.604781300  1.438900100 15.597568600     0.000002075  0.000958470  0.064023923

 POSITION                                       TOTAL-FORCE (eV/Angst)
 -----------------------------------------------------------------------------------
      6.40012      3.14384     13.85613        -0.000016     -0.000003     -0.000218
      3.21986      3.13079     13.86540         0.000012     -0.000089     -0.000219
      6.41365      6.49101     13.81736        -0.000075     -0.000050     -0.000283
      3.20283      6.47066     13.80739         0.000071     -0.000148     -0.000263
      1.64098      1.56373      8.43855        -0.000693      0.000126     -0.000146
      6.41199      3.20362     10.06628        -0.000054      0.000065     -0.001033
      1.61999      1.61375      2.07374        -0.000133      0.001116     -0.000112
      6.41280      3.27034      3.64093        -0.000144     -0.000083      0.001183
      1.67136      1.58449      5.12805        -0.000700     -0.000177      0.000760
      4.76518      1.56422      8.44029         0.000853      0.000097     -0.000091
      3.20395      3.24228     10.14273         0.000007     -0.000439     -0.000822
      4.78746      1.61240      2.06994         0.000160      0.001456     -0.000189
      4.73270      1.58490      5.12705         0.000735     -0.000123      0.000431
      3.20315      3.24158      6.81959         0.000108      0.000197      0.000656
      1.58066      4.90848      8.31366        -0.000636     -0.000612     -0.000257
      6.41361      6.57200      9.99954        -0.000037     -0.000072     -0.001223
      1.55151      4.96674      1.89763        -0.001063     -0.000867      0.000108
      6.41109      6.60580      3.57934        -0.000185      0.000076      0.000743
      1.51182      4.92038      5.23408        -0.000897      0.000762      0.000468
      4.82508      4.90956      8.31360         0.000707     -0.000479     -0.000207
      3.20261      6.55346     10.06970         0.000016     -0.000241     -0.000255
      4.85351      4.96874      1.89791         0.001094     -0.000953      0.000241
      4.89313      4.92107      5.23340         0.000870      0.000763      0.000463
      3.20203      6.59463      6.76874         0.000099     -0.000193     -0.000005
      1.59230      1.53696     11.51630        -0.000391      0.000294     -0.000772
      6.41051      3.19435      0.57211         0.000013      0.000373     -0.000184
      6.41206      3.04331      6.84193        -0.000093      0.000153      0.000665
      4.81545      1.52948     11.52359         0.000359      0.000440     -0.000586
      3.20312      3.30569      0.58965        -0.000023     -0.000255      0.000432
      3.20380      3.48961      3.62950         0.000030      0.000153      0.000295
      1.55264      4.90416     11.45359        -0.000432     -0.000294     -0.000404
      6.41893      6.73996      0.49244        -0.000061     -0.000140      0.001093
      6.41164      6.79884      6.76067        -0.000093     -0.000260     -0.000143
      4.85318      4.90768     11.45342         0.000399     -0.000231     -0.000494
      3.19959      6.62739      0.55004         0.000098     -0.000423      0.000588
      3.20080      6.35815      3.61825         0.000097      0.000062     -0.000217
 -----------------------------------------------------------------------------------
    total drift:                                0.003094     -0.001113     -0.003279
```

Strain 2 is ε₅ = 3%.

```
point 1
DAV:  51    -0.122512176238E+04    0.13114E-05   -0.28451E-06 23190   0.701E-03
   1 F= -.12251218E+04 E0= -.12251218E+04  d E =0.000000E+00
  in kB      -6.64672    -6.55403    -7.01234     0.00876    -0.01594   -19.88856
  largest force 186.2 meV/Å
point 2
DAV:  20    -0.122515979553E+04    0.13797E-05   -0.17470E-06 23730   0.760E-03
   1 F= -.12251598E+04 E0= -.12251598E+04  d E =0.000000E+00
  in kB      -6.26519    -5.70981    -6.45752     0.02030     0.06402   -13.47506
  largest force 51.5 meV/Å
point 3
DAV:  10    -0.122516094352E+04   -0.16672E-05   -0.16517E-05 46560   0.107E-02
   1 F= -.12251609E+04 E0= -.12251609E+04  d E =0.000000E+00
  in kB      -6.48582    -5.94114    -6.60503     0.01237     0.04155   -13.60207
  largest force 17.5 meV/Å
point 4
DAV:  14    -0.122515873248E+04   -0.51978E-06   -0.32724E-06 28860   0.744E-03
   1 F= -.12251587E+04 E0= -.12251587E+04  d E =0.000000E+00
  in kB      -6.61375    -6.02825    -6.78918     0.00422    -0.00978   -14.26701
  largest force 55.2 meV/Å
point 5
DAV:  14    -0.122516086597E+04   -0.65076E-06   -0.18417E-06 23790   0.565E-03
   1 F= -.12251609E+04 E0= -.12251609E+04  d E =0.000000E+00
  in kB      -6.50466    -5.94074    -6.68946     0.01463     0.02452   -13.83950
  largest force 10.5 meV/Å
point 6
DAV:  14    -0.122516094156E+04   -0.11970E-06   -0.33382E-07 21130   0.254E-03
   1 F= -.12251609E+04 E0= -.12251609E+04  d E =0.000000E+00
  in kB      -6.48872    -5.90888    -6.69545     0.01619     0.02653   -13.80355
  largest force 6.0 meV/Å
point 7
DAV:  65    -0.122516095087E+04    0.15189E-05   -0.71863E-06 34770   0.766E-03
   1 F= -.12251610E+04 E0= -.12251610E+04  d E =0.000000E+00
  in kB      -6.64610    -6.07993    -6.81945     0.01219     0.02625   -13.80742
  largest force 6.8 meV/Å
point 8
DAV:  14    -0.122516103735E+04   -0.92026E-07   -0.63756E-07 21490   0.459E-03
   1 F= -.12251610E+04 E0= -.12251610E+04  d E =0.000000E+00
  in kB      -6.45409    -5.87229    -6.66050     0.01779     0.03876   -13.58292
  largest force 5.3 meV/Å
point 9
DAV:  48    -0.122516103890E+04   -0.74299E-06   -0.52608E-06 33140   0.737E-03
   1 F= -.12251610E+04 E0= -.12251610E+04  d E =0.000000E+00
  in kB      -6.39678    -5.81920    -6.58675     0.01803     0.03945   -13.57980
  largest force 5.0 meV/Å
point 10
DAV:  14    -0.122516104917E+04    0.25320E-07   -0.26302E-07 21120   0.261E-03
   1 F= -.12251610E+04 E0= -.12251610E+04  d E =0.000000E+00
  in kB      -6.48205    -5.91505    -6.66513     0.01532     0.03778   -13.63782
  largest force 3.9 meV/Å
point 11
DAV:  14    -0.122516105512E+04    0.18108E-06   -0.22270E-07 21120   0.238E-03
   1 F= -.12251611E+04 E0= -.12251611E+04  d E =0.000000E+00
  in kB      -6.47110    -5.89210    -6.66133     0.01857     0.03995   -13.59928
  largest force 1.1 meV/Å
point 12
DAV:  14    -0.122516105508E+04   -0.10143E-07   -0.18609E-08 21120   0.374E-04
   1 F= -.12251611E+04 E0= -.12251611E+04  d E =0.000000E+00
  in kB      -6.46834    -5.88970    -6.65933     0.01859     0.03989   -13.59987
  largest force 1.3 meV/Å
```

The last point's cell, positions and forces are:

```
  volume of cell :      671.01
      direct lattice vectors                 reciprocal lattice vectors
     6.419728400 -0.000704700  0.096087800     0.156044387  0.000016940 -0.018343305
    -0.000704500  6.691933500  0.000186900     0.000256040  0.149434117 -0.016010368
     1.839121300  1.673240100 15.646738900    -0.000958283 -0.000001889  0.064023920

 POSITION                                       TOTAL-FORCE (eV/Angst)
 -----------------------------------------------------------------------------------
      6.60404      3.34247     14.01443         0.000188      0.000020      0.000125
      3.42632      3.34603     13.95135         0.000105     -0.000006      0.000217
      6.59609      6.69073     13.99140         0.000174      0.000006      0.000212
      3.38531      6.68626     13.97957         0.000170      0.000015      0.000226
      1.75445      1.67129      8.48121         0.000250     -0.000052      0.000498
      6.52630      3.33149     10.20965         0.000416      0.000057     -0.000291
      1.65736      1.67285      2.10755        -0.001107     -0.000276     -0.000004
      6.49569      3.34904      3.78174        -0.000297      0.000051     -0.000241
      1.78960      1.67056      5.16314        -0.000530     -0.000090     -0.000380
      4.87864      1.67205      8.54350         0.000131      0.000081      0.000037
      3.32143      3.36031     10.23479         0.000356      0.000007     -0.000334
      4.81904      1.67063      2.18312         0.001215      0.000237     -0.000298
      4.85022      1.67054      5.23737        -0.000417     -0.000010     -0.000441
      3.31806      3.34016      6.91898        -0.000611      0.000019     -0.000436
      1.70670      5.01382      8.41860         0.000177      0.000059      0.000313
      6.52916      6.69937     10.19322         0.000322     -0.000066      0.000040
      1.60798      5.01620      2.01361         0.000292      0.000131      0.000068
      6.49409      6.68380      3.78265        -0.000488     -0.000147     -0.000177
      1.59815      5.01614      5.34522        -0.000011      0.000057     -0.000322
      4.95052      5.01532      8.45703        -0.000107      0.000042      0.000303
      3.32019      6.67267     10.22580         0.000513      0.000054     -0.000228
      4.91396      5.01765      2.02608        -0.000443     -0.000307      0.000106
      4.97965      5.01672      5.37010        -0.000592     -0.000076     -0.000206
      3.31680      6.69242      6.91801        -0.000624     -0.000008     -0.000443
      1.70672      1.66487     11.56064         0.000340      0.000076      0.000195
      6.43402      3.23617      0.70231         0.000167      0.000744      0.000358
      6.53358      3.13754      6.97230        -0.000256      0.000228     -0.000266
      4.93264      1.65672     11.62433         0.000425      0.000129      0.000064
      3.25865      3.35798      0.69352        -0.000100      0.000125      0.000387
      3.29253      3.58327      3.74643        -0.000182      0.000085      0.000070
      1.66795      5.02149     11.54870         0.000197     -0.000043      0.000131
      6.44433      0.10396      0.70483         0.000030     -0.000660      0.000381
      6.53310      6.89409      6.97263        -0.000296     -0.000192     -0.000255
      4.96594      5.02902     11.60510         0.000528     -0.000076      0.000221
      3.25602      6.67678      0.69490         0.000121     -0.000122      0.000294
      3.28925      6.45035      3.74692        -0.000055     -0.000094      0.000077
 -----------------------------------------------------------------------------------
    total drift:                               -0.002983      0.000509     -0.001272
```

Strain 2 reversed is ε₅ = −3%.

```
point 1
DAV:  46    -0.122512189900E+04   -0.17377E-05   -0.11704E-05 38540   0.898E-03
   1 F= -.12251219E+04 E0= -.12251219E+04  d E =0.000000E+00
  in kB      -6.07627    -6.04276    -6.17081     0.01581     0.00569    19.90828
  largest force 185.9 meV/Å
point 2
DAV:  20    -0.122515978724E+04    0.17452E-05   -0.18444E-06 23630   0.819E-03
   1 F= -.12251598E+04 E0= -.12251598E+04  d E =0.000000E+00
  in kB      -6.29186    -5.70012    -6.49172     0.01961    -0.07470    13.46453
  largest force 51.7 meV/Å
point 3
DAV:  13    -0.122516094434E+04   -0.24220E-06   -0.35831E-06 28150   0.879E-03
   1 F= -.12251609E+04 E0= -.12251609E+04  d E =0.000000E+00
  in kB      -6.41397    -5.92708    -6.55023     0.03617    -0.05861    13.65001
  largest force 17.3 meV/Å
point 4
DAV:  10    -0.122516106885E+04   -0.26499E-06   -0.26906E-06 28890   0.517E-03
   1 F= -.12251611E+04 E0= -.12251611E+04  d E =0.000000E+00
  in kB      -6.44230    -5.87178    -6.64539     0.02587    -0.05606    13.65640
  largest force 9.1 meV/Å
point 5
DAV:  14    -0.122515974942E+04    0.20473E-06   -0.20644E-06 25040   0.671E-03
   1 F= -.12251597E+04 E0= -.12251597E+04  d E =0.000000E+00
  in kB      -6.43402    -5.67700    -6.91603    -0.00191    -0.05558    13.51984
  largest force 40.8 meV/Å
point 6
DAV:  14    -0.122516101320E+04    0.36502E-06   -0.15187E-06 23550   0.526E-03
   1 F= -.12251610E+04 E0= -.12251610E+04  d E =0.000000E+00
  in kB      -6.42336    -5.82835    -6.67480     0.02780    -0.05798    13.59593
  largest force 6.9 meV/Å
point 7
DAV:  14    -0.122516105066E+04   -0.27634E-07   -0.15323E-07 21120   0.171E-03
   1 F= -.12251611E+04 E0= -.12251611E+04  d E =0.000000E+00
  in kB      -6.44175    -5.86387    -6.68077     0.02733    -0.05742    13.61000
  largest force 3.8 meV/Å
point 8
DAV:  14    -0.122516106002E+04   -0.50481E-07   -0.77701E-07 21160   0.363E-03
   1 F= -.12251611E+04 E0= -.12251611E+04  d E =0.000000E+00
  in kB      -6.42711    -5.90503    -6.60525     0.04254    -0.05484    13.62836
  largest force 11.7 meV/Å
point 9
DAV:  14    -0.122516108115E+04   -0.41284E-07   -0.67103E-07 21120   0.313E-03
   1 F= -.12251611E+04 E0= -.12251611E+04  d E =0.000000E+00
  in kB      -6.43637    -5.87759    -6.65286     0.03119    -0.05730    13.62121
  largest force 4.8 meV/Å
point 10
DAV:  52    -0.122516108341E+04    0.12538E-05   -0.75362E-06 36360   0.675E-03
   1 F= -.12251611E+04 E0= -.12251611E+04  d E =0.000000E+00
  in kB      -6.43365    -5.88218    -6.65048     0.03089    -0.05724    13.61906
  largest force 2.2 meV/Å
point 11
DAV:  14    -0.122516108112E+04    0.10288E-07   -0.19605E-08 21120   0.318E-04
   1 F= -.12251611E+04 E0= -.12251611E+04  d E =0.000000E+00
  in kB      -6.43461    -5.87572    -6.65006     0.03115    -0.05735    13.62088
  largest force 1.7 meV/Å
```

The last point's cell, positions and forces are:

```
  volume of cell :      671.01
      direct lattice vectors                 reciprocal lattice vectors
     6.419734600 -0.000704700 -0.096504200     0.155564200  0.000016942 -0.013669176
    -0.000710500  6.691933500  0.000208100    -0.000224264  0.149434117 -0.016009891
     1.370441300  1.673240100 15.598595500     0.000962436 -0.000001889  0.064023982

 POSITION                                       TOTAL-FORCE (eV/Angst)
 -----------------------------------------------------------------------------------
      6.19254      3.34303     13.80752        -0.000237     -0.000008     -0.000054
      3.01224      3.34451     13.86978        -0.000151      0.000001     -0.000097
      6.23394      6.69069     13.83794        -0.000220     -0.000033     -0.000097
      3.02049      6.68476     13.84360        -0.000257      0.000002      0.000059
      1.52735      1.67185      8.44690         0.000538      0.000156     -0.000232
      6.29548      3.33196     10.01568        -0.000579      0.000016      0.000103
      1.58979      1.67188      2.08914        -0.001342      0.000074      0.000393
      6.33021      3.34861      3.59026         0.000260     -0.000141     -0.000157
      1.55353      1.66975      5.14156         0.000862     -0.000018      0.000198
      4.65171      1.67249      8.38577         0.000868     -0.000024     -0.000120
      3.08713      3.36079     10.14132        -0.000959     -0.000191      0.000005
      4.74927      1.67024      2.00953         0.000859     -0.000152      0.000277
      4.61401      1.67004      5.06673         0.000755     -0.000051     -0.000286
      3.08798      3.34047      6.82281         0.000859     -0.000038     -0.000161
      1.45427      5.01441      8.36001         0.000531     -0.000086     -0.000044
      6.29853      6.70011     10.00387        -0.000712     -0.000076      0.000076
      1.49266      5.01495      1.92970         0.000225     -0.000186      0.000491
      6.32846      6.68326      3.58986         0.000153      0.000066     -0.000265
      1.42540      5.01704      5.27402         0.000760      0.000046     -0.000251
      4.69835      5.01588      8.32382         0.000778      0.000028     -0.000251
      3.08410      6.67269     10.12569        -0.000891      0.000146      0.000202
      4.79864      5.01654      1.91699        -0.000832      0.000174     -0.000394
      4.80638      5.01719      5.24947         0.000892      0.000174     -0.000128
      3.08684      6.69274      6.82217         0.000860      0.000056     -0.000281
      1.47281      1.66527     11.52454        -0.000439     -0.000090      0.000314
      6.38687      3.23565      0.51198        -0.001073      0.001348     -0.000160
      6.29086      3.13867      6.77968         0.000433      0.000104     -0.000300
      4.70263      1.65551     11.46793        -0.000191      0.000427     -0.000189
      3.14881      3.35767      0.59592        -0.000430     -0.000960      0.000313
      3.11571      3.58286      3.65173         0.000338      0.000279      0.000364
      1.43736      5.02136     11.50517        -0.000322      0.000057      0.000400
      6.39463      0.10629      0.51392        -0.000491     -0.001276      0.000048
      6.29056      6.89567      6.78039         0.000356     -0.000024     -0.000348
      4.73915      5.03177     11.45756        -0.000507     -0.000451     -0.000053
      3.14561      6.67461      0.59670        -0.000772      0.000938      0.000533
      3.11287      6.44953      3.64891         0.000078     -0.000284      0.000094
 -----------------------------------------------------------------------------------
    total drift:                                0.002347      0.001148      0.000292
```

Strain 3 is ε₆ = 3%.

```
point 1
DAV:  48    -0.122512714627E+04    0.49063E-06   -0.31473E-06 27930   0.726E-03
   1 F= -.12251271E+04 E0= -.12251271E+04  d E =0.000000E+00
  in kB      -6.11395    -6.18112    -6.32743   -19.16617    -0.02041     0.00794
  largest force 105.0 meV/Å
point 2
DAV:  14    -0.122512993508E+04   -0.30258E-06   -0.72063E-06 35890   0.115E-02
   1 F= -.12251299E+04 E0= -.12251299E+04  d E =0.000000E+00
  in kB      -6.09998    -6.55817    -7.25285   -17.71024    -0.00216    -0.00156
  largest force 76.0 meV/Å
point 3
DAV:  14    -0.122513289849E+04   -0.89491E-06   -0.55467E-06 34170   0.636E-03
   1 F= -.12251329E+04 E0= -.12251329E+04  d E =0.000000E+00
  in kB      -6.43928    -6.77334    -6.90924   -18.04531    -0.01056     0.00318
  largest force 36.0 meV/Å
point 4
DAV:  66    -0.122513290181E+04    0.75818E-06   -0.82954E-06 37530   0.102E-02
   1 F= -.12251329E+04 E0= -.12251329E+04  d E =0.000000E+00
  in kB      -6.53298    -6.86950    -7.01361   -18.05187    -0.00933     0.00419
  largest force 33.5 meV/Å
point 5
DAV:  13    -0.122513282033E+04    0.17196E-05   -0.96808E-06 37570   0.126E-02
   1 F= -.12251328E+04 E0= -.12251328E+04  d E =0.000000E+00
  in kB      -6.25284    -6.51533    -7.07965   -17.97040    -0.01059     0.00241
  largest force 38.4 meV/Å
point 6
DAV:  14    -0.122513348493E+04   -0.28827E-07   -0.11202E-06 23260   0.490E-03
   1 F= -.12251335E+04 E0= -.12251335E+04  d E =0.000000E+00
  in kB      -6.37526    -6.62921    -6.91527   -18.15666    -0.01315     0.00434
  largest force 5.0 meV/Å
point 7
DAV:  14    -0.122513349584E+04    0.43365E-08   -0.15244E-07 21120   0.154E-03
   1 F= -.12251335E+04 E0= -.12251335E+04  d E =0.000000E+00
  in kB      -6.37605    -6.66563    -6.95281   -18.10973    -0.00938     0.00350
  largest force 3.3 meV/Å
point 8
DAV:  14    -0.122513349754E+04    0.78886E-07   -0.19956E-07 21120   0.209E-03
   1 F= -.12251335E+04 E0= -.12251335E+04  d E =0.000000E+00
  in kB      -6.37984    -6.65017    -6.95551   -18.12415    -0.01309     0.00263
  largest force 1.9 meV/Å
point 9
DAV:  14    -0.122513349759E+04   -0.79308E-08   -0.24073E-08 21120   0.364E-04
   1 F= -.12251335E+04 E0= -.12251335E+04  d E =0.000000E+00
  in kB      -6.37661    -6.64709    -6.95229   -18.12429    -0.01297     0.00262
  largest force 1.2 meV/Å
```

The last point's cell, positions and forces are:

```
  volume of cell :      671.01
      direct lattice vectors                 reciprocal lattice vectors
     6.419720900  0.095591300 -0.000208200     0.155804040 -0.002320120 -0.016002639
     0.099671500  6.691922900  0.000197500    -0.002226129  0.149467508 -0.016006527
     1.629879900  1.697311800 15.622667200     0.000002105 -0.000001920  0.064009546

 POSITION                                       TOTAL-FORCE (eV/Angst)
 -----------------------------------------------------------------------------------
      6.44812      3.43302     13.91205         0.000091      0.000046      0.000002
      3.27013      3.40031     13.91073        -0.000091     -0.000046     -0.000026
      6.51575      6.78643     13.91439        -0.000135     -0.000075     -0.000144
      3.30268      6.73519     13.91150         0.000143      0.000021     -0.000149
      1.66564      1.69667      8.46394        -0.000109     -0.000057      0.000168
      6.45644      3.42726     10.11452        -0.000021     -0.000098      0.000091
      1.64718      1.71240      2.09476        -0.001018      0.000491     -0.000468
      6.46276      3.44555      3.68425         0.000069     -0.000102     -0.000316
      1.69547      1.70364      5.15144        -0.000077      0.000057      0.000053
      4.79016      1.74255      8.46470         0.000033      0.000040      0.000118
      3.25475      3.40981     10.18674        -0.000149     -0.000024      0.000144
      4.81018      1.72575      2.09239         0.000992     -0.000378     -0.000380
      4.75912      1.73325      5.15059         0.000076      0.000062      0.000079
      3.25149      3.38756      6.86982         0.000064     -0.000167      0.000297
      1.65556      5.03581      8.39174         0.000074      0.000061      0.000140
      6.51991      6.79727     10.10285        -0.000023      0.000039      0.000184
      1.62611      5.04066      1.97370         0.000662     -0.000546      0.000052
      6.51189      6.77892      3.68436        -0.000140      0.000135     -0.000102
      1.58837      5.03559      5.30849         0.000406      0.000024      0.000415
      4.90003      5.09016      8.39224        -0.000128     -0.000129      0.000098
      3.30190      6.71971     10.17699         0.000096     -0.000103      0.000086
      4.93055      5.08829      1.97305        -0.000590      0.000750      0.000035
      4.96732      5.09372      5.30845        -0.000296     -0.000014      0.000271
      3.30390      6.74099      6.86937         0.000009      0.000092      0.000491
      1.61893      1.69638     11.54624         0.000008     -0.000037     -0.000059
      6.43896      3.33661      0.60464        -0.000676     -0.000049     -0.000179
      6.44321      3.23543      6.87661        -0.000035     -0.000043      0.000233
      4.83794      1.72559     11.54973        -0.000021     -0.000092     -0.000130
      3.26414      3.40821      0.64076         0.000535     -0.000280     -0.000036
      3.27344      3.62989      3.69754        -0.000020     -0.000758     -0.000380
      1.62575      5.03505     11.53296        -0.000000     -0.000062     -0.000005
      6.44132      0.19639      0.60555         0.000702      0.000192     -0.000200
      6.53062      6.98832      6.87718         0.000039      0.000001      0.000174
      4.93096      5.10891     11.53548        -0.000015      0.000005     -0.000117
      3.29000      6.72182      0.64248        -0.000496      0.000280     -0.000062
      3.28209      6.49877      3.69742         0.000039      0.000764     -0.000379
 -----------------------------------------------------------------------------------
    total drift:                                0.003527     -0.001675     -0.001827
```

Strain 3 reversed is ε₆ = −3%.

```
point 1
DAV:  55    -0.122512655347E+04   -0.13053E-05   -0.99095E-06 40190   0.969E-03
   1 F= -.12251266E+04 E0= -.12251266E+04  d E =0.000000E+00
  in kB      -6.32029    -6.40173    -6.52368    19.31487    -0.00038     0.03260
  largest force 105.3 meV/Å
point 2
DAV:  14    -0.122512924658E+04   -0.89647E-06   -0.96939E-06 39040   0.132E-02
   1 F= -.12251292E+04 E0= -.12251292E+04  d E =0.000000E+00
  in kB      -6.09184    -6.47559    -6.95546    17.88761    -0.02207     0.02513
  largest force 78.4 meV/Å
point 3
DAV:  14    -0.122513237719E+04   -0.99445E-06   -0.63621E-06 36220   0.669E-03
   1 F= -.12251324E+04 E0= -.12251324E+04  d E =0.000000E+00
  in kB      -6.41792    -6.76469    -6.68752    18.20561    -0.02143     0.04160
  largest force 38.0 meV/Å
point 4
DAV:  10    -0.122513296416E+04    0.29402E-06   -0.11624E-05 41660   0.103E-02
   1 F= -.12251330E+04 E0= -.12251330E+04  d E =0.000000E+00
  in kB      -6.37546    -6.57287    -6.69816    18.39037    -0.01992     0.03297
  largest force 15.7 meV/Å
point 5
DAV:  14    -0.122513152306E+04   -0.26928E-06   -0.98278E-07 23040   0.440E-03
   1 F= -.12251315E+04 E0= -.12251315E+04  d E =0.000000E+00
  in kB      -6.31660    -6.41653    -6.90798    18.35090    -0.01835     0.00895
  largest force 35.1 meV/Å
point 6
DAV:  14    -0.122513295848E+04    0.14363E-06   -0.94817E-07 22930   0.444E-03
   1 F= -.12251330E+04 E0= -.12251330E+04  d E =0.000000E+00
  in kB      -6.38653    -6.59138    -6.76929    18.33439    -0.01912     0.02791
  largest force 8.9 meV/Å
point 7
DAV:  14    -0.122513301659E+04   -0.20256E-07   -0.14162E-07 21120   0.178E-03
   1 F= -.12251330E+04 E0= -.12251330E+04  d E =0.000000E+00
  in kB      -6.38852    -6.62879    -6.77307    18.29668    -0.01874     0.02452
  largest force 6.6 meV/Å
point 8
DAV:  59    -0.122513301779E+04   -0.89283E-06   -0.11814E-05 40060   0.109E-02
   1 F= -.12251330E+04 E0= -.12251330E+04  d E =0.000000E+00
  in kB      -6.45130    -6.66440    -6.80257    18.28657    -0.01893     0.02434
  largest force 6.6 meV/Å
point 9
DAV:  14    -0.122513300954E+04   -0.17071E-06   -0.36560E-07 21800   0.235E-03
   1 F= -.12251330E+04 E0= -.12251330E+04  d E =0.000000E+00
  in kB      -6.43586    -6.69950    -6.71404    18.33765    -0.01955     0.03574
  largest force 14.3 meV/Å
point 10
DAV:  14    -0.122513307699E+04   -0.24345E-07   -0.24359E-07 21120   0.178E-03
   1 F= -.12251331E+04 E0= -.12251331E+04  d E =0.000000E+00
  in kB      -6.39954    -6.65388    -6.75207    18.28644    -0.02000     0.03141
  largest force 2.6 meV/Å
point 11
DAV:  14    -0.122513307711E+04   -0.87020E-08   -0.14234E-08 21120   0.334E-04
   1 F= -.12251331E+04 E0= -.12251331E+04  d E =0.000000E+00
  in kB      -6.39647    -6.65111    -6.74817    18.28633    -0.01996     0.03142
  largest force 1.4 meV/Å
```

The last point's cell, positions and forces are:

```
  volume of cell :      671.01
      direct lattice vectors                 reciprocal lattice vectors
     6.419742100 -0.097000700 -0.000208200     0.155804547  0.002354009 -0.016002639
    -0.101086500  6.691944100  0.000197500     0.002257905  0.149467986 -0.016006527
     1.579682700  1.649168400 15.622667200     0.000002048 -0.000001858  0.064009546

 POSITION                                       TOTAL-FORCE (eV/Angst)
 -----------------------------------------------------------------------------------
      6.34881      3.25155     13.91175         0.000085     -0.000028      0.000058
      3.16890      3.29173     13.91052        -0.000106      0.000141     -0.000077
      6.31290      6.59477     13.91433        -0.000058      0.000058     -0.000096
      3.10196      6.63669     13.91158         0.000053     -0.000099     -0.000214
      1.61609      1.64667      8.46440        -0.000296      0.000258      0.000617
      6.36776      3.23502     10.11474        -0.000059     -0.000033     -0.000014
      1.59740      1.63074      2.09422        -0.000304      0.000972      0.000225
      6.36282      3.25331      3.68423        -0.000734     -0.000991      0.000432
      1.64517      1.63693      5.15182         0.000439      0.000739     -0.000076
      4.74066      1.60133      8.46534         0.000150     -0.000207      0.000559
      3.15308      3.31336     10.18703         0.000331      0.000180      0.000085
      4.75984      1.61546      2.09207         0.000361     -0.001048      0.000264
      4.70944      1.60742      5.15100        -0.000261     -0.000642     -0.000249
      3.15481      3.29156      6.86980         0.000075     -0.000196     -0.000411
      1.50564      4.99351      8.39167        -0.000107     -0.000214      0.000390
      6.30707      6.60435     10.10178         0.000069      0.000050     -0.000036
      1.47563      4.99152      1.97394         0.000115     -0.000579      0.000483
      6.31107      6.58673      3.68484         0.000475      0.000912      0.000370
      1.43760      4.99747      5.30888         0.000705     -0.000928     -0.000420
      4.74996      4.94091      8.39192        -0.000028      0.000245      0.000354
      3.10329      6.62460     10.17569        -0.000331     -0.000172      0.000155
      4.77893      4.94492      1.97301        -0.000182      0.000603      0.000473
      4.81675      4.93971      5.30884        -0.000622      0.000779     -0.000535
      3.10024      6.64560      6.86914         0.000019      0.000153     -0.000286
      1.56819      1.63346     11.54631        -0.000106     -0.000209      0.000086
      6.38415      3.14447      0.60451        -0.000785     -0.000457     -0.001035
      6.38156      3.04377      6.87665        -0.000480     -0.000482      0.000131
      4.79046      1.59437     11.55003         0.000030      0.000338      0.000089
      3.14117      3.31182      0.64120         0.000784     -0.000656     -0.000079
      3.13332      3.53346      3.69799         0.000882     -0.000714     -0.000190
      1.47586      5.00881     11.53164        -0.000263      0.000277      0.000125
      6.39546      0.00275      0.60662         0.000441      0.000411     -0.001003
      6.29283      6.79677      6.87755         0.000359      0.000458     -0.000043
      4.77758      4.94543     11.53511         0.000180     -0.000282      0.000127
      3.11118      6.62582      0.64219        -0.000421      0.000739      0.000013
      3.12127      6.40287      3.69731        -0.000412      0.000622     -0.000272
 -----------------------------------------------------------------------------------
    total drift:                                0.002936     -0.001638     -0.002120
```

Strain 4 is ε₁ = 2%.

```
point 1
DAV:  34    -0.122504505193E+04    0.17179E-05   -0.29848E-06 27720   0.632E-03
   1 F= -.12250451E+04 E0= -.12250451E+04  d E =0.000000E+00
  in kB     -55.06922   -34.63706   -32.37902     0.03403     0.00531     0.00898
  largest force 220.9 meV/Å
point 2
DAV:  15    -0.122507301521E+04    0.29501E-06   -0.24069E-06 28820   0.615E-03
   1 F= -.12250730E+04 E0= -.12250730E+04  d E =0.000000E+00
  in kB     -48.05767   -28.57554   -27.51581     0.08465     0.00462     0.03280
  largest force 27.3 meV/Å
point 3
DAV:  10    -0.122507338714E+04    0.18360E-06   -0.22097E-06 26520   0.678E-03
   1 F= -.12250734E+04 E0= -.12250734E+04  d E =0.000000E+00
  in kB     -48.59583   -29.05889   -27.79127     0.04895     0.00551     0.02748
  largest force 7.2 meV/Å
point 4
DAV:   9    -0.122507339510E+04   -0.50598E-06   -0.46750E-06 29270   0.830E-03
   1 F= -.12250734E+04 E0= -.12250734E+04  d E =0.000000E+00
  in kB     -48.69897   -29.14495   -27.91506     0.06637     0.00554     0.02099
  largest force 4.4 meV/Å
point 5
DAV:  14    -0.122507276049E+04   -0.81171E-07   -0.79587E-07 22950   0.489E-03
   1 F= -.12250728E+04 E0= -.12250728E+04  d E =0.000000E+00
  in kB     -48.91634   -29.29646   -28.33618     0.18313     0.00805    -0.00780
  largest force 38.2 meV/Å
point 6
DAV:  14    -0.122507340148E+04    0.73007E-07   -0.63570E-07 22690   0.389E-03
   1 F= -.12250734E+04 E0= -.12250734E+04  d E =0.000000E+00
  in kB     -48.68051   -29.13652   -27.94662     0.07369     0.00670     0.01472
  largest force 4.3 meV/Å
point 7
DAV:  14    -0.122507340234E+04   -0.32014E-08   -0.97756E-08 21120   0.116E-03
   1 F= -.12250734E+04 E0= -.12250734E+04  d E =0.000000E+00
  in kB     -48.65930   -29.12721   -27.93235     0.09113     0.00966     0.01278
  largest force 5.4 meV/Å
point 8
DAV:  14    -0.122507341392E+04   -0.48167E-08   -0.14949E-07 21120   0.145E-03
   1 F= -.12250734E+04 E0= -.12250734E+04  d E =0.000000E+00
  in kB     -48.63449   -29.09700   -27.90852     0.07656     0.00713     0.01654
  largest force 2.7 meV/Å
point 9
DAV:  14    -0.122507341396E+04   -0.51950E-08   -0.12166E-08 21120   0.262E-04
   1 F= -.12250734E+04 E0= -.12250734E+04  d E =0.000000E+00
  in kB     -48.63502   -29.09745   -27.90903     0.07651     0.00715     0.01655
  largest force 2.8 meV/Å
```

The last point's cell, positions and forces are:

```
  volume of cell :      684.58
      direct lattice vectors                 reciprocal lattice vectors
     6.548126100 -0.000704700 -0.000208200     0.152714939  0.000016940 -0.016002639
    -0.000721600  6.691933500  0.000197500     0.000015573  0.149434117 -0.016006527
     1.636876900  1.673240100 15.622667200     0.000002035 -0.000001889  0.064009546

 POSITION                                       TOTAL-FORCE (eV/Angst)
 -----------------------------------------------------------------------------------
      6.52681      3.34328     13.91739         0.000195      0.000144     -0.000094
      3.28473      3.34592     13.91737        -0.000479     -0.000416      0.000151
      6.54046      6.69041     13.91077        -0.000496     -0.000281      0.000215
      3.26948      6.68654     13.90847         0.000218      0.000255      0.000494
      1.67553      1.67078      8.45390        -0.000163      0.000016     -0.000452
      6.54000      3.33021     10.09167         0.000017      0.000254      0.000229
      1.64601      1.67229      2.10100        -0.002555     -0.000522      0.000045
      6.54075      3.34670      3.69422         0.000880      0.002669      0.000019
      1.70588      1.66972      5.15975        -0.000859     -0.000084     -0.000260
      4.85863      1.67109      8.45441         0.000221      0.000187     -0.000371
      3.26785      3.35997     10.18244        -0.000003      0.000164     -0.000245
      4.89036      1.67047      2.09808         0.001915      0.000427      0.000070
      4.82551      1.67015      5.15961         0.001241      0.000173     -0.000427
      3.26685      3.34187      6.86543         0.000219     -0.000046     -0.000056
      1.61417      5.01517      8.38358        -0.000221     -0.000058     -0.000506
      6.54143      6.70112     10.08698        -0.000085     -0.000348     -0.000364
      1.58133      5.01540      1.98717         0.000810      0.000419      0.001172
      6.53925      6.68517      3.69450        -0.000498     -0.002534     -0.000063
      1.53659      5.01592      5.30111         0.000744      0.000299      0.000977
      4.91907      5.01607      8.38436         0.000208     -0.000032     -0.000541
      3.26669      6.67312     10.17697         0.000097     -0.000176     -0.000588
      4.95304      5.01794      1.98604        -0.001317     -0.000570      0.000689
      4.99540      5.01683      5.30126        -0.000506     -0.000199      0.000883
      3.26596      6.69051      6.86535         0.000279      0.000439      0.000139
      1.61761      1.66879     11.51428         0.000333     -0.000633     -0.000095
      6.53915      3.25159      0.63113         0.000050      0.000991     -0.000137
      6.54022      3.13570      6.87739         0.000175      0.000825     -0.000419
      4.91752      1.66509     11.51718        -0.000416     -0.000395     -0.000188
      3.26710      3.36062      0.68324        -0.000281      0.000012      0.000536
      3.26821      3.58714      3.70643         0.000128      0.000155     -0.000435
      1.57541      5.01750     11.49667         0.000260      0.000680     -0.000009
      6.54958      0.08981      0.63279        -0.000464     -0.001044     -0.000078
      6.54027      6.89670      6.87769         0.000066     -0.000910     -0.000257
      4.95851      5.02239     11.49999        -0.000538      0.000157     -0.000132
      3.26359      6.67383      0.68481         0.000338     -0.000093      0.000426
      3.26497      6.44495      3.70622         0.000489      0.000073     -0.000324
 -----------------------------------------------------------------------------------
    total drift:                               -0.004083      0.001054     -0.000292
```

Strain 4 reversed is ε₁ = −2%.

```
point 1
DAV:  51    -0.122502748245E+04   -0.10124E-05   -0.17245E-06 23430   0.515E-03
   1 F= -.12250275E+04 E0= -.12250275E+04  d E =0.000000E+00
  in kB      45.00481    23.59861    19.66271    -0.02663    -0.01489     0.03290
  largest force 252.0 meV/Å
point 2
DAV:  17    -0.122506017305E+04   -0.17138E-05   -0.15191E-06 23160   0.614E-03
   1 F= -.12250602E+04 E0= -.12250602E+04  d E =0.000000E+00
  in kB      36.31910    17.18507    15.12411    -0.04016    -0.03723     0.03920
  largest force 31.2 meV/Å
point 3
DAV:  10    -0.122506052787E+04   -0.11141E-06   -0.41910E-06 31060   0.769E-03
   1 F= -.12250605E+04 E0= -.12250605E+04  d E =0.000000E+00
  in kB      36.61185    17.41106    15.08682    -0.03533    -0.03078     0.03617
  largest force 8.9 meV/Å
point 4
DAV:  10    -0.122506049582E+04   -0.10117E-05   -0.15704E-06 23390   0.453E-03
   1 F= -.12250605E+04 E0= -.12250605E+04  d E =0.000000E+00
  in kB      36.82129    17.54686    15.26466    -0.03734    -0.02426     0.04100
  largest force 8.0 meV/Å
point 5
DAV:  14    -0.122506045116E+04   -0.19194E-07   -0.52496E-07 21330   0.288E-03
   1 F= -.12250605E+04 E0= -.12250605E+04  d E =0.000000E+00
  in kB      36.86669    17.60018    15.40497    -0.04214    -0.01859     0.05072
  largest force 13.4 meV/Å
point 6
DAV:  14    -0.122506056435E+04   -0.15221E-07   -0.49829E-07 21120   0.280E-03
   1 F= -.12250606E+04 E0= -.12250606E+04  d E =0.000000E+00
  in kB      36.74656    17.52243    15.30465    -0.03902    -0.03356     0.03941
  largest force 3.2 meV/Å
point 7
DAV:  14    -0.122506057579E+04   -0.19892E-07   -0.14888E-07 21120   0.181E-03
   1 F= -.12250606E+04 E0= -.12250606E+04  d E =0.000000E+00
  in kB      36.69037    17.47977    15.26072    -0.04011    -0.02162     0.04962
  largest force 2.8 meV/Å
point 8
DAV:  43    -0.122506064942E+04    0.71930E-07   -0.82353E-07 25010   0.353E-03
   1 F= -.12250606E+04 E0= -.12250606E+04  d E =0.000000E+00
  in kB      37.95551    18.79840    17.15470    -0.03930    -0.01608     0.05098
  largest force 6.6 meV/Å
point 9
DAV:  14    -0.122506055678E+04   -0.67274E-07   -0.26075E-07 21130   0.203E-03
   1 F= -.12250606E+04 E0= -.12250606E+04  d E =0.000000E+00
  in kB      36.62960    17.42516    15.21886    -0.03726    -0.04237     0.03171
  largest force 7.5 meV/Å
point 10
DAV:  14    -0.122506057720E+04    0.87806E-07   -0.33065E-07 21120   0.312E-03
   1 F= -.12250606E+04 E0= -.12250606E+04  d E =0.000000E+00
  in kB      36.65533    17.44671    15.22664    -0.03904    -0.03088     0.04180
  largest force 2.9 meV/Å
point 11
DAV:  14    -0.122506057719E+04    0.12471E-07   -0.14082E-08 21120   0.255E-04
   1 F= -.12250606E+04 E0= -.12250606E+04  d E =0.000000E+00
  in kB      36.66027    17.45183    15.23429    -0.03899    -0.03129     0.04159
  largest force 3.3 meV/Å
```

The last point's cell, positions and forces are:

```
  volume of cell :      657.73
      direct lattice vectors                 reciprocal lattice vectors
     6.291336900 -0.000704700 -0.000208200     0.158948201  0.000016942 -0.016002639
    -0.000693400  6.691933500  0.000197500     0.000016209  0.149434117 -0.016006527
     1.572685700  1.673240100 15.622667200     0.000002118 -0.000001889  0.064009546

 POSITION                                       TOTAL-FORCE (eV/Angst)
 -----------------------------------------------------------------------------------
      6.27276      3.34106     13.90520         0.000214      0.000123      0.000391
      3.15346      3.34526     13.90448        -0.000177      0.000068      0.000546
      6.28760      6.68962     13.91752         0.000152      0.000063      0.000449
      3.13721      6.68530     13.91548        -0.000109      0.000030      0.000374
      1.60629      1.67277      8.47422         0.000955      0.000679     -0.000577
      6.28280      3.33217     10.13880         0.000217      0.000315      0.000121
      1.59412      1.67240      2.09885         0.000428      0.000009      0.000120
      6.28500      3.35141      3.67650        -0.000116     -0.000605      0.002083
      1.63771      1.67106      5.14671         0.001238     -0.000277      0.002593
      4.67116      1.67323      8.47463        -0.000808      0.000672     -0.000581
      3.13921      3.35964     10.19307         0.000034      0.000328     -0.000089
      4.68570      1.67075      2.09717        -0.000894     -0.000236     -0.000059
      4.63841      1.67099      5.14581        -0.001337     -0.000237      0.002769
      3.13898      3.33927      6.87465         0.000116     -0.000156      0.000951
      1.54707      5.01353      8.39530         0.001134     -0.000384     -0.000127
      6.28431      6.69893     10.11310         0.000261      0.000074      0.001727
      1.52625      5.01580      1.95572         0.000314     -0.000128     -0.000972
      6.28356      6.68209      3.67676        -0.000078     -0.000046      0.001928
      1.48503      5.01728      5.31660         0.001372     -0.000138      0.002462
      4.72923      5.01477      8.39605        -0.001002     -0.000351     -0.000075
      3.13791      6.67256     10.17125         0.000173     -0.000282      0.001084
      4.75309      5.01693      1.95558        -0.000586      0.000084     -0.000681
      4.79276      5.01733      5.31668        -0.001555     -0.000138      0.002309
      3.13769      6.69446      6.87279         0.000036     -0.000057      0.000602
      1.56404      1.65723     11.57544         0.000232      0.000987     -0.003139
      6.28281      3.23978      0.57905        -0.000294     -0.000193     -0.002262
      6.28399      3.14112      6.87412        -0.000018     -0.000554      0.001693
      4.71473      1.65093     11.57931         0.000023      0.001005     -0.003012
      3.14018      3.34258      0.60203         0.000071     -0.000109     -0.001590
      3.13985      3.58111      3.69172         0.000035      0.000778     -0.000183
      1.53012      5.02926     11.56001         0.000488     -0.000684     -0.003007
      6.29007      0.10123      0.58112        -0.000128      0.000268     -0.002480
      6.28350      6.89190      6.87508         0.000017      0.000626      0.001554
      4.74589      5.03317     11.56431        -0.000252     -0.000443     -0.003003
      3.13752      6.69072      0.60366        -0.000111      0.000018     -0.001816
      3.13768      6.45313      3.69091        -0.000045     -0.001107     -0.000105
 -----------------------------------------------------------------------------------
    total drift:                               -0.002807     -0.000255      0.000636
```

Strain 5 is ε₂ = 2%.

```
point 1
DAV:  52    -0.122504554652E+04    0.15068E-05   -0.11522E-05 40080   0.101E-02
   1 F= -.12250455E+04 E0= -.12250455E+04  d E =0.000000E+00
  in kB     -35.21784   -55.12333   -33.33943    -0.01499    -0.02490     0.03570
  largest force 223.8 meV/Å
point 2
DAV:  15    -0.122507048875E+04   -0.70810E-07   -0.29841E-06 28760   0.645E-03
   1 F= -.12250705E+04 E0= -.12250705E+04  d E =0.000000E+00
  in kB     -28.89015   -48.39349   -28.54268    -0.05357    -0.02144     0.00577
  largest force 42.2 meV/Å
point 3
DAV:  14    -0.122507104746E+04   -0.72636E-06   -0.27495E-06 28230   0.531E-03
   1 F= -.12250710E+04 E0= -.12250710E+04  d E =0.000000E+00
  in kB     -28.96339   -48.64012   -28.49593    -0.04052    -0.02722     0.02656
  largest force 38.4 meV/Å
point 4
DAV:  10    -0.122507147286E+04   -0.72320E-06   -0.10433E-05 42830   0.889E-03
   1 F= -.12250715E+04 E0= -.12250715E+04  d E =0.000000E+00
  in kB     -29.30235   -48.85951   -28.83885    -0.04299    -0.03420     0.02123
  largest force 16.2 meV/Å
point 5
DAV:  14    -0.122506842350E+04   -0.75785E-06   -0.27498E-06 27790   0.585E-03
   1 F= -.12250684E+04 E0= -.12250684E+04  d E =0.000000E+00
  in kB     -29.75148   -49.03333   -29.67397    -0.04441    -0.05552     0.01111
  largest force 56.7 meV/Å
point 6
DAV:  14    -0.122507136087E+04   -0.77183E-06   -0.35129E-06 28820   0.685E-03
   1 F= -.12250714E+04 E0= -.12250714E+04  d E =0.000000E+00
  in kB     -29.37987   -48.86866   -28.99382    -0.04234    -0.03870     0.01962
  largest force 10.1 meV/Å
point 7
DAV:  14    -0.122507144322E+04   -0.14916E-07   -0.20660E-07 21200   0.220E-03
   1 F= -.12250714E+04 E0= -.12250714E+04  d E =0.000000E+00
  in kB     -29.34975   -48.86767   -28.93075    -0.04322    -0.03644     0.02154
  largest force 4.4 meV/Å
point 8
DAV:  42    -0.122507144335E+04    0.30399E-07   -0.75743E-06 34820   0.993E-03
   1 F= -.12250714E+04 E0= -.12250714E+04  d E =0.000000E+00
  in kB     -29.36768   -48.87112   -28.91638    -0.04170    -0.03596     0.02180
  largest force 5.7 meV/Å
point 9
DAV:  14    -0.122507144431E+04   -0.17564E-07   -0.59659E-07 21640   0.338E-03
   1 F= -.12250714E+04 E0= -.12250714E+04  d E =0.000000E+00
  in kB     -29.30288   -48.88014   -28.80685    -0.03980    -0.03422     0.02428
  largest force 12.4 meV/Å
point 10
DAV:  14    -0.122507147360E+04   -0.26121E-07   -0.21677E-07 21120   0.183E-03
   1 F= -.12250715E+04 E0= -.12250715E+04  d E =0.000000E+00
  in kB     -29.29973   -48.84642   -28.84879    -0.04336    -0.03543     0.02325
  largest force 3.3 meV/Å
point 11
DAV:  14    -0.122507147361E+04   -0.46421E-08   -0.15358E-08 21120   0.328E-04
   1 F= -.12250715E+04 E0= -.12250715E+04  d E =0.000000E+00
  in kB     -29.29899   -48.84620   -28.84874    -0.04337    -0.03542     0.02326
  largest force 1.2 meV/Å
```

The last point's cell, positions and forces are:

```
  volume of cell :      684.58
      direct lattice vectors                 reciprocal lattice vectors
     6.419731500 -0.000718800 -0.000208200     0.155769237  0.000016609 -0.016002639
    -0.000707500  6.825772200  0.000197500     0.000015885  0.146504035 -0.016006527
     1.604781300  1.706704900 15.622667200     0.000002076 -0.000001852  0.064009546

 POSITION                                       TOTAL-FORCE (eV/Angst)
 -----------------------------------------------------------------------------------
      6.39833      3.40982     13.91045         0.000107     -0.000013     -0.000099
      3.21931      3.41114     13.91562        -0.000137     -0.000049     -0.000073
      6.41259      6.82433     13.90990        -0.000058      0.000017     -0.000017
      3.20356      6.81823     13.91292         0.000034      0.000031     -0.000018
      1.64003      1.70551      8.45694        -0.000185     -0.000267     -0.000237
      6.41175      3.39467     10.11006        -0.000010     -0.000047     -0.000221
      1.62204      1.70541      2.10371        -0.001220      0.000100     -0.000094
      6.41293      3.41600      3.69836        -0.000100      0.000012     -0.000149
      1.67558      1.70394      5.15829        -0.000282      0.000079      0.000714
      4.76696      1.70598      8.45758         0.000336     -0.000084     -0.000238
      3.20414      3.42700     10.17901        -0.000042     -0.000001      0.000031
      4.78371      1.70349      2.10149         0.001170     -0.000108     -0.000029
      4.72977      1.70370      5.15783         0.000298      0.000012      0.000821
      3.20339      3.40700      6.86715         0.000036     -0.000339      0.000434
      1.58108      5.11487      8.38306        -0.000074      0.000256     -0.000352
      6.41418      6.83774     10.09542        -0.000021      0.000033     -0.000040
      1.55098      5.11587      1.97703         0.000332     -0.000130     -0.000144
      6.41152      6.81665      3.69809         0.000057     -0.000019     -0.000091
      1.51190      5.11728      5.31005        -0.000347     -0.000027      0.000407
      4.82467      5.11630      8.38329         0.000184      0.000099     -0.000226
      3.20242      6.80757     10.16571         0.000034     -0.000015      0.000106
      4.85414      5.11633      1.97575        -0.000373      0.000064     -0.000204
      4.89369      5.11734      5.30976         0.000364      0.000067      0.000373
      3.20219      6.82732      6.86603         0.000035      0.000401      0.000552
      1.59689      1.69755     11.51842        -0.000005     -0.000051      0.000047
      6.40887      3.29960      0.64067        -0.000116      0.000729     -0.000544
      6.41270      3.20416      6.87277        -0.000021     -0.000001     -0.000176
      4.81092      1.68956     11.52012         0.000019      0.000042      0.000103
      3.20297      3.42485      0.67471         0.000079     -0.000581     -0.000015
      3.20417      3.65257      3.69806         0.000028     -0.000215      0.000071
      1.55255      5.12349     11.49514        -0.000021      0.000055     -0.000043
      6.41719      0.10771      0.64283         0.000014     -0.000751     -0.000538
      6.41233      7.03061      6.87272        -0.000018      0.000005     -0.000088
      4.85371      5.13021     11.49713         0.000031     -0.000033     -0.000023
      3.20116      6.80815      0.67670        -0.000098      0.000564     -0.000026
      3.20150      6.58143      3.69691        -0.000031      0.000166      0.000029
 -----------------------------------------------------------------------------------
    total drift:                                0.003634      0.000337     -0.002127
```

Strain 5 reversed is ε₂ = −2%.

```
point 1
DAV:  42    -0.122502599276E+04   -0.15156E-05   -0.84127E-06 36700   0.706E-03
   1 F= -.12250260E+04 E0= -.12250260E+04  d E =0.000000E+00
  in kB      22.06815    45.06293    19.79497    -0.07627     0.00968     0.00380
  largest force 250.9 meV/Å
point 2
DAV:  14    -0.122505282387E+04   -0.36375E-06   -0.59302E-06 33350   0.848E-03
   1 F= -.12250528E+04 E0= -.12250528E+04  d E =0.000000E+00
  in kB      16.29817    38.53005    15.80258    -0.09321    -0.03940     0.04094
  largest force 60.3 meV/Å
point 3
DAV:  14    -0.122505370881E+04   -0.47796E-06   -0.19446E-06 26360   0.471E-03
   1 F= -.12250537E+04 E0= -.12250537E+04  d E =0.000000E+00
  in kB      16.35835    38.97107    15.76259    -0.10492    -0.01314     0.02487
  largest force 41.5 meV/Å
point 4
DAV:  10    -0.122505410252E+04   -0.16144E-05   -0.70318E-06 34840   0.106E-02
   1 F= -.12250541E+04 E0= -.12250541E+04  d E =0.000000E+00
  in kB      16.60330    39.04405    16.02758    -0.09847    -0.01391     0.02886
  largest force 7.2 meV/Å
point 5
DAV:  14    -0.122505407132E+04   -0.30239E-07   -0.16959E-07 21120   0.177E-03
   1 F= -.12250541E+04 E0= -.12250541E+04  d E =0.000000E+00
  in kB      16.60821    38.99153    16.01637    -0.10047    -0.01419     0.03134
  largest force 8.0 meV/Å
point 6
DAV:  14    -0.122505410596E+04   -0.17404E-07   -0.68169E-08 21120   0.106E-03
   1 F= -.12250541E+04 E0= -.12250541E+04  d E =0.000000E+00
  in kB      16.57756    38.99081    15.98632    -0.09934    -0.01323     0.02870
  largest force 2.8 meV/Å
point 7
DAV:  14    -0.122505410603E+04    0.57626E-08   -0.14216E-08 21120   0.301E-04
   1 F= -.12250541E+04 E0= -.12250541E+04  d E =0.000000E+00
  in kB      16.57674    38.98966    15.98564    -0.09935    -0.01323     0.02869
  largest force 3.1 meV/Å
```

The last point's cell, positions and forces are:

```
  volume of cell :      657.73
      direct lattice vectors                 reciprocal lattice vectors
     6.419731500 -0.000690600 -0.000208200     0.155769237  0.000017287 -0.016002639
    -0.000707500  6.558094800  0.000197500     0.000015884  0.152483793 -0.016006527
     1.604781300  1.639775300 15.622667200     0.000002076 -0.000001927  0.064009546

 POSITION                                       TOTAL-FORCE (eV/Angst)
 -----------------------------------------------------------------------------------
      6.39946      3.27644     13.91189         0.000262      0.000050     -0.000060
      3.21685      3.27808     13.90505        -0.000234      0.000011     -0.000108
      6.41363      6.55756     13.91383        -0.000714     -0.000026     -0.000221
      3.20116      6.55196     13.90615         0.000723      0.000008     -0.000252
      1.64376      1.63805      8.47062         0.000249      0.000007     -0.000320
      6.41183      3.26806     10.11325        -0.000082     -0.000159      0.000063
      1.61610      1.63827      2.09102         0.002217     -0.000038      0.000122
      6.41298      3.28178      3.67562        -0.000019      0.000876      0.000027
      1.66513      1.63624      5.14972        -0.000166     -0.000117     -0.000354
      4.76304      1.63757      8.47113        -0.000269     -0.000074     -0.000392
      3.20366      3.29401     10.19593         0.000040     -0.000110      0.000121
      4.79197      1.63733      2.08770        -0.002209      0.000080      0.000000
      4.73945      1.63710      5.14893         0.000150      0.000010     -0.000403
      3.20360      3.27312      6.87258         0.000103     -0.000128      0.000075
      1.58353      4.91517      8.39564         0.000086      0.000054     -0.000655
      6.41273      6.56343     10.10646        -0.000054      0.000226      0.000301
      1.55465      4.91498      1.96917        -0.000384      0.000028     -0.000297
      6.41150      6.54952      3.67610         0.000042     -0.000883     -0.000049
      1.51185      4.91532      5.30606        -0.000475      0.000039     -0.000458
      4.82201      4.91538      8.39724        -0.000197      0.000036     -0.000710
      3.20295      6.53874     10.18988         0.000055      0.000087      0.000384
      4.85117      4.91761      1.96737         0.000384     -0.000065     -0.000295
      4.89352      4.91669      5.30587         0.000465      0.000037     -0.000377
      3.20253      6.55877      6.87245        -0.000009      0.000065      0.000047
      1.58440      1.63383     11.57127        -0.000064      0.000247      0.000768
      6.41259      3.19265      0.57360         0.000047     -0.002526      0.001708
      6.41243      3.07840      6.88362        -0.000039     -0.000160     -0.000534
      4.82240      1.63065     11.57511         0.000052     -0.000151      0.000822
      3.20220      3.28280      0.61211         0.000003      0.002184     -0.000653
      3.20443      3.50839      3.69729        -0.000006      0.000413     -0.000253
      1.55153      4.91965     11.56101        -0.000137     -0.000261      0.000700
      6.42002      0.08111      0.57517        -0.000192      0.002540      0.001779
      6.41237      6.75335      6.88418        -0.000038      0.000188     -0.000504
      4.85366      4.92242     11.56633         0.000166      0.000145      0.000969
      3.19910      6.55060      0.61301         0.000147     -0.002205     -0.000607
      3.20163      6.32308      3.69730         0.000097     -0.000430     -0.000385
 -----------------------------------------------------------------------------------
    total drift:                                0.003497      0.002605     -0.001950
```

Strain 6 is ε₃ = 2%.

```
point 1
DAV:  29    -0.122502848675E+04    0.86943E-05   -0.89906E-05 46560   0.248E-02
   1 F= -.12250285E+04 E0= -.12250285E+04  d E =0.000000E+00
  in kB     -32.61139   -33.16959   -59.87793    -0.04091     0.00914    -0.00631
  largest force 167.7 meV/Å
point 2
DAV:  29    -0.122502848674E+04    0.86805E-05   -0.89906E-05 46560   0.248E-02
   1 F= -.12250285E+04 E0= -.12250285E+04  d E =0.000000E+00
  in kB     -32.61139   -33.16959   -59.87793    -0.04091     0.00914    -0.00631
  largest force 167.7 meV/Å
point 3
DAV:  94    -0.122502837712E+04   -0.15329E-05   -0.50883E-06 31710   0.759E-03
   1 F= -.12250284E+04 E0= -.12250284E+04  d E =0.000000E+00
  in kB     -32.21563   -32.84393   -58.84770    -0.05081     0.01110    -0.00569
  largest force 182.6 meV/Å
point 4
DAV:  40    -0.122505279430E+04    0.10906E-05   -0.14727E-05 41740   0.943E-03
   1 F= -.12250528E+04 E0= -.12250528E+04  d E =0.000000E+00
  in kB     -26.14632   -26.87429   -50.60975    -0.06545     0.03872    -0.00514
  largest force 41.6 meV/Å
point 5
DAV:  13    -0.122505322199E+04    0.30984E-06   -0.53981E-06 33180   0.986E-03
   1 F= -.12250532E+04 E0= -.12250532E+04  d E =0.000000E+00
  in kB     -27.67998   -28.32427   -53.09788    -0.05353     0.03485    -0.00838
  largest force 28.9 meV/Å
point 6
DAV:  10    -0.122505348420E+04   -0.70715E-06   -0.51090E-06 35470   0.648E-03
   1 F= -.12250535E+04 E0= -.12250535E+04  d E =0.000000E+00
  in kB     -27.69371   -28.37807   -52.90760    -0.05725     0.03377    -0.00917
  largest force 7.5 meV/Å
point 7
DAV:   9    -0.122505338902E+04   -0.45121E-06   -0.11079E-05 41440   0.124E-02
   1 F= -.12250534E+04 E0= -.12250534E+04  d E =0.000000E+00
  in kB     -27.66484   -28.35077   -52.82293    -0.06031     0.03136    -0.01701
  largest force 7.2 meV/Å
point 8
DAV:  14    -0.122505345061E+04    0.23007E-07   -0.71225E-08 21120   0.974E-04
   1 F= -.12250535E+04 E0= -.12250535E+04  d E =0.000000E+00
  in kB     -27.68065   -28.34490   -52.84980    -0.05865     0.02870    -0.02186
  largest force 5.9 meV/Å
point 9
DAV:  14    -0.122504788695E+04   -0.11247E-05   -0.43054E-06 31050   0.777E-03
   1 F= -.12250479E+04 E0= -.12250479E+04  d E =0.000000E+00
  in kB     -27.68236   -28.06585   -53.47190    -0.02253     0.04452     0.03463
  largest force 86.1 meV/Å
point 10
DAV:  14    -0.122505349911E+04   -0.69469E-06   -0.49124E-06 33160   0.743E-03
   1 F= -.12250535E+04 E0= -.12250535E+04  d E =0.000000E+00
  in kB     -27.65870   -28.31866   -52.89828    -0.05713     0.03020    -0.01725
  largest force 1.3 meV/Å
point 11
DAV:  14    -0.122505349860E+04    0.10928E-07   -0.13761E-08 21120   0.333E-04
   1 F= -.12250535E+04 E0= -.12250535E+04  d E =0.000000E+00
  in kB     -27.68880   -28.34567   -52.91002    -0.05715     0.03028    -0.01761
  largest force 1.8 meV/Å
```

The last point's cell, positions and forces are:

```
  volume of cell :      684.58
      direct lattice vectors                 reciprocal lattice vectors
     6.419731500 -0.000704700 -0.000212400     0.155769237  0.000016941 -0.015688862
    -0.000707500  6.691933500  0.000201500     0.000015884  0.149434117 -0.015692674
     1.604781300  1.673240100 15.935120500     0.000002076 -0.000001889  0.062754457

 POSITION                                       TOTAL-FORCE (eV/Angst)
 -----------------------------------------------------------------------------------
      6.40419      3.34353     14.19219         0.000045      0.000022     -0.000117
      3.21359      3.34363     14.19209        -0.000096     -0.000001     -0.000150
      6.41397      6.69057     14.19012         0.000046      0.000006      0.000097
      3.20314      6.68696     14.18867        -0.000095      0.000026      0.000089
      1.63582      1.67122      8.61902        -0.000248     -0.000282     -0.000087
      6.41205      3.33485     10.30876        -0.000093      0.000038      0.000692
      1.61554      1.67217      2.15606        -0.000890     -0.000030      0.000204
      6.41287      3.34846      3.76717         0.000239      0.001388     -0.000782
      1.66735      1.67000      5.25670        -0.000606     -0.000100     -0.000992
      4.77074      1.67169      8.61981         0.000046     -0.000059     -0.000142
      3.20373      3.35893     10.36324        -0.000202      0.000142      0.000659
      4.79186      1.67070      2.15443         0.001154      0.000086      0.000327
      4.73610      1.67030      5.25620         0.000816     -0.000060     -0.000685
      3.20326      3.33914      7.00344        -0.000068     -0.000093     -0.000359
      1.57658      5.01494      8.54392        -0.000376      0.000068     -0.000483
      6.41242      6.69679     10.30018        -0.000196     -0.000191      0.000307
      1.56132      5.01573      2.03144         0.000716      0.000003      0.000812
      6.41150      6.68364      3.76800         0.000106     -0.001218     -0.000926
      1.51697      5.01648      5.42067         0.000674      0.000040      0.000207
      4.82854      5.01598      8.54584         0.000305     -0.000124     -0.000656
      3.20348      6.67452     10.35599        -0.000080     -0.000163      0.000445
      4.84499      5.01664      2.03130        -0.000650      0.000067      0.000835
      4.88817      5.01672      5.42074        -0.000465      0.000084      0.000363
      3.20186      6.69370      7.00316         0.000109      0.000216     -0.000354
      1.59558      1.66581     11.74421        -0.000061      0.000036      0.000378
      6.41030      3.25510      0.65004         0.000030     -0.001455      0.000180
      6.41237      3.13379      7.00161        -0.000017     -0.000462     -0.000558
      4.81204      1.66439     11.75069        -0.000182     -0.000348      0.000271
      3.20336      3.34854      0.68043         0.000058      0.001786      0.000176
      3.20361      3.58555      3.79214         0.000186     -0.000676     -0.000285
      1.56361      5.02136     11.73140        -0.000157     -0.000040      0.000371
      6.41852      0.08553      0.65263         0.000218      0.001572      0.000191
      6.41172      6.89902      7.00259         0.000010      0.000296     -0.000226
      4.84169      5.02216     11.73988        -0.000245      0.000284      0.000059
      3.20148      6.68502      0.68197        -0.000041     -0.001636      0.000246
      3.20149      6.44720      3.79112         0.000010      0.000775     -0.000108
 -----------------------------------------------------------------------------------
    total drift:                                0.002641      0.001833     -0.003679
```

Strain 6 reversed is ε₃ = −2%.

```
point 1
DAV:  45    -0.122501113521E+04   -0.30600E-06   -0.21500E-06 23430   0.514E-03
   1 F= -.12250111E+04 E0= -.12250111E+04  d E =0.000000E+00
  in kB      19.91985    20.91894    49.38378     0.04672    -0.03801     0.01444
  largest force 219.4 meV/Å
point 2
DAV:  33    -0.122503775849E+04    0.87618E-05   -0.96285E-06 23510   0.146E-02
   1 F= -.12250378E+04 E0= -.12250378E+04  d E =0.000000E+00
  in kB      14.87632    15.97266    41.30901     0.14097    -0.07848     0.00121
  largest force 46.4 meV/Å
point 3
DAV:  11    -0.122503846945E+04    0.11775E-05   -0.27121E-06 31300   0.530E-03
   1 F= -.12250385E+04 E0= -.12250385E+04  d E =0.000000E+00
  in kB      15.25626    16.33685    42.65864     0.09297    -0.06748     0.00827
  largest force 14.7 meV/Å
point 4
DAV:  37    -0.122503849286E+04   -0.59805E-06   -0.95561E-07 23970   0.425E-03
   1 F= -.12250385E+04 E0= -.12250385E+04  d E =0.000000E+00
  in kB      15.23864    16.35813    42.63911     0.09346    -0.06780     0.00895
  largest force 23.0 meV/Å
point 5
DAV:  11    -0.122503844477E+04   -0.47206E-06   -0.11217E-05 43790   0.122E-02
   1 F= -.12250384E+04 E0= -.12250384E+04  d E =0.000000E+00
  in kB      15.38112    16.59660    42.43964     0.14644    -0.07373    -0.00402
  largest force 22.3 meV/Å
point 6
DAV:  14    -0.122503877027E+04    0.32218E-07   -0.29265E-07 21140   0.235E-03
   1 F= -.12250388E+04 E0= -.12250388E+04  d E =0.000000E+00
  in kB      15.33627    16.48996    42.48633     0.12839    -0.07372     0.00060
  largest force 5.9 meV/Å
point 7
DAV:  14    -0.122503814497E+04    0.52853E-07   -0.17971E-06 25010   0.472E-03
   1 F= -.12250381E+04 E0= -.12250381E+04  d E =0.000000E+00
  in kB      15.25813    16.31568    42.72095     0.09491    -0.07033     0.00810
  largest force 44.6 meV/Å
point 8
DAV:  14    -0.122503883476E+04   -0.23536E-06   -0.85689E-07 22540   0.445E-03
   1 F= -.12250388E+04 E0= -.12250388E+04  d E =0.000000E+00
  in kB      15.31220    16.45384    42.54028     0.12199    -0.07312     0.00148
  largest force 2.1 meV/Å
point 9
DAV:  14    -0.122503883517E+04   -0.29744E-07   -0.15121E-08 21120   0.334E-04
   1 F= -.12250388E+04 E0= -.12250388E+04  d E =0.000000E+00
  in kB      15.31102    16.45228    42.53792     0.12204    -0.07315     0.00148
  largest force 2.0 meV/Å
```

The last point's cell, positions and forces are:

```
  volume of cell :      657.73
      direct lattice vectors                 reciprocal lattice vectors
     6.419731500 -0.000704700 -0.000204000     0.155769238  0.000016941 -0.016329224
    -0.000707500  6.691933500  0.000193600     0.000015885  0.149434117 -0.016333191
     1.604781300  1.673240100 15.310213900     0.000002075 -0.000001889  0.065315863

 POSITION                                       TOTAL-FORCE (eV/Angst)
 -----------------------------------------------------------------------------------
      6.39065      3.34230     13.63345        -0.000150      0.000038     -0.000255
      3.22620      3.34803     13.63133         0.000176     -0.000029     -0.000274
      6.41434      6.69078     13.63795        -0.000009      0.000014     -0.000319
      3.20194      6.68384     13.63380         0.000025     -0.000010     -0.000355
      1.64715      1.67164      8.30782        -0.000077     -0.000043      0.000238
      6.41116      3.32834      9.91918        -0.000012      0.000140      0.000230
      1.62707      1.67246      2.04159        -0.000396     -0.000088      0.000120
      6.41284      3.34903      3.60235         0.000032     -0.000584     -0.000446
      1.67504      1.67039      5.04643         0.000091     -0.000087     -0.000052
      4.75932      1.67245      8.30771         0.000093      0.000090      0.000170
      3.20435      3.36211     10.00883        -0.000000     -0.000079      0.000398
      4.77983      1.67027      2.03893         0.000380      0.000174      0.000060
      4.72983      1.66993      5.04609        -0.000045      0.000144     -0.000089
      3.20336      3.34143      6.73544        -0.000058     -0.000113     -0.000008
      1.58499      5.01344      8.23426         0.000069     -0.000017      0.000270
      6.41576      6.70364      9.90378        -0.000101     -0.000152     -0.000011
      1.54145      5.01568      1.91781         0.000131      0.000261     -0.000215
      6.41113      6.68304      3.60194        -0.000007      0.000548     -0.000411
      1.50580      5.01638      5.19661         0.000017      0.000121     -0.000139
      4.82074      5.01565      8.23398        -0.000056     -0.000034      0.000310
      3.20102      6.67096      9.99538         0.000009      0.000079      0.000189
      4.86407      5.01791      1.91654        -0.000125     -0.000109     -0.000183
      4.89922      5.01676      5.19648         0.000018     -0.000117     -0.000250
      3.20229      6.69085      6.73459         0.000097      0.000078     -0.000015
      1.58757      1.66590     11.34470         0.000001     -0.000226     -0.000116
      6.41009      3.23365      0.56182         0.000363      0.001622     -0.000413
      6.41266      3.14372      6.75061         0.000110      0.000226     -0.000105
      4.82005      1.65363     11.34214        -0.000027      0.000445      0.000007
      3.20311      3.36600      0.60847        -0.000311     -0.001864      0.000633
      3.20436      3.58057      3.60577        -0.000093      0.000589      0.000533
      1.54303      5.02029     11.32554         0.000033      0.000184     -0.000160
      6.42028      0.10804      0.56259        -0.000462     -0.001743     -0.000496
      6.41258      6.88831      6.75064        -0.000147     -0.000252     -0.000050
      4.86274      5.03344     11.32259        -0.000036     -0.000366     -0.000025
      3.19895      6.66843      0.60899         0.000311      0.001767      0.000694
      3.20088      6.45150      3.60534         0.000154     -0.000607      0.000536
 -----------------------------------------------------------------------------------
    total drift:                                0.002464      0.001524     -0.003623
```

### From the stresses to their changes

With a finite basis, VASP's normal stresses carry an offset, which its energies don't, and which falls as one over the volume. It can be read from any strain that changes the volume, provided that both its cells settled and stayed in the same state. Between the two signs, Simpson's rule gives the work per volume as (σ₊ + 4σ₀ + σ₋)·ε/3, and the excess of that over the rise in energy per volume, divided by the change in relative volume, is the offset.

| strain | work (MPa) | rise in energy (MPa) | change in relative volume | offset (GPa) |
| --- | --- | --- | --- | --- |
| 4 | 28.17 | -3.06 | 0.040 | 0.781 |
| 5 | 26.98 | -4.15 | 0.040 | 0.778 |
| 6 | 27.52 | -3.50 | 0.040 | 0.776 |

Their median, 0.778 GPa, times the unstrained volume over the cell's own, is taken off every normal stress from here on. The values span 0.005 GPa. That leaves the unstrained cell with a stress of -0.021 -0.013 -0.005 0.000 0.000 -0.001 GPa.

Strain 1. Less the offset, the relaxed stress is -0.159 -0.129 -0.146 1.451 -0.003 -0.002 GPa, and the opposite strain's -0.148 -0.146 -0.131 -1.445 0.004 -0.001. Half their difference is -0.006 0.009 -0.008 1.448 -0.004 0.000 GPa. From the first points, with the atoms clamped, it is -0.013 0.002 -0.016 1.872 0.001 0.002 GPa. The atoms relaxed away from where the strain put them. Taking half the difference between the two signs, the root mean square and the largest shift of each element are, in mÅ: Sr 9.4 and 11.1; Nb 21.1 and 35.0; Pt 41.3 and 56.5.

Strain 2. Less the offset, the relaxed stress is -0.132 -0.189 -0.112 -0.004 1.360 -0.002 GPa, and the opposite strain's -0.135 -0.191 -0.113 0.006 -1.362 -0.003. Half their difference is 0.002 0.001 0.000 -0.005 1.361 0.001 GPa. From the first points, with the atoms clamped, it is 0.029 0.026 0.042 0.001 1.990 0.000 GPa. The atoms relaxed away from where the strain put them. Taking half the difference between the two signs, the root mean square and the largest shift of each element are, in mÅ: Sr 24.3 and 33.8; Nb 26.8 and 43.3; Pt 41.7 and 59.6.

Strain 3. Less the offset, the relaxed stress is -0.141 -0.114 -0.083 0.001 0.000 1.812 GPa, and the opposite strain's -0.139 -0.113 -0.104 0.002 -0.003 -1.829. Half their difference is -0.001 0.000 0.010 0.000 0.001 1.821 GPa. From the first points, with the atoms clamped, it is -0.010 -0.011 -0.010 0.001 0.001 1.924 GPa. The atoms relaxed away from where the strain put them. Taking half the difference between the two signs, the root mean square and the largest shift of each element are, in mÅ: Sr 4.1 and 6.0; Nb 6.3 and 16.7; Pt 14.4 and 21.5.

Strain 4. Less the offset, the relaxed stress is 4.101 2.147 2.028 -0.001 -0.002 -0.008 GPa, and the opposite strain's -4.460 -2.539 -2.318 0.003 -0.004 0.004. Half their difference is 4.280 2.343 2.173 -0.002 0.001 -0.006 GPa. From the first points, with the atoms clamped, it is 5.019 2.927 2.618 -0.001 0.001 -0.003 GPa. The atoms relaxed away from where the strain put them. Taking half the difference between the two signs, the root mean square and the largest shift of each element are, in mÅ: Sr 5.3 and 6.6; Nb 10.2 and 23.6; Pt 27.9 and 41.6.

Strain 5. Less the offset, the relaxed stress is 2.167 4.122 2.122 0.004 -0.002 0.004 GPa, and the opposite strain's -2.452 -4.693 -2.393 0.001 -0.003 0.010. Half their difference is 2.309 4.407 2.257 0.001 0.000 -0.003 GPa. From the first points, with the atoms clamped, it is 2.880 5.025 2.672 0.002 -0.002 -0.003 GPa. The atoms relaxed away from where the strain put them. Taking half the difference between the two signs, the root mean square and the largest shift of each element are, in mÅ: Sr 3.5 and 5.4; Nb 7.0 and 12.1; Pt 26.6 and 35.7.

Strain 6. Less the offset, the relaxed stress is 2.006 2.072 4.528 -0.003 0.002 0.006 GPa, and the opposite strain's -2.325 -2.439 -5.048 0.007 0.000 -0.012. Half their difference is 2.166 2.255 4.788 -0.005 0.001 0.009 GPa. From the first points, with the atoms clamped, it is 2.642 2.720 5.479 -0.002 0.001 0.004 GPa. The atoms relaxed away from where the strain put them. Taking half the difference between the two signs, the root mean square and the largest shift of each element are, in mÅ: Sr 5.1 and 7.0; Nb 13.8 and 26.6; Pt 25.7 and 34.8.

### Checks

The energies give a second estimate of each strain's stiffness, ε·Cε/|ε|², which owes nothing to the stresses. It can be much noisier, since the number of plane waves changes in steps with the cell, and so is only a check against gross errors. The sag is the work done on a cell, by the trapezoid rule, less its rise in energy, as a mean over the two signs. It is near zero if the response is linear, and large if the atoms or electrons fell into another state.

| strain | stiffness from the stresses (GPa) | from the energies (GPa) | mean sag (meV/atom) | largest shift of an atom (mÅ) | largest stress that the fit misses (GPa) |
| --- | --- | --- | --- | --- | --- |
| 1 | 48.3 | 48.5 | -0.011 | 57.4 | 0.002 |
| 2 | 45.4 | 45.9 | -0.027 | 60.6 | 0.001 |
| 3 | 60.7 | 60.6 | 0.003 | 23.2 | 0.002 |
| 4 | 214.0 | 215.5 | -0.035 | 44.0 | 0.017 |
| 5 | 220.4 | 220.5 | -0.004 | 37.3 | 0.017 |
| 6 | 239.4 | 240.4 | -0.023 | 35.0 | 0.004 |

To test the strain's size, strain 3 was repeated at half of it.

For ε₆ = 1.5%, the points were:

```
point 1
DAV:  63    -0.122521715735E+04   -0.12403E-05   -0.13224E-05 43730   0.123E-02
   1 F= -.12252172E+04 E0= -.12252172E+04  d E =0.000000E+00
  in kB      -7.22369    -7.23188    -7.43081    -9.56312    -0.01249    -0.00062
  largest force 53.6 meV/Å
point 2
DAV:  13    -0.122521808472E+04   -0.88854E-07   -0.71888E-06 34660   0.103E-02
   1 F= -.12252181E+04 E0= -.12252181E+04  d E =0.000000E+00
  in kB      -7.17505    -7.30467    -7.61112    -8.91894    -0.00327     0.00639
  largest force 32.2 meV/Å
point 3
DAV:  10    -0.122521862639E+04   -0.83422E-06   -0.13909E-05 44290   0.109E-02
   1 F= -.12252186E+04 E0= -.12252186E+04  d E =0.000000E+00
  in kB      -7.28693    -7.37311    -7.54952    -9.05728    -0.00795     0.00426
  largest force 10.2 meV/Å
point 4
DAV:   9    -0.122521834019E+04   -0.56742E-06   -0.17489E-05 50160   0.161E-02
   1 F= -.12252183E+04 E0= -.12252183E+04  d E =0.000000E+00
  in kB      -7.31256    -7.33795    -7.53837    -9.19069    -0.01881     0.00263
  largest force 9.2 meV/Å
point 5
DAV:  14    -0.122521857472E+04   -0.34153E-07   -0.19801E-07 21120   0.158E-03
   1 F= -.12252186E+04 E0= -.12252186E+04  d E =0.000000E+00
  in kB      -7.30950    -7.34140    -7.56288    -9.16002    -0.01722     0.00183
  largest force 8.9 meV/Å
point 6
DAV:  14    -0.122521864758E+04   -0.11831E-07   -0.86664E-08 21120   0.121E-03
   1 F= -.12252186E+04 E0= -.12252186E+04  d E =0.000000E+00
  in kB      -7.30183    -7.34267    -7.57213    -9.12764    -0.01081     0.00324
  largest force 5.9 meV/Å
point 7
DAV:  14    -0.122521871150E+04   -0.58964E-07   -0.24945E-07 21150   0.183E-03
   1 F= -.12252187E+04 E0= -.12252187E+04  d E =0.000000E+00
  in kB      -7.28308    -7.33785    -7.58766    -9.08114    -0.01901     0.00033
  largest force 3.5 meV/Å
point 8
DAV:  49    -0.122521871752E+04    0.13503E-05   -0.12367E-06 26120   0.435E-03
   1 F= -.12252187E+04 E0= -.12252187E+04  d E =0.000000E+00
  in kB      -7.09178    -7.14641    -7.36477    -9.08410    -0.01858     0.00095
  largest force 2.3 meV/Å
point 9
DAV:  14    -0.122521871153E+04   -0.43423E-07   -0.45695E-08 21120   0.680E-04
   1 F= -.12252187E+04 E0= -.12252187E+04  d E =0.000000E+00
  in kB      -7.28158    -7.33636    -7.58461    -9.08107    -0.01902     0.00034
  largest force 2.3 meV/Å
point 10
DAV:  14    -0.122521871158E+04   -0.69849E-08   -0.37817E-08 21120   0.560E-04
   1 F= -.12252187E+04 E0= -.12252187E+04  d E =0.000000E+00
  in kB      -7.28073    -7.33545    -7.58361    -9.08108    -0.01908     0.00029
  largest force 2.2 meV/Å
```

For ε₆ = −1.5%, the points were:

```
point 1
DAV:  50    -0.122521729072E+04    0.10421E-06   -0.22491E-06 25160   0.632E-03
   1 F= -.12252173E+04 E0= -.12252173E+04  d E =0.000000E+00
  in kB      -7.23989    -7.35653    -7.33360     9.60910     0.00797     0.00786
  largest force 53.1 meV/Å
point 2
DAV:  13    -0.122521819865E+04    0.18087E-06   -0.85263E-06 36350   0.110E-02
   1 F= -.12252182E+04 E0= -.12252182E+04  d E =0.000000E+00
  in kB      -7.14156    -7.32400    -7.37304     8.93518    -0.00032     0.01453
  largest force 34.2 meV/Å
point 3
DAV:  10    -0.122521879263E+04   -0.12418E-05   -0.78821E-06 39310   0.838E-03
   1 F= -.12252188E+04 E0= -.12252188E+04  d E =0.000000E+00
  in kB      -7.21379    -7.38969    -7.30018     9.07807    -0.00225     0.02062
  largest force 11.8 meV/Å
point 4
DAV:  10    -0.122521802067E+04    0.65099E-06   -0.89687E-06 40170   0.104E-02
   1 F= -.12252180E+04 E0= -.12252180E+04  d E =0.000000E+00
  in kB      -7.40305    -7.54511    -7.46983     9.26491     0.00219     0.01987
  largest force 18.2 meV/Å
point 5
DAV:  14    -0.122521873990E+04   -0.53944E-07   -0.31831E-07 21720   0.266E-03
   1 F= -.12252187E+04 E0= -.12252187E+04  d E =0.000000E+00
  in kB      -7.29709    -7.44579    -7.39732     9.16830    -0.00127     0.01990
  largest force 9.2 meV/Å
point 6
DAV:  14    -0.122521881546E+04   -0.36031E-07   -0.12363E-07 21120   0.158E-03
   1 F= -.12252188E+04 E0= -.12252188E+04  d E =0.000000E+00
  in kB      -7.31617    -7.45139    -7.42604     9.15906     0.00036     0.01850
  largest force 6.3 meV/Å
point 7
DAV:  14    -0.122521888268E+04   -0.54482E-07   -0.69263E-07 21120   0.387E-03
   1 F= -.12252189E+04 E0= -.12252189E+04  d E =0.000000E+00
  in kB      -7.28763    -7.45370    -7.40967     9.07832    -0.00641     0.02254
  largest force 5.4 meV/Å
point 8
DAV:  14    -0.122521888661E+04    0.11147E-07   -0.19124E-07 21120   0.207E-03
   1 F= -.12252189E+04 E0= -.12252189E+04  d E =0.000000E+00
  in kB      -7.28385    -7.42693    -7.41488     9.10218     0.00296     0.01578
  largest force 4.0 meV/Å
point 9
DAV:  53    -0.122521888412E+04   -0.69810E-06   -0.10306E-05 38490   0.104E-02
   1 F= -.12252189E+04 E0= -.12252189E+04  d E =0.000000E+00
  in kB      -7.33557    -7.48704    -7.45717     9.10958     0.00347     0.01616
  largest force 3.2 meV/Å
point 10
DAV:  14    -0.122521888426E+04   -0.38635E-07   -0.18647E-07 21120   0.158E-03
   1 F= -.12252189E+04 E0= -.12252189E+04  d E =0.000000E+00
  in kB      -7.29495    -7.44613    -7.43395     9.07105    -0.00229     0.02030
  largest force 5.6 meV/Å
point 11
DAV:  14    -0.122521888425E+04    0.15047E-07   -0.23904E-08 21120   0.452E-04
   1 F= -.12252189E+04 E0= -.12252189E+04  d E =0.000000E+00
  in kB      -7.29635    -7.44732    -7.43566     9.07082    -0.00229     0.02026
  largest force 4.5 meV/Å
```

Less the offset, the relaxed stress is -0.050 -0.045 -0.020 0.002 0.000 0.908 GPa, and the opposite strain's -0.049 -0.034 -0.035 0.000 -0.002 -0.907. Half their difference is -0.001 -0.006 0.007 0.001 0.001 0.908 GPa. Doubled, that is -0.002 -0.011 0.015 0.002 0.002 1.815 GPa, against the whole strain's -0.001 0.000 0.010 0.000 0.001 1.821. The difference has a part of 0.0023 GPa that is common to the three normal stresses, and at most 0.0087 GPa besides. The first is read as noise in the pressure, which any strain would have, and over a normal strain of 2% it is 0.12 GPa in a constant. The second holds noise as well as any curvature, and over the whole strain's smallest component, 3%, it is 0.29 GPa.

### The tensor

A least-squares fit of a tensor with the crystal's symmetry to all these stresses has 15 to spare. It leaves at most 0.84 GPa unexplained in a constant, and a standard deviation of 0.32 GPa. With the atoms relaxed it is, in GPa:

```
   214.0    116.3    108.5     -0.2      0.1     -0.1
   116.3    220.4    112.8      0.2      0.0      0.0
   108.5    112.8    239.4     -0.3      0.0      0.4
    -0.2      0.2     -0.3     48.3     -0.1      0.0
     0.1      0.0      0.0     -0.1     45.4      0.0
    -0.1      0.0      0.4      0.0      0.0     60.7
```

With the atoms clamped it is:

```
   251.0    145.2    131.5     -0.3      0.7     -0.3
   145.2    251.2    134.8      0.1      0.6     -0.3
   131.5    134.8    273.9     -0.4      1.0     -0.2
    -0.3      0.1     -0.4     62.4      0.0      0.0
     0.7      0.6      1.0      0.0     66.3      0.0
    -0.3     -0.3     -0.2      0.0      0.0     64.1
```

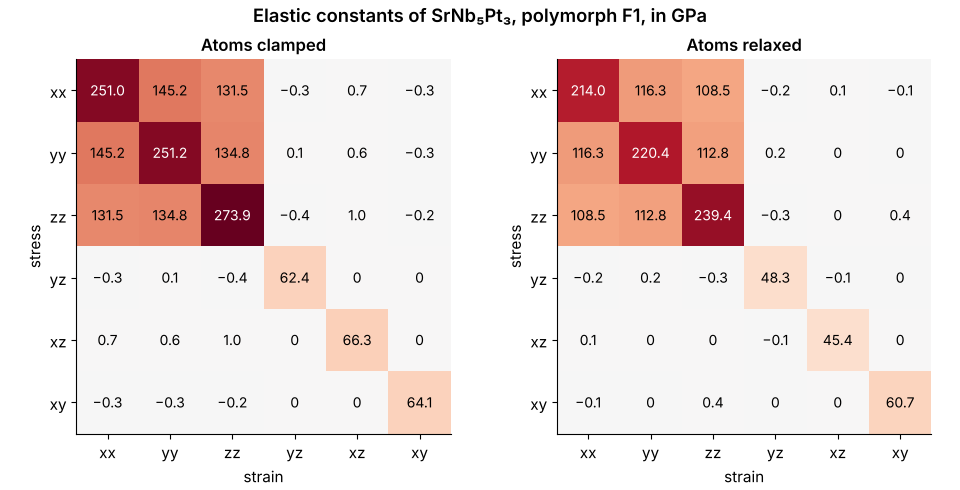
The elastic constants of polymorph F1 in GPa, with the atoms carried along by the strain (left) and after they relax (right). The atoms' own relaxation lowers the six diagonal constants by 5 to 32%.

The error bar of a constant is taken as the root of the summed squares of the fit's scatter and the change with the size of the strain, which is √(0.32² + 0.29²) = 0.43 GPa. A constant with an index of 1, 2 or 3 also has the noise in the pressure, which makes √(0.43² + 0.12²) = 0.45 GPa. It covers those alone, as far as the runs here test them. It leaves out the k-mesh, which wasn't tested, the cutoff, the Fourier grids, the limit on forces, the stress left in the unstrained cell, the functional's error and the effect of temperature.

A crystal is mechanically stable if every strain costs energy, which needs all six eigenvalues to be positive in Kelvin's form, where each shear's row and column is multiplied by √2. They are 90.7, 96.5, 100.8, 121.2, 123.2 and 449.9 GPa. It is mechanically stable, since the tensor's least eigenvalue is 90.7 GPa, for a strain in the proportions ε₅ = 1. This tests uniform strains only. The atoms relax within each strained cell's own size and symmetry, so an unstable vibration need not show.

### A polycrystal's moduli

The compliance is the tensor's inverse. In 1/TPa it is:

```
    7.17    -2.80    -1.93     0.03    -0.01     0.02
   -2.80     7.07    -2.07    -0.05     0.00     0.01
   -1.93    -2.07     6.03     0.04     0.00    -0.04
    0.03    -0.05     0.04    20.72     0.07     0.00
   -0.01     0.00     0.00     0.07    22.04    -0.01
    0.02     0.01    -0.04     0.00    -0.01    16.48
```

Voigt's bound gives every grain the same strain. With A = C₁₁ + C₂₂ + C₃₃ = 673.8, B = C₁₂ + C₁₃ + C₂₃ = 337.6 and D = C₄₄ + C₅₅ + C₆₆ = 154.3 GPa, the bulk modulus is (A + 2B)/9 = 149.9 GPa and the shear modulus (A − B + 3D)/15 = 53.3 GPa. Reuss's bound gives every grain the same stress. The same sums of the compliance are A′ = 20.27, B′ = -6.79 and D′ = 59.24 per TPa, so the bulk modulus is 1/(A′ + 2B′) = 149.7 GPa and the shear modulus 15/(4A′ − 4B′ + 3D′) = 52.5 GPa.

Hill's means of the two bounds are K = 149.8 GPa and G = 52.9 GPa. Young's modulus is then 9KG/(3K + G) = 141.9 GPa, and Poisson's ratio (3K − 2G)/(6K + 2G) = 0.342. The universal index of anisotropy comes from the ratios of the bounds, as 5 × 53.275/52.452 + 149.884/149.658 − 6 = 0.08, where an isotropic solid has 0.

Pugh's ratio K/G is 2.83. The larger it is, the more easily the crystal shears for its resistance to compression.

### How it depends on direction

Written with four indices, C_ijkl is the entry of Voigt's matrix, and S_ijkl is that of the compliance above, halved for each of its two pairs of indices that is a shear. Along a unit vector n, Young's modulus is 1/(S_ijkl n_i n_j n_k n_l), and the linear compressibility, by which a pressure shortens that direction, is S_ijkk n_i n_j. The shear modulus and Poisson's ratio also depend on a second direction at right angles, so the table has their ranges. The squares of the three sound speeds are the eigenvalues of C_ijkl n_j n_l over the density. The directions are those of the conventional cell.

| direction | Young's modulus (GPa) | linear compressibility (1/TPa) | shear modulus (GPa) | Poisson's ratio | sound speeds (km/s) |
| --- | --- | --- | --- | --- | --- |
| [1 0 0] | 139.5 | 2.44 | 45.4 to 60.7 | 0.27 to 0.39 | 2.01, 2.32, 4.36 |
| [0 1 0] | 141.4 | 2.21 | 48.3 to 60.7 | 0.29 to 0.40 | 2.07, 2.32, 4.42 |
| [0 0 1] | 162.7 | 2.04 | 45.9 to 48.8 | 0.32 to 0.35 | 2.02, 2.08, 4.60 |
| [1 1 0] | 158.7 | 2.32 | 46.7 to 50.4 | 0.31 to 0.32 | 2.04, 2.12, 4.49 |
| [1 −1 0] | 159.6 | 2.32 | 47.0 to 50.4 | 0.31 to 0.32 | 2.04, 2.12, 4.50 |
| [1 0 1] | 152.5 | 2.07 | 47.8 to 50.7 | 0.32 to 0.36 | 2.06, 2.13, 4.55 |
| [1 0 −1] | 140.7 | 2.11 | 50.0 to 54.0 | 0.31 to 0.40 | 2.12, 2.20, 4.48 |
| [0 1 1] | 155.1 | 2.05 | 46.5 to 51.4 | 0.31 to 0.37 | 2.04, 2.14, 4.56 |
| [0 1 −1] | 144.9 | 2.08 | 48.1 to 55.2 | 0.30 to 0.40 | 2.08, 2.22, 4.50 |
| [1 1 1] | 148.1 | 2.08 | 47.2 to 53.7 | 0.29 to 0.40 | 2.05, 2.19, 4.52 |
| [1 1 −1] | 137.2 | 2.13 | 48.2 to 59.6 | 0.27 to 0.44 | 2.07, 2.30, 4.44 |
| [1 −1 1] | 141.8 | 2.10 | 47.7 to 57.6 | 0.29 to 0.42 | 2.06, 2.27, 4.48 |
| [1 −1 −1] | 139.7 | 2.12 | 48.2 to 57.4 | 0.29 to 0.42 | 2.07, 2.26, 4.46 |

Over all directions, given as Cartesian unit vectors, Young's modulus runs from 126.4 GPa along (0.78, 0.00, -0.62) to 166.0 GPa along (0.00, -0.01, 1.00), and the linear compressibility runs from 2.03 per TPa along (0.01, -0.02, 1.00) to 2.44 per TPa along (1.00, -0.01, -0.01). The shear modulus runs from 45.4 to 61.6 GPa, and Poisson's ratio from 0.26 to 0.44.

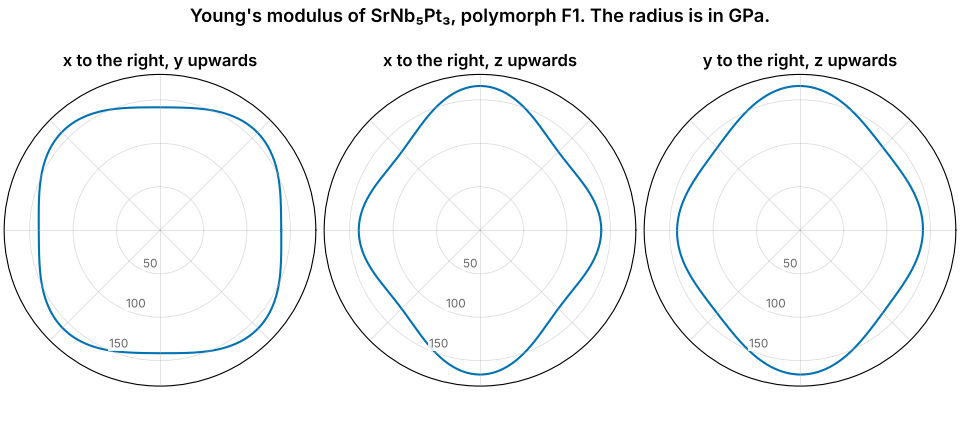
Young's modulus of polymorph F1 along each direction in the three Cartesian planes. An isotropic solid would give three equal circles. Over all directions, in these planes or not, it runs from 126.4 to 166.0 GPa.

### Sound and the Debye temperature

With the standard atomic masses, the cell's 4549.62 u in 671.16 Å³ make a density ρ of 11.256 g/cm³. In a polycrystal the longitudinal speed is √((K + 4G/3)/ρ) = 4.423 km/s and the transverse √(G/ρ) = 2.167 km/s. With these as v_l and v_t, Debye's mean speed is v = [(2/v_t³ + 1/v_l³)/3]^(−1/3) = 2.434 km/s. Averaging the single crystal's own 1/v³ over directions gives 2.431 km/s instead. With 36 atoms in the cell, Debye's wave number is k_D = (6π² N/V)^(1/3) = 1.4700 per Å, and the Debye temperature is ħ k_D v/k_B = 273 K. It governs the lattice's heat capacity at low temperatures, and ignores the optical branches.

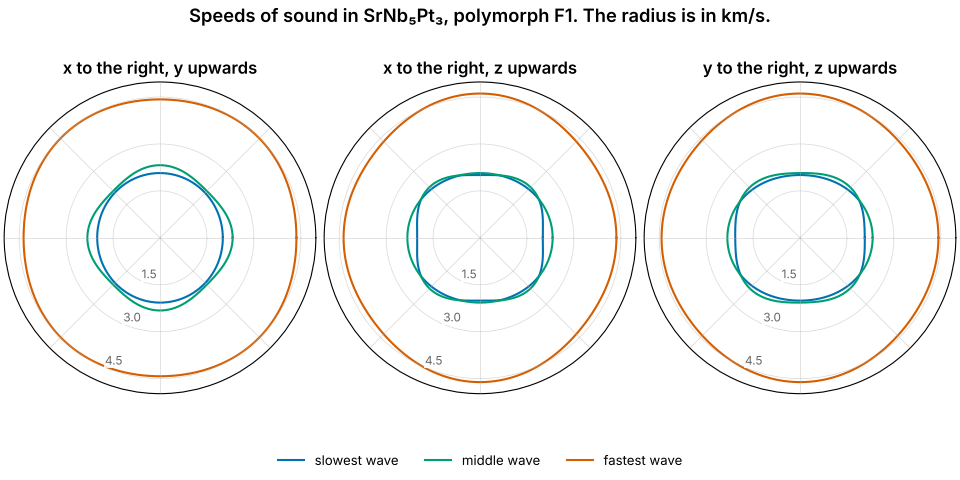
The phase speeds of the three sound waves of polymorph F1 along each direction in the three Cartesian planes. In these planes the slowest falls to 2.01 km/s, and the fastest reaches 4.61 km/s.

For error bars, the working above was repeated on 1,000 tensors. In each, every independent constant was shifted by a Gaussian draw with a standard deviation of 0.43 GPa. The noise in the pressure, 0.12 GPa, was drawn once for all the constants whose indices are both at most 3, and separately for each that has one such index. Half the range that holds the middle 68% of the results gives K = 149.8 ± 0.2 GPa, G = 52.9 ± 0.2 GPa, a Young's modulus of 141.9 ± 0.4 GPa, a Poisson's ratio of 0.342 ± 0.001, a longitudinal speed of 4.423 ± 0.003 km/s, a transverse speed of 2.167 ± 0.004 km/s and a Debye temperature of 273.3 ± 0.4 K. These leave out the uncertainty of Hill's mean itself, which the bounds put within ±0.1 GPa for K and ±0.4 GPa for G.

### Films

A film that is held to a substrate has an equal strain e in its plane and no stress on its faces. Its energy per volume is M e², where M is the plane's biaxial modulus, and its strain along the normal is proportional to e. The tensor gives these for the low-index planes:

| plane | biaxial modulus (GPa) | normal strain over e | energy at a misfit of 2% (meV/atom) |
| --- | --- | --- | --- |
| (1 0 0) | 223.3 | -1.06 | 10.4 |
| (0 1 0) | 214.8 | -1.04 | 10.0 |
| (0 0 1) | 231.2 | -0.92 | 10.8 |
| (1 1 0) | 236.8 | -0.97 | 11.0 |
| (1 0 1) | 205.7 | -1.11 | 9.6 |
| (1 0 −1) | 214.7 | -1.08 | 10.0 |
| (1 −1 0) | 241.7 | -0.95 | 11.2 |
| (0 1 1) | 203.7 | -1.08 | 9.5 |
| (0 1 −1) | 210.5 | -1.06 | 9.8 |
| (1 1 1) | 220.4 | -1.03 | 10.3 |
| (1 1 −1) | 237.0 | -0.97 | 11.0 |
| (1 −1 1) | 230.5 | -0.99 | 10.7 |
| (1 −1 −1) | 230.0 | -0.99 | 10.7 |

### How far to trust it

These are the constants of a perfect crystal at 0 K without vibrations. Warming usually softens a crystal, and pores soften a polycrystal much more. No error bar here covers the functional's own error.

## Vibrations at the zone centre, in DFT: polymorph F1 of SrNb5Pt3

The state of this polymorph that was run is F1-1.

### The relaxed cell

Frequencies are curvatures of the energy at its minimum, and a low one moves a lot with a small error in the structure. So the cell and the atoms were relaxed again with the settings that give the forces: r²SCAN+rVV10 in our DFT code, with projector-augmented waves up to 500 eV and a mesh of 6×6×3 k-points through Γ. All the runs here are without spin polarisation or spin–orbit coupling, so what follows holds for the unpolarised crystal only. Our DFT code's steps follow, between which the energy can also shift slightly as the basis follows the cell. The aim was forces under 0.004 eV/Å and stresses under 0.01 GPa.

| Step | Energy above the lowest (meV/atom) | Largest force component (eV/Å) | Pressure (GPa) |
| --- | --- | --- | --- |
| 1 | 0.112 | 0.0782 | -0.236 |
| 2 | 0.002 | 0.0087 | 0.003 |
| 3 | 0.000 | 0.0029 | -0.002 |

The volume went from 18.640 to 18.614 Å³ per atom. The total energy at rest is -7107.7849 eV per atom, which compares only with runs of the same build and settings. The space group is P1 and the point group 1. The primitive cell that it returned, averaged over that symmetry, has these vectors, as rows in Å. They fix the Cartesian axes x, y and z of every tensor below:

```
 6.4167  -0.0001   0.0000
-0.0001   6.6866   0.0000
 1.6047   1.6716  15.6178
```

| Atom | Fractional coordinates in the primitive cell |
| --- | --- |
| Sr1 | 0.77423 0.27697 0.89038 |
| Sr2 | 0.27881 0.27723 0.89034 |
| Sr3 | 0.77648 0.77718 0.89049 |
| Sr4 | 0.27641 0.77647 0.89034 |
| Nb1 | 0.12035 0.11447 0.54174 |
| Nb2 | 0.83699 0.33594 0.64739 |
| Nb3 | 0.21861 0.21620 0.13446 |
| Nb4 | 0.93991 0.44173 0.23597 |
| Nb5 | 0.17795 0.16725 0.32986 |
| Nb6 | 0.60680 0.11444 0.54181 |
| Nb7 | 0.33609 0.33898 0.65218 |
| Nb8 | 0.71227 0.21608 0.13433 |
| Nb9 | 0.65489 0.16719 0.32985 |
| Nb10 | 0.38908 0.38922 0.43973 |
| Nb11 | 0.11201 0.61517 0.53693 |
| Nb12 | 0.83749 0.83987 0.64646 |
| Nb13 | 0.21056 0.71801 0.12621 |
| Nb14 | 0.93992 0.93966 0.23595 |
| Nb15 | 0.15056 0.66474 0.33986 |
| Nb16 | 0.61752 0.61525 0.53699 |
| Nb17 | 0.33611 0.83442 0.65135 |
| Nb18 | 0.72429 0.71817 0.12614 |
| Nb19 | 0.67740 0.66479 0.33986 |
| Nb20 | 0.38903 0.89034 0.43967 |
| Pt1 | 0.06302 0.06390 0.73884 |
| Pt2 | 0.98925 0.47559 0.03881 |
| Pt3 | 0.88888 0.35901 0.44020 |
| Pt4 | 0.56555 0.06299 0.73910 |
| Pt5 | 0.48857 0.49041 0.04145 |
| Pt6 | 0.43987 0.47636 0.23673 |
| Pt7 | 0.05760 0.56619 0.73781 |
| Pt8 | 0.98981 0.00428 0.03889 |
| Pt9 | 0.88889 0.92030 0.44022 |
| Pt10 | 0.57135 0.56691 0.73805 |
| Pt11 | 0.48826 0.98822 0.04154 |
| Pt12 | 0.43975 0.90460 0.23669 |

On the 6×6×3 k-mesh, r²SCAN+rVV10 gives this structure no gap. The levels are filled as a metal's, with a Gaussian smearing of 0.1 eV, and the frequencies can depend on both that width and the mesh. The response to an electric field wasn't calculated, as that is done here only for gaps above 0.3 eV.

### Displaced cells and force constants

Each atom that symmetry doesn't relate to an earlier one was moved by 0.015 Å, in as many directions as its site's symmetry needs, and in both senses unless symmetry turns one into the other. That takes 216 cells, where there would be 216 without symmetry. Our DFT code returned these energies in eV (at zero smearing) and forces along x, y and z in eV/Å, with the shifts in Å:

```
at rest; energy -255880.255465
Sr1 -0.00039 -0.00014 0.00079
Sr2 0.00032 -0.00011 0.00024
Sr3 0.00057 0.00034 -0.00046
Sr4 -0.00054 0.00000 -0.00091
Nb1 0.00273 -0.00018 0.00117
Nb2 -0.00049 -0.00082 0.00038
Nb3 0.00068 0.00007 0.00143
Nb4 0.00053 -0.00066 0.00018
Nb5 0.00080 -0.00016 -0.00108
Nb6 -0.00287 -0.00031 0.00134
Nb7 0.00064 0.00292 -0.00144
Nb8 -0.00062 0.00024 0.00174
Nb9 -0.00087 0.00009 -0.00135
Nb10 -0.00003 0.00091 0.00015
Nb11 -0.00051 0.00001 0.00066
Nb12 0.00034 0.00126 -0.00100
Nb13 -0.00075 -0.00024 -0.00023
Nb14 0.00036 0.00045 0.00057
Nb15 0.00090 0.00009 -0.00004
Nb16 0.00023 0.00018 0.00040
Nb17 -0.00056 -0.00289 -0.00189
Nb18 0.00056 -0.00015 0.00025
Nb19 -0.00089 -0.00003 -0.00072
Nb20 0.00001 -0.00092 0.00032
Pt1 -0.00120 0.00015 0.00121
Pt2 0.00029 0.00227 -0.00044
Pt3 -0.00014 -0.00259 -0.00252
Pt4 0.00132 0.00070 0.00084
Pt5 -0.00014 0.00027 -0.00160
Pt6 -0.00001 0.00081 0.00186
Pt7 -0.00058 0.00030 0.00130
Pt8 -0.00007 -0.00208 -0.00045
Pt9 -0.00024 0.00264 -0.00148
Pt10 0.00061 -0.00119 0.00124
Pt11 -0.00018 -0.00069 -0.00209
Pt12 0.00017 -0.00056 0.00165

Sr1 moved by 0.01500 0.00000 0.00000; energy -255880.254769
Sr1 -0.08573 -0.00016 -0.00442
Sr2 0.05935 -0.00010 0.00004
Sr3 -0.00515 0.00035 -0.00036
Sr4 0.00208 -0.00001 -0.00076
Nb1 0.00283 0.00015 0.00039
Nb2 -0.00180 -0.00080 0.00055
Nb3 0.00251 0.00008 0.00186
Nb4 0.00036 -0.00086 0.00095
Nb5 0.00095 -0.00019 -0.00058
Nb6 -0.00287 -0.00055 0.00197
Nb7 0.00174 0.00290 -0.00142
Nb8 -0.00178 0.00027 0.00264
Nb9 -0.00091 0.00009 -0.00142
Nb10 0.00026 0.00106 0.00004
Nb11 -0.00059 -0.00009 -0.00017
Nb12 -0.00256 0.00129 -0.00084
Nb13 0.00098 -0.00021 -0.00014
Nb14 0.00016 0.00063 0.00139
Nb15 0.00129 0.00012 0.00037
Nb16 0.00025 0.00023 0.00096
Nb17 0.00102 -0.00291 -0.00162
Nb18 -0.00233 -0.00019 -0.00037
Nb19 -0.00102 0.00000 -0.00083
Nb20 0.00047 -0.00114 0.00018
Pt1 0.00230 -0.00346 -0.00051
Pt2 0.00540 0.00665 0.00316
Pt3 -0.00049 -0.00269 -0.00254
Pt4 0.00510 0.00463 0.00209
Pt5 0.00309 -0.00304 -0.00452
Pt6 0.00010 0.00096 0.00263
Pt7 0.00296 0.00407 -0.00071
Pt8 0.00494 -0.00643 0.00320
Pt9 -0.00044 0.00272 -0.00151
Pt10 0.00428 -0.00527 0.00284
Pt11 0.00302 0.00261 -0.00503
Pt12 0.00022 -0.00071 0.00248

Sr1 moved by -0.01500 0.00000 0.00000; energy -255880.254879
Sr1 0.08511 -0.00012 0.00587
Sr2 -0.05887 -0.00011 0.00044
Sr3 0.00628 0.00033 -0.00056
Sr4 -0.00317 0.00001 -0.00107
Nb1 0.00263 -0.00051 0.00196
Nb2 0.00081 -0.00083 0.00029
Nb3 -0.00114 0.00006 0.00100
Nb4 0.00071 -0.00047 -0.00060
Nb5 0.00065 -0.00013 -0.00159
Nb6 -0.00288 -0.00007 0.00072
Nb7 -0.00045 0.00295 -0.00140
Nb8 0.00055 0.00020 0.00079
Nb9 -0.00084 0.00010 -0.00128
Nb10 -0.00031 0.00076 0.00026
Nb11 -0.00044 0.00011 0.00148
Nb12 0.00323 0.00121 -0.00119
Nb13 -0.00248 -0.00027 -0.00034
Nb14 0.00056 0.00028 -0.00025
Nb15 0.00051 0.00006 -0.00045
Nb16 0.00021 0.00013 -0.00015
Nb17 -0.00214 -0.00286 -0.00214
Nb18 0.00346 -0.00010 0.00089
Nb19 -0.00076 -0.00005 -0.00061
Nb20 -0.00045 -0.00071 0.00045
Pt1 -0.00460 0.00364 0.00283
Pt2 -0.00473 -0.00197 -0.00390
Pt3 0.00021 -0.00248 -0.00251
Pt4 -0.00254 -0.00334 -0.00051
Pt5 -0.00346 0.00369 0.00140
Pt6 -0.00011 0.00067 0.00109
Pt7 -0.00403 -0.00336 0.00322
Pt8 -0.00499 0.00213 -0.00396
Pt9 -0.00004 0.00257 -0.00146
Pt10 -0.00313 0.00300 -0.00045
Pt11 -0.00348 -0.00410 0.00093
Pt12 0.00014 -0.00041 0.00083

Sr1 moved by 0.00000 0.01500 0.00000; energy -255880.254904
Sr1 -0.00041 -0.07286 0.00113
Sr2 0.00033 -0.00901 0.00029
Sr3 0.00056 0.04917 -0.00044
Sr4 -0.00055 0.00289 -0.00092
Nb1 0.00268 -0.00030 0.00195
Nb2 -0.00056 -0.00226 0.00020
Nb3 0.00068 -0.00395 0.00150
Nb4 0.00041 -0.00126 0.00071
Nb5 0.00065 -0.00015 -0.00098
Nb6 -0.00280 -0.00059 0.00200
Nb7 0.00064 0.00107 -0.00165
Nb8 -0.00065 -0.00106 0.00184
Nb9 -0.00072 0.00027 -0.00131
Nb10 -0.00003 0.00047 0.00016
Nb11 -0.00066 -0.00016 0.00030
Nb12 0.00037 0.00324 -0.00120
Nb13 -0.00074 0.00246 -0.00029
Nb14 0.00048 0.00022 0.00015
Nb15 0.00083 0.00055 -0.00014
Nb16 0.00034 -0.00007 0.00010
Nb17 -0.00050 -0.00128 -0.00184
Nb18 0.00055 0.00243 0.00017
Nb19 -0.00081 0.00057 -0.00081
Nb20 0.00002 -0.00052 0.00023
Pt1 -0.00411 0.00347 0.00213
Pt2 0.00551 0.00721 0.00231
Pt3 -0.00022 -0.00298 -0.00245
Pt4 0.00462 0.00478 0.00192
Pt5 -0.00310 0.00391 0.00135
Pt6 -0.00018 0.00036 0.00102
Pt7 0.00249 0.00361 0.00001
Pt8 -0.00498 0.00258 -0.00320
Pt9 -0.00015 0.00257 -0.00145
Pt10 -0.00285 0.00291 -0.00029
Pt11 0.00253 0.00270 -0.00504
Pt12 0.00035 -0.00097 0.00258

Sr1 moved by 0.00000 -0.01500 0.00000; energy -255880.254934
Sr1 -0.00037 0.07258 0.00044
Sr2 0.00032 0.00880 0.00020
Sr3 0.00058 -0.04849 -0.00049
Sr4 -0.00053 -0.00289 -0.00090
Nb1 0.00279 -0.00004 0.00041
Nb2 -0.00042 0.00063 0.00061
Nb3 0.00068 0.00409 0.00140
Nb4 0.00066 -0.00008 -0.00036
Nb5 0.00095 -0.00017 -0.00118
Nb6 -0.00295 -0.00001 0.00068
Nb7 0.00065 0.00477 -0.00126
Nb8 -0.00058 0.00153 0.00160
Nb9 -0.00102 -0.00009 -0.00139
Nb10 -0.00003 0.00135 0.00014
Nb11 -0.00036 0.00017 0.00102
Nb12 0.00032 -0.00073 -0.00081
Nb13 -0.00075 -0.00294 -0.00019
Nb14 0.00025 0.00070 0.00099
Nb15 0.00098 -0.00036 0.00007
Nb16 0.00011 0.00042 0.00070
Nb17 -0.00062 -0.00450 -0.00193
Nb18 0.00055 -0.00272 0.00032
Nb19 -0.00097 -0.00062 -0.00063
Nb20 -0.00001 -0.00133 0.00040
Pt1 0.00183 -0.00327 0.00020
Pt2 -0.00480 -0.00258 -0.00306
Pt3 -0.00006 -0.00218 -0.00260
Pt4 -0.00212 -0.00348 -0.00036
Pt5 0.00270 -0.00326 -0.00445
Pt6 0.00017 0.00126 0.00270
Pt7 -0.00353 -0.00292 0.00249
Pt8 0.00498 -0.00683 0.00243
Pt9 -0.00034 0.00270 -0.00152
Pt10 0.00395 -0.00518 0.00264
Pt11 -0.00302 -0.00417 0.00096
Pt12 0.00000 -0.00014 0.00074

Sr1 moved by 0.00152 0.00159 0.01484; energy -255880.254980
Sr1 -0.01424 -0.00752 -0.06191
Sr2 0.00650 -0.00106 -0.01073
Sr3 0.00014 0.00552 -0.00817
Sr4 -0.00042 0.00031 -0.00142
Nb1 0.00222 0.00026 0.00147
Nb2 -0.00069 -0.00124 0.01447
Nb3 0.00175 -0.00035 0.00499
Nb4 0.00113 -0.00036 0.00015
Nb5 0.00066 -0.00014 -0.00093
Nb6 -0.00243 -0.00002 0.00161
Nb7 0.00068 0.00273 0.00069
Nb8 -0.00131 0.00009 0.01615
Nb9 -0.00111 0.00011 -0.00229
Nb10 0.00014 0.00069 -0.00033
Nb11 -0.00093 -0.00051 0.00090
Nb12 -0.00006 0.00168 0.00244
Nb13 -0.00366 -0.00003 0.00431
Nb14 0.00097 0.00012 0.00059
Nb15 0.00104 0.00006 -0.00002
Nb16 0.00067 -0.00031 0.00089
Nb17 -0.00032 -0.00279 0.00399
Nb18 0.00095 0.00013 0.00304
Nb19 -0.00086 -0.00003 -0.00092
Nb20 0.00018 -0.00078 0.00007
Pt1 -0.00562 0.00452 0.00400
Pt2 0.00870 0.00842 0.00462
Pt3 -0.00020 -0.00277 -0.00228
Pt4 0.00672 0.00642 0.00420
Pt5 -0.00403 0.00475 0.00310
Pt6 -0.00057 0.00118 0.00186
Pt7 -0.00380 -0.00346 0.00456
Pt8 0.00714 -0.00708 0.00398
Pt9 -0.00027 0.00290 -0.00184
Pt10 0.00468 -0.00612 0.00511
Pt11 -0.00339 -0.00441 0.00185
Pt12 -0.00037 -0.00089 0.00180

Sr1 moved by -0.00152 -0.00159 -0.01484; energy -255880.254987
Sr1 0.01331 0.00721 0.06340
Sr2 -0.00582 0.00085 0.01123
Sr3 0.00099 -0.00484 0.00724
Sr4 -0.00066 -0.00032 -0.00040
Nb1 0.00324 -0.00060 0.00088
Nb2 -0.00028 -0.00037 -0.01426
Nb3 -0.00035 0.00047 -0.00205
Nb4 -0.00006 -0.00098 0.00020
Nb5 0.00095 -0.00018 -0.00124
Nb6 -0.00332 -0.00059 0.00107
Nb7 0.00060 0.00314 -0.00360
Nb8 0.00005 0.00038 -0.01216
Nb9 -0.00065 0.00007 -0.00049
Nb10 -0.00018 0.00114 0.00066
Nb11 -0.00009 0.00053 0.00041
Nb12 0.00075 0.00081 -0.00453
Nb13 0.00213 -0.00045 -0.00474
Nb14 -0.00024 0.00079 0.00053
Nb15 0.00076 0.00012 -0.00007
Nb16 -0.00023 0.00067 -0.00010
Nb17 -0.00079 -0.00299 -0.00783
Nb18 0.00014 -0.00041 -0.00248
Nb19 -0.00091 -0.00002 -0.00054
Nb20 -0.00017 -0.00106 0.00058
Pt1 0.00351 -0.00448 -0.00174
Pt2 -0.00768 -0.00348 -0.00520
Pt3 -0.00008 -0.00239 -0.00275
Pt4 -0.00445 -0.00538 -0.00277
Pt5 0.00348 -0.00395 -0.00611
Pt6 0.00055 0.00047 0.00190
Pt7 0.00283 0.00426 -0.00207
Pt8 -0.00696 0.00260 -0.00467
Pt9 -0.00021 0.00237 -0.00111
Pt10 -0.00370 0.00404 -0.00283
Pt11 0.00284 0.00283 -0.00591
Pt12 0.00071 -0.00025 0.00155

Sr2 moved by 0.01500 0.00000 0.00000; energy -255880.254888
Sr1 0.05880 -0.00013 0.00094
Sr2 -0.08360 -0.00008 0.00532
Sr3 0.00318 0.00034 -0.00061
Sr4 -0.00633 0.00000 -0.00102
Nb1 0.00242 -0.00038 0.00183
Nb2 0.00076 -0.00082 0.00019
Nb3 -0.00050 0.00003 0.00051
Nb4 0.00022 -0.00046 -0.00061
Nb5 0.00075 -0.00012 -0.00122
Nb6 -0.00307 -0.00013 0.00075
Nb7 -0.00090 0.00293 -0.00131
Nb8 0.00132 0.00022 0.00128
Nb9 -0.00070 -0.00001 -0.00166
Nb10 -0.00016 0.00073 0.00031
Nb11 -0.00030 0.00006 0.00161
Nb12 0.00270 0.00118 -0.00137
Nb13 -0.00364 -0.00025 0.00035
Nb14 0.00013 0.00026 -0.00025
Nb15 0.00069 0.00009 -0.00010
Nb16 0.00044 0.00018 -0.00027
Nb17 -0.00232 -0.00289 -0.00191
Nb18 0.00237 -0.00013 0.00023
Nb19 -0.00054 0.00002 -0.00099
Nb20 -0.00039 -0.00072 0.00045
Pt1 0.00202 0.00357 0.00239
Pt2 0.00528 -0.00201 -0.00400
Pt3 0.00001 -0.00248 -0.00248
Pt4 0.00471 -0.00328 -0.00011
Pt5 0.00322 0.00378 0.00155
Pt6 -0.00005 0.00066 0.00105
Pt7 0.00219 -0.00236 0.00251
Pt8 0.00482 0.00208 -0.00395
Pt9 -0.00045 0.00253 -0.00149
Pt10 0.00371 0.00203 0.00029
Pt11 0.00310 -0.00406 0.00093
Pt12 0.00010 -0.00039 0.00086

Sr2 moved by -0.01500 0.00000 0.00000; energy -255880.254784
Sr1 -0.05941 -0.00015 0.00063
Sr2 0.08410 -0.00012 -0.00499
Sr3 -0.00205 0.00034 -0.00032
Sr4 0.00525 -0.00001 -0.00081
Nb1 0.00305 0.00002 0.00052
Nb2 -0.00175 -0.00082 0.00059
Nb3 0.00187 0.00011 0.00230
Nb4 0.00085 -0.00087 0.00096
Nb5 0.00085 -0.00019 -0.00094
Nb6 -0.00269 -0.00049 0.00193
Nb7 0.00219 0.00291 -0.00146
Nb8 -0.00256 0.00026 0.00220
Nb9 -0.00104 0.00019 -0.00105
Nb10 0.00011 0.00109 0.00000
Nb11 -0.00073 -0.00004 -0.00029
Nb12 -0.00201 0.00133 -0.00062
Nb13 0.00212 -0.00023 -0.00078
Nb14 0.00060 0.00064 0.00139
Nb15 0.00113 0.00009 0.00002
Nb16 0.00001 0.00018 0.00109
Nb17 0.00120 -0.00288 -0.00190
Nb18 -0.00126 -0.00016 0.00026
Nb19 -0.00123 -0.00007 -0.00046
Nb20 0.00040 -0.00112 0.00018
Pt1 -0.00451 -0.00339 -0.00006
Pt2 -0.00480 0.00669 0.00327
Pt3 -0.00028 -0.00269 -0.00257
Pt4 -0.00200 0.00458 0.00170
Pt5 -0.00339 -0.00313 -0.00467
Pt6 0.00003 0.00097 0.00268
Pt7 -0.00343 0.00306 0.00000
Pt8 -0.00505 -0.00638 0.00318
Pt9 -0.00004 0.00276 -0.00148
Pt10 -0.00240 -0.00431 0.00211
Pt11 -0.00336 0.00257 -0.00503
Pt12 0.00024 -0.00074 0.00245

Sr2 moved by 0.00000 0.01500 0.00000; energy -255880.254932
Sr1 -0.00039 -0.00905 0.00078
Sr2 0.00034 -0.07111 -0.00119
Sr3 0.00056 0.00322 -0.00045
Sr4 -0.00053 0.04905 -0.00102
Nb1 0.00258 -0.00032 0.00153
Nb2 -0.00043 -0.00358 0.00039
Nb3 0.00065 -0.00127 0.00137
Nb4 0.00067 -0.00109 0.00070
Nb5 0.00085 0.00010 -0.00087
Nb6 -0.00264 -0.00039 0.00170
Nb7 0.00064 0.00179 -0.00116
Nb8 -0.00059 -0.00381 0.00179
Nb9 -0.00094 0.00028 -0.00119
Nb10 0.00000 0.00060 0.00005
Nb11 -0.00089 -0.00011 0.00031
Nb12 0.00027 0.00390 -0.00074
Nb13 -0.00072 0.00239 -0.00021
Nb14 0.00019 0.00005 -0.00003
Nb15 0.00089 0.00071 -0.00007
Nb16 0.00057 0.00000 0.00011
Nb17 -0.00056 -0.00178 -0.00160
Nb18 0.00049 0.00253 0.00030
Nb19 -0.00086 0.00050 -0.00076
Nb20 0.00001 -0.00073 0.00022
Pt1 0.00211 0.00317 0.00194
Pt2 -0.00481 0.00714 0.00244
Pt3 -0.00005 -0.00293 -0.00250
Pt4 -0.00244 0.00445 0.00175
Pt5 0.00279 0.00391 0.00135
Pt6 0.00014 0.00040 0.00096
Pt7 -0.00334 0.00288 0.00084
Pt8 0.00490 0.00273 -0.00315
Pt9 -0.00033 0.00243 -0.00146
Pt10 0.00380 0.00216 0.00055
Pt11 -0.00292 0.00284 -0.00500
Pt12 0.00002 -0.00104 0.00234

Sr2 moved by 0.00000 -0.01500 0.00000; energy -255880.254932
Sr1 -0.00040 0.00877 0.00080
Sr2 0.00030 0.07091 0.00157
Sr3 0.00058 -0.00254 -0.00047
Sr4 -0.00056 -0.04904 -0.00081
Nb1 0.00289 -0.00002 0.00083
Nb2 -0.00055 0.00195 0.00033
Nb3 0.00071 0.00141 0.00144
Nb4 0.00039 -0.00025 -0.00035
Nb5 0.00076 -0.00042 -0.00128
Nb6 -0.00311 -0.00021 0.00099
Nb7 0.00065 0.00405 -0.00164
Nb8 -0.00063 0.00429 0.00173
Nb9 -0.00080 -0.00010 -0.00152
Nb10 -0.00006 0.00123 0.00025
Nb11 -0.00014 0.00011 0.00101
Nb12 0.00041 -0.00138 -0.00125
Nb13 -0.00077 -0.00288 -0.00026
Nb14 0.00053 0.00087 0.00117
Nb15 0.00093 -0.00052 0.00000
Nb16 -0.00012 0.00035 0.00070
Nb17 -0.00056 -0.00400 -0.00218
Nb18 0.00061 -0.00282 0.00017
Nb19 -0.00092 -0.00055 -0.00068
Nb20 0.00001 -0.00112 0.00040
Pt1 -0.00462 -0.00296 0.00039
Pt2 0.00525 -0.00252 -0.00318
Pt3 -0.00022 -0.00224 -0.00255
Pt4 0.00520 -0.00313 -0.00018
Pt5 -0.00293 -0.00327 -0.00445
Pt6 -0.00016 0.00121 0.00276
Pt7 0.00209 -0.00220 0.00167
Pt8 -0.00517 -0.00698 0.00239
Pt9 -0.00016 0.00285 -0.00150
Pt10 -0.00246 -0.00446 0.00182
Pt11 0.00270 -0.00432 0.00092
Pt12 0.00032 -0.00007 0.00097

Sr2 moved by 0.00152 0.00159 0.01484; energy -255880.254984
Sr1 0.00541 -0.00104 -0.01016
Sr2 -0.00305 -0.00898 -0.06044
Sr3 0.00099 0.00064 -0.00102
Sr4 -0.00128 0.00525 -0.00889
Nb1 0.00295 0.00017 0.00130
Nb2 -0.00032 -0.00084 0.00276
Nb3 0.00117 -0.00002 0.01563
Nb4 -0.00011 -0.00047 0.00006
Nb5 0.00103 -0.00023 -0.00208
Nb6 -0.00303 0.00010 0.00144
Nb7 0.00060 0.00273 0.01546
Nb8 -0.00134 -0.00016 0.00527
Nb9 -0.00073 -0.00003 -0.00136
Nb10 -0.00016 0.00075 0.00008
Nb11 -0.00021 -0.00050 0.00100
Nb12 0.00051 0.00121 0.00497
Nb13 -0.00169 0.00000 0.00270
Nb14 -0.00031 0.00008 0.00040
Nb15 0.00074 0.00018 -0.00017
Nb16 -0.00008 -0.00031 0.00049
Nb17 -0.00061 -0.00299 0.00064
Nb18 0.00372 0.00008 0.00480
Nb19 -0.00088 0.00007 -0.00074
Nb20 -0.00017 -0.00076 0.00020
Pt1 0.00387 0.00501 0.00404
Pt2 -0.00708 0.00750 0.00384
Pt3 -0.00008 -0.00246 -0.00291
Pt4 -0.00339 0.00545 0.00383
Pt5 0.00452 0.00563 0.00382
Pt6 0.00059 0.00118 0.00167
Pt7 0.00349 -0.00317 0.00371
Pt8 -0.00623 -0.00622 0.00318
Pt9 -0.00026 0.00280 -0.00144
Pt10 -0.00304 -0.00447 0.00372
Pt11 0.00374 -0.00513 0.00259
Pt12 0.00071 -0.00103 0.00163

Sr2 moved by -0.00152 -0.00159 -0.01484; energy -255880.255027
Sr1 -0.00621 0.00076 0.01174
Sr2 0.00378 0.00879 0.06086
Sr3 0.00014 0.00004 0.00010
Sr4 0.00021 -0.00525 0.00707
Nb1 0.00252 -0.00052 0.00104
Nb2 -0.00067 -0.00078 -0.00205
Nb3 0.00020 0.00015 -0.01228
Nb4 0.00118 -0.00086 0.00028
Nb5 0.00058 -0.00009 -0.00015
Nb6 -0.00271 -0.00071 0.00124
Nb7 0.00070 0.00315 -0.01892
Nb8 0.00009 0.00062 -0.00171
Nb9 -0.00101 0.00021 -0.00135
Nb10 0.00010 0.00107 0.00025
Nb11 -0.00082 0.00052 0.00031
Nb12 0.00016 0.00130 -0.00705
Nb13 0.00016 -0.00047 -0.00308
Nb14 0.00103 0.00083 0.00072
Nb15 0.00108 0.00000 0.00009
Nb16 0.00052 0.00066 0.00032
Nb17 -0.00050 -0.00280 -0.00448
Nb18 -0.00256 -0.00036 -0.00427
Nb19 -0.00089 -0.00012 -0.00072
Nb20 0.00018 -0.00108 0.00044
Pt1 -0.00660 -0.00505 -0.00185
Pt2 0.00730 -0.00267 -0.00451
Pt3 -0.00019 -0.00271 -0.00212
Pt4 0.00631 -0.00430 -0.00233
Pt5 -0.00446 -0.00474 -0.00676
Pt6 -0.00060 0.00046 0.00209
Pt7 -0.00488 0.00401 -0.00126
Pt8 0.00584 0.00183 -0.00395
Pt9 -0.00022 0.00248 -0.00151
Pt10 0.00446 0.00228 -0.00135
Pt11 -0.00386 0.00347 -0.00660
Pt12 -0.00036 -0.00011 0.00173

Sr3 moved by 0.01500 0.00000 0.00000; energy -255880.254831
Sr1 -0.00609 -0.00015 0.00095
Sr2 0.00293 -0.00012 0.00040
Sr3 -0.08182 0.00037 0.00043
Sr4 0.05866 -0.00001 -0.00065
Nb1 0.00269 -0.00046 0.00057
Nb2 -0.00342 -0.00090 0.00045
Nb3 0.00276 0.00007 0.00063
Nb4 0.00024 -0.00031 0.00108
Nb5 0.00094 -0.00015 -0.00101
Nb6 -0.00288 0.00000 0.00195
Nb7 0.00196 0.00293 -0.00132
Nb8 -0.00407 0.00019 0.00121
Nb9 -0.00074 0.00010 -0.00125
Nb10 0.00046 0.00078 0.00023
Nb11 -0.00049 0.00005 -0.00014
Nb12 -0.00101 0.00132 -0.00080
Nb13 0.00053 -0.00026 -0.00066
Nb14 0.00016 0.00011 0.00151
Nb15 0.00127 0.00013 0.00033
Nb16 0.00026 0.00012 0.00134
Nb17 0.00073 -0.00293 -0.00191
Nb18 -0.00076 -0.00009 0.00040
Nb19 -0.00093 -0.00007 -0.00077
Nb20 0.00031 -0.00078 0.00033
Pt1 0.00261 0.00386 -0.00112
Pt2 0.00358 -0.00175 0.00112
Pt3 -0.00024 -0.00260 -0.00270
Pt4 0.00535 -0.00319 0.00244
Pt5 0.00322 0.00339 -0.00459
Pt6 -0.00005 0.00115 0.00269
Pt7 0.00327 -0.00362 -0.00119
Pt8 0.00328 0.00187 0.00114
Pt9 -0.00049 0.00268 -0.00166
Pt10 0.00457 0.00288 0.00319
Pt11 0.00310 -0.00372 -0.00509
Pt12 0.00014 -0.00090 0.00248

Sr3 moved by -0.01500 0.00000 0.00000; energy -255880.254861
Sr1 0.00533 -0.00013 0.00064
Sr2 -0.00229 -0.00010 0.00008
Sr3 0.08297 0.00031 -0.00129
Sr4 -0.05975 0.00000 -0.00119
Nb1 0.00277 0.00011 0.00178
Nb2 0.00244 -0.00073 0.00028
Nb3 -0.00140 0.00007 0.00222
Nb4 0.00082 -0.00102 -0.00073
Nb5 0.00066 -0.00016 -0.00115
Nb6 -0.00286 -0.00061 0.00074
Nb7 -0.00067 0.00291 -0.00152
Nb8 0.00284 0.00029 0.00230
Nb9 -0.00100 0.00008 -0.00145
Nb10 -0.00051 0.00105 0.00007
Nb11 -0.00054 -0.00004 0.00145
Nb12 0.00170 0.00119 -0.00113
Nb13 -0.00203 -0.00022 0.00018
Nb14 0.00056 0.00080 -0.00037
Nb15 0.00054 0.00005 -0.00040
Nb16 0.00019 0.00024 -0.00053
Nb17 -0.00184 -0.00284 -0.00183
Nb18 0.00188 -0.00020 -0.00001
Nb19 -0.00085 0.00001 -0.00066
Nb20 -0.00029 -0.00107 0.00028
Pt1 -0.00492 -0.00344 0.00344
Pt2 -0.00293 0.00616 -0.00191
Pt3 -0.00003 -0.00257 -0.00235
Pt4 -0.00280 0.00471 -0.00087
Pt5 -0.00359 -0.00296 0.00149
Pt6 0.00004 0.00047 0.00102
Pt7 -0.00435 0.00409 0.00369
Pt8 -0.00334 -0.00591 -0.00195
Pt9 0.00001 0.00262 -0.00131
Pt10 -0.00343 -0.00538 -0.00082
Pt11 -0.00355 0.00246 0.00101
Pt12 0.00021 -0.00022 0.00082

Sr3 moved by 0.00000 0.01500 0.00000; energy -255880.254969
Sr1 -0.00038 0.04869 0.00080
Sr2 0.00032 0.00277 0.00023
Sr3 0.00061 -0.06990 -0.00084
Sr4 -0.00055 -0.00888 -0.00091
Nb1 0.00278 -0.00045 0.00042
Nb2 -0.00043 0.00123 0.00051
Nb3 0.00065 0.00289 0.00133
Nb4 0.00067 -0.00088 -0.00066
Nb5 0.00097 0.00008 -0.00116
Nb6 -0.00295 -0.00058 0.00067
Nb7 0.00062 0.00456 -0.00129
Nb8 -0.00057 0.00280 0.00164
Nb9 -0.00099 0.00037 -0.00145
Nb10 -0.00011 0.00121 0.00030
Nb11 -0.00036 -0.00029 0.00103
Nb12 0.00031 -0.00001 -0.00077
Nb13 -0.00073 -0.00336 -0.00014
Nb14 0.00021 -0.00009 0.00128
Nb15 0.00099 0.00014 0.00007
Nb16 0.00014 -0.00002 0.00068
Nb17 -0.00059 -0.00497 -0.00194
Nb18 0.00054 -0.00241 0.00023
Nb19 -0.00098 0.00004 -0.00060
Nb20 0.00005 -0.00142 0.00025
Pt1 0.00224 0.00391 -0.00028
Pt2 -0.00305 0.00552 -0.00124
Pt3 -0.00005 -0.00237 -0.00250
Pt4 -0.00226 0.00476 -0.00034
Pt5 0.00258 0.00310 -0.00418
Pt6 0.00027 0.00116 0.00282
Pt7 -0.00388 0.00388 0.00300
Pt8 0.00321 0.00146 0.00061
Pt9 -0.00035 0.00243 -0.00158
Pt10 0.00405 0.00270 0.00265
Pt11 -0.00288 0.00226 0.00070
Pt12 -0.00011 -0.00032 0.00062

Sr3 moved by 0.00000 -0.01500 0.00000; energy -255880.254907
Sr1 -0.00040 -0.04896 0.00078
Sr2 0.00032 -0.00298 0.00025
Sr3 0.00055 0.07058 -0.00004
Sr4 -0.00053 0.00888 -0.00091
Nb1 0.00269 0.00008 0.00193
Nb2 -0.00055 -0.00287 0.00026
Nb3 0.00074 -0.00275 0.00152
Nb4 0.00040 -0.00044 0.00102
Nb5 0.00062 -0.00039 -0.00100
Nb6 -0.00280 -0.00004 0.00200
Nb7 0.00067 0.00128 -0.00157
Nb8 -0.00068 -0.00232 0.00185
Nb9 -0.00075 -0.00019 -0.00125
Nb10 0.00005 0.00062 0.00000
Nb11 -0.00066 0.00032 0.00028
Nb12 0.00037 0.00252 -0.00119
Nb13 -0.00079 0.00288 -0.00029
Nb14 0.00052 0.00098 -0.00014
Nb15 0.00081 0.00004 -0.00015
Nb16 0.00031 0.00038 0.00012
Nb17 -0.00053 -0.00080 -0.00189
Nb18 0.00059 0.00212 0.00019
Nb19 -0.00080 -0.00009 -0.00084
Nb20 -0.00003 -0.00042 0.00037
Pt1 -0.00452 -0.00351 0.00260
Pt2 0.00374 -0.00109 0.00046
Pt3 -0.00023 -0.00279 -0.00255
Pt4 0.00476 -0.00326 0.00191
Pt5 -0.00298 -0.00266 0.00108
Pt6 -0.00028 0.00046 0.00089
Pt7 0.00284 -0.00340 -0.00050
Pt8 -0.00323 -0.00551 -0.00141
Pt9 -0.00013 0.00286 -0.00138
Pt10 -0.00295 -0.00519 -0.00029
Pt11 0.00241 -0.00354 -0.00478
Pt12 0.00046 -0.00080 0.00268

Sr3 moved by 0.00152 0.00159 0.01484; energy -255880.254998
Sr1 -0.00087 0.00505 -0.00691
Sr2 0.00045 0.00021 -0.00028
Sr3 -0.00691 -0.00747 -0.06185
Sr4 0.00522 -0.00095 -0.01191
Nb1 0.00208 -0.00056 0.00135
Nb2 -0.00073 -0.00072 0.00366
Nb3 0.00046 0.00046 0.00642
Nb4 0.00069 -0.00100 0.00004
Nb5 0.00081 -0.00015 -0.00134
Nb6 -0.00248 -0.00063 0.00165
Nb7 0.00074 0.00315 0.00427
Nb8 -0.00112 0.00052 0.00433
Nb9 -0.00067 0.00014 -0.00142
Nb10 0.00010 0.00111 -0.00011
Nb11 -0.00091 0.00043 0.00116
Nb12 0.00018 0.00133 0.01247
Nb13 -0.00150 -0.00059 0.00159
Nb14 0.00052 0.00065 0.00053
Nb15 0.00125 0.00015 0.00005
Nb16 0.00059 0.00061 0.00101
Nb17 -0.00045 -0.00312 0.00062
Nb18 0.00144 -0.00039 0.01921
Nb19 -0.00088 0.00003 -0.00127
Nb20 0.00012 -0.00110 -0.00010
Pt1 -0.00531 -0.00358 0.00403
Pt2 0.00456 -0.00373 0.00188
Pt3 -0.00008 -0.00293 -0.00297
Pt4 0.00627 -0.00379 0.00432
Pt5 -0.00354 -0.00333 0.00189
Pt6 -0.00079 0.00015 0.00236
Pt7 -0.00464 0.00481 0.00512
Pt8 0.00491 0.00459 0.00196
Pt9 -0.00025 0.00284 -0.00135
Pt10 0.00556 0.00418 0.00560
Pt11 -0.00416 0.00356 0.00199
Pt12 -0.00066 0.00007 0.00199

Sr3 moved by -0.00152 -0.00159 -0.01484; energy -255880.254996
Sr1 0.00009 -0.00533 0.00849
Sr2 0.00020 -0.00042 0.00077
Sr3 0.00813 0.00819 0.06098
Sr4 -0.00630 0.00095 0.01010
Nb1 0.00338 0.00020 0.00101
Nb2 -0.00023 -0.00092 -0.00299
Nb3 0.00092 -0.00031 -0.00353
Nb4 0.00037 -0.00034 0.00030
Nb5 0.00079 -0.00016 -0.00084
Nb6 -0.00326 0.00001 0.00103
Nb7 0.00054 0.00268 -0.00721
Nb8 -0.00013 -0.00002 -0.00079
Nb9 -0.00107 0.00005 -0.00130
Nb10 -0.00014 0.00072 0.00043
Nb11 -0.00011 -0.00041 0.00015
Nb12 0.00051 0.00119 -0.01502
Nb13 0.00000 0.00008 -0.00202
Nb14 0.00020 0.00026 0.00061
Nb15 0.00055 0.00003 -0.00014
Nb16 -0.00015 -0.00024 -0.00022
Nb17 -0.00068 -0.00263 -0.00446
Nb18 -0.00032 0.00007 -0.01810
Nb19 -0.00089 -0.00009 -0.00021
Nb20 -0.00010 -0.00075 0.00075
Pt1 0.00313 0.00409 -0.00172
Pt2 -0.00376 0.00798 -0.00261
Pt3 -0.00019 -0.00224 -0.00206
Pt4 -0.00391 0.00548 -0.00282
Pt5 0.00307 0.00366 -0.00498
Pt6 0.00076 0.00148 0.00140
Pt7 0.00376 -0.00450 -0.00272
Pt8 -0.00474 -0.00839 -0.00265
Pt9 -0.00023 0.00244 -0.00160
Pt10 -0.00468 -0.00694 -0.00341
Pt11 0.00353 -0.00468 -0.00600
Pt12 0.00098 -0.00119 0.00137

Sr4 moved by 0.01500 0.00000 0.00000; energy -255880.254881
Sr1 0.00224 -0.00015 0.00065
Sr2 -0.00547 -0.00010 0.00008
Sr3 0.05977 0.00033 -0.00073
Sr4 -0.08138 0.00003 -0.00174
Nb1 0.00240 -0.00003 0.00198
Nb2 0.00157 -0.00076 0.00015
Nb3 -0.00275 0.00011 0.00195
Nb4 0.00027 -0.00102 -0.00073
Nb5 0.00097 -0.00023 -0.00131
Nb6 -0.00317 -0.00047 0.00049
Nb7 -0.00117 0.00291 -0.00139
Nb8 0.00155 0.00022 0.00245
Nb9 -0.00066 0.00021 -0.00126
Nb10 -0.00038 0.00104 0.00012
Nb11 -0.00037 -0.00002 0.00133
Nb12 0.00174 0.00121 -0.00112
Nb13 -0.00212 -0.00024 -0.00056
Nb14 -0.00005 0.00080 -0.00036
Nb15 0.00086 0.00011 -0.00009
Nb16 0.00048 0.00016 -0.00036
Nb17 -0.00219 -0.00283 -0.00186
Nb18 0.00190 -0.00014 0.00063
Nb19 -0.00059 -0.00004 -0.00095
Nb20 -0.00010 -0.00106 0.00032
Pt1 0.00233 -0.00338 0.00293
Pt2 0.00356 0.00619 -0.00198
Pt3 -0.00031 -0.00258 -0.00237
Pt4 0.00500 0.00465 -0.00040
Pt5 0.00331 -0.00303 0.00159
Pt6 -0.00013 0.00047 0.00104
Pt7 0.00264 0.00302 0.00297
Pt8 0.00308 -0.00586 -0.00189
Pt9 -0.00007 0.00261 -0.00132
Pt10 0.00403 -0.00432 -0.00007
Pt11 0.00315 0.00238 0.00097
Pt12 0.00007 -0.00022 0.00087

Sr4 moved by -0.01500 0.00000 0.00000; energy -255880.254835
Sr1 -0.00301 -0.00013 0.00094
Sr2 0.00610 -0.00012 0.00040
Sr3 -0.05864 0.00035 -0.00021
Sr4 0.08027 -0.00003 -0.00003
Nb1 0.00306 -0.00032 0.00037
Nb2 -0.00254 -0.00087 0.00064
Nb3 0.00412 0.00002 0.00094
Nb4 0.00080 -0.00031 0.00109
Nb5 0.00063 -0.00009 -0.00085
Nb6 -0.00258 -0.00014 0.00219
Nb7 0.00246 0.00293 -0.00151
Nb8 -0.00278 0.00025 0.00102
Nb9 -0.00108 -0.00003 -0.00144
Nb10 0.00032 0.00079 0.00018
Nb11 -0.00064 0.00003 -0.00002
Nb12 -0.00107 0.00130 -0.00086
Nb13 0.00062 -0.00024 0.00000
Nb14 0.00078 0.00010 0.00150
Nb15 0.00095 0.00007 0.00002
Nb16 -0.00003 0.00020 0.00117
Nb17 0.00107 -0.00294 -0.00183
Nb18 -0.00079 -0.00015 -0.00016
Nb19 -0.00119 -0.00001 -0.00049
Nb20 0.00011 -0.00079 0.00031
Pt1 -0.00482 0.00379 -0.00061
Pt2 -0.00306 -0.00178 0.00119
Pt3 0.00004 -0.00259 -0.00267
Pt4 -0.00227 -0.00313 0.00198
Pt5 -0.00349 0.00346 -0.00470
Pt6 0.00010 0.00115 0.00267
Pt7 -0.00388 -0.00254 -0.00046
Pt8 -0.00329 0.00183 0.00107
Pt9 -0.00041 0.00268 -0.00165
Pt10 -0.00272 0.00183 0.00245
Pt11 -0.00341 -0.00365 -0.00506
Pt12 0.00027 -0.00090 0.00244

Sr4 moved by 0.00000 0.01500 0.00000; energy -255880.254952
Sr1 -0.00039 0.00275 0.00080
Sr2 0.00033 0.04893 0.00030
Sr3 0.00056 -0.00854 -0.00047
Sr4 -0.00052 -0.06844 0.00055
Nb1 0.00291 -0.00032 0.00080
Nb2 -0.00054 0.00180 0.00009
Nb3 0.00073 0.00265 0.00140
Nb4 0.00042 -0.00102 -0.00052
Nb5 0.00073 0.00019 -0.00121
Nb6 -0.00311 -0.00055 0.00104
Nb7 0.00063 0.00411 -0.00151
Nb8 -0.00066 0.00300 0.00168
Nb9 -0.00075 0.00038 -0.00152
Nb10 0.00007 0.00105 0.00027
Nb11 -0.00021 -0.00008 0.00100
Nb12 0.00037 -0.00175 -0.00099
Nb13 -0.00085 -0.00254 -0.00022
Nb14 0.00049 0.00010 0.00130
Nb15 0.00093 0.00020 -0.00004
Nb16 -0.00010 -0.00005 0.00066
Nb17 -0.00050 -0.00380 -0.00227
Nb18 0.00065 -0.00328 0.00022
Nb19 -0.00095 0.00013 -0.00066
Nb20 -0.00008 -0.00135 0.00037
Pt1 -0.00501 0.00359 -0.00006
Pt2 0.00354 0.00567 -0.00132
Pt3 -0.00021 -0.00258 -0.00252
Pt4 0.00527 0.00438 -0.00016
Pt5 -0.00283 0.00321 -0.00419
Pt6 -0.00028 0.00102 0.00288
Pt7 0.00251 0.00314 0.00208
Pt8 -0.00337 0.00134 0.00046
Pt9 -0.00017 0.00253 -0.00154
Pt10 -0.00257 0.00198 0.00180
Pt11 0.00251 0.00234 0.00068
Pt12 0.00046 -0.00021 0.00082

Sr4 moved by 0.00000 -0.01500 0.00000; energy -255880.254951
Sr1 -0.00038 -0.00303 0.00078
Sr2 0.00032 -0.04916 0.00018
Sr3 0.00057 0.00922 -0.00045
Sr4 -0.00058 0.06844 -0.00242
Nb1 0.00256 -0.00004 0.00155
Nb2 -0.00044 -0.00344 0.00069
Nb3 0.00065 -0.00251 0.00148
Nb4 0.00065 -0.00030 0.00088
Nb5 0.00087 -0.00051 -0.00095
Nb6 -0.00264 -0.00008 0.00165
Nb7 0.00066 0.00173 -0.00135
Nb8 -0.00060 -0.00253 0.00179
Nb9 -0.00099 -0.00020 -0.00118
Nb10 -0.00012 0.00078 0.00001
Nb11 -0.00082 0.00011 0.00032
Nb12 0.00031 0.00426 -0.00106
Nb13 -0.00067 0.00206 -0.00031
Nb14 0.00023 0.00080 -0.00016
Nb15 0.00089 -0.00002 -0.00003
Nb16 0.00054 0.00042 0.00014
Nb17 -0.00062 -0.00197 -0.00146
Nb18 0.00047 0.00298 0.00030
Nb19 -0.00083 -0.00018 -0.00078
Nb20 0.00009 -0.00049 0.00026
Pt1 0.00250 -0.00320 0.00238
Pt2 -0.00309 -0.00125 0.00055
Pt3 -0.00006 -0.00259 -0.00253
Pt4 -0.00251 -0.00288 0.00173
Pt5 0.00268 -0.00277 0.00110
Pt6 0.00027 0.00061 0.00083
Pt7 -0.00377 -0.00264 0.00043
Pt8 0.00312 -0.00538 -0.00126
Pt9 -0.00032 0.00276 -0.00143
Pt10 0.00392 -0.00445 0.00058
Pt11 -0.00274 -0.00362 -0.00475
Pt12 -0.00011 -0.00092 0.00248

Sr4 moved by 0.00152 0.00159 0.01484; energy -255880.254975
Sr1 0.00003 0.00016 0.00025
Sr2 -0.00037 0.00499 -0.00772
Sr3 0.00685 -0.00060 -0.01152
Sr4 -0.00963 -0.00580 -0.06098
Nb1 0.00303 -0.00051 0.00141
Nb2 -0.00021 -0.00019 0.00623
Nb3 0.00050 0.00028 0.00426
Nb4 0.00031 -0.00111 -0.00011
Nb5 0.00057 0.00004 -0.00129
Nb6 -0.00300 -0.00069 0.00128
Nb7 0.00047 0.00319 0.00091
Nb8 -0.00003 0.00046 0.00697
Nb9 -0.00083 0.00027 -0.00168
Nb10 -0.00013 0.00113 0.00003
Nb11 -0.00009 0.00040 0.00108
Nb12 0.00046 0.00062 0.00165
Nb13 -0.00184 -0.00039 0.01849
Nb14 0.00017 0.00091 0.00040
Nb15 0.00074 0.00006 -0.00055
Nb16 -0.00011 0.00060 0.00063
Nb17 -0.00065 -0.00287 0.01447
Nb18 0.00148 -0.00040 0.00209
Nb19 -0.00105 -0.00009 -0.00064
Nb20 -0.00011 -0.00117 0.00031
Pt1 0.00342 -0.00413 0.00420
Pt2 -0.00337 -0.00287 0.00134
Pt3 -0.00019 -0.00284 -0.00254
Pt4 -0.00272 -0.00289 0.00380
Pt5 0.00408 -0.00400 0.00256
Pt6 0.00076 0.00016 0.00219
Pt7 0.00441 0.00437 0.00418
Pt8 -0.00430 0.00370 0.00164
Pt9 -0.00023 0.00256 -0.00195
Pt10 -0.00388 0.00245 0.00404
Pt11 0.00448 0.00409 0.00275
Pt12 0.00098 0.00014 0.00184

Sr4 moved by -0.00152 -0.00159 -0.01484; energy -255880.255040
Sr1 -0.00080 -0.00043 0.00133
Sr2 0.00101 -0.00519 0.00821
Sr3 -0.00571 0.00128 0.01060
Sr4 0.00848 0.00575 0.05915
Nb1 0.00243 0.00015 0.00094
Nb2 -0.00077 -0.00146 -0.00554
Nb3 0.00084 -0.00012 -0.00133
Nb4 0.00076 -0.00023 0.00045
Nb5 0.00103 -0.00035 -0.00088
Nb6 -0.00274 0.00007 0.00140
Nb7 0.00083 0.00264 -0.00384
Nb8 -0.00120 0.00003 -0.00345
Nb9 -0.00092 -0.00009 -0.00104
Nb10 0.00008 0.00070 0.00028
Nb11 -0.00093 -0.00039 0.00022
Nb12 0.00021 0.00192 -0.00372
Nb13 0.00028 -0.00012 -0.01834
Nb14 0.00056 0.00000 0.00074
Nb15 0.00106 0.00012 0.00044
Nb16 0.00056 -0.00024 0.00018
Nb17 -0.00045 -0.00289 -0.01884
Nb18 -0.00036 0.00009 -0.00156
Nb19 -0.00072 0.00003 -0.00082
Nb20 0.00012 -0.00067 0.00034
Pt1 -0.00607 0.00472 -0.00194
Pt2 0.00376 0.00720 -0.00212
Pt3 -0.00009 -0.00233 -0.00249
Pt4 0.00556 0.00451 -0.00223
Pt5 -0.00410 0.00425 -0.00560
Pt6 -0.00076 0.00147 0.00158
Pt7 -0.00591 -0.00410 -0.00180
Pt8 0.00391 -0.00759 -0.00239
Pt9 -0.00026 0.00273 -0.00100
Pt10 0.00539 -0.00507 -0.00173
Pt11 -0.00450 -0.00512 -0.00670
Pt12 -0.00062 -0.00126 0.00152

Nb1 moved by 0.01500 0.00000 0.00000; energy -255880.253688
Sr1 -0.00029 -0.00020 0.00026
Sr2 0.00002 -0.00026 0.00049
Sr3 0.00052 0.00038 -0.00113
Sr4 -0.00086 0.00016 -0.00061
Nb1 -0.22323 -0.00024 -0.02166
Nb2 0.01513 -0.00674 -0.01121
Nb3 -0.00037 0.00011 0.00278
Nb4 0.00092 -0.00088 -0.00201
Nb5 -0.00481 -0.00017 0.00470
Nb6 0.06051 -0.00035 -0.00701
Nb7 0.01864 0.01494 0.01171
Nb8 -0.00002 0.00023 0.00178
Nb9 0.01106 0.00008 -0.00198
Nb10 0.02205 0.01029 -0.00977
Nb11 -0.00696 -0.00009 -0.00426
Nb12 0.01655 0.00754 -0.01282
Nb13 -0.00080 -0.00022 0.00113
Nb14 0.00075 0.00063 -0.00169
Nb15 -0.00485 0.00005 -0.00427
Nb16 0.00826 0.00021 0.00641
Nb17 0.01769 -0.01521 0.01121
Nb18 0.00081 -0.00012 0.00239
Nb19 0.00189 -0.00005 0.01056
Nb20 0.02179 -0.01016 -0.00943
Pt1 -0.00272 0.00018 0.00254
Pt2 0.00025 0.00223 -0.00031
Pt3 0.02264 -0.01602 0.01824
Pt4 0.00357 0.00062 -0.00023
Pt5 0.00003 0.00013 -0.00186
Pt6 -0.00089 0.00034 0.00013
Pt7 -0.00324 0.00032 -0.00130
Pt8 -0.00004 -0.00206 -0.00040
Pt9 0.02229 0.01611 0.01900
Pt10 0.00444 -0.00118 0.00110
Pt11 -0.00001 -0.00060 -0.00249
Pt12 -0.00068 -0.00003 0.00003

Nb1 moved by -0.01500 0.00000 0.00000; energy -255880.253824
Sr1 -0.00049 -0.00008 0.00130
Sr2 0.00064 0.00006 -0.00004
Sr3 0.00060 0.00029 0.00018
Sr4 -0.00020 -0.00018 -0.00125
Nb1 0.23021 -0.00010 0.02487
Nb2 -0.01678 0.00560 0.01269
Nb3 0.00172 0.00002 0.00010
Nb4 0.00014 -0.00036 0.00229
Nb5 0.00646 -0.00015 -0.00649
Nb6 -0.06623 -0.00027 0.00982
Nb7 -0.01704 -0.00858 -0.01401
Nb8 -0.00126 0.00024 0.00178
Nb9 -0.01279 0.00010 -0.00087
Nb10 -0.02143 -0.00785 0.00946
Nb11 0.00614 0.00010 0.00565
Nb12 -0.01654 -0.00552 0.01154
Nb13 -0.00070 -0.00027 -0.00152
Nb14 -0.00003 0.00020 0.00275
Nb15 0.00657 0.00013 0.00429
Nb16 -0.00786 0.00014 -0.00547
Nb17 -0.01850 0.00890 -0.01443
Nb18 0.00029 -0.00017 -0.00184
Nb19 -0.00389 -0.00001 -0.01202
Nb20 -0.02110 0.00770 0.00945
Pt1 0.00030 0.00013 -0.00049
Pt2 0.00031 0.00231 -0.00058
Pt3 -0.02383 0.01226 -0.02429
Pt4 -0.00090 0.00078 0.00191
Pt5 -0.00029 0.00037 -0.00136
Pt6 0.00081 0.00126 0.00352
Pt7 0.00207 0.00027 0.00377
Pt8 -0.00010 -0.00210 -0.00052
Pt9 -0.02368 -0.01223 -0.02297
Pt10 -0.00324 -0.00121 0.00131
Pt11 -0.00033 -0.00074 -0.00173
Pt12 0.00096 -0.00107 0.00323

Nb1 moved by 0.00000 0.01500 0.00000; energy -255880.254088
Sr1 -0.00006 -0.00027 0.00119
Sr2 0.00012 -0.00026 0.00062
Sr3 0.00028 0.00007 -0.00080
Sr4 -0.00040 -0.00014 -0.00126
Nb1 0.00296 -0.18258 0.00211
Nb2 -0.00942 0.01625 0.01602
Nb3 0.00070 -0.00159 0.00144
Nb4 -0.00014 0.00078 0.00103
Nb5 0.00077 -0.00182 -0.00091
Nb6 -0.00304 -0.01954 0.00145
Nb7 0.00930 0.02023 0.00775
Nb8 -0.00060 0.00137 0.00169
Nb9 -0.00095 -0.00663 -0.00133
Nb10 0.01420 0.02534 -0.01358
Nb11 -0.00023 0.05259 0.00050
Nb12 0.00926 0.01815 -0.01643
Nb13 -0.00086 -0.00149 -0.00024
Nb14 0.00116 0.00185 -0.00032
Nb15 0.00092 0.00423 -0.00017
Nb16 0.00031 0.00698 0.00039
Nb17 -0.00914 0.01399 -0.01064
Nb18 0.00049 0.00091 0.00018
Nb19 -0.00097 0.00315 -0.00056
Nb20 -0.01371 0.02266 0.01347
Pt1 -0.00114 -0.00275 0.00105
Pt2 0.00021 0.00245 -0.00071
Pt3 -0.02005 0.01118 -0.02009
Pt4 0.00130 0.00023 0.00073
Pt5 0.00000 0.00026 -0.00137
Pt6 -0.00138 0.00058 0.00068
Pt7 -0.00060 0.00169 0.00138
Pt8 0.00002 -0.00177 -0.00016
Pt9 0.01872 0.01586 0.01514
Pt10 0.00065 -0.00065 0.00118
Pt11 -0.00034 -0.00060 -0.00232
Pt12 0.00165 -0.00073 0.00289

Nb1 moved by 0.00000 -0.01500 0.00000; energy -255880.254104
Sr1 -0.00073 0.00000 0.00036
Sr2 0.00052 0.00004 -0.00016
Sr3 0.00084 0.00061 -0.00015
Sr4 -0.00068 0.00014 -0.00059
Nb1 0.00310 0.18224 0.00041
Nb2 0.00801 -0.01731 -0.01463
Nb3 0.00061 0.00173 0.00142
Nb4 0.00129 -0.00212 -0.00074
Nb5 0.00071 0.00150 -0.00113
Nb6 -0.00292 0.01892 0.00105
Nb7 -0.00758 -0.01381 -0.00997
Nb8 -0.00065 -0.00090 0.00177
Nb9 -0.00081 0.00681 -0.00134
Nb10 -0.01380 -0.02268 0.01352
Nb11 -0.00053 -0.05256 0.00084
Nb12 -0.00901 -0.01622 0.01506
Nb13 -0.00065 0.00100 -0.00023
Nb14 -0.00036 -0.00094 0.00140
Nb15 0.00095 -0.00405 -0.00002
Nb16 0.00015 -0.00662 0.00033
Nb17 0.00845 -0.02035 0.00749
Nb18 0.00061 -0.00120 0.00024
Nb19 -0.00094 -0.00321 -0.00057
Nb20 0.01417 -0.02534 -0.01319
Pt1 -0.00124 0.00305 0.00111
Pt2 0.00037 0.00207 -0.00015
Pt3 0.01902 -0.01573 0.01426
Pt4 0.00136 0.00118 0.00083
Pt5 -0.00027 0.00027 -0.00181
Pt6 0.00138 0.00100 0.00306
Pt7 -0.00057 -0.00109 0.00132
Pt8 -0.00016 -0.00238 -0.00073
Pt9 -0.01994 -0.01119 -0.01890
Pt10 0.00060 -0.00173 0.00123
Pt11 -0.00001 -0.00076 -0.00183
Pt12 -0.00129 -0.00035 0.00044

Nb1 moved by 0.00152 0.00159 0.01484; energy -255880.253941
Sr1 -0.00114 0.00062 0.00106
Sr2 0.00093 0.00023 0.00032
Sr3 -0.00008 -0.00045 -0.00026
Sr4 0.00025 -0.00039 -0.00074
Nb1 -0.04254 -0.01862 -0.19824
Nb2 -0.01162 0.01436 0.01744
Nb3 0.00085 -0.00002 -0.00184
Nb4 0.00124 -0.00202 0.00088
Nb5 -0.00388 -0.00021 0.02439
Nb6 0.01163 -0.00235 -0.01489
Nb7 0.01736 0.02086 0.01651
Nb8 -0.00053 0.00045 0.00082
Nb9 -0.00282 -0.00057 0.00922
Nb10 -0.01122 -0.00907 0.02041
Nb11 -0.00844 0.00567 -0.00849
Nb12 -0.00916 -0.01076 0.01277
Nb13 -0.00103 -0.00053 -0.00185
Nb14 0.00111 0.00221 0.00097
Nb15 0.00606 0.00045 0.00464
Nb16 -0.00609 0.00093 -0.00604
Nb17 0.01445 -0.01761 0.01408
Nb18 -0.00010 -0.00010 -0.00001
Nb19 0.00888 0.00033 0.00151
Nb20 -0.01411 0.01412 0.02342
Pt1 -0.00318 -0.00025 0.03267
Pt2 0.00083 0.00199 0.00009
Pt3 0.02297 -0.02334 0.02188
Pt4 0.00290 0.00071 0.00005
Pt5 -0.00056 0.00009 -0.00188
Pt6 -0.00067 -0.00050 0.00191
Pt7 -0.00090 0.00045 -0.00059
Pt8 0.00065 -0.00181 -0.00004
Pt9 0.02690 0.02622 0.02639
Pt10 0.00179 -0.00126 0.00395
Pt11 -0.00047 -0.00055 -0.00239
Pt12 -0.00027 0.00071 0.00187

Nb1 moved by -0.00152 -0.00159 -0.01484; energy -255880.253921
Sr1 0.00033 -0.00086 0.00050
Sr2 -0.00026 -0.00040 0.00013
Sr3 0.00117 0.00109 -0.00069
Sr4 -0.00131 0.00035 -0.00112
Nb1 0.04959 0.01834 0.20111
Nb2 0.01027 -0.01552 -0.01632
Nb3 0.00056 0.00015 0.00482
Nb4 -0.00025 0.00072 -0.00051
Nb5 0.00574 -0.00007 -0.02768
Nb6 -0.01775 0.00169 0.01738
Nb7 -0.01563 -0.01448 -0.01883
Nb8 -0.00074 0.00002 0.00274
Nb9 0.00116 0.00080 -0.01202
Nb10 0.01161 0.01147 -0.02086
Nb11 0.00749 -0.00570 0.01002
Nb12 0.00957 0.01289 -0.01449
Nb13 -0.00051 0.00004 0.00142
Nb14 -0.00045 -0.00132 0.00017
Nb15 -0.00402 -0.00031 -0.00482
Nb16 0.00628 -0.00056 0.00705
Nb17 -0.01526 0.01145 -0.01743
Nb18 0.00131 -0.00019 0.00060
Nb19 -0.01113 -0.00039 -0.00270
Nb20 0.01467 -0.01663 -0.02367
Pt1 0.00073 0.00052 -0.02856
Pt2 -0.00026 0.00255 -0.00100
Pt3 -0.02417 0.01937 -0.02754
Pt4 -0.00017 0.00068 0.00170
Pt5 0.00029 0.00044 -0.00133
Pt6 0.00063 0.00210 0.00176
Pt7 -0.00030 0.00019 0.00321
Pt8 -0.00080 -0.00235 -0.00096
Pt9 -0.02857 -0.02231 -0.03026
Pt10 -0.00052 -0.00112 -0.00141
Pt11 0.00011 -0.00081 -0.00180
Pt12 0.00059 -0.00180 0.00143

Nb2 moved by 0.01500 0.00000 0.00000; energy -255880.253991
Sr1 -0.00169 -0.00021 0.00064
Sr2 0.00158 -0.00004 0.00028
Sr3 -0.00236 0.00040 -0.00045
Sr4 0.00151 -0.00005 -0.00095
Nb1 0.01898 -0.00908 -0.01082
Nb2 -0.19308 -0.00086 -0.00078
Nb3 0.00131 0.00008 0.00055
Nb4 -0.00134 -0.00066 0.00015
Nb5 0.00295 -0.00199 -0.00124
Nb6 0.01293 0.00829 0.01282
Nb7 0.07247 0.00291 -0.00159
Nb8 -0.00016 0.00024 0.00238
Nb9 0.00133 0.00205 -0.00098
Nb10 0.00425 0.00087 -0.00002
Nb11 0.01219 0.00662 -0.01008
Nb12 -0.01663 0.00129 -0.00083
Nb13 -0.00024 -0.00031 -0.00108
Nb14 -0.00067 0.00041 0.00065
Nb15 0.00130 0.00067 -0.00275
Nb16 0.01253 -0.00607 0.01075
Nb17 0.01430 -0.00292 -0.00201
Nb18 0.00149 -0.00017 0.00071
Nb19 -0.00056 -0.00075 0.00212
Nb20 -0.00387 -0.00097 0.00046
Pt1 0.01653 -0.01844 0.01919
Pt2 0.00065 0.00217 -0.00013
Pt3 0.00256 -0.00266 -0.00263
Pt4 0.01841 0.01810 -0.01603
Pt5 -0.00048 0.00036 -0.00182
Pt6 -0.00117 0.00078 0.00199
Pt7 0.01673 0.01901 0.02040
Pt8 -0.00003 -0.00182 -0.00006
Pt9 -0.00747 0.00272 -0.00155
Pt10 0.01714 -0.01872 -0.01666
Pt11 -0.00003 -0.00078 -0.00242
Pt12 -0.00136 -0.00047 0.00181

Nb2 moved by -0.01500 0.00000 0.00000; energy -255880.254046
Sr1 0.00092 -0.00007 0.00077
Sr2 -0.00093 -0.00016 0.00020
Sr3 0.00350 0.00029 -0.00053
Sr4 -0.00259 0.00005 -0.00111
Nb1 -0.01293 0.00836 0.01272
Nb2 0.19210 -0.00077 0.00048
Nb3 0.00009 0.00006 0.00224
Nb4 0.00241 -0.00063 0.00019
Nb5 -0.00137 0.00172 -0.00083
Nb6 -0.01926 -0.00928 -0.01059
Nb7 -0.07117 0.00297 -0.00131
Nb8 -0.00111 0.00024 0.00103
Nb9 -0.00305 -0.00183 -0.00163
Nb10 -0.00431 0.00096 0.00010
Nb11 -0.01270 -0.00633 0.01108
Nb12 0.01731 0.00123 -0.00102
Nb13 -0.00123 -0.00017 0.00057
Nb14 0.00140 0.00048 0.00053
Nb15 0.00053 -0.00057 0.00275
Nb16 -0.01260 0.00671 -0.01026
Nb17 -0.01542 -0.00289 -0.00176
Nb18 -0.00041 -0.00011 -0.00027
Nb19 -0.00124 0.00062 -0.00348
Nb20 0.00389 -0.00090 0.00013
Pt1 -0.01838 0.01773 -0.01597
Pt2 -0.00008 0.00236 -0.00077
Pt3 -0.00284 -0.00243 -0.00238
Pt4 -0.01633 -0.01769 0.01848
Pt5 0.00020 0.00017 -0.00135
Pt6 0.00116 0.00081 0.00170
Pt7 -0.01733 -0.01741 -0.01704
Pt8 -0.00010 -0.00234 -0.00084
Pt9 0.00699 0.00267 -0.00147
Pt10 -0.01647 0.01733 0.01987
Pt11 -0.00033 -0.00060 -0.00176
Pt12 0.00171 -0.00059 0.00155

Nb2 moved by 0.00000 0.01500 0.00000; energy -255880.254191
Sr1 -0.00037 -0.00158 0.00045
Sr2 0.00032 -0.00286 0.00055
Sr3 0.00048 0.00239 -0.00055
Sr4 -0.00048 0.00262 -0.00063
Nb1 -0.00328 0.01636 0.01497
Nb2 -0.00055 -0.17629 -0.00295
Nb3 0.00043 0.00045 0.00142
Nb4 0.00060 -0.00339 -0.00034
Nb5 -0.00041 0.00146 -0.00207
Nb6 0.00317 0.01619 0.01494
Nb7 0.00060 -0.01634 -0.00031
Nb8 -0.00040 0.00052 0.00170
Nb9 0.00038 0.00178 -0.00234
Nb10 -0.00002 -0.01089 0.00123
Nb11 0.00546 0.01470 -0.01153
Nb12 0.00032 0.05845 -0.00235
Nb13 -0.00042 -0.00023 0.00066
Nb14 0.00033 -0.00027 0.00083
Nb15 0.00242 0.00211 -0.00174
Nb16 -0.00575 0.01491 -0.01169
Nb17 -0.00056 0.01636 -0.00024
Nb18 0.00020 0.00004 0.00102
Nb19 -0.00242 0.00204 -0.00238
Nb20 0.00002 -0.00842 -0.00148
Pt1 -0.01585 0.01794 -0.01718
Pt2 0.00006 0.00211 -0.00010
Pt3 -0.00013 -0.00357 -0.00313
Pt4 0.01574 0.01844 -0.01703
Pt5 -0.00005 0.00012 -0.00147
Pt6 -0.00001 0.00061 0.00211
Pt7 0.01700 0.02021 0.02100
Pt8 0.00024 -0.00198 -0.00041
Pt9 -0.00025 0.00025 0.00108
Pt10 -0.01664 0.01863 0.02023
Pt11 -0.00035 -0.00064 -0.00282
Pt12 0.00017 -0.00223 0.00056

Nb2 moved by 0.00000 -0.01500 0.00000; energy -255880.254101
Sr1 -0.00040 0.00131 0.00103
Sr2 0.00032 0.00266 0.00002
Sr3 0.00065 -0.00171 -0.00034
Sr4 -0.00059 -0.00262 -0.00134
Nb1 0.00905 -0.01721 -0.01292
Nb2 -0.00045 0.17462 0.00203
Nb3 0.00096 -0.00034 0.00141
Nb4 0.00046 0.00210 0.00071
Nb5 0.00200 -0.00171 -0.00011
Nb6 -0.00923 -0.01731 -0.01257
Nb7 0.00070 0.02214 -0.00271
Nb8 -0.00085 -0.00007 0.00176
Nb9 -0.00210 -0.00154 -0.00039
Nb10 -0.00003 0.01270 -0.00079
Nb11 -0.00628 -0.01415 0.01259
Nb12 0.00037 -0.05603 -0.00006
Nb13 -0.00107 -0.00024 -0.00115
Nb14 0.00039 0.00119 0.00032
Nb15 -0.00062 -0.00202 0.00165
Nb16 0.00599 -0.01402 0.01224
Nb17 -0.00056 -0.02214 -0.00357
Nb18 0.00090 -0.00031 -0.00057
Nb19 0.00065 -0.00218 0.00092
Nb20 -0.00001 0.00656 0.00222
Pt1 0.01434 -0.01821 0.02047
Pt2 0.00051 0.00245 -0.00079
Pt3 -0.00014 -0.00162 -0.00190
Pt4 -0.01398 -0.01760 0.01956
Pt5 -0.00023 0.00042 -0.00175
Pt6 -0.00001 0.00096 0.00157
Pt7 -0.01717 -0.01893 -0.01745
Pt8 -0.00037 -0.00221 -0.00050
Pt9 -0.00023 0.00495 -0.00422
Pt10 0.01690 -0.02033 -0.01682
Pt11 -0.00001 -0.00074 -0.00139
Pt12 0.00017 0.00118 0.00283

Nb2 moved by 0.00152 0.00159 0.01484; energy -255880.254392
Sr1 -0.00040 -0.00050 0.01539
Sr2 0.00025 -0.00036 0.00268
Sr3 0.00035 0.00069 0.00283
Sr4 -0.00057 -0.00003 0.00504
Nb1 -0.00798 0.01568 0.01778
Nb2 -0.02081 -0.02207 -0.12339
Nb3 0.00034 0.00019 0.00158
Nb4 0.00033 -0.00154 -0.00104
Nb5 0.00193 -0.00140 0.00171
Nb6 0.01099 0.01740 0.02017
Nb7 0.00813 0.00038 -0.00882
Nb8 -0.00020 0.00047 0.00245
Nb9 -0.00152 -0.00077 0.00148
Nb10 0.00040 -0.00091 0.00457
Nb11 -0.00929 -0.01288 0.01474
Nb12 -0.00129 0.00852 -0.01071
Nb13 -0.00104 -0.00042 0.00055
Nb14 0.00027 0.00035 0.00032
Nb15 0.00232 0.00184 0.00186
Nb16 0.01138 -0.01409 0.01656
Nb17 0.00102 0.00134 -0.02540
Nb18 0.00097 -0.00035 0.00120
Nb19 -0.00222 0.00162 0.00175
Nb20 -0.00042 -0.00117 -0.00819
Pt1 0.01346 -0.01741 0.01708
Pt2 0.00057 0.00240 -0.00201
Pt3 0.00017 -0.00406 -0.00095
Pt4 -0.00948 -0.01284 0.01287
Pt5 -0.00031 0.00105 -0.00235
Pt6 -0.00018 0.00088 0.00018
Pt7 0.01731 0.02318 0.02304
Pt8 0.00024 -0.00270 -0.00088
Pt9 -0.00099 0.00078 -0.00080
Pt10 -0.01337 0.01773 0.01855
Pt11 -0.00034 -0.00110 -0.00250
Pt12 -0.00002 0.00010 0.00267

Nb2 moved by -0.00152 -0.00159 -0.01484; energy -255880.254633
Sr1 -0.00039 0.00023 -0.01328
Sr2 0.00039 0.00015 -0.00222
Sr3 0.00079 -0.00001 -0.00376
Sr4 -0.00051 0.00002 -0.00693
Nb1 0.01372 -0.01643 -0.01573
Nb2 0.01960 0.02002 0.12491
Nb3 0.00104 -0.00006 0.00125
Nb4 0.00074 0.00026 0.00128
Nb5 -0.00028 0.00110 -0.00379
Nb6 -0.01721 -0.01853 -0.01793
Nb7 -0.00674 0.00551 0.00604
Nb8 -0.00104 0.00000 0.00100
Nb9 -0.00028 0.00094 -0.00411
Nb10 -0.00049 0.00287 -0.00422
Nb11 0.00841 0.01302 -0.01348
Nb12 0.00194 -0.00581 0.00876
Nb13 -0.00046 -0.00005 -0.00101
Nb14 0.00046 0.00054 0.00083
Nb15 -0.00051 -0.00176 -0.00184
Nb16 -0.01118 0.01466 -0.01591
Nb17 -0.00210 -0.00704 0.02169
Nb18 0.00013 0.00009 -0.00072
Nb19 0.00044 -0.00175 -0.00312
Nb20 0.00045 -0.00060 0.00867
Pt1 -0.01543 0.01716 -0.01447
Pt2 0.00000 0.00214 0.00111
Pt3 -0.00046 -0.00117 -0.00524
Pt4 0.01189 0.01394 -0.01117
Pt5 0.00005 -0.00052 -0.00089
Pt6 0.00017 0.00070 0.00351
Pt7 -0.01769 -0.02169 -0.01995
Pt8 -0.00038 -0.00147 -0.00007
Pt9 0.00055 0.00450 -0.00233
Pt10 0.01405 -0.01953 -0.01582
Pt11 -0.00001 -0.00026 -0.00171
Pt12 0.00036 -0.00119 0.00063

Nb3 moved by 0.01500 0.00000 0.00000; energy -255880.254164
Sr1 0.00144 -0.00014 0.00165
Sr2 -0.00089 -0.00014 0.00087
Sr3 0.00265 0.00029 -0.00082
Sr4 -0.00398 0.00004 -0.00075
Nb1 0.00167 -0.00013 0.00146
Nb2 0.00013 -0.00109 0.00002
Nb3 -0.15487 0.00003 0.01394
Nb4 0.01813 -0.00467 -0.00704
Nb5 -0.00588 -0.00010 0.00029
Nb6 -0.00224 -0.00038 0.00137
Nb7 0.00158 0.00309 -0.00222
Nb8 0.05478 0.00021 -0.00441
Nb9 0.00497 0.00005 -0.00791
Nb10 0.00096 -0.00023 -0.00081
Nb11 -0.00090 0.00003 0.00073
Nb12 0.00074 0.00156 -0.00146
Nb13 -0.01174 -0.00023 -0.00321
Nb14 0.01788 0.00443 -0.00666
Nb15 -0.00641 0.00008 -0.00658
Nb16 0.00050 0.00014 0.00221
Nb17 0.00057 -0.00310 -0.00282
Nb18 0.01668 -0.00016 0.00641
Nb19 -0.00370 -0.00013 0.00436
Nb20 0.00097 0.00029 -0.00062
Pt1 -0.00146 -0.00005 0.00145
Pt2 0.02027 -0.01396 0.01548
Pt3 -0.00155 -0.00182 -0.00159
Pt4 0.00144 0.00081 0.00119
Pt5 0.01347 0.01926 -0.01885
Pt6 0.00172 0.00745 0.00771
Pt7 -0.00056 0.00057 0.00145
Pt8 0.01985 0.01425 0.01567
Pt9 -0.00159 0.00196 -0.00045
Pt10 0.00008 -0.00138 0.00203
Pt11 0.01344 -0.01967 -0.01939
Pt12 0.00187 -0.00719 0.00731

Nb3 moved by -0.01500 0.00000 0.00000; energy -255880.254404
Sr1 -0.00220 -0.00014 -0.00009
Sr2 0.00148 -0.00008 -0.00036
Sr3 -0.00151 0.00038 0.00005
Sr4 0.00289 -0.00004 -0.00110
Nb1 0.00376 -0.00022 0.00096
Nb2 -0.00110 -0.00056 0.00079
Nb3 0.15838 0.00011 -0.00963
Nb4 -0.01771 0.00402 0.00805
Nb5 0.00742 -0.00022 -0.00277
Nb6 -0.00351 -0.00023 0.00131
Nb7 -0.00029 0.00275 -0.00066
Nb8 -0.05660 0.00026 0.00830
Nb9 -0.00697 0.00013 0.00525
Nb10 -0.00097 0.00199 0.00112
Nb11 -0.00009 -0.00002 0.00059
Nb12 -0.00004 0.00097 -0.00052
Nb13 0.01016 -0.00025 0.00263
Nb14 -0.01779 -0.00419 0.00844
Nb15 0.00825 0.00010 0.00632
Nb16 -0.00003 0.00022 -0.00142
Nb17 -0.00168 -0.00268 -0.00097
Nb18 -0.01559 -0.00013 -0.00592
Nb19 0.00206 0.00008 -0.00586
Nb20 -0.00091 -0.00208 0.00125
Pt1 -0.00095 0.00035 0.00096
Pt2 -0.02016 0.01951 -0.01716
Pt3 0.00131 -0.00335 -0.00349
Pt4 0.00121 0.00060 0.00049
Pt5 -0.01342 -0.01792 0.01481
Pt6 -0.00170 -0.00562 -0.00370
Pt7 -0.00061 0.00002 0.00115
Pt8 -0.02045 -0.01942 -0.01736
Pt9 0.00116 0.00332 -0.00255
Pt10 0.00115 -0.00101 0.00045
Pt11 -0.01348 0.01750 0.01437
Pt12 -0.00148 0.00586 -0.00372

Nb3 moved by 0.00000 0.01500 0.00000; energy -255880.254315
Sr1 -0.00036 -0.00416 0.00076
Sr2 0.00026 -0.00145 0.00031
Sr3 0.00057 0.00316 -0.00035
Sr4 -0.00051 0.00258 -0.00102
Nb1 0.00281 -0.00184 0.00128
Nb2 -0.00048 -0.00041 0.00047
Nb3 0.00051 -0.15644 0.00182
Nb4 -0.00443 0.01263 0.00836
Nb5 0.00071 -0.00519 -0.00128
Nb6 -0.00291 0.00087 0.00145
Nb7 0.00124 0.00339 -0.00116
Nb8 -0.00081 -0.01751 0.00166
Nb9 -0.00080 -0.00731 -0.00139
Nb10 0.00016 0.00098 -0.00086
Nb11 -0.00053 -0.00014 0.00051
Nb12 0.00038 0.00100 -0.00117
Nb13 -0.00081 0.04935 -0.00034
Nb14 0.00505 0.01323 -0.00721
Nb15 0.00090 0.00888 0.00007
Nb16 0.00018 0.00119 0.00036
Nb17 -0.00117 -0.00257 -0.00216
Nb18 0.00058 0.01961 0.00023
Nb19 -0.00089 0.00284 -0.00064
Nb20 -0.00019 -0.00079 0.00125
Pt1 -0.00144 0.00004 0.00153
Pt2 -0.01654 0.01583 -0.02031
Pt3 -0.00124 -0.00236 -0.00326
Pt4 0.00162 0.00041 0.00061
Pt5 0.01509 0.02010 -0.01789
Pt6 0.00425 0.00679 0.01077
Pt7 -0.00037 0.00046 0.00111
Pt8 0.01588 0.01147 0.01901
Pt9 0.00087 0.00293 -0.00075
Pt10 0.00035 -0.00162 0.00149
Pt11 -0.01447 0.01877 0.01336
Pt12 -0.00346 0.00527 -0.00661

Nb3 moved by 0.00000 -0.01500 0.00000; energy -255880.254269
Sr1 -0.00038 0.00388 0.00073
Sr2 0.00034 0.00124 0.00018
Sr3 0.00057 -0.00249 -0.00052
Sr4 -0.00060 -0.00258 -0.00086
Nb1 0.00272 0.00149 0.00111
Nb2 -0.00050 -0.00120 0.00030
Nb3 0.00059 0.15657 0.00243
Nb4 0.00519 -0.01346 -0.00769
Nb5 0.00080 0.00487 -0.00106
Nb6 -0.00289 -0.00148 0.00124
Nb7 0.00004 0.00244 -0.00174
Nb8 -0.00053 0.01798 0.00164
Nb9 -0.00081 0.00749 -0.00136
Nb10 -0.00025 0.00088 0.00115
Nb11 -0.00043 0.00016 0.00080
Nb12 0.00031 0.00148 -0.00084
Nb13 -0.00088 -0.04983 -0.00014
Nb14 -0.00462 -0.01283 0.00866
Nb15 0.00090 -0.00870 0.00003
Nb16 0.00027 -0.00083 0.00049
Nb17 0.00004 -0.00319 -0.00165
Nb18 0.00063 -0.01989 0.00023
Nb19 -0.00089 -0.00289 -0.00066
Nb20 0.00016 -0.00108 -0.00063
Pt1 -0.00095 0.00026 0.00091
Pt2 0.01628 -0.01103 0.01888
Pt3 0.00099 -0.00282 -0.00179
Pt4 0.00102 0.00100 0.00111
Pt5 -0.01446 -0.01900 0.01378
Pt6 -0.00381 -0.00510 -0.00657
Pt7 -0.00081 0.00013 0.00153
Pt8 -0.01686 -0.01590 -0.02046
Pt9 -0.00133 0.00237 -0.00222
Pt10 0.00087 -0.00076 0.00102
Pt11 0.01502 -0.02070 -0.01845
Pt12 0.00426 -0.00646 0.01041

Nb3 moved by 0.00152 0.00159 0.01484; energy -255880.254627
Sr1 0.00022 -0.00051 0.00435
Sr2 -0.00068 -0.00028 0.01410
Sr3 -0.00002 0.00054 0.00456
Sr4 -0.00039 0.00023 0.00184
Nb1 0.00399 -0.00034 -0.00232
Nb2 -0.00125 -0.00080 0.00063
Nb3 -0.00294 -0.01666 -0.12320
Nb4 -0.01079 0.01029 0.01650
Nb5 -0.00013 -0.00067 0.02829
Nb6 -0.00281 -0.00020 0.00042
Nb7 0.00080 0.00277 -0.00084
Nb8 0.01119 -0.00153 -0.00618
Nb9 -0.00858 -0.00069 0.00659
Nb10 0.00120 0.00369 0.00301
Nb11 0.00054 0.00000 -0.00062
Nb12 -0.00050 0.00123 -0.00091
Nb13 -0.00644 0.00504 -0.00623
Nb14 -0.00984 -0.00764 0.01512
Nb15 0.00586 0.00097 0.00743
Nb16 -0.00166 0.00039 -0.00151
Nb17 -0.00048 -0.00276 -0.00186
Nb18 -0.00142 0.00193 -0.01989
Nb19 0.01282 0.00028 -0.00382
Nb20 0.00117 -0.00370 0.00344
Pt1 -0.00082 0.00032 0.00105
Pt2 0.01254 -0.00632 0.01255
Pt3 -0.00296 0.00006 0.00031
Pt4 0.00099 0.00083 0.00042
Pt5 -0.00903 -0.00976 0.00932
Pt6 0.00461 0.01469 0.00375
Pt7 -0.00010 0.00021 0.00098
Pt8 0.01545 0.00941 0.01662
Pt9 -0.00284 0.00009 0.00151
Pt10 0.00046 -0.00139 0.00079
Pt11 -0.01205 0.01347 0.01202
Pt12 0.00386 -0.01318 0.00179

Nb3 moved by -0.00152 -0.00159 -0.01484; energy -255880.254432
Sr1 -0.00100 0.00024 -0.00278
Sr2 0.00135 0.00008 -0.01414
Sr3 0.00113 0.00014 -0.00549
Sr4 -0.00069 -0.00024 -0.00368
Nb1 0.00154 -0.00001 0.00454
Nb2 0.00029 -0.00083 0.00019
Nb3 0.00560 0.01709 0.12545
Nb4 0.01136 -0.01105 -0.01566
Nb5 0.00180 0.00034 -0.02954
Nb6 -0.00293 -0.00040 0.00217
Nb7 0.00048 0.00308 -0.00202
Nb8 -0.01266 0.00201 0.00937
Nb9 0.00676 0.00086 -0.00918
Nb10 -0.00117 -0.00175 -0.00256
Nb11 -0.00155 0.00001 0.00191
Nb12 0.00119 0.00128 -0.00105
Nb13 0.00476 -0.00556 0.00555
Nb14 0.01021 0.00808 -0.01364
Nb15 -0.00429 -0.00076 -0.00744
Nb16 0.00209 -0.00003 0.00222
Nb17 -0.00066 -0.00303 -0.00190
Nb18 0.00265 -0.00225 0.02020
Nb19 -0.01461 -0.00032 0.00256
Nb20 -0.00108 0.00174 -0.00268
Pt1 -0.00159 -0.00001 0.00137
Pt2 -0.01255 0.01129 -0.01343
Pt3 0.00260 -0.00514 -0.00528
Pt4 0.00164 0.00059 0.00124
Pt5 0.00910 0.01053 -0.01253
Pt6 -0.00428 -0.01285 0.00001
Pt7 -0.00104 0.00037 0.00165
Pt8 -0.01650 -0.01421 -0.01780
Pt9 0.00229 0.00511 -0.00443
Pt10 0.00074 -0.00101 0.00169
Pt11 0.01230 -0.01531 -0.01636
Pt12 -0.00327 0.01193 0.00148

Nb4 moved by 0.01500 0.00000 0.00000; energy -255880.254107
Sr1 -0.00055 -0.00027 0.00144
Sr2 0.00000 0.00003 -0.00038
Sr3 0.00028 0.00047 -0.00028
Sr4 -0.00082 -0.00012 -0.00110
Nb1 0.00313 -0.00090 0.00206
Nb2 -0.00236 -0.00075 0.00034
Nb3 0.01900 -0.00501 -0.01144
Nb4 -0.18156 -0.00081 0.00013
Nb5 0.02106 -0.01216 0.01264
Nb6 -0.00254 0.00043 0.00074
Nb7 0.00018 0.00288 -0.00148
Nb8 0.01688 0.00476 0.01379
Nb9 0.01870 0.01153 -0.01455
Nb10 0.00430 0.00092 0.00012
Nb11 0.00070 0.00139 0.00212
Nb12 -0.00078 0.00126 -0.00096
Nb13 0.01450 0.00392 -0.00948
Nb14 -0.01027 0.00041 0.00061
Nb15 0.02033 0.01214 0.01253
Nb16 0.00137 -0.00128 -0.00095
Nb17 -0.00007 -0.00286 -0.00193
Nb18 0.01527 -0.00383 0.00890
Nb19 0.01785 -0.01165 -0.01258
Nb20 -0.00694 -0.00086 -0.00003
Pt1 -0.00079 -0.00028 0.00109
Pt2 -0.00303 0.00228 -0.00031
Pt3 0.00236 -0.00254 -0.00266
Pt4 0.00202 0.00107 0.00093
Pt5 0.00141 0.00027 -0.00156
Pt6 0.04240 0.00092 0.00194
Pt7 -0.00008 0.00039 0.00146
Pt8 -0.00142 -0.00207 -0.00034
Pt9 0.00243 0.00273 -0.00151
Pt10 0.00124 -0.00126 0.00108
Pt11 0.00547 -0.00070 -0.00197
Pt12 0.00034 -0.00045 0.00159

Nb4 moved by -0.01500 0.00000 0.00000; energy -255880.254100
Sr1 -0.00020 -0.00002 0.00017
Sr2 0.00063 -0.00025 0.00089
Sr3 0.00087 0.00020 -0.00063
Sr4 -0.00028 0.00012 -0.00072
Nb1 0.00236 0.00053 0.00048
Nb2 0.00139 -0.00089 0.00039
Nb3 -0.01682 0.00461 0.01360
Nb4 0.18262 -0.00090 -0.00016
Nb5 -0.01871 0.01134 -0.01436
Nb6 -0.00324 -0.00106 0.00213
Nb7 0.00111 0.00299 -0.00143
Nb8 -0.01893 -0.00482 -0.01100
Nb9 -0.02119 -0.01186 0.01229
Nb10 -0.00435 0.00087 0.00021
Nb11 -0.00170 -0.00140 -0.00072
Nb12 0.00146 0.00134 -0.00108
Nb13 -0.01549 -0.00395 0.00834
Nb14 0.01100 0.00032 0.00059
Nb15 -0.01793 -0.01149 -0.01193
Nb16 -0.00094 0.00161 0.00183
Nb17 -0.00105 -0.00291 -0.00183
Nb18 -0.01468 0.00400 -0.00907
Nb19 -0.02021 0.01208 0.01181
Nb20 0.00696 -0.00094 0.00004
Pt1 -0.00163 0.00057 0.00131
Pt2 0.00360 0.00232 -0.00009
Pt3 -0.00264 -0.00258 -0.00263
Pt4 0.00064 0.00033 0.00072
Pt5 -0.00168 0.00030 -0.00170
Pt6 -0.04242 0.00093 0.00200
Pt7 -0.00107 0.00020 0.00113
Pt8 0.00129 -0.00201 -0.00037
Pt9 -0.00291 0.00273 -0.00147
Pt10 -0.00001 -0.00111 0.00139
Pt11 -0.00583 -0.00065 -0.00181
Pt12 0.00001 -0.00054 0.00169

Nb4 moved by 0.00000 0.01500 0.00000; energy -255880.254065
Sr1 -0.00058 -0.00073 0.00120
Sr2 0.00052 -0.00053 0.00048
Sr3 0.00092 0.00012 -0.00080
Sr4 -0.00089 -0.00036 -0.00128
Nb1 0.00248 0.00126 -0.00030
Nb2 -0.00050 -0.00353 -0.00020
Nb3 -0.00347 0.01282 0.01108
Nb4 0.00057 -0.19051 -0.00359
Nb5 -0.00438 0.01897 -0.01333
Nb6 -0.00255 0.00116 -0.00019
Nb7 0.00063 0.00239 -0.00116
Nb8 0.00344 0.01297 0.01126
Nb9 0.00431 0.01917 -0.01355
Nb10 0.00000 -0.00623 -0.00116
Nb11 -0.00059 0.00165 0.00290
Nb12 0.00037 0.00061 -0.00095
Nb13 0.00606 0.01336 -0.00594
Nb14 0.00038 0.06643 0.00021
Nb15 0.01473 0.01922 0.00961
Nb16 0.00028 0.00187 0.00261
Nb17 -0.00068 -0.00478 -0.00140
Nb18 -0.00610 0.01342 -0.00543
Nb19 -0.01474 0.01909 0.00896
Nb20 0.00005 -0.00393 0.00009
Pt1 -0.00146 0.00045 0.00105
Pt2 0.00031 -0.00342 0.00071
Pt3 -0.00015 -0.00036 -0.00422
Pt4 0.00159 0.00103 0.00061
Pt5 -0.00013 0.00074 -0.00064
Pt6 -0.00006 0.00165 0.00348
Pt7 -0.00044 0.00069 0.00138
Pt8 -0.00017 -0.00179 -0.00056
Pt9 -0.00023 0.00354 -0.00095
Pt10 0.00049 -0.00080 0.00129
Pt11 -0.00017 0.00340 -0.00266
Pt12 0.00018 0.00095 0.00136

Nb4 moved by 0.00000 -0.01500 0.00000; energy -255880.254022
Sr1 -0.00018 0.00045 0.00041
Sr2 0.00011 0.00032 0.00004
Sr3 0.00021 0.00056 -0.00011
Sr4 -0.00019 0.00036 -0.00054
Nb1 0.00300 -0.00164 0.00272
Nb2 -0.00047 0.00197 0.00103
Nb3 0.00522 -0.01327 -0.00859
Nb4 0.00048 0.18875 0.00365
Nb5 0.00641 -0.02001 0.01151
Nb6 -0.00320 -0.00179 0.00295
Nb7 0.00066 0.00347 -0.00163
Nb8 -0.00505 -0.01308 -0.00815
Nb9 -0.00648 -0.01972 0.01119
Nb10 -0.00006 0.00810 0.00157
Nb11 -0.00054 -0.00170 -0.00162
Nb12 0.00031 0.00192 -0.00109
Nb13 -0.00729 -0.01307 0.00490
Nb14 0.00035 -0.06560 0.00114
Nb15 -0.01266 -0.01834 -0.00917
Nb16 0.00028 -0.00159 -0.00183
Nb17 -0.00044 -0.00096 -0.00231
Nb18 0.00694 -0.01294 0.00534
Nb19 0.01270 -0.01843 -0.00989
Nb20 -0.00004 0.00210 0.00011
Pt1 -0.00093 -0.00013 0.00135
Pt2 0.00026 0.00789 -0.00126
Pt3 -0.00012 -0.00507 -0.00110
Pt4 0.00103 0.00040 0.00106
Pt5 -0.00015 -0.00024 -0.00250
Pt6 0.00004 0.00038 0.00021
Pt7 -0.00072 -0.00012 0.00123
Pt8 0.00003 -0.00236 -0.00046
Pt9 -0.00025 0.00181 -0.00197
Pt10 0.00075 -0.00161 0.00117
Pt11 -0.00018 -0.00486 -0.00131
Pt12 0.00016 -0.00193 0.00195

Nb4 moved by 0.00152 0.00159 0.01484; energy -255880.253749
Sr1 0.00033 0.00030 0.00074
Sr2 -0.00045 0.00037 0.00012
Sr3 0.00146 -0.00049 -0.00062
Sr4 -0.00149 -0.00073 -0.00109
Nb1 0.00063 0.00084 0.00192
Nb2 -0.00070 -0.00164 -0.00075
Nb3 -0.00514 0.00861 0.01686
Nb4 -0.01788 -0.02401 -0.20627
Nb5 0.01376 -0.00969 0.02050
Nb6 -0.00067 0.00088 0.00177
Nb7 0.00057 0.00343 -0.00327
Nb8 0.00882 0.00966 0.01970
Nb9 -0.00959 -0.00701 0.01739
Nb10 0.00042 -0.00170 0.00421
Nb11 -0.00116 -0.00122 0.00381
Nb12 0.00032 0.00099 -0.00126
Nb13 -0.00560 -0.00390 0.01079
Nb14 -0.00078 0.00777 -0.00691
Nb15 0.01886 0.01506 0.02095
Nb16 0.00108 -0.00141 0.00327
Nb17 -0.00052 -0.00282 -0.00344
Nb18 0.00827 -0.00457 0.01314
Nb19 -0.01492 0.01259 0.01771
Nb20 -0.00077 0.00016 -0.00366
Pt1 -0.00134 -0.00037 0.00115
Pt2 0.00002 0.00567 0.04153
Pt3 0.00013 -0.00181 0.02192
Pt4 0.00155 0.00025 0.00108
Pt5 0.00001 0.00083 -0.00110
Pt6 0.00425 -0.00031 0.00689
Pt7 -0.00016 0.00083 0.00158
Pt8 -0.00018 -0.00152 -0.00114
Pt9 0.00002 -0.00043 -0.00242
Pt10 0.00032 -0.00072 0.00151
Pt11 0.00042 -0.00271 0.00321
Pt12 0.00011 -0.00119 0.00020

Nb4 moved by -0.00152 -0.00159 -0.01484; energy -255880.254039
Sr1 -0.00113 -0.00060 0.00085
Sr2 0.00112 -0.00061 0.00038
Sr3 -0.00035 0.00119 -0.00031
Sr4 0.00044 0.00076 -0.00074
Nb1 0.00487 -0.00108 0.00043
Nb2 -0.00027 -0.00003 0.00158
Nb3 0.00707 -0.00905 -0.01466
Nb4 0.01885 0.02330 0.20799
Nb5 -0.01158 0.00913 -0.02221
Nb6 -0.00509 -0.00138 0.00092
Nb7 0.00071 0.00243 0.00042
Nb8 -0.01072 -0.00978 -0.01695
Nb9 0.00739 0.00701 -0.01975
Nb10 -0.00043 0.00345 -0.00377
Nb11 0.00017 0.00109 -0.00257
Nb12 0.00036 0.00156 -0.00072
Nb13 0.00451 0.00392 -0.01196
Nb14 0.00151 -0.00696 0.00814
Nb15 -0.01656 -0.01433 -0.02015
Nb16 -0.00066 0.00162 -0.00254
Nb17 -0.00058 -0.00298 -0.00030
Nb18 -0.00763 0.00484 -0.01341
Nb19 0.01275 -0.01217 -0.01841
Nb20 0.00079 -0.00204 0.00384
Pt1 -0.00107 0.00065 0.00125
Pt2 0.00061 -0.00129 -0.04449
Pt3 -0.00039 -0.00357 -0.02547
Pt4 0.00109 0.00114 0.00058
Pt5 -0.00032 -0.00027 -0.00218
Pt6 -0.00428 0.00189 -0.00298
Pt7 -0.00099 -0.00023 0.00104
Pt8 0.00005 -0.00266 0.00025
Pt9 -0.00053 0.00566 -0.00054
Pt10 0.00090 -0.00164 0.00096
Pt11 -0.00082 0.00126 -0.00747
Pt12 0.00022 -0.00022 0.00294

Nb5 moved by 0.01500 0.00000 0.00000; energy -255880.254179
Sr1 -0.00023 -0.00030 0.00065
Sr2 0.00026 -0.00006 0.00047
Sr3 0.00070 0.00052 -0.00049
Sr4 -0.00037 -0.00007 -0.00115
Nb1 -0.00290 -0.00015 -0.00318
Nb2 0.00167 -0.00196 0.00142
Nb3 -0.00595 0.00003 0.00131
Nb4 0.02013 -0.00574 0.01129
Nb5 -0.15861 -0.00011 0.00174
Nb6 0.00903 -0.00028 0.00461
Nb7 -0.00128 0.00256 0.00012
Nb8 0.00531 0.00027 0.00999
Nb9 0.04584 0.00004 0.00829
Nb10 0.01408 0.01140 0.00908
Nb11 -0.00704 -0.00002 0.00700
Nb12 0.00249 0.00247 -0.00014
Nb13 -0.00836 -0.00024 0.00590
Nb14 0.02004 0.00549 0.01161
Nb15 -0.00526 0.00009 0.00735
Nb16 -0.00036 0.00021 -0.01258
Nb17 -0.00251 -0.00261 -0.00037
Nb18 -0.00237 -0.00008 -0.00918
Nb19 0.01592 -0.00005 -0.01099
Nb20 0.01426 -0.01145 0.00913
Pt1 -0.00162 0.00015 -0.00003
Pt2 -0.00122 0.00235 -0.00076
Pt3 0.01379 -0.01017 -0.01804
Pt4 0.00124 0.00073 0.00084
Pt5 0.00102 -0.00060 -0.00368
Pt6 0.00960 0.01585 -0.00519
Pt7 -0.00095 0.00023 0.00102
Pt8 -0.00155 -0.00220 -0.00078
Pt9 0.01375 0.01020 -0.01686
Pt10 0.00061 -0.00113 0.00088
Pt11 0.00092 0.00018 -0.00400
Pt12 0.00990 -0.01556 -0.00525

Nb5 moved by -0.01500 0.00000 0.00000; energy -255880.254338
Sr1 -0.00053 0.00000 0.00094
Sr2 0.00037 -0.00015 0.00001
Sr3 0.00042 0.00017 -0.00044
Sr4 -0.00071 0.00007 -0.00067
Nb1 0.00837 -0.00021 0.00539
Nb2 -0.00266 0.00045 -0.00062
Nb3 0.00734 0.00011 0.00189
Nb4 -0.01965 0.00506 -0.01141
Nb5 0.16123 -0.00021 -0.00456
Nb6 -0.01475 -0.00033 -0.00173
Nb7 0.00254 0.00330 -0.00294
Nb8 -0.00689 0.00021 -0.00660
Nb9 -0.04741 0.00014 -0.01130
Nb10 -0.01369 -0.00907 -0.00829
Nb11 0.00604 0.00003 -0.00556
Nb12 -0.00182 -0.00008 -0.00183
Nb13 0.00667 -0.00025 -0.00640
Nb14 -0.01992 -0.00523 -0.01094
Nb15 0.00717 0.00009 -0.00740
Nb16 0.00049 0.00015 0.01325
Nb17 0.00136 -0.00318 -0.00336
Nb18 0.00381 -0.00021 0.00997
Nb19 -0.01781 0.00000 0.00947
Nb20 -0.01380 0.00911 -0.00801
Pt1 -0.00076 0.00016 0.00239
Pt2 0.00182 0.00212 -0.00013
Pt3 -0.01444 0.00572 0.01367
Pt4 0.00138 0.00067 0.00082
Pt5 -0.00129 0.00117 0.00041
Pt6 -0.00946 -0.01377 0.00849
Pt7 -0.00022 0.00036 0.00156
Pt8 0.00144 -0.00188 -0.00011
Pt9 -0.01461 -0.00564 0.01456
Pt10 0.00066 -0.00125 0.00156
Pt11 -0.00127 -0.00158 -0.00024
Pt12 -0.00940 0.01398 0.00816

Nb5 moved by 0.00000 0.01500 0.00000; energy -255880.254355
Sr1 -0.00040 -0.00013 0.00081
Sr2 0.00035 0.00016 0.00014
Sr3 0.00057 0.00058 -0.00048
Sr4 -0.00061 0.00035 -0.00074
Nb1 0.00268 -0.00184 0.00132
Nb2 -0.00232 0.00076 -0.00084
Nb3 0.00076 -0.00496 0.00144
Nb4 -0.01151 0.01916 -0.01040
Nb5 0.00075 -0.14915 -0.00081
Nb6 -0.00291 -0.00701 0.00132
Nb7 -0.00186 0.00186 0.00135
Nb8 -0.00057 -0.00722 0.00183
Nb9 -0.00089 -0.00644 -0.00134
Nb10 0.01015 0.02176 0.01119
Nb11 -0.00037 0.00508 0.00073
Nb12 0.00227 0.00290 0.00018
Nb13 -0.00093 0.00745 -0.00020
Nb14 0.01178 0.01956 0.01083
Nb15 0.00088 0.04256 -0.00011
Nb16 0.00013 0.00118 0.00047
Nb17 0.00202 -0.00406 -0.00478
Nb18 0.00058 0.00418 0.00020
Nb19 -0.00089 0.00761 -0.00069
Nb20 -0.00997 0.01940 -0.01039
Pt1 -0.00121 0.00111 0.00108
Pt2 0.00103 0.00196 0.00018
Pt3 -0.01280 -0.00232 0.01051
Pt4 0.00129 0.00019 0.00076
Pt5 -0.00051 0.00024 -0.00396
Pt6 0.01360 0.01397 -0.00910
Pt7 -0.00055 0.00047 0.00144
Pt8 -0.00077 -0.00236 -0.00109
Pt9 0.01208 0.00271 -0.01422
Pt10 0.00066 -0.00139 0.00130
Pt11 0.00020 -0.00072 0.00011
Pt12 -0.01272 0.01243 0.01197

Nb5 moved by 0.00000 -0.01500 0.00000; energy -255880.254344
Sr1 -0.00035 -0.00015 0.00078
Sr2 0.00028 -0.00037 0.00035
Sr3 0.00056 0.00011 -0.00045
Sr4 -0.00047 -0.00035 -0.00107
Nb1 0.00271 0.00148 0.00110
Nb2 0.00140 -0.00241 0.00164
Nb3 0.00064 0.00510 0.00140
Nb4 0.01200 -0.01982 0.01039
Nb5 0.00064 0.14883 -0.00081
Nb6 -0.00289 0.00640 0.00138
Nb7 0.00316 0.00401 -0.00421
Nb8 -0.00056 0.00769 0.00180
Nb9 -0.00093 0.00662 -0.00140
Nb10 -0.00990 -0.01928 -0.01048
Nb11 -0.00053 -0.00506 0.00054
Nb12 -0.00153 -0.00039 -0.00215
Nb13 -0.00076 -0.00793 -0.00024
Nb14 -0.01162 -0.01932 -0.01006
Nb15 0.00089 -0.04239 -0.00001
Nb16 0.00025 -0.00082 0.00036
Nb17 -0.00312 -0.00174 0.00102
Nb18 0.00063 -0.00447 0.00030
Nb19 -0.00087 -0.00766 -0.00070
Nb20 0.01029 -0.02190 0.01143
Pt1 -0.00120 -0.00081 0.00132
Pt2 -0.00037 0.00257 -0.00101
Pt3 0.01218 -0.00266 -0.01527
Pt4 0.00134 0.00122 0.00091
Pt5 0.00018 0.00021 0.00068
Pt6 -0.01294 -0.01222 0.01213
Pt7 -0.00056 0.00013 0.00117
Pt8 0.00071 -0.00179 0.00023
Pt9 -0.01290 0.00237 0.01153
Pt10 0.00054 -0.00099 0.00115
Pt11 -0.00061 -0.00057 -0.00438
Pt12 0.01374 -0.01367 -0.00934

Nb5 moved by 0.00152 0.00159 0.01484; energy -255880.254232
Sr1 0.00013 -0.00006 0.00087
Sr2 0.00017 0.00013 -0.00068
Sr3 0.00065 0.00031 -0.00070
Sr4 -0.00076 -0.00010 -0.00108
Nb1 0.00775 -0.00026 0.02668
Nb2 -0.00068 -0.00173 0.00326
Nb3 0.00176 -0.00056 0.02968
Nb4 0.01431 -0.01107 0.02141
Nb5 -0.01169 -0.01588 -0.16642
Nb6 -0.00111 -0.00110 0.01248
Nb7 0.00064 0.00316 0.00213
Nb8 0.00639 -0.00060 0.01106
Nb9 -0.00601 -0.00059 -0.01091
Nb10 0.01262 0.01152 0.01396
Nb11 -0.00527 0.00058 0.00793
Nb12 0.00065 0.00252 0.00221
Nb13 -0.00511 0.00063 0.00764
Nb14 0.01661 0.01494 0.02388
Nb15 0.00872 0.00458 -0.00313
Nb16 -0.01080 0.00031 -0.00546
Nb17 0.00007 -0.00338 0.00093
Nb18 -0.00632 0.00038 -0.00371
Nb19 0.01097 0.00079 -0.01277
Nb20 0.01047 -0.00712 0.01179
Pt1 -0.00136 0.00015 -0.00118
Pt2 0.00210 0.00063 0.00247
Pt3 -0.01663 0.00507 0.00959
Pt4 0.00153 0.00063 0.00025
Pt5 -0.00196 -0.00196 0.00030
Pt6 -0.00513 -0.01005 0.00261
Pt7 -0.00134 0.00030 -0.00025
Pt8 0.00143 -0.00059 0.00217
Pt9 -0.01394 -0.00497 0.00773
Pt10 0.00073 -0.00113 0.00031
Pt11 -0.00192 0.00151 0.00039
Pt12 -0.00768 0.01298 0.00457

Nb5 moved by -0.00152 -0.00159 -0.01484; energy -255880.254202
Sr1 -0.00089 -0.00023 0.00071
Sr2 0.00044 -0.00034 0.00124
Sr3 0.00048 0.00038 -0.00020
Sr4 -0.00032 0.00009 -0.00073
Nb1 -0.00218 -0.00013 -0.02338
Nb2 -0.00032 0.00012 -0.00243
Nb3 0.00007 0.00074 -0.02780
Nb4 -0.01396 0.01048 -0.02130
Nb5 0.01458 0.01567 0.16326
Nb6 -0.00457 0.00044 -0.00954
Nb7 0.00064 0.00269 -0.00491
Nb8 -0.00801 0.00110 -0.00785
Nb9 0.00394 0.00078 0.00829
Nb10 -0.01202 -0.00900 -0.01308
Nb11 0.00420 -0.00054 -0.00627
Nb12 0.00001 -0.00004 -0.00414
Nb13 0.00358 -0.00115 -0.00826
Nb14 -0.01676 -0.01492 -0.02311
Nb15 -0.00681 -0.00440 0.00298
Nb16 0.01103 0.00007 0.00591
Nb17 -0.00118 -0.00241 -0.00464
Nb18 0.00749 -0.00068 0.00415
Nb19 -0.01295 -0.00083 0.01135
Nb20 -0.00991 0.00472 -0.01067
Pt1 -0.00102 0.00016 0.00349
Pt2 -0.00165 0.00396 -0.00338
Pt3 0.01569 -0.00957 -0.01422
Pt4 0.00109 0.00077 0.00142
Pt5 0.00174 0.00258 -0.00350
Pt6 0.00544 0.01189 0.00112
Pt7 0.00020 0.00029 0.00287
Pt8 -0.00169 -0.00364 -0.00308
Pt9 0.01302 0.00964 -0.01044
Pt10 0.00047 -0.00125 0.00206
Pt11 0.00162 -0.00295 -0.00459
Pt12 0.00851 -0.01450 -0.00135

Nb6 moved by 0.01500 0.00000 0.00000; energy -255880.253834
Sr1 -0.00037 -0.00006 0.00122
Sr2 0.00012 0.00014 0.00006
Sr3 0.00056 0.00026 -0.00008
Sr4 -0.00084 -0.00025 -0.00100
Nb1 0.06609 -0.00024 0.00958
Nb2 0.01594 0.00563 0.01268
Nb3 0.00134 0.00006 0.00146
Nb4 0.00089 -0.00030 0.00230
Nb5 0.01269 -0.00017 -0.00062
Nb6 -0.23045 -0.00022 0.02497
Nb7 0.01844 -0.00842 -0.01395
Nb8 -0.00169 0.00028 0.00059
Nb9 -0.00650 0.00009 -0.00677
Nb10 0.02132 -0.00772 0.00953
Nb11 0.00751 -0.00010 -0.00520
Nb12 0.01707 -0.00533 0.01151
Nb13 -0.00050 -0.00026 -0.00228
Nb14 0.00079 0.00012 0.00269
Nb15 0.00393 0.00011 -0.01145
Nb16 -0.00650 0.00020 0.00537
Nb17 0.01749 0.00871 -0.01426
Nb18 0.00049 -0.00017 -0.00094
Nb19 -0.00666 0.00000 0.00355
Nb20 0.02120 0.00768 0.00945
Pt1 0.00109 0.00015 0.00232
Pt2 0.00033 0.00238 -0.00075
Pt3 0.02351 0.01222 -0.02426
Pt4 -0.00007 0.00069 -0.00086
Pt5 -0.00008 0.00035 -0.00126
Pt6 -0.00075 0.00128 0.00349
Pt7 0.00319 0.00034 0.00136
Pt8 -0.00002 -0.00217 -0.00058
Pt9 0.02324 -0.01217 -0.02299
Pt10 -0.00212 -0.00128 0.00363
Pt11 -0.00012 -0.00077 -0.00177
Pt12 -0.00056 -0.00106 0.00325

Nb6 moved by -0.01500 0.00000 0.00000; energy -255880.253678
Sr1 -0.00039 -0.00021 0.00033
Sr2 0.00050 -0.00034 0.00039
Sr3 0.00058 0.00041 -0.00088
Sr4 -0.00025 0.00023 -0.00085
Nb1 -0.06065 -0.00012 -0.00712
Nb2 -0.01624 -0.00678 -0.01119
Nb3 0.00007 0.00008 0.00148
Nb4 0.00019 -0.00095 -0.00203
Nb5 -0.01110 -0.00015 -0.00168
Nb6 0.22319 -0.00038 -0.02142
Nb7 -0.01746 0.01478 0.01164
Nb8 0.00047 0.00019 0.00291
Nb9 0.00471 0.00009 0.00445
Nb10 -0.02203 0.01015 -0.00983
Nb11 -0.00849 0.00011 0.00665
Nb12 -0.01571 0.00734 -0.01280
Nb13 -0.00100 -0.00022 0.00188
Nb14 -0.00006 0.00070 -0.00163
Nb15 -0.00189 0.00007 0.01135
Nb16 0.00674 0.00015 -0.00449
Nb17 -0.01892 -0.01501 0.01103
Nb18 0.00062 -0.00012 0.00150
Nb19 0.00497 -0.00005 -0.00489
Nb20 -0.02186 -0.01013 -0.00943
Pt1 -0.00354 0.00015 0.00011
Pt2 0.00026 0.00216 -0.00015
Pt3 -0.02288 -0.01598 0.01821
Pt4 0.00273 0.00072 0.00215
Pt5 -0.00021 0.00014 -0.00198
Pt6 0.00081 0.00031 0.00017
Pt7 -0.00432 0.00025 0.00118
Pt8 -0.00011 -0.00199 -0.00034
Pt9 -0.02282 0.01605 0.01902
Pt10 0.00337 -0.00109 -0.00130
Pt11 -0.00025 -0.00056 -0.00246
Pt12 0.00098 -0.00004 0.00000

Nb6 moved by 0.00000 0.01500 0.00000; energy -255880.254104
Sr1 -0.00062 -0.00043 0.00112
Sr2 0.00050 -0.00020 0.00064
Sr3 0.00088 0.00007 -0.00080
Sr4 -0.00070 -0.00023 -0.00127
Nb1 0.00280 -0.01941 0.00111
Nb2 0.00851 0.01622 0.01616
Nb3 0.00062 0.00125 0.00141
Nb4 0.00124 0.00080 0.00105
Nb5 0.00083 -0.00686 -0.00113
Nb6 -0.00309 -0.18279 0.00220
Nb7 -0.00811 0.02029 0.00790
Nb8 -0.00059 -0.00139 0.00170
Nb9 -0.00075 -0.00143 -0.00129
Nb10 -0.01414 0.02537 -0.01335
Nb11 -0.00062 0.00697 0.00063
Nb12 -0.00833 0.01793 -0.01639
Nb13 -0.00078 0.00080 -0.00025
Nb14 -0.00047 0.00187 -0.00035
Nb15 0.00102 0.00325 0.00021
Nb16 -0.00007 0.05267 0.00019
Nb17 0.00789 0.01408 -0.01063
Nb18 0.00063 -0.00140 0.00028
Nb19 -0.00089 0.00414 -0.00075
Nb20 0.01356 0.02255 0.01335
Pt1 -0.00123 -0.00021 0.00110
Pt2 0.00041 0.00251 -0.00075
Pt3 0.01977 0.01124 -0.02014
Pt4 0.00128 -0.00223 0.00059
Pt5 -0.00024 0.00020 -0.00137
Pt6 0.00143 0.00056 0.00070
Pt7 -0.00056 0.00093 0.00129
Pt8 -0.00017 -0.00173 -0.00016
Pt9 -0.01921 0.01586 0.01522
Pt10 0.00055 0.00021 0.00123
Pt11 -0.00006 -0.00067 -0.00232
Pt12 -0.00131 -0.00076 0.00289

Nb6 moved by 0.00000 -0.01500 0.00000; energy -255880.254089
Sr1 -0.00013 0.00015 0.00043
Sr2 0.00014 -0.00002 -0.00017
Sr3 0.00026 0.00061 -0.00015
Sr4 -0.00038 0.00024 -0.00058
Nb1 0.00288 0.01905 0.00107
Nb2 -0.00906 -0.01728 -0.01476
Nb3 0.00077 -0.00111 0.00144
Nb4 -0.00025 -0.00214 -0.00076
Nb5 0.00078 0.00655 -0.00100
Nb6 -0.00325 0.18220 0.00066
Nb7 0.00896 -0.01386 -0.01013
Nb8 -0.00059 0.00187 0.00177
Nb9 -0.00087 0.00161 -0.00130
Nb10 0.01364 -0.02272 0.01330
Nb11 -0.00042 -0.00695 0.00059
Nb12 0.00945 -0.01600 0.01502
Nb13 -0.00071 -0.00128 -0.00028
Nb14 0.00111 -0.00096 0.00143
Nb15 0.00093 -0.00307 0.00002
Nb16 0.00026 -0.05231 0.00065
Nb17 -0.00945 -0.02045 0.00750
Nb18 0.00049 0.00112 0.00021
Nb19 -0.00095 -0.00418 -0.00080
Nb20 -0.01399 -0.02522 -0.01307
Pt1 -0.00120 0.00050 0.00120
Pt2 0.00016 0.00202 -0.00012
Pt3 -0.01930 -0.01580 0.01430
Pt4 0.00133 0.00364 0.00082
Pt5 -0.00004 0.00032 -0.00181
Pt6 -0.00147 0.00102 0.00305
Pt7 -0.00062 -0.00033 0.00125
Pt8 0.00003 -0.00242 -0.00071
Pt9 0.01946 -0.01119 -0.01898
Pt10 0.00069 -0.00260 0.00134
Pt11 -0.00030 -0.00068 -0.00185
Pt12 0.00164 -0.00032 0.00044

Nb6 moved by 0.00152 0.00159 0.01484; energy -255880.254062
Sr1 0.00023 0.00051 0.00099
Sr2 -0.00028 0.00028 0.00037
Sr3 0.00122 -0.00038 -0.00015
Sr4 -0.00145 -0.00037 -0.00091
Nb1 0.00097 -0.00204 -0.01337
Nb2 0.01393 0.01548 0.01987
Nb3 0.00078 0.00029 0.00057
Nb4 0.00000 -0.00201 0.00115
Nb5 0.00504 -0.00087 0.00961
Nb6 -0.00358 -0.01883 -0.19354
Nb7 -0.01233 0.01828 0.01385
Nb8 -0.00108 -0.00002 -0.00165
Nb9 0.00271 0.00004 0.02285
Nb10 0.01556 -0.01068 0.02239
Nb11 0.00755 0.00072 -0.00701
Nb12 0.01303 -0.01182 0.01526
Nb13 -0.00012 -0.00006 -0.00088
Nb14 -0.00038 0.00216 0.00148
Nb15 -0.00826 0.00040 0.00006
Nb16 0.00679 0.00585 -0.00767
Nb17 -0.01168 -0.01485 0.01148
Nb18 0.00074 -0.00021 -0.00163
Nb19 -0.00716 0.00032 0.00477
Nb20 0.01839 0.01556 0.02518
Pt1 -0.00228 0.00008 0.00043
Pt2 -0.00035 0.00211 0.00010
Pt3 -0.01858 -0.02055 0.01777
Pt4 0.00312 0.00007 0.03213
Pt5 0.00046 0.00017 -0.00165
Pt6 0.00048 -0.00047 0.00196
Pt7 -0.00097 0.00032 0.00397
Pt8 -0.00073 -0.00200 0.00007
Pt9 -0.02270 0.02343 0.02223
Pt10 0.00036 -0.00100 -0.00001
Pt11 0.00029 -0.00054 -0.00234
Pt12 0.00028 0.00066 0.00229

Nb6 moved by -0.00152 -0.00159 -0.01484; energy -255880.253944
Sr1 -0.00096 -0.00075 0.00056
Sr2 0.00088 -0.00045 0.00008
Sr3 -0.00004 0.00101 -0.00080
Sr4 0.00032 0.00033 -0.00095
Nb1 0.00475 0.00165 0.01553
Nb2 -0.01436 -0.01655 -0.01864
Nb3 0.00060 -0.00016 0.00236
Nb4 0.00114 0.00072 -0.00080
Nb5 -0.00365 0.00061 -0.01187
Nb6 -0.00339 0.01827 0.19616
Nb7 0.01329 -0.01197 -0.01623
Nb8 -0.00020 0.00049 0.00525
Nb9 -0.00463 0.00019 -0.02664
Nb10 -0.01616 0.01318 -0.02297
Nb11 -0.00835 -0.00071 0.00850
Nb12 -0.01193 0.01389 -0.01692
Nb13 -0.00150 -0.00043 0.00053
Nb14 0.00117 -0.00129 -0.00034
Nb15 0.01049 -0.00023 0.00017
Nb16 -0.00638 -0.00553 0.00872
Nb17 0.01034 0.00877 -0.01485
Nb18 0.00040 -0.00009 0.00213
Nb19 0.00524 -0.00041 -0.00634
Nb20 -0.01905 -0.01820 -0.02559
Pt1 -0.00011 0.00020 0.00208
Pt2 0.00094 0.00243 -0.00100
Pt3 0.01897 0.01619 -0.02314
Pt4 -0.00050 0.00129 -0.02876
Pt5 -0.00073 0.00036 -0.00155
Pt6 -0.00046 0.00207 0.00172
Pt7 -0.00019 0.00028 -0.00127
Pt8 0.00060 -0.00216 -0.00101
Pt9 0.02312 -0.01910 -0.02574
Pt10 0.00085 -0.00134 0.00252
Pt11 -0.00064 -0.00082 -0.00190
Pt12 0.00009 -0.00174 0.00101

Nb7 moved by 0.01500 0.00000 0.00000; energy -255880.253969
Sr1 0.00071 -0.00014 0.00071
Sr2 -0.00122 -0.00011 0.00025
Sr3 0.00187 0.00031 -0.00063
Sr4 -0.00235 -0.00002 -0.00093
Nb1 0.02042 0.00808 0.01489
Nb2 0.07132 -0.00092 0.00025
Nb3 0.00163 0.00068 0.00143
Nb4 0.00007 -0.00066 0.00015
Nb5 -0.00110 -0.00268 -0.00054
Nb6 0.01523 -0.00902 -0.01277
Nb7 -0.19878 0.00297 -0.00108
Nb8 0.00045 -0.00036 0.00186
Nb9 -0.00275 0.00254 -0.00195
Nb10 -0.00288 0.00093 0.00018
Nb11 0.01335 -0.00481 0.01346
Nb12 0.01516 0.00116 -0.00095
Nb13 0.00007 -0.00042 -0.00072
Nb14 0.00084 0.00045 0.00052
Nb15 0.00026 0.00155 0.00129
Nb16 0.01454 0.00544 -0.01281
Nb17 -0.01700 -0.00287 -0.00217
Nb18 0.00070 0.00001 0.00112
Nb19 -0.00146 -0.00149 -0.00193
Nb20 -0.00574 -0.00095 0.00026
Pt1 0.01782 0.01879 -0.01704
Pt2 0.00025 0.00242 -0.00094
Pt3 0.00168 -0.00241 -0.00242
Pt4 0.02054 -0.01885 0.01959
Pt5 -0.00021 0.00021 -0.00122
Pt6 -0.00068 0.00083 0.00170
Pt7 0.01913 -0.01713 -0.01786
Pt8 0.00004 -0.00220 -0.00093
Pt9 -0.00213 0.00256 -0.00146
Pt10 0.02066 0.01728 0.02095
Pt11 -0.00024 -0.00055 -0.00166
Pt12 -0.00021 -0.00063 0.00142

Nb7 moved by -0.01500 0.00000 0.00000; energy -255880.253959
Sr1 -0.00149 -0.00013 0.00086
Sr2 0.00186 -0.00010 0.00003
Sr3 -0.00075 0.00036 -0.00056
Sr4 0.00128 0.00002 -0.00094
Nb1 -0.01526 -0.00879 -0.01299
Nb2 -0.07231 -0.00082 -0.00005
Nb3 -0.00025 -0.00052 0.00143
Nb4 0.00100 -0.00063 0.00018
Nb5 0.00272 0.00233 -0.00147
Nb6 -0.02067 0.00804 0.01500
Nb7 0.20007 0.00312 -0.00265
Nb8 -0.00171 0.00086 0.00163
Nb9 0.00100 -0.00239 -0.00062
Nb10 0.00283 0.00088 0.00010
Nb11 -0.01470 0.00519 -0.01257
Nb12 -0.01448 0.00126 -0.00084
Nb13 -0.00154 -0.00010 0.00027
Nb14 -0.00012 0.00048 0.00062
Nb15 0.00157 -0.00139 -0.00125
Nb16 -0.01376 -0.00472 0.01318
Nb17 0.01589 -0.00296 -0.00169
Nb18 0.00038 -0.00033 -0.00062
Nb19 -0.00033 0.00142 0.00060
Nb20 0.00575 -0.00092 0.00049
Pt1 -0.02075 -0.01955 0.02030
Pt2 0.00032 0.00212 0.00005
Pt3 -0.00196 -0.00265 -0.00274
Pt4 -0.01738 0.01921 -0.01712
Pt5 -0.00005 0.00032 -0.00199
Pt6 0.00067 0.00077 0.00200
Pt7 -0.02084 0.01880 0.02133
Pt8 -0.00018 -0.00195 0.00001
Pt9 0.00165 0.00264 -0.00162
Pt10 -0.01888 -0.01858 -0.01764
Pt11 -0.00012 -0.00083 -0.00252
Pt12 0.00056 -0.00047 0.00180

Nb7 moved by 0.00000 0.01500 0.00000; energy -255880.254078
Sr1 -0.00041 -0.00200 0.00083
Sr2 0.00033 -0.00124 0.00009
Sr3 0.00058 0.00198 -0.00047
Sr4 -0.00055 0.00120 -0.00074
Nb1 0.01436 0.01658 0.01577
Nb2 -0.00052 -0.02004 -0.00025
Nb3 0.00085 0.00054 0.00120
Nb4 0.00048 -0.00121 0.00075
Nb5 0.00042 -0.00122 -0.00069
Nb6 -0.01434 0.01650 0.01575
Nb7 0.00058 -0.18972 -0.00863
Nb8 -0.00076 0.00070 0.00157
Nb9 -0.00046 -0.00102 -0.00104
Nb10 -0.00013 0.00040 0.00031
Nb11 -0.00692 0.01475 -0.01113
Nb12 0.00034 0.02033 -0.00323
Nb13 -0.00098 0.00003 0.00007
Nb14 0.00036 -0.00140 0.00035
Nb15 0.00079 -0.00105 -0.00107
Nb16 0.00666 0.01495 -0.01128
Nb17 -0.00058 0.05202 -0.00177
Nb18 0.00077 0.00001 0.00058
Nb19 -0.00072 -0.00125 -0.00172
Nb20 0.00001 0.00298 0.00059
Pt1 0.01677 0.02004 -0.01867
Pt2 0.00051 0.00248 -0.00006
Pt3 -0.00019 -0.00468 -0.00180
Pt4 -0.01644 0.02048 -0.01859
Pt5 -0.00025 0.00067 -0.00155
Pt6 -0.00007 0.00114 0.00185
Pt7 -0.02095 0.02087 0.02382
Pt8 -0.00026 -0.00173 -0.00104
Pt9 -0.00026 -0.00015 -0.00142
Pt10 0.02082 0.01938 0.02321
Pt11 -0.00004 -0.00101 -0.00270
Pt12 0.00021 -0.00033 0.00114

Nb7 moved by 0.00000 -0.01500 0.00000; energy -255880.253951
Sr1 -0.00036 0.00170 0.00084
Sr2 0.00031 0.00102 0.00028
Sr3 0.00055 -0.00131 -0.00058
Sr4 -0.00053 -0.00119 -0.00104
Nb1 -0.00916 -0.01747 -0.01390
Nb2 -0.00047 0.01845 0.00081
Nb3 0.00051 -0.00041 0.00164
Nb4 0.00059 -0.00013 -0.00039
Nb5 0.00117 0.00093 -0.00148
Nb6 0.00886 -0.01765 -0.01356
Nb7 0.00074 0.19588 0.00480
Nb8 -0.00048 -0.00024 0.00188
Nb9 -0.00127 0.00123 -0.00168
Nb10 0.00007 0.00143 0.00007
Nb11 0.00559 -0.01424 0.01202
Nb12 0.00034 -0.01785 0.00108
Nb13 -0.00054 -0.00052 -0.00055
Nb14 0.00037 0.00233 0.00085
Nb15 0.00101 0.00123 0.00103
Nb16 -0.00589 -0.01410 0.01165
Nb17 -0.00054 -0.05770 -0.00221
Nb18 0.00036 -0.00030 -0.00011
Nb19 -0.00105 0.00120 0.00031
Nb20 0.00001 -0.00483 0.00001
Pt1 -0.02018 -0.02036 0.02198
Pt2 0.00006 0.00206 -0.00082
Pt3 -0.00010 -0.00050 -0.00323
Pt4 0.02006 -0.01968 0.02114
Pt5 -0.00001 -0.00010 -0.00167
Pt6 0.00005 0.00049 0.00184
Pt7 0.01879 -0.01977 -0.02037
Pt8 0.00012 -0.00243 0.00015
Pt9 -0.00022 0.00525 -0.00161
Pt10 -0.01860 -0.02125 -0.01990
Pt11 -0.00031 -0.00039 -0.00149
Pt12 0.00014 -0.00080 0.00220

Nb7 moved by 0.00152 0.00159 0.01484; energy -255880.254401
Sr1 -0.00029 -0.00053 0.00291
Sr2 0.00024 0.00001 0.01769
Sr3 0.00080 0.00065 0.00520
Sr4 -0.00067 0.00005 0.00144
Nb1 0.01831 0.01104 0.01935
Nb2 0.00669 -0.00168 -0.00725
Nb3 0.00004 0.00048 0.00205
Nb4 0.00046 -0.00049 -0.00164
Nb5 0.00209 0.00218 0.00213
Nb6 -0.01483 0.00939 0.01668
Nb7 -0.01893 -0.02409 -0.13801
Nb8 0.00025 0.00050 0.00188
Nb9 -0.00247 0.00294 0.00185
Nb10 -0.00036 0.00185 0.01707
Nb11 0.00796 -0.00617 0.01366
Nb12 0.00165 0.00156 -0.02477
Nb13 -0.00112 -0.00022 0.00048
Nb14 0.00054 -0.00010 -0.00099
Nb15 0.00090 -0.00188 0.00365
Nb16 -0.00535 -0.00508 0.01055
Nb17 -0.00235 0.00261 -0.01104
Nb18 0.00097 -0.00006 0.00080
Nb19 -0.00103 -0.00231 0.00275
Nb20 -0.00047 -0.00033 0.00273
Pt1 -0.01106 -0.01227 0.01389
Pt2 0.00010 0.00269 -0.00091
Pt3 -0.00002 -0.00423 -0.00070
Pt4 0.01479 -0.01552 0.01679
Pt5 -0.00003 0.00014 -0.00215
Pt6 -0.00002 0.00101 0.00414
Pt7 -0.01654 0.01740 0.01756
Pt8 -0.00041 -0.00277 -0.00159
Pt9 -0.00052 0.00609 -0.00558
Pt10 0.02046 0.01949 0.02106
Pt11 -0.00004 -0.00118 -0.00186
Pt12 0.00024 -0.00113 0.00018

Nb7 moved by -0.00152 -0.00159 -0.01484; energy -255880.254417
Sr1 -0.00049 0.00025 -0.00141
Sr2 0.00040 -0.00023 -0.01663
Sr3 0.00033 0.00003 -0.00624
Sr4 -0.00042 -0.00004 -0.00334
Nb1 -0.01325 -0.01181 -0.01749
Nb2 -0.00762 0.00003 0.00793
Nb3 0.00135 -0.00032 0.00082
Nb4 0.00061 -0.00083 0.00197
Nb5 -0.00047 -0.00258 -0.00419
Nb6 0.00929 -0.01033 -0.01438
Nb7 0.02008 0.03004 0.13635
Nb8 -0.00152 -0.00002 0.00159
Nb9 0.00072 -0.00285 -0.00446
Nb10 0.00032 -0.00006 -0.01813
Nb11 -0.00932 0.00643 -0.01254
Nb12 -0.00092 0.00093 0.02295
Nb13 -0.00038 -0.00029 -0.00092
Nb14 0.00019 0.00102 0.00218
Nb15 0.00093 0.00208 -0.00366
Nb16 0.00598 0.00561 -0.00984
Nb17 0.00121 -0.00847 0.00733
Nb18 0.00014 -0.00025 -0.00030
Nb19 -0.00076 0.00231 -0.00413
Nb20 0.00051 -0.00155 -0.00215
Pt1 0.00841 0.01239 -0.01145
Pt2 0.00048 0.00187 -0.00001
Pt3 -0.00028 -0.00085 -0.00452
Pt4 -0.01177 0.01649 -0.01496
Pt5 -0.00025 0.00039 -0.00105
Pt6 -0.00001 0.00062 -0.00050
Pt7 0.01485 -0.01640 -0.01475
Pt8 0.00027 -0.00140 0.00067
Pt9 0.00003 -0.00090 0.00264
Pt10 -0.01845 -0.02114 -0.01816
Pt11 -0.00032 -0.00021 -0.00238
Pt12 0.00011 0.00002 0.00314

Nb8 moved by 0.01500 0.00000 0.00000; energy -255880.254421
Sr1 -0.00153 -0.00017 0.00024
Sr2 0.00226 -0.00009 -0.00069
Sr3 -0.00289 0.00039 -0.00062
Sr4 0.00162 -0.00002 -0.00047
Nb1 0.00336 -0.00015 0.00121
Nb2 -0.00002 -0.00060 0.00075
Nb3 0.05667 -0.00007 0.00800
Nb4 0.01877 0.00392 0.00808
Nb5 0.00703 -0.00016 0.00560
Nb6 -0.00393 -0.00031 0.00104
Nb7 0.00172 0.00278 -0.00064
Nb8 -0.15840 0.00015 -0.00930
Nb9 -0.00735 0.00017 -0.00317
Nb10 0.00085 0.00203 0.00107
Nb11 -0.00033 0.00004 -0.00108
Nb12 0.00114 0.00102 -0.00043
Nb13 0.01544 -0.00018 -0.00634
Nb14 0.01856 -0.00422 0.00842
Nb15 -0.00190 0.00007 -0.00521
Nb16 -0.00034 0.00007 0.00015
Nb17 0.00020 -0.00268 -0.00104
Nb18 -0.01040 -0.00015 0.00310
Nb19 -0.00805 -0.00004 0.00573
Nb20 0.00083 -0.00202 0.00128
Pt1 -0.00106 0.00035 0.00099
Pt2 0.02072 0.01967 -0.01725
Pt3 -0.00163 -0.00334 -0.00349
Pt4 0.00107 0.00057 0.00037
Pt5 0.01317 -0.01787 0.01477
Pt6 0.00170 -0.00554 -0.00359
Pt7 -0.00109 0.00016 0.00074
Pt8 0.02022 -0.01925 -0.01714
Pt9 -0.00182 0.00335 -0.00247
Pt10 0.00061 -0.00111 0.00097
Pt11 0.01307 0.01741 0.01432
Pt12 0.00176 0.00582 -0.00391

Nb8 moved by -0.01500 0.00000 0.00000; energy -255880.254145
Sr1 0.00080 -0.00010 0.00137
Sr2 -0.00163 -0.00013 0.00116
Sr3 0.00403 0.00028 -0.00033
Sr4 -0.00271 0.00003 -0.00121
Nb1 0.00212 -0.00020 0.00113
Nb2 -0.00097 -0.00105 0.00005
Nb3 -0.05472 0.00021 -0.00471
Nb4 -0.01706 -0.00458 -0.00708
Nb5 -0.00517 -0.00015 -0.00771
Nb6 -0.00178 -0.00031 0.00171
Nb7 -0.00044 0.00306 -0.00223
Nb8 0.15501 0.00032 0.01423
Nb9 0.00567 0.00002 0.00014
Nb10 -0.00094 -0.00026 -0.00077
Nb11 -0.00073 -0.00003 0.00238
Nb12 -0.00047 0.00151 -0.00155
Nb13 -0.01692 -0.00031 0.00588
Nb14 -0.01719 0.00446 -0.00663
Nb15 0.00356 0.00011 0.00507
Nb16 0.00076 0.00028 0.00067
Nb17 -0.00133 -0.00310 -0.00275
Nb18 0.01161 -0.00014 -0.00273
Nb19 0.00624 -0.00001 -0.00735
Nb20 -0.00085 0.00024 -0.00066
Pt1 -0.00135 -0.00005 0.00142
Pt2 -0.01968 -0.01412 0.01557
Pt3 0.00131 -0.00182 -0.00159
Pt4 0.00158 0.00084 0.00130
Pt5 -0.01377 0.01922 -0.01882
Pt6 -0.00174 0.00737 0.00759
Pt7 -0.00008 0.00043 0.00186
Pt8 -0.01989 0.01408 0.01545
Pt9 0.00129 0.00193 -0.00053
Pt10 0.00063 -0.00127 0.00152
Pt11 -0.01374 -0.01959 -0.01935
Pt12 -0.00145 -0.00715 0.00751

Nb8 moved by 0.00000 0.01500 0.00000; energy -255880.254327
Sr1 -0.00034 -0.00143 0.00078
Sr2 0.00029 -0.00416 0.00024
Sr3 0.00053 0.00290 -0.00048
Sr4 -0.00056 0.00276 -0.00096
Nb1 0.00275 0.00096 0.00127
Nb2 -0.00048 -0.00051 0.00059
Nb3 0.00071 -0.01767 0.00145
Nb4 0.00547 0.01262 0.00827
Nb5 0.00077 -0.00762 -0.00117
Nb6 -0.00286 -0.00194 0.00126
Nb7 0.00003 0.00338 -0.00118
Nb8 -0.00057 -0.15599 0.00252
Nb9 -0.00081 -0.00492 -0.00139
Nb10 -0.00021 0.00101 -0.00088
Nb11 -0.00057 0.00102 0.00053
Nb12 0.00029 0.00145 -0.00109
Nb13 -0.00079 0.01933 -0.00025
Nb14 -0.00428 0.01320 -0.00720
Nb15 0.00094 0.00297 0.00008
Nb16 0.00026 0.00004 0.00041
Nb17 0.00005 -0.00287 -0.00205
Nb18 0.00063 0.04931 0.00018
Nb19 -0.00087 0.00879 -0.00069
Nb20 0.00023 -0.00085 0.00126
Pt1 -0.00089 0.00009 0.00152
Pt2 0.01724 0.01614 -0.02042
Pt3 0.00091 -0.00234 -0.00325
Pt4 0.00105 0.00045 0.00058
Pt5 -0.01530 0.02015 -0.01793
Pt6 -0.00415 0.00677 0.01071
Pt7 -0.00085 0.00011 0.00102
Pt8 -0.01610 0.01129 0.01883
Pt9 -0.00131 0.00293 -0.00073
Pt10 0.00081 -0.00124 0.00157
Pt11 0.01410 0.01861 0.01322
Pt12 0.00387 0.00526 -0.00662

Nb8 moved by 0.00000 -0.01500 0.00000; energy -255880.254261
Sr1 -0.00040 0.00116 0.00081
Sr2 0.00032 0.00395 0.00016
Sr3 0.00063 -0.00222 -0.00049
Sr4 -0.00053 -0.00277 -0.00081
Nb1 0.00276 -0.00131 0.00108
Nb2 -0.00049 -0.00110 0.00018
Nb3 0.00076 0.01781 0.00123
Nb4 -0.00410 -0.01344 -0.00761
Nb5 0.00071 0.00730 -0.00104
Nb6 -0.00295 0.00133 0.00145
Nb7 0.00125 0.00245 -0.00173
Nb8 -0.00041 0.15645 0.00235
Nb9 -0.00084 0.00510 -0.00150
Nb10 0.00020 0.00084 0.00117
Nb11 -0.00047 -0.00100 0.00082
Nb12 0.00041 0.00103 -0.00090
Nb13 -0.00081 -0.01982 -0.00023
Nb14 0.00530 -0.01279 0.00865
Nb15 0.00087 -0.00279 -0.00002
Nb16 0.00013 0.00032 0.00040
Nb17 -0.00117 -0.00289 -0.00177
Nb18 0.00067 -0.04960 0.00030
Nb19 -0.00089 -0.00884 -0.00059
Nb20 -0.00017 -0.00103 -0.00064
Pt1 -0.00150 0.00022 0.00094
Pt2 -0.01582 -0.01133 0.01899
Pt3 -0.00122 -0.00283 -0.00180
Pt4 0.00158 0.00095 0.00112
Pt5 0.01412 -0.01905 0.01382
Pt6 0.00369 -0.00508 -0.00650
Pt7 -0.00030 0.00048 0.00161
Pt8 0.01681 -0.01571 -0.02027
Pt9 0.00079 0.00236 -0.00223
Pt10 0.00042 -0.00115 0.00095
Pt11 -0.01536 -0.02054 -0.01831
Pt12 -0.00398 -0.00645 0.01042

Nb8 moved by 0.00152 0.00159 0.01484; energy -255880.254620
Sr1 0.00041 -0.00016 0.01451
Sr2 0.00006 -0.00050 0.00369
Sr3 -0.00033 0.00051 0.00214
Sr4 0.00039 0.00023 0.00426
Nb1 0.00279 -0.00009 0.00019
Nb2 0.00022 -0.00080 0.00113
Nb3 0.00014 -0.00181 -0.00515
Nb4 0.01546 0.01110 0.01816
Nb5 0.00970 -0.00095 0.00828
Nb6 -0.00415 -0.00052 -0.00210
Nb7 0.00081 0.00281 -0.00117
Nb8 -0.02855 -0.01608 -0.12501
Nb9 -0.00129 -0.00031 0.02757
Nb10 -0.00105 0.00385 0.00325
Nb11 0.00136 0.00008 -0.00160
Nb12 0.00104 0.00138 -0.00070
Nb13 0.00470 0.00175 -0.02164
Nb14 0.01417 -0.00862 0.01667
Nb15 -0.01337 0.00042 -0.00423
Nb16 -0.00094 0.00015 -0.00072
Nb17 -0.00028 -0.00272 -0.00193
Nb18 0.00401 0.00512 -0.00517
Nb19 -0.00742 0.00091 0.00809
Nb20 -0.00092 -0.00390 0.00353
Pt1 -0.00102 0.00033 0.00103
Pt2 -0.00786 -0.00298 0.00932
Pt3 0.00236 -0.00011 0.00009
Pt4 0.00117 0.00084 0.00029
Pt5 0.01136 -0.01336 0.01246
Pt6 -0.00416 0.01339 0.00265
Pt7 -0.00081 0.00008 0.00093
Pt8 -0.01171 0.00588 0.01325
Pt9 0.00209 0.00027 0.00123
Pt10 0.00043 -0.00131 0.00074
Pt11 0.01422 0.01696 0.01527
Pt12 -0.00305 -0.01184 0.00071

Nb8 moved by -0.00152 -0.00159 -0.01484; energy -255880.254375
Sr1 -0.00120 -0.00011 -0.01347
Sr2 0.00057 0.00030 -0.00320
Sr3 0.00146 0.00016 -0.00308
Sr4 -0.00145 -0.00023 -0.00608
Nb1 0.00266 -0.00025 0.00208
Nb2 -0.00121 -0.00085 -0.00031
Nb3 0.00139 0.00196 0.00779
Nb4 -0.01372 -0.01172 -0.01715
Nb5 -0.00795 0.00061 -0.01027
Nb6 -0.00164 -0.00010 0.00466
Nb7 0.00050 0.00305 -0.00169
Nb8 0.02661 0.01684 0.12747
Nb9 -0.00060 0.00047 -0.02938
Nb10 0.00093 -0.00192 -0.00281
Nb11 -0.00238 -0.00006 0.00280
Nb12 -0.00036 0.00114 -0.00126
Nb13 -0.00635 -0.00226 0.02093
Nb14 -0.01293 0.00894 -0.01503
Nb15 0.01517 -0.00022 0.00430
Nb16 0.00136 0.00020 0.00150
Nb17 -0.00082 -0.00307 -0.00182
Nb18 -0.00272 -0.00545 0.00547
Nb19 0.00582 -0.00092 -0.00943
Nb20 0.00087 0.00194 -0.00279
Pt1 -0.00139 -0.00002 0.00140
Pt2 0.00881 0.00766 -0.01000
Pt3 -0.00257 -0.00497 -0.00506
Pt4 0.00147 0.00057 0.00136
Pt5 -0.01215 0.01439 -0.01584
Pt6 0.00388 -0.01164 0.00108
Pt7 -0.00033 0.00050 0.00169
Pt8 0.01221 -0.01033 -0.01414
Pt9 -0.00253 0.00493 -0.00415
Pt10 0.00078 -0.00108 0.00174
Pt11 -0.01541 -0.01911 -0.01985
Pt12 0.00323 0.01066 0.00256

Nb9 moved by 0.01500 0.00000 0.00000; energy -255880.254301
Sr1 -0.00042 0.00000 0.00054
Sr2 0.00049 -0.00018 0.00038
Sr3 0.00069 0.00022 -0.00026
Sr4 -0.00033 0.00012 -0.00091
Nb1 0.01464 -0.00025 -0.00196
Nb2 0.00171 0.00048 -0.00058
Nb3 0.00682 0.00008 -0.00698
Nb4 0.02078 0.00505 -0.01127
Nb5 0.04734 -0.00014 -0.01105
Nb6 -0.00848 -0.00025 0.00554
Nb7 -0.00122 0.00334 -0.00287
Nb8 -0.00713 0.00026 0.00223
Nb9 -0.16131 0.00011 -0.00492
Nb10 0.01365 -0.00904 -0.00822
Nb11 -0.00083 0.00003 0.01350
Nb12 0.00249 -0.00011 -0.00195
Nb13 -0.00413 -0.00022 0.00941
Nb14 0.02060 -0.00525 -0.01092
Nb15 0.01777 0.00008 0.01000
Nb16 -0.00638 0.00012 -0.00580
Nb17 -0.00233 -0.00320 -0.00326
Nb18 -0.00673 -0.00013 -0.00594
Nb19 -0.00716 -0.00001 -0.00809
Nb20 0.01380 0.00904 -0.00801
Pt1 -0.00121 0.00014 0.00152
Pt2 -0.00120 0.00203 0.00012
Pt3 0.01412 0.00563 0.01363
Pt4 0.00080 0.00077 0.00183
Pt5 0.00093 0.00113 0.00020
Pt6 0.00956 -0.01378 0.00853
Pt7 -0.00063 0.00022 0.00183
Pt8 -0.00161 -0.00192 -0.00002
Pt9 0.01410 -0.00561 0.01461
Pt10 0.00015 -0.00121 0.00118
Pt11 0.00091 -0.00152 -0.00033
Pt12 0.00972 0.01398 0.00831

Nb9 moved by -0.01500 0.00000 0.00000; energy -255880.254216
Sr1 -0.00034 -0.00030 0.00104
Sr2 0.00015 -0.00004 0.00012
Sr3 0.00044 0.00047 -0.00066
Sr4 -0.00075 -0.00012 -0.00092
Nb1 -0.00920 -0.00011 0.00450
Nb2 -0.00267 -0.00200 0.00138
Nb3 -0.00512 0.00006 0.00975
Nb4 -0.01912 -0.00573 0.01115
Nb5 -0.04591 -0.00018 0.00859
Nb6 0.00273 -0.00037 -0.00301
Nb7 0.00253 0.00252 0.00006
Nb8 0.00588 0.00022 0.00159
Nb9 0.15854 0.00006 0.00155
Nb10 -0.01415 0.01136 0.00901
Nb11 0.00012 -0.00002 -0.01233
Nb12 -0.00179 0.00251 -0.00002
Nb13 0.00230 -0.00027 -0.00958
Nb14 -0.01928 0.00551 0.01159
Nb15 -0.01584 0.00010 -0.01015
Nb16 0.00680 0.00024 0.00673
Nb17 0.00123 -0.00259 -0.00047
Nb18 0.00804 -0.00016 0.00639
Nb19 0.00528 -0.00005 0.00668
Nb20 -0.01423 -0.01137 0.00913
Pt1 -0.00117 0.00017 0.00088
Pt2 0.00174 0.00244 -0.00100
Pt3 -0.01402 -0.01008 -0.01800
Pt4 0.00181 0.00064 -0.00021
Pt5 -0.00121 -0.00056 -0.00347
Pt6 -0.00973 0.01586 -0.00522
Pt7 -0.00057 0.00037 0.00073
Pt8 0.00144 -0.00216 -0.00087
Pt9 -0.01421 0.01018 -0.01690
Pt10 0.00108 -0.00117 0.00129
Pt11 -0.00127 0.00012 -0.00391
Pt12 -0.00952 -0.01555 -0.00541

Nb9 moved by 0.00000 0.01500 0.00000; energy -255880.254358
Sr1 -0.00039 0.00004 0.00079
Sr2 0.00021 0.00008 0.00012
Sr3 0.00058 0.00062 -0.00044
Sr4 -0.00042 0.00029 -0.00077
Nb1 0.00275 -0.00690 0.00121
Nb2 0.00142 0.00083 -0.00084
Nb3 0.00060 -0.00733 0.00152
Nb4 0.01251 0.01912 -0.01038
Nb5 0.00079 -0.00669 -0.00108
Nb6 -0.00283 -0.00183 0.00146
Nb7 0.00310 0.00181 0.00136
Nb8 -0.00056 -0.00477 0.00186
Nb9 -0.00075 -0.14912 -0.00119
Nb10 -0.01028 0.02184 0.01122
Nb11 -0.00042 0.00096 0.00068
Nb12 -0.00161 0.00293 0.00022
Nb13 -0.00071 0.00407 -0.00025
Nb14 -0.01105 0.01965 0.01080
Nb15 0.00090 0.00774 -0.00004
Nb16 0.00014 0.00526 0.00045
Nb17 -0.00311 -0.00414 -0.00479
Nb18 0.00064 0.00748 0.00021
Nb19 -0.00082 0.04241 -0.00075
Nb20 0.01001 0.01945 -0.01041
Pt1 -0.00118 -0.00034 0.00113
Pt2 -0.00045 0.00214 0.00020
Pt3 0.01247 -0.00237 0.01051
Pt4 0.00139 0.00152 0.00076
Pt5 0.00025 0.00010 -0.00396
Pt6 -0.01360 0.01399 -0.00921
Pt7 -0.00061 0.00017 0.00140
Pt8 0.00058 -0.00241 -0.00108
Pt9 -0.01263 0.00278 -0.01421
Pt10 0.00054 -0.00113 0.00132
Pt11 -0.00053 -0.00072 0.00011
Pt12 0.01310 0.01249 0.01208

Nb9 moved by 0.00000 -0.01500 0.00000; energy -255880.254337
Sr1 -0.00038 -0.00032 0.00079
Sr2 0.00041 -0.00029 0.00038
Sr3 0.00055 0.00006 -0.00047
Sr4 -0.00065 -0.00030 -0.00105
Nb1 0.00277 0.00655 0.00116
Nb2 -0.00246 -0.00248 0.00164
Nb3 0.00067 0.00747 0.00150
Nb4 -0.01087 -0.01977 0.01037
Nb5 0.00090 0.00637 -0.00111
Nb6 -0.00284 0.00122 0.00128
Nb7 -0.00183 0.00406 -0.00422
Nb8 -0.00071 0.00525 0.00160
Nb9 -0.00080 0.14930 -0.00098
Nb10 0.00992 -0.01936 -0.01052
Nb11 -0.00054 -0.00094 0.00066
Nb12 0.00224 -0.00041 -0.00219
Nb13 -0.00089 -0.00456 -0.00021
Nb14 0.01235 -0.01942 -0.01003
Nb15 0.00091 -0.00756 0.00002
Nb16 0.00018 -0.00491 0.00031
Nb17 0.00198 -0.00166 0.00103
Nb18 0.00065 -0.00776 0.00029
Nb19 -0.00092 -0.04246 -0.00073
Nb20 -0.01029 -0.02195 0.01145
Pt1 -0.00121 0.00064 0.00129
Pt2 0.00095 0.00239 -0.00105
Pt3 -0.01241 -0.00261 -0.01526
Pt4 0.00126 -0.00011 0.00089
Pt5 -0.00046 0.00035 0.00068
Pt6 0.01291 -0.01225 0.01224
Pt7 -0.00053 0.00043 0.00117
Pt8 -0.00080 -0.00174 0.00022
Pt9 0.01249 0.00230 0.01153
Pt10 0.00064 -0.00125 0.00115
Pt11 0.00024 -0.00057 -0.00437
Pt12 -0.01343 -0.01372 -0.00945

Nb9 moved by 0.00152 0.00159 0.01484; energy -255880.254241
Sr1 -0.00044 -0.00007 -0.00010
Sr2 0.00002 0.00007 0.00025
Sr3 0.00068 0.00026 -0.00050
Sr4 -0.00041 -0.00013 -0.00119
Nb1 0.00343 -0.00091 0.01164
Nb2 0.00028 -0.00147 0.00305
Nb3 -0.00507 -0.00071 0.00903
Nb4 -0.00923 -0.00999 0.01913
Nb5 0.01540 -0.00081 -0.01260
Nb6 -0.00908 -0.00047 0.02761
Nb7 0.00005 0.00316 0.00194
Nb8 -0.00308 -0.00022 0.02994
Nb9 -0.02110 -0.01576 -0.16759
Nb10 -0.00984 0.00948 0.01218
Nb11 0.01048 0.00006 -0.00266
Nb12 0.00068 0.00236 0.00178
Nb13 0.00557 0.00022 -0.00220
Nb14 -0.01181 0.01391 0.02174
Nb15 -0.00762 0.00086 -0.01004
Nb16 0.00363 0.00070 0.00641
Nb17 -0.00160 -0.00337 0.00085
Nb18 0.00339 0.00066 0.00688
Nb19 -0.00990 0.00442 -0.00528
Nb20 -0.00755 -0.00498 0.01006
Pt1 -0.00162 0.00008 0.00036
Pt2 -0.00180 0.00056 0.00239
Pt3 0.01929 0.00678 0.01297
Pt4 0.00150 0.00075 -0.00099
Pt5 0.00185 -0.00175 0.00081
Pt6 0.00711 -0.01308 0.00407
Pt7 -0.00079 0.00034 0.00020
Pt8 -0.00191 -0.00048 0.00232
Pt9 0.01640 -0.00659 0.01108
Pt10 0.00137 -0.00117 -0.00010
Pt11 0.00181 0.00134 0.00072
Pt12 0.00992 0.01596 0.00584

Nb9 moved by -0.00152 -0.00159 -0.01484; energy -255880.254171
Sr1 -0.00030 -0.00021 0.00174
Sr2 0.00062 -0.00028 0.00024
Sr3 0.00045 0.00042 -0.00042
Sr4 -0.00066 0.00012 -0.00060
Nb1 0.00211 0.00051 -0.00906
Nb2 -0.00122 -0.00015 -0.00222
Nb3 0.00674 0.00088 -0.00638
Nb4 0.01080 0.00928 -0.01889
Nb5 -0.01343 0.00050 0.01060
Nb6 0.00316 -0.00018 -0.02390
Nb7 0.00123 0.00269 -0.00473
Nb8 0.00150 0.00074 -0.02743
Nb9 0.01781 0.01604 0.16331
Nb10 0.00928 -0.00707 -0.01145
Nb11 -0.01127 -0.00001 0.00376
Nb12 0.00004 0.00013 -0.00372
Nb13 -0.00710 -0.00072 0.00164
Nb14 0.01316 -0.01372 -0.02081
Nb15 0.00964 -0.00066 0.00996
Nb16 -0.00321 -0.00032 -0.00531
Nb17 0.00047 -0.00242 -0.00457
Nb18 -0.00219 -0.00098 -0.00650
Nb19 0.00808 -0.00447 0.00380
Nb20 0.00716 0.00269 -0.00908
Pt1 -0.00077 0.00022 0.00206
Pt2 0.00250 0.00404 -0.00330
Pt3 -0.01871 -0.01099 -0.01735
Pt4 0.00112 0.00067 0.00257
Pt5 -0.00217 0.00235 -0.00402
Pt6 -0.00753 0.01502 -0.00035
Pt7 -0.00034 0.00025 0.00231
Pt8 0.00190 -0.00375 -0.00325
Pt9 -0.01628 0.01099 -0.01359
Pt10 -0.00016 -0.00121 0.00258
Pt11 -0.00222 -0.00277 -0.00494
Pt12 -0.01017 -0.01760 -0.00269

Nb10 moved by 0.01500 0.00000 0.00000; energy -255880.254100
Sr1 -0.00009 -0.00015 0.00092
Sr2 0.00018 -0.00008 0.00011
Sr3 0.00105 0.00026 -0.00037
Sr4 -0.00089 0.00010 -0.00098
Nb1 0.02415 0.01359 -0.01387
Nb2 0.00379 -0.00081 0.00046
Nb3 0.00165 0.00029 0.00248
Nb4 0.00486 -0.00064 0.00014
Nb5 0.01442 0.00971 0.00863
Nb6 0.01913 -0.01443 0.01686
Nb7 -0.00222 0.00283 -0.00151
Nb8 0.00027 0.00005 0.00065
Nb9 0.01328 -0.01017 -0.01160
Nb10 -0.18239 0.00107 0.00000
Nb11 0.02233 -0.01555 -0.01443
Nb12 -0.00381 0.00124 -0.00129
Nb13 -0.00014 0.00078 0.00050
Nb14 -0.00654 0.00038 0.00077
Nb15 0.01490 -0.01142 0.01109
Nb16 0.02389 0.01619 0.01600
Nb17 -0.00648 -0.00289 -0.00180
Nb18 0.00116 -0.00113 -0.00057
Nb19 0.01373 0.01195 -0.01223
Nb20 -0.00550 -0.00094 0.00027
Pt1 -0.00100 -0.00001 0.00273
Pt2 0.00040 0.00217 -0.00034
Pt3 0.04392 -0.00268 -0.00250
Pt4 0.00148 0.00092 -0.00065
Pt5 -0.00065 0.00031 -0.00172
Pt6 0.00305 0.00079 0.00199
Pt7 -0.00087 0.00079 0.00171
Pt8 0.00082 -0.00208 -0.00032
Pt9 0.00355 0.00259 -0.00148
Pt10 0.00019 -0.00171 0.00089
Pt11 -0.00126 -0.00072 -0.00209
Pt12 -0.00034 -0.00059 0.00158

Nb10 moved by -0.01500 0.00000 0.00000; energy -255880.254094
Sr1 -0.00067 -0.00015 0.00065
Sr2 0.00046 -0.00014 0.00035
Sr3 0.00009 0.00043 -0.00053
Sr4 -0.00020 -0.00009 -0.00082
Nb1 -0.01933 -0.01441 0.01668
Nb2 -0.00477 -0.00082 0.00043
Nb3 -0.00028 -0.00012 0.00034
Nb4 -0.00379 -0.00069 0.00017
Nb5 -0.01334 -0.01034 -0.01126
Nb6 -0.02423 0.01335 -0.01372
Nb7 0.00350 0.00303 -0.00142
Nb8 -0.00151 0.00046 0.00279
Nb9 -0.01450 0.01003 0.00842
Nb10 0.18234 0.00097 -0.00007
Nb11 -0.02424 0.01610 0.01624
Nb12 0.00451 0.00127 -0.00101
Nb13 -0.00139 -0.00128 -0.00109
Nb14 0.00726 0.00046 0.00075
Nb15 -0.01364 0.01204 -0.01152
Nb16 -0.02256 -0.01532 -0.01470
Nb17 0.00536 -0.00290 -0.00193
Nb18 -0.00002 0.00082 0.00093
Nb19 -0.01495 -0.01156 0.01042
Nb20 0.00552 -0.00099 0.00039
Pt1 -0.00140 0.00029 -0.00031
Pt2 0.00017 0.00236 -0.00059
Pt3 -0.04419 -0.00261 -0.00253
Pt4 0.00115 0.00047 0.00232
Pt5 0.00038 0.00025 -0.00146
Pt6 -0.00306 0.00081 0.00195
Pt7 -0.00027 -0.00019 0.00090
Pt8 -0.00097 -0.00208 -0.00050
Pt9 -0.00404 0.00252 -0.00152
Pt10 0.00102 -0.00066 0.00162
Pt11 0.00091 -0.00068 -0.00208
Pt12 0.00069 -0.00063 0.00172

Nb10 moved by 0.00000 0.01500 0.00000; energy -255880.254048
Sr1 -0.00024 -0.00058 0.00059
Sr2 0.00014 -0.00043 0.00012
Sr3 0.00043 0.00064 -0.00028
Sr4 -0.00042 0.00014 -0.00074
Nb1 0.01160 0.02338 -0.01250
Nb2 -0.00053 -0.01259 -0.00026
Nb3 -0.00041 0.00014 0.00427
Nb4 0.00056 -0.00781 -0.00168
Nb5 0.01091 0.02006 0.00584
Nb6 -0.01161 0.02329 -0.01217
Nb7 0.00067 0.00241 -0.00043
Nb8 0.00051 0.00034 0.00451
Nb9 -0.01095 0.02039 0.00565
Nb10 0.00003 -0.19936 0.00069
Nb11 -0.00853 0.02577 0.01583
Nb12 0.00037 -0.00626 -0.00165
Nb13 -0.00129 -0.00018 0.00051
Nb14 0.00027 -0.00246 -0.00081
Nb15 -0.00521 0.01754 -0.01021
Nb16 0.00809 0.02590 0.01540
Nb17 -0.00056 0.00114 -0.00209
Nb18 0.00109 -0.00005 0.00099
Nb19 0.00524 0.01751 -0.01085
Nb20 -0.00001 0.04630 -0.00052
Pt1 -0.00201 -0.00009 0.00202
Pt2 0.00029 0.00109 -0.00038
Pt3 -0.00020 -0.00218 -0.00227
Pt4 0.00219 0.00046 0.00163
Pt5 -0.00010 -0.00136 -0.00197
Pt6 -0.00002 0.00033 0.00077
Pt7 0.00049 -0.00008 0.00128
Pt8 -0.00007 -0.00077 0.00003
Pt9 -0.00018 0.00770 0.00041
Pt10 -0.00052 -0.00165 0.00111
Pt11 -0.00021 -0.00049 -0.00293
Pt12 0.00017 0.00182 0.00010

Nb10 moved by 0.00000 -0.01500 0.00000; energy -255880.253875
Sr1 -0.00053 0.00030 0.00098
Sr2 0.00050 0.00020 0.00034
Sr3 0.00070 0.00005 -0.00065
Sr4 -0.00067 -0.00014 -0.00111
Nb1 -0.00654 -0.02465 0.01526
Nb2 -0.00044 0.01099 0.00104
Nb3 0.00181 0.00004 -0.00144
Nb4 0.00051 0.00651 0.00200
Nb5 -0.00956 -0.02097 -0.00841
Nb6 0.00626 -0.02481 0.01526
Nb7 0.00062 0.00343 -0.00247
Nb8 -0.00178 0.00017 -0.00107
Nb9 0.00945 -0.02080 -0.00877
Nb10 -0.00007 0.20141 -0.00071
Nb11 0.00708 -0.02491 -0.01418
Nb12 0.00032 0.00882 -0.00067
Nb13 -0.00022 -0.00033 -0.00110
Nb14 0.00045 0.00333 0.00208
Nb15 0.00667 -0.01681 0.00997
Nb16 -0.00722 -0.02469 -0.01427
Nb17 -0.00057 -0.00690 -0.00157
Nb18 0.00002 -0.00027 -0.00063
Nb19 -0.00667 -0.01701 0.00925
Nb20 0.00002 -0.04812 0.00137
Pt1 -0.00036 0.00040 0.00045
Pt2 0.00028 0.00344 -0.00057
Pt3 -0.00009 -0.00324 -0.00281
Pt4 0.00041 0.00095 0.00010
Pt5 -0.00017 0.00191 -0.00121
Pt6 0.00000 0.00141 0.00314
Pt7 -0.00161 0.00067 0.00136
Pt8 -0.00007 -0.00341 -0.00082
Pt9 -0.00030 -0.00242 -0.00346
Pt10 0.00171 -0.00074 0.00141
Pt11 -0.00014 -0.00091 -0.00129
Pt12 0.00018 -0.00292 0.00320

Nb10 moved by 0.00152 0.00159 0.01484; energy -255880.253906
Sr1 -0.00044 -0.00018 0.00030
Sr2 0.00044 -0.00024 0.00012
Sr3 0.00068 0.00051 -0.00071
Sr4 -0.00060 0.00015 -0.00103
Nb1 -0.00374 -0.00985 0.02165
Nb2 -0.00009 -0.00113 0.00466
Nb3 -0.00028 -0.00087 0.00481
Nb4 0.00092 -0.00271 0.00410
Nb5 0.01166 0.01349 0.01184
Nb6 0.00817 -0.01264 0.02507
Nb7 0.00037 0.00296 0.01690
Nb8 0.00048 -0.00075 0.00496
Nb9 -0.00888 0.01176 0.00965
Nb10 -0.01856 -0.01978 -0.19211
Nb11 -0.00825 0.01301 0.02450
Nb12 -0.00007 0.00239 -0.00938
Nb13 -0.00205 0.00032 0.00100
Nb14 -0.00029 0.00016 -0.00313
Nb15 0.00719 -0.00782 0.01171
Nb16 0.01279 0.01639 0.02741
Nb17 -0.00124 -0.00266 0.00086
Nb18 0.00189 0.00010 0.00125
Nb19 -0.00433 -0.00556 0.00871
Nb20 -0.00062 0.00510 -0.00563
Pt1 -0.00155 0.00000 0.00268
Pt2 0.00031 0.00228 -0.00090
Pt3 0.00431 -0.00222 0.00225
Pt4 0.00177 0.00065 0.00225
Pt5 -0.00024 0.00063 -0.00391
Pt6 0.00037 0.00031 0.02616
Pt7 -0.00018 0.00028 0.00257
Pt8 0.00007 -0.00171 0.00147
Pt9 0.00007 0.00172 -0.00315
Pt10 0.00005 -0.00127 0.00248
Pt11 -0.00032 -0.00060 -0.00231
Pt12 0.00019 -0.00224 0.00290

Nb10 moved by -0.00152 -0.00159 -0.01484; energy -255880.254118
Sr1 -0.00031 -0.00011 0.00128
Sr2 0.00019 0.00002 0.00036
Sr3 0.00046 0.00017 -0.00018
Sr4 -0.00049 -0.00015 -0.00078
Nb1 0.00893 0.00903 -0.01840
Nb2 -0.00084 -0.00063 -0.00380
Nb3 0.00167 0.00107 -0.00199
Nb4 0.00012 0.00150 -0.00379
Nb5 -0.01051 -0.01433 -0.01467
Nb6 -0.01350 0.01144 -0.02135
Nb7 0.00087 0.00285 -0.01848
Nb8 -0.00177 0.00129 -0.00150
Nb9 0.00750 -0.01206 -0.01291
Nb10 0.01844 0.02126 0.19156
Nb11 0.00684 -0.01241 -0.02243
Nb12 0.00077 0.00017 0.00695
Nb13 0.00049 -0.00084 -0.00152
Nb14 0.00102 0.00070 0.00467
Nb15 -0.00589 0.00821 -0.01227
Nb16 -0.01176 -0.01534 -0.02568
Nb17 0.00009 -0.00309 -0.00452
Nb18 -0.00074 -0.00042 -0.00084
Nb19 0.00297 0.00569 -0.01058
Nb20 0.00061 -0.00681 0.00629
Pt1 -0.00087 0.00030 -0.00030
Pt2 0.00026 0.00225 0.00002
Pt3 -0.00461 -0.00288 -0.00731
Pt4 0.00088 0.00075 -0.00063
Pt5 -0.00004 -0.00009 0.00070
Pt6 -0.00039 0.00154 -0.02391
Pt7 -0.00099 0.00031 -0.00004
Pt8 -0.00021 -0.00248 -0.00242
Pt9 -0.00055 0.00374 0.00002
Pt10 0.00118 -0.00111 -0.00009
Pt11 -0.00003 -0.00077 -0.00191
Pt12 0.00018 0.00120 0.00047

Nb11 moved by 0.01500 0.00000 0.00000; energy -255880.254164
Sr1 -0.00046 -0.00029 0.00038
Sr2 0.00054 -0.00048 0.00055
Sr3 0.00059 0.00049 -0.00089
Sr4 -0.00040 0.00031 -0.00055
Nb1 -0.00374 -0.00002 -0.00622
Nb2 0.01171 0.00491 -0.01018
Nb3 0.00029 0.00002 0.00255
Nb4 0.00172 -0.00069 -0.00064
Nb5 -0.00575 -0.00008 -0.00512
Nb6 0.00515 -0.00041 0.00855
Nb7 0.01477 -0.00355 0.00677
Nb8 -0.00041 0.00019 0.00360
Nb9 -0.00141 0.00015 0.00988
Nb10 0.02360 -0.00723 -0.00938
Nb11 -0.16391 0.00013 0.00868
Nb12 0.01314 -0.00491 -0.01158
Nb13 -0.00263 -0.00023 -0.00020
Nb14 0.00154 0.00061 -0.00026
Nb15 -0.00687 0.00001 0.00857
Nb16 0.05243 0.00021 -0.00750
Nb17 0.01416 0.00386 0.00649
Nb18 0.00050 -0.00016 0.00116
Nb19 0.00649 -0.00003 -0.00732
Nb20 0.02341 0.00700 -0.00905
Pt1 -0.00515 0.00012 -0.00034
Pt2 0.00042 0.00238 -0.00122
Pt3 0.00713 0.01003 0.00368
Pt4 0.00490 0.00072 0.00225
Pt5 0.00009 0.00020 -0.00184
Pt6 -0.00013 -0.00041 0.00110
Pt7 -0.00210 0.00040 0.00530
Pt8 0.00006 -0.00214 -0.00078
Pt9 0.00691 -0.01000 0.00468
Pt10 0.00334 -0.00125 0.00031
Pt11 0.00005 -0.00055 -0.00238
Pt12 0.00001 0.00069 0.00096

Nb11 moved by -0.01500 0.00000 0.00000; energy -255880.254312
Sr1 -0.00031 0.00000 0.00119
Sr2 0.00011 0.00027 -0.00010
Sr3 0.00054 0.00020 -0.00005
Sr4 -0.00067 -0.00030 -0.00131
Nb1 0.00936 -0.00032 0.00857
Nb2 -0.01318 -0.00683 0.01152
Nb3 0.00110 0.00012 0.00034
Nb4 -0.00069 -0.00064 0.00095
Nb5 0.00734 -0.00024 0.00313
Nb6 -0.01086 -0.00021 -0.00591
Nb7 -0.01328 0.00897 -0.00916
Nb8 -0.00081 0.00029 -0.00014
Nb9 -0.00046 0.00003 -0.01219
Nb10 -0.02297 0.00837 0.00899
Nb11 0.16302 -0.00014 -0.00763
Nb12 -0.01296 0.00772 0.01016
Nb13 0.00112 -0.00026 -0.00032
Nb14 -0.00087 0.00030 0.00136
Nb15 0.00901 0.00016 -0.00806
Nb16 -0.05205 0.00014 0.00816
Nb17 -0.01507 -0.00919 -0.00978
Nb18 0.00065 -0.00013 -0.00063
Nb19 -0.00820 -0.00002 0.00594
Nb20 -0.02271 -0.00817 0.00900
Pt1 0.00281 0.00017 0.00276
Pt2 0.00012 0.00216 0.00031
Pt3 -0.00801 -0.01566 -0.00922
Pt4 -0.00227 0.00068 -0.00059
Pt5 -0.00034 0.00035 -0.00139
Pt6 0.00003 0.00205 0.00258
Pt7 0.00097 0.00019 -0.00292
Pt8 -0.00022 -0.00202 -0.00013
Pt9 -0.00798 0.01574 -0.00814
Pt10 -0.00210 -0.00114 0.00221
Pt11 -0.00038 -0.00083 -0.00184
Pt12 0.00024 -0.00182 0.00232

Nb11 moved by 0.00000 0.01500 0.00000; energy -255880.254135
Sr1 -0.00049 -0.00030 0.00028
Sr2 0.00037 -0.00021 -0.00028
Sr3 0.00061 0.00004 -0.00002
Sr4 -0.00057 -0.00010 -0.00051
Nb1 0.00278 0.05240 0.00129
Nb2 0.00580 0.01336 -0.01454
Nb3 0.00071 -0.00008 0.00145
Nb4 0.00197 0.00102 -0.00133
Nb5 0.00083 0.00491 -0.00102
Nb6 -0.00299 0.00665 0.00130
Nb7 -0.00420 0.01718 -0.00860
Nb8 -0.00059 0.00125 0.00165
Nb9 -0.00095 0.00104 -0.00131
Nb10 -0.01558 0.02584 0.01171
Nb11 -0.00057 -0.17447 -0.00038
Nb12 -0.00651 0.01617 0.01495
Nb13 -0.00069 -0.00248 -0.00031
Nb14 -0.00098 0.00211 0.00208
Nb15 0.00089 -0.00453 -0.00002
Nb16 0.00037 -0.01548 0.00035
Nb17 0.00496 0.01209 0.00593
Nb18 0.00054 0.00031 0.00033
Nb19 -0.00099 -0.00634 -0.00067
Nb20 0.01593 0.02465 -0.01151
Pt1 -0.00116 -0.00092 0.00135
Pt2 0.00055 0.00226 0.00026
Pt3 0.00479 0.01037 0.00495
Pt4 0.00138 0.00320 0.00088
Pt5 0.00003 0.00033 -0.00178
Pt6 -0.00026 0.00121 0.00182
Pt7 -0.00064 -0.00093 0.00115
Pt8 -0.00040 -0.00221 -0.00107
Pt9 -0.00555 0.01578 -0.00941
Pt10 0.00058 -0.00324 0.00124
Pt11 -0.00031 -0.00071 -0.00181
Pt12 0.00036 -0.00016 0.00161

Nb11 moved by 0.00000 -0.01500 0.00000; energy -255880.254177
Sr1 -0.00030 0.00002 0.00128
Sr2 0.00027 0.00000 0.00075
Sr3 0.00051 0.00065 -0.00093
Sr4 -0.00052 0.00009 -0.00133
Nb1 0.00297 -0.05275 0.00102
Nb2 -0.00715 -0.01548 0.01606
Nb3 0.00066 0.00022 0.00143
Nb4 -0.00082 -0.00234 0.00165
Nb5 0.00088 -0.00523 -0.00108
Nb6 -0.00278 -0.00727 0.00132
Nb7 0.00580 -0.01180 0.00622
Nb8 -0.00066 -0.00077 0.00173
Nb9 -0.00100 -0.00086 -0.00118
Nb10 0.01607 -0.02483 -0.01182
Nb11 -0.00084 0.17448 0.00126
Nb12 0.00681 -0.01317 -0.01618
Nb13 -0.00080 0.00199 -0.00018
Nb14 0.00178 -0.00121 -0.00096
Nb15 0.00099 0.00471 0.00020
Nb16 0.00015 0.01584 0.00033
Nb17 -0.00577 -0.01740 -0.00922
Nb18 0.00058 -0.00060 0.00014
Nb19 -0.00091 0.00629 -0.00063
Nb20 -0.01538 -0.02567 0.01173
Pt1 -0.00124 0.00122 0.00111
Pt2 0.00002 0.00229 -0.00113
Pt3 -0.00559 -0.01584 -0.01056
Pt4 0.00136 -0.00180 0.00072
Pt5 -0.00029 0.00022 -0.00140
Pt6 0.00023 0.00042 0.00191
Pt7 -0.00049 0.00152 0.00127
Pt8 0.00026 -0.00196 0.00018
Pt9 0.00454 -0.01020 0.00588
Pt10 0.00074 0.00087 0.00108
Pt11 -0.00003 -0.00068 -0.00237
Pt12 -0.00002 -0.00096 0.00171

Nb11 moved by 0.00152 0.00159 0.01484; energy -255880.254186
Sr1 -0.00125 -0.00055 0.00107
Sr2 0.00132 -0.00053 0.00050
Sr3 -0.00023 0.00072 0.00008
Sr4 0.00016 0.00038 -0.00051
Nb1 -0.00285 0.00523 -0.00833
Nb2 -0.00916 -0.01072 0.01426
Nb3 0.00071 -0.00010 0.00028
Nb4 0.00220 0.00171 0.00268
Nb5 0.00636 0.00046 0.00495
Nb6 -0.00806 0.00043 -0.00500
Nb7 0.01456 -0.00768 0.01180
Nb8 -0.00230 0.00019 -0.00005
Nb9 0.01185 0.00019 -0.00460
Nb10 -0.01420 0.01736 0.02362
Nb11 -0.00920 -0.01933 -0.16415
Nb12 -0.01009 0.01477 0.01595
Nb13 0.00074 -0.00026 -0.00353
Nb14 0.00168 -0.00170 0.00333
Nb15 0.00160 -0.00046 0.03393
Nb16 0.01321 -0.00150 -0.01257
Nb17 0.01482 0.01138 0.01259
Nb18 -0.00056 0.00008 -0.00078
Nb19 -0.00955 -0.00077 0.00426
Nb20 -0.01097 -0.01202 0.02129
Pt1 -0.00156 0.00003 -0.00099
Pt2 0.00081 0.00236 0.00018
Pt3 0.00800 0.01516 0.00920
Pt4 0.00217 0.00102 0.00429
Pt5 -0.00028 -0.00002 -0.00188
Pt6 -0.00212 0.00303 0.00318
Pt7 -0.00310 0.00029 0.02405
Pt8 0.00032 -0.00217 -0.00020
Pt9 0.00681 -0.01239 0.00862
Pt10 0.00050 -0.00155 0.00176
Pt11 -0.00046 -0.00035 -0.00241
Pt12 -0.00189 -0.00268 0.00313

Nb11 moved by -0.00152 -0.00159 -0.01484; energy -255880.254259
Sr1 0.00043 0.00022 0.00051
Sr2 -0.00062 0.00027 -0.00003
Sr3 0.00133 0.00001 -0.00101
Sr4 -0.00120 -0.00034 -0.00133
Nb1 0.00831 -0.00560 0.01061
Nb2 0.00788 0.00889 -0.01321
Nb3 0.00065 0.00023 0.00257
Nb4 -0.00114 -0.00312 -0.00246
Nb5 -0.00472 -0.00082 -0.00713
Nb6 0.00205 -0.00106 0.00784
Nb7 -0.01299 0.01342 -0.01425
Nb8 0.00108 0.00027 0.00359
Nb9 -0.01361 -0.00004 0.00221
Nb10 0.01477 -0.01611 -0.02388
Nb11 0.00788 0.01921 0.16498
Nb12 0.01032 -0.01192 -0.01752
Nb13 -0.00226 -0.00024 0.00328
Nb14 -0.00098 0.00269 -0.00231
Nb15 0.00004 0.00071 -0.03505
Nb16 -0.01251 0.00186 0.01333
Nb17 -0.01551 -0.01689 -0.01583
Nb18 0.00172 -0.00037 0.00132
Nb19 0.00782 0.00073 -0.00572
Nb20 0.01151 0.01070 -0.02113
Pt1 -0.00089 0.00030 0.00346
Pt2 -0.00024 0.00220 -0.00117
Pt3 -0.00879 -0.02072 -0.01468
Pt4 0.00050 0.00040 -0.00260
Pt5 0.00000 0.00056 -0.00135
Pt6 0.00218 -0.00153 0.00045
Pt7 0.00193 0.00028 -0.01993
Pt8 -0.00047 -0.00199 -0.00074
Pt9 -0.00770 0.01795 -0.01188
Pt10 0.00080 -0.00084 0.00075
Pt11 0.00010 -0.00102 -0.00179
Pt12 0.00232 0.00169 0.00010

Nb12 moved by 0.01500 0.00000 0.00000; energy -255880.253979
Sr1 -0.00328 -0.00012 0.00065
Sr2 0.00267 -0.00018 0.00008
Sr3 -0.00079 0.00031 -0.00057
Sr4 0.00086 0.00003 -0.00094
Nb1 0.01957 0.00915 -0.01119
Nb2 -0.01746 -0.00085 0.00058
Nb3 0.00109 0.00010 0.00050
Nb4 -0.00058 -0.00063 0.00028
Nb5 0.00295 0.00171 -0.00113
Nb6 0.01322 -0.00901 0.01299
Nb7 0.01547 0.00294 -0.00165
Nb8 0.00016 0.00018 0.00233
Nb9 0.00128 -0.00186 -0.00100
Nb10 -0.00418 0.00095 0.00014
Nb11 0.01280 -0.00680 -0.01045
Nb12 -0.19592 0.00124 -0.00134
Nb13 -0.00009 -0.00016 -0.00109
Nb14 -0.00166 0.00044 0.00060
Nb15 0.00136 -0.00057 -0.00281
Nb16 0.01303 0.00651 0.01105
Nb17 0.07172 -0.00291 -0.00178
Nb18 0.00133 -0.00012 0.00076
Nb19 -0.00049 0.00071 0.00211
Nb20 0.00443 -0.00091 0.00025
Pt1 0.01672 0.01867 0.01958
Pt2 0.00031 0.00220 -0.00013
Pt3 -0.00749 -0.00266 -0.00259
Pt4 0.01885 -0.01671 -0.01686
Pt5 0.00005 0.00012 -0.00180
Pt6 -0.00149 0.00074 0.00202
Pt7 0.01680 -0.01837 0.02080
Pt8 0.00029 -0.00208 -0.00001
Pt9 0.00254 0.00266 -0.00144
Pt10 0.01746 0.01639 -0.01739
Pt11 -0.00051 -0.00055 -0.00228
Pt12 -0.00102 -0.00055 0.00171

Nb12 moved by -0.01500 0.00000 0.00000; energy -255880.253999
Sr1 0.00251 -0.00017 0.00088
Sr2 -0.00203 -0.00004 0.00018
Sr3 0.00192 0.00037 -0.00052
Sr4 -0.00195 -0.00004 -0.00090
Nb1 -0.01352 -0.00912 0.01310
Nb2 0.01648 -0.00080 0.00035
Nb3 0.00032 0.00003 0.00229
Nb4 0.00166 -0.00069 0.00010
Nb5 -0.00137 -0.00208 -0.00094
Nb6 -0.01956 0.00877 -0.01077
Nb7 -0.01417 0.00294 -0.00120
Nb8 -0.00144 0.00030 0.00108
Nb9 -0.00300 0.00199 -0.00162
Nb10 0.00413 0.00090 0.00014
Nb11 -0.01330 0.00652 0.01144
Nb12 0.19660 0.00127 -0.00183
Nb13 -0.00139 -0.00033 0.00058
Nb14 0.00238 0.00044 0.00053
Nb15 0.00048 0.00083 0.00281
Nb16 -0.01311 -0.00644 -0.01057
Nb17 -0.07283 -0.00291 -0.00205
Nb18 -0.00025 -0.00018 -0.00032
Nb19 -0.00130 -0.00068 -0.00348
Nb20 -0.00442 -0.00093 0.00015
Pt1 -0.01856 -0.01736 -0.01636
Pt2 0.00026 0.00233 -0.00075
Pt3 0.00721 -0.00261 -0.00250
Pt4 -0.01678 0.01914 0.01934
Pt5 -0.00033 0.00042 -0.00139
Pt6 0.00147 0.00084 0.00175
Pt7 -0.01740 0.01795 -0.01743
Pt8 -0.00043 -0.00207 -0.00091
Pt9 -0.00302 0.00254 -0.00149
Pt10 -0.01679 -0.01979 0.02063
Pt11 0.00015 -0.00082 -0.00187
Pt12 0.00137 -0.00053 0.00157

Nb12 moved by 0.00000 0.01500 0.00000; energy -255880.254086
Sr1 -0.00035 0.00184 0.00103
Sr2 0.00024 0.00253 -0.00014
Sr3 0.00063 -0.00093 -0.00032
Sr4 -0.00058 -0.00301 -0.00121
Nb1 0.00942 0.01727 -0.01345
Nb2 -0.00045 0.05647 0.00133
Nb3 0.00099 -0.00016 0.00139
Nb4 0.00050 -0.00133 -0.00003
Nb5 0.00207 0.00145 -0.00010
Nb6 -0.00937 0.01692 -0.01298
Nb7 0.00060 0.02201 -0.00317
Nb8 -0.00088 0.00046 0.00185
Nb9 -0.00218 0.00173 -0.00028
Nb10 -0.00004 -0.00662 0.00213
Nb11 -0.00672 0.01441 0.01310
Nb12 0.00033 -0.17499 0.00083
Nb13 -0.00102 0.00038 -0.00111
Nb14 0.00040 -0.00231 0.00107
Nb15 -0.00074 0.00226 0.00162
Nb16 0.00624 0.01462 0.01261
Nb17 -0.00053 -0.02231 -0.00303
Nb18 0.00089 0.00053 -0.00062
Nb19 0.00069 0.00211 0.00090
Nb20 0.00009 -0.01312 -0.00071
Pt1 0.01426 0.01845 0.02064
Pt2 0.00057 0.00223 -0.00119
Pt3 -0.00016 -0.00479 -0.00543
Pt4 -0.01415 0.01917 0.02020
Pt5 -0.00021 0.00040 -0.00141
Pt6 0.00002 -0.00088 0.00324
Pt7 -0.01713 0.01949 -0.01768
Pt8 -0.00042 -0.00262 -0.00015
Pt9 -0.00022 0.00173 -0.00083
Pt10 0.01711 0.01816 -0.01749
Pt11 -0.00003 -0.00086 -0.00176
Pt12 0.00014 -0.00068 0.00117

Nb12 moved by 0.00000 -0.01500 0.00000; energy -255880.254194
Sr1 -0.00043 -0.00212 0.00059
Sr2 0.00040 -0.00275 0.00049
Sr3 0.00050 0.00160 -0.00071
Sr4 -0.00049 0.00300 -0.00055
Nb1 -0.00364 -0.01711 0.01548
Nb2 -0.00052 -0.05801 -0.00090
Nb3 0.00040 0.00032 0.00145
Nb4 0.00057 -0.00002 0.00039
Nb5 -0.00048 -0.00183 -0.00208
Nb6 0.00330 -0.01702 0.01534
Nb7 0.00069 -0.01616 0.00027
Nb8 -0.00038 0.00004 0.00160
Nb9 0.00045 -0.00161 -0.00245
Nb10 -0.00001 0.00846 -0.00173
Nb11 0.00591 -0.01493 -0.01205
Nb12 0.00036 0.17753 -0.00454
Nb13 -0.00047 -0.00087 0.00061
Nb14 0.00033 0.00317 0.00009
Nb15 0.00255 -0.00198 -0.00170
Nb16 -0.00601 -0.01480 -0.01207
Nb17 -0.00059 0.01658 -0.00086
Nb18 0.00021 -0.00083 0.00108
Nb19 -0.00247 -0.00207 -0.00235
Nb20 -0.00007 0.01129 0.00146
Pt1 -0.01579 -0.01757 -0.01735
Pt2 0.00000 0.00231 0.00030
Pt3 -0.00012 -0.00029 0.00021
Pt4 0.01591 -0.01717 -0.01767
Pt5 -0.00006 0.00012 -0.00179
Pt6 -0.00004 0.00243 0.00055
Pt7 0.01695 -0.01960 0.02124
Pt8 0.00028 -0.00154 -0.00077
Pt9 -0.00027 0.00357 -0.00210
Pt10 -0.01685 -0.02124 0.02091
Pt11 -0.00033 -0.00049 -0.00245
Pt12 0.00021 -0.00039 0.00210

Nb12 moved by 0.00152 0.00159 0.01484; energy -255880.254351
Sr1 -0.00050 -0.00012 0.00429
Sr2 0.00018 0.00042 0.00620
Sr3 0.00060 0.00040 0.01353
Sr4 -0.00053 -0.00029 0.00173
Nb1 -0.00683 -0.01289 0.01488
Nb2 -0.00213 0.00406 -0.00909
Nb3 0.00029 -0.00011 0.00145
Nb4 0.00048 -0.00066 -0.00011
Nb5 0.00202 0.00135 0.00202
Nb6 0.00996 -0.01479 0.01744
Nb7 0.00211 0.00282 -0.02524
Nb8 -0.00001 0.00016 0.00203
Nb9 -0.00177 0.00126 0.00155
Nb10 -0.00058 -0.00037 -0.00781
Nb11 -0.01047 0.01611 0.01695
Nb12 -0.01948 -0.01491 -0.12795
Nb13 -0.00116 0.00005 0.00033
Nb14 0.00019 0.00068 -0.00052
Nb15 0.00204 -0.00121 0.00222
Nb16 0.01291 0.01764 0.01891
Nb17 0.00669 -0.00449 -0.01022
Nb18 0.00105 0.00014 0.00154
Nb19 -0.00187 -0.00126 0.00211
Nb20 0.00044 -0.00152 0.00455
Pt1 0.01730 0.02184 0.02205
Pt2 0.00050 0.00223 -0.00082
Pt3 -0.00085 -0.00130 -0.00214
Pt4 -0.01349 0.01847 0.01777
Pt5 -0.00030 0.00023 -0.00186
Pt6 -0.00019 -0.00027 0.00306
Pt7 0.01384 -0.01844 0.01923
Pt8 0.00013 -0.00161 -0.00192
Pt9 0.00000 0.00400 0.00143
Pt10 -0.01021 -0.01602 0.01530
Pt11 -0.00037 -0.00099 -0.00272
Pt12 0.00003 -0.00062 -0.00016

Nb12 moved by -0.00152 -0.00159 -0.01484; energy -255880.254634
Sr1 -0.00027 -0.00016 -0.00271
Sr2 0.00046 -0.00064 -0.00576
Sr3 0.00053 0.00026 -0.01392
Sr4 -0.00055 0.00028 -0.00358
Nb1 0.01252 0.01277 -0.01267
Nb2 0.00113 -0.00578 0.00991
Nb3 0.00108 0.00026 0.00138
Nb4 0.00059 -0.00066 0.00049
Nb5 -0.00037 -0.00169 -0.00410
Nb6 -0.01608 0.01450 -0.01501
Nb7 -0.00078 0.00304 0.02242
Nb8 -0.00123 0.00032 0.00142
Nb9 -0.00002 -0.00108 -0.00418
Nb10 0.00054 0.00219 0.00796
Nb11 0.00972 -0.01644 -0.01586
Nb12 0.01994 0.01711 0.12673
Nb13 -0.00033 -0.00054 -0.00080
Nb14 0.00054 0.00017 0.00154
Nb15 -0.00021 0.00145 -0.00219
Nb16 -0.01286 -0.01773 -0.01846
Nb17 -0.00773 -0.00136 0.00652
Nb18 0.00006 -0.00045 -0.00104
Nb19 0.00006 0.00125 -0.00348
Nb20 -0.00046 -0.00028 -0.00387
Pt1 -0.01893 -0.02065 -0.01911
Pt2 0.00008 0.00233 -0.00009
Pt3 0.00061 -0.00385 -0.00304
Pt4 0.01560 -0.01648 -0.01581
Pt5 0.00003 0.00031 -0.00136
Pt6 0.00017 0.00188 0.00064
Pt7 -0.01454 0.01843 -0.01646
Pt8 -0.00028 -0.00254 0.00100
Pt9 -0.00051 0.00132 -0.00559
Pt10 0.01116 0.01330 -0.01283
Pt11 0.00002 -0.00038 -0.00151
Pt12 0.00031 -0.00046 0.00344

Nb13 moved by 0.01500 0.00000 0.00000; energy -255880.254211
Sr1 0.00138 -0.00013 -0.00226
Sr2 -0.00257 -0.00008 -0.00041
Sr3 0.00187 0.00037 -0.00136
Sr4 -0.00195 -0.00009 -0.00176
Nb1 0.00267 -0.00028 0.00096
Nb2 0.00001 -0.00049 0.00000
Nb3 -0.01034 0.00011 -0.00314
Nb4 0.01530 0.00571 -0.00691
Nb5 -0.00674 -0.00024 -0.00472
Nb6 -0.00264 -0.00034 0.00203
Nb7 0.00145 0.00269 -0.00188
Nb8 0.01565 0.00024 0.00575
Nb9 -0.00396 0.00018 0.00526
Nb10 0.00059 0.00040 -0.00115
Nb11 -0.00242 0.00007 0.00241
Nb12 0.00100 0.00098 -0.00146
Nb13 -0.18660 -0.00019 -0.01687
Nb14 0.01508 -0.00579 -0.00640
Nb15 -0.00618 0.00012 0.00512
Nb16 0.00025 0.00022 0.00157
Nb17 0.00003 -0.00263 -0.00226
Nb18 0.07714 -0.00018 -0.00754
Nb19 0.01018 -0.00008 -0.00135
Nb20 0.00063 -0.00047 -0.00090
Pt1 -0.00109 0.00051 0.00225
Pt2 0.01217 0.02131 0.01473
Pt3 -0.00114 -0.00268 -0.00305
Pt4 0.00073 0.00058 0.00144
Pt5 0.01864 -0.02032 -0.01745
Pt6 0.01083 -0.00392 0.02052
Pt7 -0.00095 0.00002 0.00194
Pt8 0.01190 -0.02118 0.01485
Pt9 -0.00126 0.00279 -0.00207
Pt10 0.00064 -0.00114 0.00192
Pt11 0.01862 0.01986 -0.01799
Pt12 0.01105 0.00412 0.02021

Nb13 moved by -0.01500 0.00000 0.00000; energy -255880.253947
Sr1 -0.00208 -0.00015 0.00396
Sr2 0.00319 -0.00013 0.00088
Sr3 -0.00068 0.00031 0.00043
Sr4 0.00079 0.00009 0.00008
Nb1 0.00277 -0.00007 0.00145
Nb2 -0.00097 -0.00115 0.00075
Nb3 0.01156 0.00003 0.00594
Nb4 -0.01470 -0.00766 0.00784
Nb5 0.00829 -0.00007 0.00251
Nb6 -0.00314 -0.00027 0.00068
Nb7 -0.00016 0.00313 -0.00101
Nb8 -0.01671 0.00023 -0.00209
Nb9 0.00247 0.00000 -0.00819
Nb10 -0.00066 0.00147 0.00143
Nb11 0.00133 -0.00005 -0.00100
Nb12 -0.00030 0.00153 -0.00055
Nb13 0.18384 -0.00030 0.01629
Nb14 -0.01482 0.00732 0.00810
Nb15 0.00810 0.00006 -0.00542
Nb16 0.00025 0.00014 -0.00077
Nb17 -0.00115 -0.00312 -0.00153
Nb18 -0.07585 -0.00010 0.00813
Nb19 -0.01204 0.00002 0.00003
Nb20 -0.00063 -0.00142 0.00150
Pt1 -0.00132 -0.00020 0.00016
Pt2 -0.01169 -0.01796 -0.01619
Pt3 0.00092 -0.00252 -0.00200
Pt4 0.00193 0.00082 0.00023
Pt5 -0.01839 0.01985 0.01331
Pt6 -0.01045 0.00490 -0.01586
Pt7 -0.00022 0.00057 0.00067
Pt8 -0.01214 0.01821 -0.01633
Pt9 0.00083 0.00252 -0.00090
Pt10 0.00058 -0.00124 0.00057
Pt11 -0.01845 -0.02021 0.01286
Pt12 -0.01030 -0.00460 -0.01596

Nb13 moved by 0.00000 0.01500 0.00000; energy -255880.254318
Sr1 -0.00035 0.00256 0.00075
Sr2 0.00031 0.00253 0.00017
Sr3 0.00057 -0.00278 -0.00051
Sr4 -0.00057 -0.00230 -0.00075
Nb1 0.00275 -0.00142 0.00100
Nb2 -0.00056 -0.00082 0.00021
Nb3 0.00066 0.04966 0.00170
Nb4 0.00430 0.01225 -0.00537
Nb5 0.00083 0.00753 -0.00095
Nb6 -0.00290 0.00073 0.00144
Nb7 0.00048 0.00320 -0.00141
Nb8 -0.00054 0.01981 0.00169
Nb9 -0.00082 0.00440 -0.00140
Nb10 0.00099 0.00096 0.00061
Nb11 -0.00049 -0.00222 0.00088
Nb12 0.00042 0.00189 -0.00077
Nb13 -0.00099 -0.15391 0.00058
Nb14 -0.00375 0.01393 0.00654
Nb15 0.00090 -0.00410 0.00001
Nb16 0.00034 0.00064 0.00036
Nb17 -0.00048 -0.00219 -0.00212
Nb18 0.00070 -0.01908 0.00017
Nb19 -0.00081 -0.00991 -0.00080
Nb20 -0.00108 -0.00083 -0.00011
Pt1 -0.00103 0.00039 0.00065
Pt2 0.01598 0.01777 0.01901
Pt3 0.00047 -0.00281 -0.00169
Pt4 0.00113 0.00053 0.00123
Pt5 -0.01815 0.02077 0.01401
Pt6 -0.01228 0.00405 -0.01469
Pt7 -0.00075 0.00043 0.00183
Pt8 -0.01693 0.01427 -0.02073
Pt9 -0.00083 0.00230 -0.00231
Pt10 0.00075 -0.00166 0.00088
Pt11 0.01892 0.02053 -0.01873
Pt12 0.01281 0.00287 0.01864

Nb13 moved by 0.00000 -0.01500 0.00000; energy -255880.254327
Sr1 -0.00041 -0.00284 0.00091
Sr2 0.00033 -0.00274 0.00026
Sr3 0.00061 0.00346 -0.00050
Sr4 -0.00057 0.00230 -0.00098
Nb1 0.00270 0.00107 0.00132
Nb2 -0.00043 -0.00084 0.00057
Nb3 0.00064 -0.04952 0.00160
Nb4 -0.00357 -0.01419 0.00617
Nb5 0.00081 -0.00785 -0.00109
Nb6 -0.00285 -0.00135 0.00129
Nb7 0.00081 0.00266 -0.00145
Nb8 -0.00067 -0.01934 0.00184
Nb9 -0.00087 -0.00422 -0.00143
Nb10 -0.00107 0.00081 -0.00034
Nb11 -0.00052 0.00224 0.00042
Nb12 0.00024 0.00064 -0.00121
Nb13 -0.00111 0.15342 -0.00006
Nb14 0.00413 -0.01241 -0.00494
Nb15 0.00092 0.00427 -0.00001
Nb16 0.00012 -0.00029 0.00046
Nb17 -0.00063 -0.00360 -0.00167
Nb18 0.00074 0.01879 0.00026
Nb19 -0.00083 0.00986 -0.00071
Nb20 0.00107 -0.00096 0.00071
Pt1 -0.00138 -0.00009 0.00176
Pt2 -0.01648 -0.01384 -0.02069
Pt3 -0.00072 -0.00230 -0.00334
Pt4 0.00152 0.00089 0.00045
Pt5 0.01889 -0.02084 -0.01816
Pt6 0.01272 -0.00265 0.01898
Pt7 -0.00041 0.00016 0.00079
Pt8 0.01571 -0.01781 0.01902
Pt9 0.00037 0.00293 -0.00065
Pt10 0.00048 -0.00073 0.00159
Pt11 -0.01826 -0.02130 0.01359
Pt12 -0.01201 -0.00378 -0.01475

Nb13 moved by 0.00152 0.00159 0.01484; energy -255880.254550
Sr1 -0.00011 0.00010 0.00500
Sr2 0.00058 0.00020 0.00301
Sr3 0.00029 0.00009 0.00130
Sr4 -0.00097 -0.00020 0.01715
Nb1 0.00405 -0.00032 -0.00064
Nb2 -0.00126 0.00009 0.00110
Nb3 -0.00333 0.00523 -0.00462
Nb4 -0.00648 -0.00415 0.01193
Nb5 0.00602 0.00067 0.00600
Nb6 -0.00494 -0.00018 0.00094
Nb7 0.00022 0.00323 -0.00076
Nb8 -0.00498 0.00230 -0.01859
Nb9 0.00827 0.00054 -0.00356
Nb10 0.00095 0.00162 0.00115
Nb11 -0.00065 -0.00028 -0.00261
Nb12 -0.00041 0.00046 -0.00028
Nb13 -0.03675 -0.01610 -0.13807
Nb14 -0.00760 0.00682 0.01365
Nb15 -0.00790 -0.00032 0.02476
Nb16 -0.00061 0.00014 -0.00077
Nb17 -0.00110 -0.00303 -0.00083
Nb18 0.01639 -0.00215 -0.00993
Nb19 -0.00048 -0.00104 0.00942
Nb20 0.00071 -0.00164 0.00117
Pt1 -0.00045 0.00000 0.00111
Pt2 0.01093 0.01947 0.01459
Pt3 0.00056 -0.00355 -0.00073
Pt4 0.00099 0.00047 0.00037
Pt5 -0.01316 0.01539 0.01295
Pt6 0.01990 -0.01010 0.01528
Pt7 -0.00050 0.00047 0.00082
Pt8 0.00737 -0.01621 0.01061
Pt9 0.00031 0.00350 0.00017
Pt10 0.00076 -0.00102 0.00095
Pt11 -0.00947 -0.01159 0.00909
Pt12 0.02286 0.01109 0.01890

Nb13 moved by -0.00152 -0.00159 -0.01484; energy -255880.254273
Sr1 -0.00066 -0.00038 -0.00339
Sr2 0.00004 -0.00042 -0.00251
Sr3 0.00087 0.00059 -0.00220
Sr4 -0.00014 0.00022 -0.01957
Nb1 0.00143 -0.00003 0.00299
Nb2 0.00029 -0.00176 -0.00032
Nb3 0.00467 -0.00507 0.00746
Nb4 0.00727 0.00242 -0.01107
Nb5 -0.00461 -0.00098 -0.00793
Nb6 -0.00087 -0.00043 0.00178
Nb7 0.00107 0.00260 -0.00211
Nb8 0.00381 -0.00183 0.02195
Nb9 -0.00988 -0.00035 0.00083
Nb10 -0.00097 0.00012 -0.00087
Nb11 -0.00039 0.00030 0.00380
Nb12 0.00110 0.00209 -0.00171
Nb13 0.03371 0.01580 0.13508
Nb14 0.00794 -0.00536 -0.01187
Nb15 0.00957 0.00048 -0.02367
Nb16 0.00109 0.00021 0.00149
Nb17 -0.00001 -0.00273 -0.00296
Nb18 -0.01483 0.00191 0.01034
Nb19 -0.00117 0.00095 -0.01063
Nb20 -0.00066 -0.00013 -0.00057
Pt1 -0.00197 0.00030 0.00131
Pt2 -0.01073 -0.01569 -0.01564
Pt3 -0.00086 -0.00162 -0.00430
Pt4 0.00166 0.00093 0.00132
Pt5 0.01336 -0.01527 -0.01621
Pt6 -0.01920 0.01088 -0.01127
Pt7 -0.00065 0.00013 0.00180
Pt8 -0.00765 0.01255 -0.01144
Pt9 -0.00082 0.00179 -0.00312
Pt10 0.00043 -0.00136 0.00152
Pt11 0.00929 0.01041 -0.01318
Pt12 -0.02152 -0.01125 -0.01512

Nb14 moved by 0.01500 0.00000 0.00000; energy -255880.254108
Sr1 -0.00057 -0.00002 0.00142
Sr2 0.00008 -0.00027 -0.00038
Sr3 0.00037 0.00018 -0.00025
Sr4 -0.00097 0.00013 -0.00107
Nb1 0.00313 0.00059 0.00194
Nb2 -0.00153 -0.00089 0.00038
Nb3 0.01892 0.00517 -0.01140
Nb4 -0.01010 -0.00057 0.00014
Nb5 0.02115 0.01180 0.01270
Nb6 -0.00247 -0.00109 0.00069
Nb7 0.00113 0.00292 -0.00130
Nb8 0.01685 -0.00428 0.01377
Nb9 0.01869 -0.01136 -0.01454
Nb10 -0.00693 0.00080 -0.00010
Nb11 0.00070 -0.00136 0.00206
Nb12 -0.00168 0.00129 -0.00099
Nb13 0.01445 -0.00441 -0.00953
Nb14 -0.18166 0.00066 0.00055
Nb15 0.02030 -0.01199 0.01255
Nb16 0.00141 0.00167 -0.00097
Nb17 -0.00103 -0.00295 -0.00194
Nb18 0.01527 0.00351 0.00876
Nb19 0.01795 0.01162 -0.01264
Nb20 0.00425 -0.00091 0.00027
Pt1 -0.00077 0.00062 0.00102
Pt2 -0.00117 0.00222 -0.00033
Pt3 0.00248 -0.00270 -0.00256
Pt4 0.00188 0.00027 0.00095
Pt5 0.00555 0.00028 -0.00139
Pt6 0.00015 0.00076 0.00193
Pt7 -0.00009 0.00021 0.00144
Pt8 -0.00336 -0.00209 -0.00019
Pt9 0.00223 0.00263 -0.00162
Pt10 0.00139 -0.00104 0.00105
Pt11 0.00140 -0.00074 -0.00218
Pt12 0.04259 -0.00066 0.00176

Nb14 moved by -0.01500 0.00000 0.00000; energy -255880.254099
Sr1 -0.00018 -0.00025 0.00018
Sr2 0.00055 0.00007 0.00089
Sr3 0.00078 0.00049 -0.00065
Sr4 -0.00013 -0.00013 -0.00074
Nb1 0.00236 -0.00093 0.00060
Nb2 0.00055 -0.00084 0.00035
Nb3 -0.01674 -0.00449 0.01357
Nb4 0.01117 -0.00059 0.00027
Nb5 -0.01880 -0.01160 -0.01441
Nb6 -0.00331 0.00049 0.00218
Nb7 0.00016 0.00293 -0.00155
Nb8 -0.01890 0.00529 -0.01098
Nb9 -0.02117 0.01204 0.01228
Nb10 0.00688 0.00099 -0.00022
Nb11 -0.00171 0.00140 -0.00067
Nb12 0.00237 0.00123 -0.00105
Nb13 -0.01544 0.00346 0.00840
Nb14 0.18237 0.00062 0.00021
Nb15 -0.01790 0.01169 -0.01195
Nb16 -0.00099 -0.00129 0.00185
Nb17 -0.00009 -0.00286 -0.00189
Nb18 -0.01468 -0.00425 -0.00894
Nb19 -0.02031 -0.01214 0.01187
Nb20 -0.00424 -0.00090 0.00038
Pt1 -0.00166 -0.00031 0.00139
Pt2 0.00175 0.00224 -0.00036
Pt3 -0.00276 -0.00265 -0.00250
Pt4 0.00078 0.00114 0.00071
Pt5 -0.00582 0.00025 -0.00140
Pt6 -0.00016 0.00073 0.00176
Pt7 -0.00106 0.00039 0.00113
Pt8 0.00322 -0.00214 -0.00022
Pt9 -0.00271 0.00261 -0.00159
Pt10 -0.00016 -0.00133 0.00140
Pt11 -0.00175 -0.00067 -0.00207
Pt12 -0.04224 -0.00068 0.00177

Nb14 moved by 0.00000 0.01500 0.00000; energy -255880.253997
Sr1 -0.00021 -0.00038 0.00047
Sr2 0.00012 -0.00052 -0.00006
Sr3 0.00022 -0.00019 -0.00017
Sr4 -0.00019 -0.00035 -0.00045
Nb1 0.00296 0.00123 0.00283
Nb2 -0.00053 -0.00156 0.00035
Nb3 0.00518 0.01339 -0.00854
Nb4 0.00058 0.06539 0.00067
Nb5 0.00637 0.01965 0.01155
Nb6 -0.00317 0.00112 0.00301
Nb7 0.00063 0.00104 -0.00177
Nb8 -0.00515 0.01352 -0.00827
Nb9 -0.00647 0.01999 0.01125
Nb10 -0.00007 -0.00199 -0.00002
Nb11 -0.00042 0.00170 -0.00177
Nb12 0.00034 -0.00151 -0.00042
Nb13 -0.00717 0.01254 0.00490
Nb14 0.00038 -0.18891 0.00398
Nb15 -0.01268 0.01861 -0.00914
Nb16 0.00018 0.00184 -0.00191
Nb17 -0.00054 -0.00328 -0.00213
Nb18 0.00703 0.01263 0.00536
Nb19 0.01273 0.01850 -0.00987
Nb20 0.00000 -0.00824 0.00176
Pt1 -0.00091 0.00052 0.00137
Pt2 0.00022 0.00257 -0.00036
Pt3 -0.00010 -0.00181 -0.00303
Pt4 0.00107 0.00099 0.00103
Pt5 -0.00014 0.00443 -0.00075
Pt6 0.00005 0.00209 0.00208
Pt7 -0.00070 0.00061 0.00116
Pt8 -0.00003 -0.00768 -0.00128
Pt9 -0.00026 0.00517 -0.00004
Pt10 0.00073 -0.00080 0.00119
Pt11 -0.00021 -0.00024 -0.00298
Pt12 0.00014 -0.00005 0.00001

Nb14 moved by 0.00000 -0.01500 0.00000; energy -255880.254091
Sr1 -0.00056 0.00010 0.00114
Sr2 0.00051 0.00030 0.00057
Sr3 0.00091 0.00088 -0.00075
Sr4 -0.00089 0.00035 -0.00137
Nb1 0.00252 -0.00156 -0.00040
Nb2 -0.00045 -0.00010 0.00038
Nb3 -0.00343 -0.01266 0.01103
Nb4 0.00049 -0.06664 -0.00010
Nb5 -0.00435 -0.01924 -0.01336
Nb6 -0.00259 -0.00171 -0.00024
Nb7 0.00066 0.00477 -0.00104
Nb8 0.00353 -0.01246 0.01137
Nb9 0.00429 -0.01908 -0.01361
Nb10 0.00001 0.00381 -0.00010
Nb11 -0.00072 -0.00162 0.00305
Nb12 0.00034 0.00396 -0.00151
Nb13 0.00593 -0.01380 -0.00593
Nb14 0.00035 0.19024 -0.00314
Nb15 0.01476 -0.01914 0.00958
Nb16 0.00038 -0.00142 0.00268
Nb17 -0.00058 -0.00251 -0.00157
Nb18 -0.00619 -0.01369 -0.00544
Nb19 -0.01477 -0.01925 0.00894
Nb20 0.00001 0.00633 -0.00102
Pt1 -0.00147 -0.00023 0.00105
Pt2 0.00036 0.00195 -0.00064
Pt3 -0.00018 -0.00342 -0.00196
Pt4 0.00155 0.00039 0.00062
Pt5 -0.00014 -0.00380 -0.00223
Pt6 -0.00006 -0.00061 0.00163
Pt7 -0.00046 0.00001 0.00143
Pt8 -0.00011 0.00358 0.00071
Pt9 -0.00022 0.00037 -0.00319
Pt10 0.00049 -0.00156 0.00129
Pt11 -0.00014 -0.00109 -0.00114
Pt12 0.00021 -0.00147 0.00328

Nb14 moved by 0.00152 0.00159 0.01484; energy -255880.253778
Sr1 0.00041 -0.00056 0.00081
Sr2 -0.00052 -0.00075 0.00014
Sr3 0.00143 0.00096 -0.00062
Sr4 -0.00146 0.00069 -0.00103
Nb1 0.00062 -0.00085 0.00213
Nb2 -0.00054 -0.00067 0.00010
Nb3 -0.00425 -0.00566 0.01483
Nb4 -0.00053 0.00590 -0.00719
Nb5 0.01486 0.01362 0.02317
Nb6 -0.00074 -0.00116 0.00223
Nb7 0.00065 0.00249 -0.00299
Nb8 0.00787 -0.00646 0.01758
Nb9 -0.01078 0.01142 0.02016
Nb10 -0.00071 -0.00081 -0.00381
Nb11 -0.00116 0.00163 0.00325
Nb12 0.00017 0.00146 -0.00199
Nb13 -0.00688 0.00615 0.01194
Nb14 -0.01801 -0.01647 -0.20556
Nb15 0.01588 -0.01090 0.01892
Nb16 0.00116 0.00207 0.00261
Nb17 -0.00061 -0.00350 -0.00369
Nb18 0.00975 0.00707 0.01416
Nb19 -0.01194 -0.00848 0.01575
Nb20 0.00044 0.00001 0.00465
Pt1 -0.00123 0.00089 0.00107
Pt2 0.00006 0.00183 -0.00111
Pt3 0.00010 0.00063 -0.00354
Pt4 0.00148 0.00129 0.00077
Pt5 0.00042 0.00313 0.00379
Pt6 0.00005 0.00175 0.00053
Pt7 -0.00027 -0.00028 0.00166
Pt8 -0.00050 -0.00674 0.04150
Pt9 -0.00003 0.00245 0.02339
Pt10 0.00038 -0.00169 0.00188
Pt11 -0.00001 -0.00119 -0.00186
Pt12 0.00446 0.00074 0.00639

Nb14 moved by -0.00152 -0.00159 -0.01484; energy -255880.254030
Sr1 -0.00121 0.00029 0.00078
Sr2 0.00119 0.00056 0.00036
Sr3 -0.00032 -0.00030 -0.00030
Sr4 0.00039 -0.00071 -0.00079
Nb1 0.00488 0.00041 0.00022
Nb2 -0.00044 -0.00101 0.00067
Nb3 0.00615 0.00629 -0.01253
Nb4 0.00160 -0.00715 0.00770
Nb5 -0.01264 -0.01354 -0.02471
Nb6 -0.00503 0.00046 0.00046
Nb7 0.00065 0.00338 0.00016
Nb8 -0.00973 0.00743 -0.01469
Nb9 0.00857 -0.01094 -0.02238
Nb10 0.00067 0.00268 0.00366
Nb11 0.00016 -0.00145 -0.00200
Nb12 0.00051 0.00106 0.00007
Nb13 0.00581 -0.00719 -0.01316
Nb14 0.01866 0.01662 0.20777
Nb15 -0.01366 0.01066 -0.01830
Nb16 -0.00072 -0.00155 -0.00188
Nb17 -0.00052 -0.00228 -0.00006
Nb18 -0.00914 -0.00797 -0.01451
Nb19 0.00982 0.00808 -0.01659
Nb20 -0.00038 -0.00193 -0.00391
Pt1 -0.00118 -0.00057 0.00136
Pt2 0.00053 0.00265 0.00027
Pt3 -0.00040 -0.00571 -0.00148
Pt4 0.00116 0.00013 0.00089
Pt5 -0.00074 -0.00257 -0.00707
Pt6 -0.00008 0.00014 0.00300
Pt7 -0.00088 0.00087 0.00094
Pt8 0.00042 0.00286 -0.04443
Pt9 -0.00044 0.00309 -0.02479
Pt10 0.00084 -0.00070 0.00059
Pt11 -0.00038 -0.00020 -0.00243
Pt12 -0.00414 -0.00186 -0.00288

Nb15 moved by 0.01500 0.00000 0.00000; energy -255880.254031
Sr1 0.00001 -0.00021 0.00091
Sr2 0.00009 -0.00013 0.00009
Sr3 0.00093 0.00043 -0.00016
Sr4 -0.00059 0.00002 -0.00108
Nb1 -0.00294 -0.00019 0.00691
Nb2 -0.00009 0.00069 0.00163
Nb3 -0.00664 0.00007 0.00721
Nb4 0.01943 0.01272 0.01438
Nb5 -0.00536 -0.00016 0.00735
Nb6 -0.00005 -0.00026 -0.00854
Nb7 -0.00003 0.00280 -0.00136
Nb8 -0.00322 0.00027 -0.01239
Nb9 0.01600 0.00008 -0.01191
Nb10 0.01450 -0.00528 0.00617
Nb11 -0.00849 -0.00004 0.00201
Nb12 0.00079 -0.00037 0.00029
Nb13 -0.00789 -0.00025 -0.00829
Nb14 0.01923 -0.01296 0.01474
Nb15 -0.17032 0.00008 0.00943
Nb16 0.00775 0.00022 0.01017
Nb17 -0.00127 -0.00271 -0.00191
Nb18 0.01165 -0.00023 0.00093
Nb19 0.05203 -0.00002 0.00844
Nb20 0.01461 0.00531 0.00637
Pt1 -0.00128 0.00004 0.00090
Pt2 -0.00062 0.00162 -0.00089
Pt3 0.00444 0.01287 -0.00792
Pt4 0.00136 0.00075 0.00051
Pt5 0.00087 -0.00016 -0.00208
Pt6 0.02026 -0.01103 -0.01665
Pt7 -0.00047 0.00034 0.00061
Pt8 -0.00106 -0.00143 -0.00105
Pt9 0.00435 -0.01270 -0.00687
Pt10 0.00076 -0.00123 0.00156
Pt11 0.00086 -0.00023 -0.00267
Pt12 0.02039 0.01129 -0.01684

Nb15 moved by -0.01500 0.00000 0.00000; energy -255880.254337
Sr1 -0.00077 -0.00006 0.00068
Sr2 0.00053 -0.00009 0.00039
Sr3 0.00020 0.00024 -0.00077
Sr4 -0.00050 -0.00002 -0.00076
Nb1 0.00848 -0.00016 -0.00446
Nb2 -0.00086 -0.00236 -0.00083
Nb3 0.00803 0.00007 -0.00456
Nb4 -0.01884 -0.01467 -0.01457
Nb5 0.00706 -0.00015 -0.00963
Nb6 -0.00588 -0.00035 0.01102
Nb7 0.00128 0.00303 -0.00150
Nb8 0.00223 0.00021 0.01591
Nb9 -0.01762 0.00009 0.00899
Nb10 -0.01405 0.00661 -0.00540
Nb11 0.00739 0.00006 -0.00119
Nb12 -0.00009 0.00292 -0.00225
Nb13 0.00639 -0.00024 0.00789
Nb14 -0.01899 0.01448 -0.01414
Nb15 0.17137 0.00011 -0.00760
Nb16 -0.00710 0.00014 -0.00914
Nb17 0.00011 -0.00305 -0.00188
Nb18 -0.01064 -0.00006 -0.00080
Nb19 -0.05408 -0.00003 -0.00953
Nb20 -0.01409 -0.00667 -0.00528
Pt1 -0.00113 0.00026 0.00152
Pt2 0.00121 0.00293 0.00007
Pt3 -0.00498 -0.01834 0.00319
Pt4 0.00130 0.00066 0.00113
Pt5 -0.00114 0.00074 -0.00110
Pt6 -0.01974 0.01174 0.01952
Pt7 -0.00068 0.00025 0.00195
Pt8 0.00093 -0.00274 0.00021
Pt9 -0.00509 0.01828 0.00422
Pt10 0.00047 -0.00115 0.00091
Pt11 -0.00121 -0.00119 -0.00150
Pt12 -0.01951 -0.01150 0.01930

Nb15 moved by 0.00000 0.01500 0.00000; energy -255880.254377
Sr1 -0.00035 0.00031 0.00070
Sr2 0.00032 0.00051 0.00027
Sr3 0.00062 0.00039 -0.00041
Sr4 -0.00053 0.00011 -0.00096
Nb1 0.00273 0.00396 0.00111
Nb2 0.00017 0.00127 0.00194
Nb3 0.00064 0.00886 0.00142
Nb4 0.01210 0.01778 0.01162
Nb5 0.00085 0.04231 -0.00118
Nb6 -0.00294 0.00286 0.00133
Nb7 0.00212 0.00177 -0.00347
Nb8 -0.00067 0.00312 0.00173
Nb9 -0.00083 0.00774 -0.00145
Nb10 -0.01159 0.01778 -0.00841
Nb11 -0.00056 -0.00461 0.00051
Nb12 -0.00031 0.00336 -0.00249
Nb13 -0.00067 -0.00443 -0.00024
Nb14 -0.01174 0.01966 -0.01133
Nb15 0.00080 -0.14473 0.00022
Nb16 0.00009 -0.00613 0.00037
Nb17 -0.00200 -0.00422 0.00017
Nb18 0.00054 -0.01003 0.00023
Nb19 -0.00073 -0.00691 -0.00069
Nb20 0.01205 0.01669 0.00930
Pt1 -0.00117 0.00017 0.00140
Pt2 0.00047 0.00140 -0.00121
Pt3 0.00865 0.00719 -0.01312
Pt4 0.00128 0.00061 0.00081
Pt5 0.00014 0.00112 -0.00096
Pt6 -0.01668 0.00671 0.01606
Pt7 -0.00059 0.00119 0.00112
Pt8 -0.00012 -0.00296 0.00035
Pt9 -0.00953 0.01236 0.00975
Pt10 0.00062 -0.00077 0.00122
Pt11 -0.00054 0.00008 -0.00274
Pt12 0.01737 0.00547 -0.01294

Nb15 moved by 0.00000 -0.01500 0.00000; energy -255880.254388
Sr1 -0.00041 -0.00060 0.00087
Sr2 0.00032 -0.00072 0.00022
Sr3 0.00053 0.00029 -0.00051
Sr4 -0.00057 -0.00011 -0.00087
Nb1 0.00281 -0.00432 0.00122
Nb2 -0.00106 -0.00286 -0.00114
Nb3 0.00065 -0.00872 0.00155
Nb4 -0.01154 -0.01978 -0.01165
Nb5 0.00084 -0.04263 -0.00117
Nb6 -0.00297 -0.00347 0.00137
Nb7 -0.00082 0.00406 0.00059
Nb8 -0.00063 -0.00264 0.00169
Nb9 -0.00080 -0.00756 -0.00135
Nb10 0.01187 -0.01657 0.00907
Nb11 -0.00041 0.00463 0.00069
Nb12 0.00109 -0.00088 0.00051
Nb13 -0.00073 0.00394 -0.00033
Nb14 0.01195 -0.01809 0.01208
Nb15 0.00083 0.14490 -0.00004
Nb16 0.00019 0.00648 0.00039
Nb17 0.00089 -0.00154 -0.00396
Nb18 0.00055 0.00974 0.00025
Nb19 -0.00067 0.00686 -0.00079
Nb20 -0.01170 -0.01791 -0.00832
Pt1 -0.00122 0.00013 0.00102
Pt2 0.00016 0.00315 0.00034
Pt3 -0.00950 -0.01233 0.00872
Pt4 0.00136 0.00080 0.00083
Pt5 -0.00043 -0.00052 -0.00228
Pt6 0.01722 -0.00529 -0.01275
Pt7 -0.00056 -0.00060 0.00147
Pt8 0.00004 -0.00121 -0.00124
Pt9 0.00847 -0.00710 -0.01207
Pt10 0.00059 -0.00161 0.00124
Pt11 0.00015 -0.00152 -0.00148
Pt12 -0.01648 -0.00639 0.01584

Nb15 moved by 0.00152 0.00159 0.01484; energy -255880.254260
Sr1 0.00008 -0.00020 0.00079
Sr2 0.00023 -0.00008 0.00011
Sr3 0.00097 0.00046 -0.00038
Sr4 -0.00060 0.00001 -0.00141
Nb1 -0.00202 0.00020 0.00700
Nb2 -0.00317 -0.00216 0.00303
Nb3 -0.00641 0.00100 0.01001
Nb4 0.01546 0.01163 0.02077
Nb5 0.00750 0.00429 -0.00412
Nb6 -0.01395 0.00015 0.00138
Nb7 0.00201 0.00170 0.00203
Nb8 -0.00594 0.00058 -0.00337
Nb9 0.01082 0.00087 -0.01347
Nb10 0.01159 -0.00811 0.01191
Nb11 0.00692 -0.00063 0.03497
Nb12 -0.00254 0.00300 0.00134
Nb13 0.00369 -0.00065 0.02220
Nb14 0.01288 -0.00791 0.01880
Nb15 -0.00851 -0.01509 -0.16666
Nb16 0.00767 -0.00048 0.00711
Nb17 0.00048 -0.00197 0.00208
Nb18 0.00234 -0.00120 0.01028
Nb19 -0.00433 -0.00077 -0.00660
Nb20 0.01429 0.01189 0.01399
Pt1 -0.00096 0.00001 0.00012
Pt2 -0.00109 0.00130 -0.00007
Pt3 -0.00357 -0.01649 -0.00062
Pt4 0.00079 0.00063 0.00025
Pt5 0.00003 0.00144 -0.00120
Pt6 -0.02046 0.01316 0.01560
Pt7 -0.00156 0.00060 -0.00085
Pt8 -0.00133 -0.00126 0.00012
Pt9 -0.00554 0.01863 0.00288
Pt10 0.00126 -0.00109 0.00117
Pt11 -0.00015 -0.00167 -0.00163
Pt12 -0.01689 -0.01179 0.01243

Nb15 moved by -0.00152 -0.00159 -0.01484; energy -255880.254149
Sr1 -0.00082 -0.00007 0.00081
Sr2 0.00039 -0.00013 0.00038
Sr3 0.00017 0.00021 -0.00055
Sr4 -0.00049 -0.00001 -0.00040
Nb1 0.00761 -0.00053 -0.00448
Nb2 0.00206 0.00045 -0.00217
Nb3 0.00783 -0.00090 -0.00735
Nb4 -0.01513 -0.01372 -0.02127
Nb5 -0.00583 -0.00460 0.00176
Nb6 0.00801 -0.00072 0.00117
Nb7 -0.00069 0.00405 -0.00482
Nb8 0.00478 -0.00013 0.00700
Nb9 -0.01253 -0.00070 0.01071
Nb10 -0.01119 0.00943 -0.01124
Nb11 -0.00790 0.00058 -0.03265
Nb12 0.00308 -0.00040 -0.00324
Nb13 -0.00529 0.00022 -0.02352
Nb14 -0.01273 0.00940 -0.01838
Nb15 0.00939 0.01532 0.16779
Nb16 -0.00694 0.00081 -0.00610
Nb17 -0.00156 -0.00371 -0.00577
Nb18 -0.00138 0.00096 -0.01010
Nb19 0.00277 0.00071 0.00502
Nb20 -0.01372 -0.01314 -0.01294
Pt1 -0.00142 0.00028 0.00230
Pt2 0.00163 0.00323 -0.00082
Pt3 0.00304 0.01115 -0.00437
Pt4 0.00184 0.00078 0.00134
Pt5 -0.00030 -0.00089 -0.00207
Pt6 0.02143 -0.01217 -0.01217
Pt7 0.00035 0.00000 0.00336
Pt8 0.00118 -0.00289 -0.00104
Pt9 0.00468 -0.01307 -0.00566
Pt10 -0.00001 -0.00128 0.00131
Pt11 -0.00021 0.00029 -0.00259
Pt12 0.01791 0.01121 -0.00927

Nb16 moved by 0.01500 0.00000 0.00000; energy -255880.254311
Sr1 -0.00036 -0.00003 0.00123
Sr2 0.00053 0.00024 -0.00013
Sr3 0.00060 0.00026 -0.00009
Sr4 -0.00029 -0.00032 -0.00126
Nb1 0.01077 -0.00010 -0.00594
Nb2 0.01233 -0.00683 0.01141
Nb3 0.00094 0.00003 -0.00050
Nb4 0.00172 -0.00066 0.00092
Nb5 0.00044 -0.00022 -0.01186
Nb6 -0.00957 -0.00047 0.00869
Nb7 0.01469 0.00898 -0.00904
Nb8 -0.00118 0.00030 0.00064
Nb9 -0.00746 0.00007 0.00287
Nb10 0.02286 0.00823 0.00901
Nb11 0.05177 0.00012 0.00821
Nb12 0.01366 0.00753 0.01032
Nb13 -0.00078 -0.00013 -0.00108
Nb14 0.00159 0.00036 0.00138
Nb15 0.00829 0.00004 0.00662
Nb16 -0.16333 0.00000 -0.00781
Nb17 0.01383 -0.00910 -0.00980
Nb18 -0.00130 -0.00015 0.00024
Nb19 -0.00895 0.00007 -0.00861
Nb20 0.02261 -0.00807 0.00895
Pt1 0.00239 0.00010 -0.00030
Pt2 0.00041 0.00223 -0.00008
Pt3 0.00776 -0.01561 -0.00924
Pt4 -0.00278 0.00074 0.00238
Pt5 -0.00004 0.00032 -0.00093
Pt6 -0.00001 0.00208 0.00261
Pt7 0.00205 0.00034 0.00232
Pt8 0.00014 -0.00217 -0.00026
Pt9 0.00748 0.01569 -0.00821
Pt10 -0.00086 -0.00127 -0.00313
Pt11 -0.00006 -0.00078 -0.00181
Pt12 0.00014 -0.00183 0.00229

Nb16 moved by -0.01500 0.00000 0.00000; energy -255880.254163
Sr1 -0.00040 -0.00026 0.00034
Sr2 0.00010 -0.00045 0.00058
Sr3 0.00053 0.00043 -0.00085
Sr4 -0.00080 0.00032 -0.00060
Nb1 -0.00535 -0.00026 0.00825
Nb2 -0.01280 0.00491 -0.01007
Nb3 0.00041 0.00011 0.00334
Nb4 -0.00060 -0.00067 -0.00060
Nb5 0.00129 -0.00010 0.01010
Nb6 0.00367 -0.00014 -0.00602
Nb7 -0.01361 -0.00356 0.00666
Nb8 -0.00008 0.00017 0.00287
Nb9 0.00573 0.00011 -0.00541
Nb10 -0.02359 -0.00708 -0.00940
Nb11 -0.05271 -0.00011 -0.00705
Nb12 -0.01247 -0.00472 -0.01174
Nb13 -0.00077 -0.00035 0.00066
Nb14 -0.00081 0.00055 -0.00029
Nb15 -0.00655 0.00014 -0.00663
Nb16 0.16363 0.00034 0.00834
Nb17 -0.01515 0.00377 0.00651
Nb18 0.00241 -0.00014 0.00018
Nb19 0.00683 -0.00012 0.00776
Nb20 -0.02328 0.00690 -0.00902
Pt1 -0.00478 0.00019 0.00271
Pt2 0.00019 0.00231 -0.00082
Pt3 -0.00744 0.00997 0.00370
Pt4 0.00536 0.00066 -0.00070
Pt5 -0.00023 0.00022 -0.00230
Pt6 0.00009 -0.00045 0.00108
Pt7 -0.00323 0.00025 0.00034
Pt8 -0.00026 -0.00200 -0.00067
Pt9 -0.00736 -0.00994 0.00475
Pt10 0.00206 -0.00112 0.00538
Pt11 -0.00031 -0.00060 -0.00239
Pt12 0.00030 0.00070 0.00100

Nb16 moved by 0.00000 0.01500 0.00000; energy -255880.254157
Sr1 -0.00032 -0.00039 0.00030
Sr2 0.00032 -0.00028 -0.00023
Sr3 0.00051 0.00014 -0.00002
Sr4 -0.00056 -0.00024 -0.00047
Nb1 0.00278 0.00662 0.00116
Nb2 -0.00669 0.01340 -0.01466
Nb3 0.00065 0.00108 0.00149
Nb4 -0.00095 0.00107 -0.00141
Nb5 0.00093 0.00084 -0.00096
Nb6 -0.00299 0.05219 0.00145
Nb7 0.00557 0.01721 -0.00867
Nb8 -0.00072 0.00010 0.00175
Nb9 -0.00099 0.00518 -0.00134
Nb10 0.01546 0.02580 0.01166
Nb11 -0.00051 -0.01565 0.00057
Nb12 0.00701 0.01621 0.01502
Nb13 -0.00072 0.00023 -0.00033
Nb14 0.00180 0.00208 0.00206
Nb15 0.00101 -0.00622 0.00005
Nb16 0.00025 -0.17427 -0.00050
Nb17 -0.00592 0.01212 0.00595
Nb18 0.00061 -0.00239 0.00017
Nb19 -0.00088 -0.00458 -0.00073
Nb20 -0.01590 0.02458 -0.01140
Pt1 -0.00127 0.00278 0.00127
Pt2 -0.00001 0.00218 0.00022
Pt3 -0.00503 0.01039 0.00490
Pt4 0.00130 -0.00026 0.00090
Pt5 -0.00030 0.00042 -0.00186
Pt6 0.00022 0.00124 0.00191
Pt7 -0.00054 -0.00175 0.00122
Pt8 0.00019 -0.00224 -0.00112
Pt9 0.00505 0.01571 -0.00943
Pt10 0.00069 -0.00249 0.00118
Pt11 0.00002 -0.00063 -0.00178
Pt12 -0.00008 -0.00017 0.00168

Nb16 moved by 0.00000 -0.01500 0.00000; energy -255880.254155
Sr1 -0.00043 0.00010 0.00126
Sr2 0.00032 0.00007 0.00071
Sr3 0.00063 0.00054 -0.00093
Sr4 -0.00053 0.00023 -0.00137
Nb1 0.00271 -0.00698 0.00112
Nb2 0.00610 -0.01552 0.01619
Nb3 0.00073 -0.00095 0.00128
Nb4 0.00194 -0.00239 0.00173
Nb5 0.00087 -0.00116 -0.00098
Nb6 -0.00304 -0.05280 0.00119
Nb7 -0.00460 -0.01184 0.00630
Nb8 -0.00051 0.00038 0.00175
Nb9 -0.00086 -0.00500 -0.00130
Nb10 -0.01605 -0.02478 -0.01177
Nb11 -0.00058 0.01567 0.00062
Nb12 -0.00594 -0.01321 -0.01625
Nb13 -0.00080 -0.00070 -0.00015
Nb14 -0.00115 -0.00118 -0.00095
Nb15 0.00093 0.00640 0.00001
Nb16 0.00059 0.17463 0.00088
Nb17 0.00448 -0.01742 -0.00923
Nb18 0.00049 0.00210 0.00028
Nb19 -0.00098 0.00453 -0.00046
Nb20 0.01539 -0.02562 0.01162
Pt1 -0.00123 -0.00247 0.00107
Pt2 0.00058 0.00237 -0.00108
Pt3 0.00528 -0.01586 -0.01051
Pt4 0.00134 0.00167 0.00082
Pt5 0.00002 0.00013 -0.00135
Pt6 -0.00022 0.00038 0.00181
Pt7 -0.00071 0.00234 0.00122
Pt8 -0.00034 -0.00193 0.00024
Pt9 -0.00501 -0.01013 0.00590
Pt10 0.00051 0.00011 0.00111
Pt11 -0.00038 -0.00076 -0.00240
Pt12 0.00043 -0.00095 0.00165

Nb16 moved by 0.00152 0.00159 0.01484; energy -255880.254214
Sr1 0.00019 -0.00048 0.00125
Sr2 -0.00036 -0.00040 0.00033
Sr3 0.00151 0.00062 0.00012
Sr4 -0.00130 0.00022 -0.00064
Nb1 0.00956 0.00057 -0.00660
Nb2 0.01075 -0.01185 0.01645
Nb3 0.00248 0.00010 -0.00075
Nb4 -0.00088 0.00166 0.00284
Nb5 -0.01201 -0.00002 -0.00643
Nb6 0.00136 0.00501 -0.00660
Nb7 -0.01032 -0.00625 0.00989
Nb8 -0.00095 0.00023 0.00053
Nb9 -0.00775 0.00068 0.00553
Nb10 0.01878 0.01869 0.02537
Nb11 -0.00313 -0.00163 -0.01080
Nb12 0.01336 0.01585 0.01832
Nb13 0.00038 -0.00023 -0.00154
Nb14 -0.00074 -0.00160 0.00338
Nb15 0.01116 -0.00058 0.00623
Nb16 -0.02430 -0.01905 -0.16610
Nb17 -0.01273 0.00975 0.01093
Nb18 -0.00136 -0.00036 -0.00300
Nb19 -0.00316 -0.00046 0.03160
Nb20 0.01554 -0.01325 0.02315
Pt1 -0.00135 0.00045 0.00438
Pt2 -0.00017 0.00265 0.00000
Pt3 -0.00671 0.01255 0.00789
Pt4 0.00068 0.00057 -0.00099
Pt5 0.00008 -0.00003 -0.00150
Pt6 0.00208 0.00318 0.00355
Pt7 0.00020 0.00013 0.00166
Pt8 -0.00035 -0.00236 -0.00003
Pt9 -0.00569 -0.00987 0.00742
Pt10 0.00290 -0.00122 0.02337
Pt11 0.00012 -0.00043 -0.00220
Pt12 0.00216 -0.00280 0.00298

Nb16 moved by -0.00152 -0.00159 -0.01484; energy -255880.254182
Sr1 -0.00092 0.00014 0.00032
Sr2 0.00095 0.00014 0.00014
Sr3 -0.00033 0.00012 -0.00104
Sr4 0.00017 -0.00018 -0.00121
Nb1 -0.00384 -0.00094 0.00913
Nb2 -0.01125 0.00996 -0.01533
Nb3 -0.00116 0.00002 0.00370
Nb4 0.00195 -0.00309 -0.00260
Nb5 0.01361 -0.00033 0.00455
Nb6 -0.00706 -0.00562 0.00921
Nb7 0.01144 0.01207 -0.01239
Nb8 -0.00030 0.00024 0.00293
Nb9 0.00600 -0.00054 -0.00830
Nb10 -0.01965 -0.01758 -0.02581
Nb11 0.00174 0.00164 0.01197
Nb12 -0.01207 -0.01294 -0.01979
Nb13 -0.00195 -0.00025 0.00114
Nb14 0.00149 0.00262 -0.00237
Nb15 -0.00946 0.00078 -0.00636
Nb16 0.02494 0.01930 0.16653
Nb17 0.01131 -0.01536 -0.01424
Nb18 0.00248 0.00007 0.00368
Nb19 0.00170 0.00047 -0.03397
Nb20 -0.01622 0.01204 -0.02314
Pt1 -0.00104 -0.00012 -0.00189
Pt2 0.00075 0.00190 -0.00091
Pt3 0.00687 -0.01808 -0.01325
Pt4 0.00192 0.00086 0.00273
Pt5 -0.00033 0.00057 -0.00178
Pt6 -0.00215 -0.00167 0.00009
Pt7 -0.00134 0.00044 0.00097
Pt8 0.00022 -0.00180 -0.00091
Pt9 0.00556 0.01543 -0.01057
Pt10 -0.00170 -0.00117 -0.01944
Pt11 -0.00046 -0.00094 -0.00202
Pt12 -0.00187 0.00181 0.00025

Nb17 moved by 0.01500 0.00000 0.00000; energy -255880.253940
Sr1 0.00120 -0.00008 0.00073
Sr2 -0.00144 -0.00011 0.00035
Sr3 0.00185 0.00031 -0.00048
Sr4 -0.00216 0.00006 -0.00096
Nb1 0.02067 -0.00878 0.01505
Nb2 0.01437 -0.00077 0.00053
Nb3 0.00181 -0.00054 0.00147
Nb4 0.00102 -0.00080 0.00017
Nb5 -0.00113 0.00243 -0.00045
Nb6 0.01549 0.00855 -0.01281
Nb7 -0.01579 0.00293 -0.00157
Nb8 0.00014 0.00084 0.00187
Nb9 -0.00266 -0.00244 -0.00187
Nb10 -0.00595 0.00093 0.00016
Nb11 0.01394 0.00518 0.01370
Nb12 0.07261 0.00134 -0.00144
Nb13 -0.00015 -0.00015 -0.00085
Nb14 -0.00011 0.00045 0.00056
Nb15 0.00023 -0.00134 0.00127
Nb16 0.01488 -0.00521 -0.01289
Nb17 -0.20359 -0.00303 -0.00257
Nb18 0.00096 -0.00026 0.00100
Nb19 -0.00142 0.00151 -0.00191
Nb20 -0.00305 -0.00093 0.00027
Pt1 0.01798 -0.01853 -0.01760
Pt2 0.00040 0.00216 -0.00091
Pt3 -0.00212 -0.00253 -0.00261
Pt4 0.02112 0.02069 0.02058
Pt5 -0.00018 0.00043 -0.00128
Pt6 -0.00044 0.00079 0.00163
Pt7 0.01934 0.01765 -0.01831
Pt8 -0.00009 -0.00199 -0.00095
Pt9 0.00162 0.00255 -0.00148
Pt10 0.02131 -0.01992 0.02183
Pt11 -0.00021 -0.00086 -0.00176
Pt12 -0.00045 -0.00053 0.00153

Nb17 moved by -0.01500 0.00000 0.00000; energy -255880.253934
Sr1 -0.00197 -0.00020 0.00059
Sr2 0.00208 -0.00011 0.00010
Sr3 -0.00072 0.00037 -0.00046
Sr4 0.00109 -0.00006 -0.00107
Nb1 -0.01552 0.00880 -0.01315
Nb2 -0.01535 -0.00078 0.00043
Nb3 -0.00043 0.00066 0.00139
Nb4 0.00004 -0.00056 0.00019
Nb5 0.00273 -0.00271 -0.00157
Nb6 -0.02092 -0.00879 0.01505
Nb7 0.01709 0.00297 -0.00136
Nb8 -0.00139 -0.00038 0.00161
Nb9 0.00091 0.00265 -0.00069
Nb10 0.00589 0.00092 0.00029
Nb11 -0.01529 -0.00555 -0.01280
Nb12 -0.07194 0.00128 -0.00116
Nb13 -0.00133 -0.00030 0.00039
Nb14 0.00083 0.00042 0.00055
Nb15 0.00160 0.00154 -0.00123
Nb16 -0.01410 0.00519 0.01328
Nb17 0.20245 -0.00300 -0.00221
Nb18 0.00013 0.00000 -0.00051
Nb19 -0.00037 -0.00154 0.00059
Nb20 0.00306 -0.00090 0.00036
Pt1 -0.02091 0.01990 0.02086
Pt2 0.00017 0.00235 0.00002
Pt3 0.00184 -0.00255 -0.00256
Pt4 -0.01794 -0.01821 -0.01807
Pt5 -0.00009 0.00010 -0.00192
Pt6 0.00042 0.00080 0.00200
Pt7 -0.02106 -0.01815 0.02179
Pt8 -0.00005 -0.00216 0.00003
Pt9 -0.00210 0.00263 -0.00161
Pt10 -0.01951 0.01642 -0.01847
Pt11 -0.00014 -0.00050 -0.00244
Pt12 0.00080 -0.00056 0.00177

Nb17 moved by 0.00000 0.01500 0.00000; energy -255880.253968
Sr1 -0.00041 0.00148 0.00066
Sr2 0.00031 0.00100 0.00005
Sr3 0.00052 -0.00174 -0.00045
Sr4 -0.00049 -0.00091 -0.00087
Nb1 -0.00946 0.01727 -0.01436
Nb2 -0.00050 0.01845 0.00249
Nb3 0.00047 0.00038 0.00154
Nb4 0.00055 -0.00258 0.00049
Nb5 0.00109 -0.00134 -0.00148
Nb6 0.00912 0.01724 -0.01391
Nb7 0.00069 0.05774 -0.00179
Nb8 -0.00040 0.00025 0.00188
Nb9 -0.00117 -0.00117 -0.00167
Nb10 -0.00002 0.00494 -0.00008
Nb11 0.00586 0.01450 0.01247
Nb12 0.00034 -0.01822 -0.00058
Nb13 -0.00052 0.00046 -0.00049
Nb14 0.00032 0.00007 0.00001
Nb15 0.00107 -0.00126 0.00099
Nb16 -0.00605 0.01469 0.01195
Nb17 -0.00058 -0.19699 0.00420
Nb18 0.00036 0.00053 -0.00007
Nb19 -0.00104 -0.00133 0.00033
Nb20 0.00004 -0.00142 0.00027
Pt1 -0.02026 0.02054 0.02244
Pt2 -0.00002 0.00227 -0.00077
Pt3 -0.00011 -0.00513 -0.00253
Pt4 0.02052 0.02138 0.02200
Pt5 -0.00001 -0.00010 -0.00186
Pt6 0.00001 0.00120 0.00265
Pt7 0.01885 0.02039 -0.02075
Pt8 0.00023 -0.00192 0.00013
Pt9 -0.00027 0.00057 -0.00225
Pt10 -0.01890 0.01906 -0.02064
Pt11 -0.00031 -0.00021 -0.00135
Pt12 0.00018 -0.00008 0.00136

Nb17 moved by 0.00000 -0.01500 0.00000; energy -255880.254047
Sr1 -0.00036 -0.00174 0.00080
Sr2 0.00033 -0.00122 0.00047
Sr3 0.00061 0.00243 -0.00040
Sr4 -0.00060 0.00091 -0.00108
Nb1 0.01465 -0.01707 0.01621
Nb2 -0.00047 -0.02005 -0.00187
Nb3 0.00090 -0.00024 0.00129
Nb4 0.00051 0.00123 -0.00008
Nb5 0.00051 0.00099 -0.00069
Nb6 -0.01460 -0.01729 0.01610
Nb7 0.00060 -0.05199 -0.00124
Nb8 -0.00083 0.00023 0.00157
Nb9 -0.00056 0.00131 -0.00104
Nb10 -0.00003 -0.00310 0.00035
Nb11 -0.00720 -0.01498 -0.01161
Nb12 0.00034 0.02068 -0.00158
Nb13 -0.00101 -0.00094 0.00002
Nb14 0.00041 0.00084 0.00114
Nb15 0.00073 0.00142 -0.00102
Nb16 0.00682 -0.01485 -0.01159
Nb17 -0.00055 0.19086 -0.00897
Nb18 0.00077 -0.00081 0.00054
Nb19 -0.00073 0.00127 -0.00173
Nb20 -0.00002 -0.00043 0.00043
Pt1 0.01686 -0.01960 -0.01912
Pt2 0.00059 0.00225 -0.00012
Pt3 -0.00016 0.00015 -0.00258
Pt4 -0.01689 -0.01934 -0.01944
Pt5 -0.00025 0.00065 -0.00136
Pt6 -0.00003 0.00045 0.00110
Pt7 -0.02099 -0.02032 0.02420
Pt8 -0.00037 -0.00222 -0.00102
Pt9 -0.00021 0.00473 -0.00070
Pt10 0.02111 -0.02198 0.02395
Pt11 -0.00003 -0.00118 -0.00284
Pt12 0.00016 -0.00104 0.00192

Nb17 moved by 0.00152 0.00159 0.01484; energy -255880.254359
Sr1 0.00003 0.00009 0.00662
Sr2 0.00013 0.00030 0.00274
Sr3 0.00065 0.00008 0.00205
Sr4 -0.00072 -0.00051 0.01609
Nb1 0.01586 -0.00811 0.01624
Nb2 0.00092 0.00294 -0.02301
Nb3 -0.00013 -0.00023 0.00158
Nb4 0.00054 -0.00043 -0.00138
Nb5 0.00212 -0.00285 0.00192
Nb6 -0.01224 -0.00650 0.01363
Nb7 -0.00127 0.00908 -0.01062
Nb8 0.00032 0.00015 0.00163
Nb9 -0.00247 -0.00313 0.00177
Nb10 -0.00055 0.00109 0.00282
Nb11 0.00947 0.00939 0.01569
Nb12 0.00785 -0.00193 -0.00926
Nb13 -0.00103 -0.00037 0.00082
Nb14 0.00029 0.00013 -0.00129
Nb15 0.00084 0.00183 0.00394
Nb16 -0.00688 0.00854 0.01282
Nb17 -0.02148 -0.01718 -0.14019
Nb18 0.00109 -0.00027 0.00091
Nb19 -0.00100 0.00204 0.00297
Nb20 -0.00037 -0.00190 0.01808
Pt1 -0.01562 0.01721 0.01866
Pt2 0.00010 0.00222 -0.00136
Pt3 -0.00039 -0.00659 -0.00658
Pt4 0.01987 0.02182 0.02232
Pt5 -0.00004 0.00029 -0.00119
Pt6 -0.00009 0.00138 0.00057
Pt7 -0.01262 -0.01258 0.01316
Pt8 -0.00025 -0.00159 -0.00093
Pt9 -0.00007 0.00381 0.00042
Pt10 0.01704 -0.01763 0.01717
Pt11 -0.00007 -0.00014 -0.00264
Pt12 0.00018 -0.00049 0.00385

Nb17 moved by -0.00152 -0.00159 -0.01484; energy -255880.254456
Sr1 -0.00080 -0.00035 -0.00514
Sr2 0.00051 -0.00050 -0.00230
Sr3 0.00048 0.00058 -0.00304
Sr4 -0.00037 0.00048 -0.01734
Nb1 -0.01063 0.00797 -0.01421
Nb2 -0.00186 -0.00443 0.02393
Nb3 0.00151 0.00034 0.00127
Nb4 0.00054 -0.00091 0.00179
Nb5 -0.00050 0.00261 -0.00398
Nb6 0.00656 0.00601 -0.01118
Nb7 0.00253 -0.00296 0.00783
Nb8 -0.00158 0.00031 0.00183
Nb9 0.00072 0.00341 -0.00436
Nb10 0.00053 0.00075 -0.00255
Nb11 -0.01098 -0.00982 -0.01473
Nb12 -0.00711 0.00433 0.00720
Nb13 -0.00048 -0.00009 -0.00125
Nb14 0.00044 0.00076 0.00239
Nb15 0.00098 -0.00167 -0.00394
Nb16 0.00767 -0.00855 -0.01224
Nb17 0.02014 0.01087 0.13743
Nb18 0.00002 0.00002 -0.00040
Nb19 -0.00078 -0.00213 -0.00434
Nb20 0.00041 0.00013 -0.01883
Pt1 0.01267 -0.01647 -0.01599
Pt2 0.00048 0.00234 0.00046
Pt3 0.00010 0.00151 0.00154
Pt4 -0.01647 -0.01965 -0.02019
Pt5 -0.00024 0.00027 -0.00207
Pt6 0.00007 0.00022 0.00315
Pt7 0.01119 0.01292 -0.01050
Pt8 0.00011 -0.00259 0.00000
Pt9 -0.00043 0.00145 -0.00359
Pt10 -0.01532 0.01472 -0.01448
Pt11 -0.00029 -0.00123 -0.00155
Pt12 0.00016 -0.00065 -0.00062

Nb18 moved by 0.01500 0.00000 0.00000; energy -255880.253969
Sr1 -0.00327 -0.00014 0.00149
Sr2 0.00210 -0.00017 0.00330
Sr3 -0.00071 0.00032 0.00064
Sr4 0.00078 0.00009 -0.00013
Nb1 0.00301 -0.00024 0.00046
Nb2 0.00045 -0.00117 0.00074
Nb3 0.01673 0.00004 -0.00219
Nb4 0.01575 -0.00749 0.00766
Nb5 -0.00241 -0.00019 -0.00785
Nb6 -0.00293 -0.00024 0.00154
Nb7 0.00080 0.00312 -0.00106
Nb8 -0.01155 0.00021 0.00625
Nb9 -0.00823 0.00008 0.00220
Nb10 0.00057 0.00147 0.00135
Nb11 -0.00061 0.00000 -0.00048
Nb12 0.00112 0.00160 -0.00062
Nb13 0.07566 -0.00027 0.00775
Nb14 0.01558 0.00737 0.00816
Nb15 0.01209 0.00009 0.00076
Nb16 -0.00160 0.00024 -0.00131
Nb17 -0.00014 -0.00308 -0.00138
Nb18 -0.18387 -0.00009 0.01667
Nb19 -0.00798 0.00004 -0.00610
Nb20 0.00064 -0.00149 0.00160
Pt1 -0.00189 -0.00017 0.00058
Pt2 0.01229 -0.01792 -0.01618
Pt3 -0.00139 -0.00254 -0.00193
Pt4 0.00149 0.00081 -0.00009
Pt5 0.01808 0.01979 0.01318
Pt6 0.01049 0.00482 -0.01582
Pt7 -0.00053 0.00053 0.00063
Pt8 0.01181 0.01798 -0.01622
Pt9 -0.00145 0.00255 -0.00094
Pt10 0.00035 -0.00126 0.00062
Pt11 0.01808 -0.02007 0.01277
Pt12 0.01070 -0.00461 -0.01602

Nb18 moved by -0.01500 0.00000 0.00000; energy -255880.254191
Sr1 0.00252 -0.00014 0.00007
Sr2 -0.00153 -0.00004 -0.00269
Sr3 0.00193 0.00037 -0.00142
Sr4 -0.00192 -0.00009 -0.00170
Nb1 0.00248 -0.00011 0.00192
Nb2 -0.00145 -0.00047 0.00001
Nb3 -0.01554 0.00010 0.00522
Nb4 -0.01421 0.00555 -0.00674
Nb5 0.00376 -0.00013 0.00548
Nb6 -0.00280 -0.00038 0.00120
Nb7 0.00049 0.00271 -0.00182
Nb8 0.01045 0.00026 -0.00283
Nb9 0.00654 0.00009 -0.00496
Nb10 -0.00061 0.00040 -0.00107
Nb11 -0.00046 0.00003 0.00180
Nb12 -0.00046 0.00092 -0.00139
Nb13 -0.07733 -0.00022 -0.00810
Nb14 -0.01438 -0.00585 -0.00645
Nb15 -0.01021 0.00009 -0.00071
Nb16 0.00211 0.00012 0.00220
Nb17 -0.00098 -0.00267 -0.00242
Nb18 0.18621 -0.00020 -0.01630
Nb19 0.00609 -0.00009 0.00445
Nb20 -0.00061 -0.00040 -0.00100
Pt1 -0.00055 0.00047 0.00184
Pt2 -0.01160 0.02128 0.01472
Pt3 0.00106 -0.00266 -0.00312
Pt4 0.00115 0.00060 0.00175
Pt5 -0.01887 -0.02026 -0.01732
Pt6 -0.01090 -0.00384 0.02047
Pt7 -0.00061 0.00006 0.00199
Pt8 -0.01185 -0.02096 0.01474
Pt9 0.00091 0.00276 -0.00203
Pt10 0.00088 -0.00113 0.00186
Pt11 -0.01896 0.01972 -0.01790
Pt12 -0.01075 0.00413 0.02027

Nb18 moved by 0.00000 0.01500 0.00000; energy -255880.254297
Sr1 -0.00043 0.00244 0.00076
Sr2 0.00033 0.00257 0.00022
Sr3 0.00065 -0.00193 -0.00040
Sr4 -0.00056 -0.00313 -0.00087
Nb1 0.00275 0.00088 0.00113
Nb2 -0.00051 -0.00066 0.00016
Nb3 0.00066 0.01982 0.00145
Nb4 -0.00321 0.01221 -0.00536
Nb5 0.00083 0.00416 -0.00107
Nb6 -0.00289 -0.00157 0.00140
Nb7 0.00081 0.00309 -0.00137
Nb8 -0.00059 0.04969 0.00201
Nb9 -0.00087 0.00771 -0.00128
Nb10 -0.00099 0.00100 0.00049
Nb11 -0.00053 0.00046 0.00085
Nb12 0.00038 0.00195 -0.00077
Nb13 -0.00096 -0.01918 -0.00028
Nb14 0.00442 0.01392 0.00659
Nb15 0.00075 -0.00980 -0.00010
Nb16 0.00022 -0.00207 0.00042
Nb17 -0.00068 -0.00223 -0.00210
Nb18 0.00091 -0.15325 0.00058
Nb19 -0.00092 -0.00427 -0.00068
Nb20 0.00102 -0.00075 -0.00014
Pt1 -0.00147 0.00018 0.00069
Pt2 -0.01542 0.01785 0.01890
Pt3 -0.00076 -0.00279 -0.00169
Pt4 0.00143 0.00071 0.00117
Pt5 0.01780 0.02066 0.01416
Pt6 0.01221 0.00395 -0.01465
Pt7 -0.00032 0.00020 0.00179
Pt8 0.01668 0.01382 -0.02056
Pt9 0.00033 0.00236 -0.00233
Pt10 0.00050 -0.00129 0.00090
Pt11 -0.01908 0.02041 -0.01868
Pt12 -0.01247 0.00287 0.01868

Nb18 moved by 0.00000 -0.01500 0.00000; energy -255880.254356
Sr1 -0.00034 -0.00272 0.00076
Sr2 0.00029 -0.00278 0.00035
Sr3 0.00054 0.00260 -0.00042
Sr4 -0.00058 0.00313 -0.00104
Nb1 0.00271 -0.00123 0.00127
Nb2 -0.00046 -0.00100 0.00063
Nb3 0.00069 -0.01968 0.00144
Nb4 0.00462 -0.01416 0.00617
Nb5 0.00071 -0.00448 -0.00121
Nb6 -0.00283 0.00095 0.00125
Nb7 0.00048 0.00277 -0.00150
Nb8 -0.00058 -0.04922 0.00192
Nb9 -0.00090 -0.00753 -0.00130
Nb10 0.00097 0.00078 -0.00021
Nb11 -0.00051 -0.00045 0.00048
Nb12 0.00032 0.00060 -0.00122
Nb13 -0.00088 0.01869 -0.00024
Nb14 -0.00335 -0.01240 -0.00500
Nb15 0.00091 0.00998 -0.00005
Nb16 0.00022 0.00242 0.00038
Nb17 -0.00042 -0.00357 -0.00169
Nb18 0.00080 0.15298 0.00087
Nb19 -0.00086 0.00423 -0.00069
Nb20 -0.00097 -0.00105 0.00074
Pt1 -0.00093 0.00012 0.00175
Pt2 0.01708 -0.01393 -0.02059
Pt3 0.00045 -0.00232 -0.00334
Pt4 0.00121 0.00070 0.00050
Pt5 -0.01908 -0.02072 -0.01831
Pt6 -0.01267 -0.00255 0.01894
Pt7 -0.00083 0.00039 0.00082
Pt8 -0.01575 -0.01738 0.01887
Pt9 -0.00084 0.00286 -0.00062
Pt10 0.00072 -0.00110 0.00159
Pt11 0.01772 -0.02118 0.01354
Pt12 0.01236 -0.00377 -0.01480

Nb18 moved by 0.00152 0.00159 0.01484; energy -255880.254596
Sr1 -0.00129 0.00006 0.00369
Sr2 0.00050 0.00023 0.00508
Sr3 0.00065 0.00012 0.01797
Sr4 -0.00002 -0.00036 0.00097
Nb1 0.00489 -0.00010 0.00059
Nb2 0.00009 -0.00007 0.00122
Nb3 0.00839 0.00215 -0.01970
Nb4 0.01075 -0.00552 0.01354
Nb5 -0.00907 0.00025 -0.00476
Nb6 -0.00409 -0.00039 -0.00040
Nb7 0.00154 0.00329 -0.00096
Nb8 0.00118 0.00542 -0.00341
Nb9 -0.00767 0.00086 0.00646
Nb10 -0.00082 0.00174 0.00135
Nb11 0.00034 0.00015 -0.00063
Nb12 0.00096 0.00054 0.00039
Nb13 -0.00095 -0.00228 -0.00882
Nb14 0.01133 0.00820 0.01518
Nb15 0.00288 -0.00099 0.01026
Nb16 0.00008 -0.00011 -0.00318
Nb17 0.00021 -0.00313 -0.00125
Nb18 -0.00120 -0.01638 -0.13373
Nb19 0.00631 -0.00045 0.02285
Nb20 -0.00066 -0.00173 0.00158
Pt1 -0.00124 -0.00002 0.00049
Pt2 -0.00796 0.01562 0.01146
Pt3 -0.00100 -0.00357 -0.00063
Pt4 0.00081 0.00044 0.00059
Pt5 0.01650 0.01928 0.01589
Pt6 -0.01768 -0.00901 0.01169
Pt7 -0.00084 0.00052 0.00101
Pt8 -0.00499 -0.01203 0.00731
Pt9 -0.00099 0.00354 0.00021
Pt10 0.00056 -0.00101 0.00052
Pt11 0.01267 -0.01533 0.01215
Pt12 -0.02015 0.01004 0.01504

Nb18 moved by -0.00152 -0.00159 -0.01484; energy -255880.254330
Sr1 0.00055 -0.00034 -0.00211
Sr2 0.00015 -0.00045 -0.00458
Sr3 0.00051 0.00057 -0.01950
Sr4 -0.00108 0.00036 -0.00278
Nb1 0.00064 -0.00025 0.00178
Nb2 -0.00107 -0.00161 -0.00045
Nb3 -0.00709 -0.00202 0.02240
Nb4 -0.00925 0.00367 -0.01257
Nb5 0.01049 -0.00056 0.00248
Nb6 -0.00167 -0.00021 0.00307
Nb7 -0.00025 0.00254 -0.00190
Nb8 -0.00235 -0.00493 0.00688
Nb9 0.00603 -0.00067 -0.00892
Nb10 0.00075 0.00000 -0.00104
Nb11 -0.00141 -0.00013 0.00187
Nb12 -0.00028 0.00201 -0.00238
Nb13 -0.00099 0.00183 0.00825
Nb14 -0.01005 -0.00663 -0.01327
Nb15 -0.00108 0.00113 -0.01009
Nb16 0.00040 0.00047 0.00384
Nb17 -0.00134 -0.00263 -0.00253
Nb18 0.00379 0.01631 0.13231
Nb19 -0.00800 0.00039 -0.02320
Nb20 0.00065 -0.00005 -0.00097
Pt1 -0.00118 0.00031 0.00196
Pt2 0.00878 -0.01156 -0.01234
Pt3 0.00073 -0.00159 -0.00439
Pt4 0.00185 0.00096 0.00106
Pt5 -0.01751 -0.01952 -0.01937
Pt6 0.01716 0.01009 -0.00792
Pt7 -0.00029 0.00007 0.00160
Pt8 0.00490 0.00814 -0.00804
Pt9 0.00051 0.00174 -0.00315
Pt10 0.00066 -0.00137 0.00196
Pt11 -0.01340 0.01443 -0.01637
Pt12 0.01973 -0.01051 -0.01156

Nb19 moved by 0.01500 0.00000 0.00000; energy -255880.254350
Sr1 -0.00051 -0.00006 0.00082
Sr2 0.00067 -0.00008 0.00021
Sr3 0.00053 0.00025 -0.00045
Sr4 -0.00024 -0.00006 -0.00111
Nb1 0.00571 -0.00019 0.01089
Nb2 -0.00016 -0.00237 -0.00081
Nb3 -0.00232 0.00007 0.01561
Nb4 0.01981 -0.01470 -0.01457
Nb5 0.01761 -0.00017 0.00917
Nb6 -0.00872 -0.00028 -0.00429
Nb7 0.00010 0.00308 -0.00153
Nb8 -0.00778 0.00025 -0.00432
Nb9 -0.00714 0.00014 -0.00987
Nb10 0.01406 0.00663 -0.00542
Nb11 0.00674 -0.00003 -0.00876
Nb12 0.00074 0.00286 -0.00217
Nb13 0.01041 -0.00023 -0.00121
Nb14 0.01974 0.01451 -0.01414
Nb15 0.05409 0.00006 -0.00889
Nb16 -0.00763 0.00023 -0.00149
Nb17 -0.00107 -0.00303 -0.00193
Nb18 -0.00647 -0.00017 0.00822
Nb19 -0.17143 0.00003 -0.00834
Nb20 0.01413 -0.00671 -0.00518
Pt1 -0.00114 0.00025 0.00186
Pt2 -0.00079 0.00291 0.00023
Pt3 0.00473 -0.01835 0.00319
Pt4 0.00116 0.00067 0.00084
Pt5 0.00100 0.00080 -0.00113
Pt6 0.01970 0.01179 0.01958
Pt7 -0.00039 0.00024 0.00135
Pt8 -0.00105 -0.00272 0.00016
Pt9 0.00461 0.01824 0.00422
Pt10 0.00057 -0.00113 0.00146
Pt11 0.00089 -0.00116 -0.00155
Pt12 0.01985 -0.01155 0.01936

Nb19 moved by -0.01500 0.00000 0.00000; energy -255880.254016
Sr1 -0.00025 -0.00021 0.00076
Sr2 -0.00003 -0.00014 0.00028
Sr3 0.00061 0.00043 -0.00049
Sr4 -0.00084 0.00006 -0.00073
Nb1 -0.00007 -0.00016 -0.00874
Nb2 -0.00084 0.00070 0.00162
Nb3 0.00343 0.00007 -0.01271
Nb4 -0.01826 0.01275 0.01439
Nb5 -0.01613 -0.00015 -0.01155
Nb6 0.00291 -0.00034 0.00706
Nb7 0.00122 0.00274 -0.00134
Nb8 0.00651 0.00023 0.00759
Nb9 0.00530 0.00004 0.00704
Nb10 -0.01462 -0.00529 0.00619
Nb11 -0.00796 0.00005 0.01030
Nb12 -0.00007 -0.00031 0.00020
Nb13 -0.01181 -0.00025 0.00038
Nb14 -0.01853 -0.01299 0.01474
Nb15 -0.05201 0.00012 0.00917
Nb16 0.00815 0.00012 0.00180
Nb17 -0.00002 -0.00272 -0.00185
Nb18 0.00759 -0.00012 -0.00768
Nb19 0.17042 -0.00009 0.00882
Nb20 -0.01462 0.00535 0.00628
Pt1 -0.00129 0.00005 0.00052
Pt2 0.00135 0.00164 -0.00105
Pt3 -0.00475 0.01288 -0.00791
Pt4 0.00149 0.00074 0.00083
Pt5 -0.00127 -0.00022 -0.00205
Pt6 -0.02025 -0.01108 -0.01671
Pt7 -0.00078 0.00035 0.00125
Pt8 0.00090 -0.00145 -0.00100
Pt9 -0.00484 -0.01266 -0.00686
Pt10 0.00065 -0.00125 0.00097
Pt11 -0.00125 -0.00025 -0.00261
Pt12 -0.02004 0.01135 -0.01690

Nb19 moved by 0.00000 0.01500 0.00000; energy -255880.254374
Sr1 -0.00036 0.00046 0.00072
Sr2 0.00037 0.00042 0.00028
Sr3 0.00053 0.00041 -0.00041
Sr4 -0.00056 0.00015 -0.00099
Nb1 0.00279 0.00300 0.00121
Nb2 -0.00122 0.00131 0.00195
Nb3 0.00061 0.00293 0.00141
Nb4 -0.01108 0.01776 0.01172
Nb5 0.00072 0.00747 -0.00112
Nb6 -0.00289 0.00385 0.00125
Nb7 -0.00082 0.00169 -0.00350
Nb8 -0.00059 0.00905 0.00178
Nb9 -0.00090 0.04252 -0.00150
Nb10 0.01156 0.01786 -0.00841
Nb11 -0.00043 -0.00631 0.00055
Nb12 0.00099 0.00333 -0.00255
Nb13 -0.00079 -0.01012 -0.00018
Nb14 0.01250 0.01966 -0.01123
Nb15 0.00072 -0.00679 -0.00007
Nb16 0.00029 -0.00438 0.00035
Nb17 0.00096 -0.00418 0.00019
Nb18 0.00056 -0.00440 0.00022
Nb19 -0.00073 -0.14493 -0.00065
Nb20 -0.01205 0.01677 0.00931
Pt1 -0.00118 0.00009 0.00138
Pt2 0.00013 0.00144 -0.00125
Pt3 -0.00896 0.00718 -0.01313
Pt4 0.00132 0.00069 0.00084
Pt5 -0.00047 0.00114 -0.00102
Pt6 0.01662 0.00675 0.01605
Pt7 -0.00057 0.00062 0.00116
Pt8 0.00006 -0.00306 0.00032
Pt9 0.00906 0.01231 0.00979
Pt10 0.00058 -0.00033 0.00122
Pt11 0.00020 0.00014 -0.00274
Pt12 -0.01698 0.00547 -0.01293

Nb19 moved by 0.00000 -0.01500 0.00000; energy -255880.254391
Sr1 -0.00041 -0.00074 0.00086
Sr2 0.00027 -0.00063 0.00021
Sr3 0.00061 0.00028 -0.00053
Sr4 -0.00053 -0.00016 -0.00083
Nb1 0.00283 -0.00336 0.00116
Nb2 0.00016 -0.00290 -0.00115
Nb3 0.00082 -0.00279 0.00139
Nb4 0.01266 -0.01976 -0.01175
Nb5 0.00077 -0.00779 -0.00113
Nb6 -0.00294 -0.00447 0.00142
Nb7 0.00209 0.00414 0.00061
Nb8 -0.00057 -0.00858 0.00181
Nb9 -0.00094 -0.04234 -0.00140
Nb10 -0.01195 -0.01666 0.00907
Nb11 -0.00042 0.00633 0.00072
Nb12 -0.00040 -0.00085 0.00058
Nb13 -0.00069 0.00964 -0.00029
Nb14 -0.01127 -0.01809 0.01199
Nb15 0.00071 0.00697 -0.00004
Nb16 0.00010 0.00474 0.00033
Nb17 -0.00210 -0.00158 -0.00399
Nb18 0.00044 0.00411 0.00017
Nb19 -0.00086 0.14488 -0.00054
Nb20 0.01172 -0.01800 -0.00833
Pt1 -0.00122 0.00021 0.00100
Pt2 0.00039 0.00310 0.00038
Pt3 0.00925 -0.01232 0.00873
Pt4 0.00131 0.00071 0.00082
Pt5 0.00022 -0.00053 -0.00222
Pt6 -0.01718 -0.00533 -0.01275
Pt7 -0.00058 -0.00003 0.00143
Pt8 -0.00025 -0.00110 -0.00120
Pt9 -0.00897 -0.00706 -0.01212
Pt10 0.00064 -0.00205 0.00124
Pt11 -0.00053 -0.00158 -0.00148
Pt12 0.01678 -0.00638 0.01584

Nb19 moved by 0.00152 0.00159 0.01484; energy -255880.254245
Sr1 -0.00050 -0.00015 0.00062
Sr2 0.00009 -0.00009 0.00027
Sr3 0.00051 0.00046 -0.00099
Sr4 -0.00074 0.00007 -0.00083
Nb1 0.01430 0.00018 0.00309
Nb2 0.00230 -0.00242 0.00280
Nb3 0.00538 0.00037 -0.00081
Nb4 -0.01058 0.00895 0.01793
Nb5 -0.00763 0.00065 -0.01108
Nb6 0.00063 0.00017 0.00595
Nb7 -0.00084 0.00175 0.00206
Nb8 0.00514 0.00111 0.00916
Nb9 -0.00886 0.00459 -0.00613
Nb10 -0.00870 -0.00681 0.01063
Nb11 -0.00642 -0.00070 0.00542
Nb12 0.00329 0.00328 0.00110
Nb13 -0.00030 -0.00131 0.00964
Nb14 -0.00836 -0.00523 0.01602
Nb15 0.01506 -0.00060 -0.00782
Nb16 -0.00876 -0.00047 0.03437
Nb17 -0.00171 -0.00197 0.00205
Nb18 -0.00529 -0.00057 0.02413
Nb19 -0.02589 -0.01539 -0.16874
Nb20 -0.01119 0.01064 0.01269
Pt1 -0.00082 -0.00001 0.00052
Pt2 0.00135 0.00133 0.00004
Pt3 0.00427 -0.01974 0.00064
Pt4 0.00111 0.00060 -0.00006
Pt5 -0.00010 0.00155 -0.00116
Pt6 0.02440 0.01542 0.01920
Pt7 -0.00131 0.00048 0.00104
Pt8 0.00110 -0.00131 0.00040
Pt9 0.00613 0.02185 0.00408
Pt10 0.00180 -0.00095 -0.00055
Pt11 -0.00002 -0.00181 -0.00166
Pt12 0.02116 -0.01393 0.01596

Nb19 moved by -0.00152 -0.00159 -0.01484; energy -255880.254111
Sr1 -0.00027 -0.00012 0.00097
Sr2 0.00054 -0.00013 0.00023
Sr3 0.00062 0.00022 0.00007
Sr4 -0.00035 -0.00007 -0.00100
Nb1 -0.00863 -0.00049 -0.00083
Nb2 -0.00316 0.00071 -0.00193
Nb3 -0.00412 -0.00026 0.00374
Nb4 0.01220 -0.01088 -0.01823
Nb5 0.00919 -0.00097 0.00886
Nb6 -0.00654 -0.00076 -0.00312
Nb7 0.00209 0.00399 -0.00484
Nb8 -0.00634 -0.00066 -0.00582
Nb9 0.00701 -0.00439 0.00317
Nb10 0.00830 0.00821 -0.01006
Nb11 0.00521 0.00070 -0.00396
Nb12 -0.00248 -0.00069 -0.00300
Nb13 -0.00118 0.00087 -0.01041
Nb14 0.00949 0.00658 -0.01542
Nb15 -0.01349 0.00076 0.00748
Nb16 0.00902 0.00075 -0.03256
Nb17 0.00055 -0.00371 -0.00573
Nb18 0.00656 0.00033 -0.02462
Nb19 0.02581 0.01540 0.16904
Nb20 0.01079 -0.01200 -0.01176
Pt1 -0.00157 0.00031 0.00181
Pt2 -0.00075 0.00319 -0.00093
Pt3 -0.00426 0.01434 -0.00555
Pt4 0.00151 0.00080 0.00175
Pt5 -0.00019 -0.00099 -0.00210
Pt6 -0.02570 -0.01480 -0.01608
Pt7 0.00014 0.00011 0.00157
Pt8 -0.00121 -0.00284 -0.00132
Pt9 -0.00619 -0.01620 -0.00676
Pt10 -0.00052 -0.00141 0.00294
Pt11 -0.00034 0.00041 -0.00257
Pt12 -0.02175 0.01369 -0.01303

Nb20 moved by 0.01500 0.00000 0.00000; energy -255880.254086
Sr1 0.00008 -0.00012 0.00093
Sr2 -0.00008 -0.00011 0.00012
Sr3 0.00087 0.00038 -0.00039
Sr4 -0.00065 -0.00008 -0.00103
Nb1 0.02386 -0.01388 -0.01385
Nb2 -0.00436 -0.00081 0.00019
Nb3 0.00163 -0.00012 0.00247
Nb4 -0.00641 -0.00059 0.00029
Nb5 0.01456 -0.01012 0.00862
Nb6 0.01899 0.01371 0.01681
Nb7 -0.00510 0.00293 -0.00131
Nb8 0.00022 0.00042 0.00071
Nb9 0.01340 0.01039 -0.01155
Nb10 -0.00554 0.00095 0.00011
Nb11 0.02211 0.01540 -0.01451
Nb12 0.00477 0.00134 -0.00095
Nb13 -0.00013 -0.00131 0.00044
Nb14 0.00461 0.00045 0.00053
Nb15 0.01497 0.01174 0.01119
Nb16 0.02361 -0.01573 0.01602
Nb17 -0.00362 -0.00286 -0.00201
Nb18 0.00120 0.00086 -0.00066
Nb19 0.01376 -0.01214 -0.01222
Nb20 -0.18209 -0.00102 0.00016
Pt1 -0.00099 0.00036 0.00283
Pt2 0.00120 0.00233 -0.00030
Pt3 0.00361 -0.00250 -0.00257
Pt4 0.00147 0.00047 -0.00073
Pt5 -0.00122 0.00023 -0.00168
Pt6 -0.00052 0.00084 0.00187
Pt7 -0.00078 -0.00020 0.00174
Pt8 0.00003 -0.00204 -0.00038
Pt9 0.04359 0.00274 -0.00149
Pt10 0.00040 -0.00067 0.00084
Pt11 -0.00071 -0.00070 -0.00208
Pt12 0.00325 -0.00055 0.00185

Nb20 moved by -0.01500 0.00000 0.00000; energy -255880.254112
Sr1 -0.00085 -0.00016 0.00068
Sr2 0.00071 -0.00011 0.00039
Sr3 0.00027 0.00030 -0.00054
Sr4 -0.00044 0.00009 -0.00083
Nb1 -0.01904 0.01400 0.01666
Nb2 0.00339 -0.00083 0.00028
Nb3 -0.00025 0.00023 0.00035
Nb4 0.00748 -0.00067 0.00045
Nb5 -0.01348 0.01012 -0.01126
Nb6 -0.02408 -0.01385 -0.01367
Nb7 0.00638 0.00293 -0.00151
Nb8 -0.00146 0.00002 0.00273
Nb9 -0.01462 -0.00990 0.00837
Nb10 0.00548 0.00097 0.00022
Nb11 -0.02401 -0.01591 0.01631
Nb12 -0.00408 0.00118 -0.00094
Nb13 -0.00140 0.00084 -0.00104
Nb14 -0.00388 0.00046 0.00057
Nb15 -0.01372 -0.01201 -0.01163
Nb16 -0.02228 0.01556 -0.01472
Nb17 0.00249 -0.00293 -0.00184
Nb18 -0.00006 -0.00113 0.00101
Nb19 -0.01498 0.01164 0.01041
Nb20 0.18211 -0.00105 0.00012
Pt1 -0.00141 -0.00003 -0.00041
Pt2 -0.00063 0.00219 -0.00051
Pt3 -0.00389 -0.00251 -0.00252
Pt4 0.00117 0.00096 0.00241
Pt5 0.00095 0.00033 -0.00151
Pt6 0.00050 0.00087 0.00184
Pt7 -0.00037 0.00078 0.00087
Pt8 -0.00017 -0.00210 -0.00056
Pt9 -0.04408 0.00267 -0.00145
Pt10 0.00081 -0.00173 0.00166
Pt11 0.00036 -0.00068 -0.00208
Pt12 -0.00291 -0.00054 0.00169

Nb20 moved by 0.00000 0.01500 0.00000; energy -255880.253902
Sr1 -0.00060 0.00026 0.00091
Sr2 0.00052 0.00009 0.00035
Sr3 0.00071 -0.00016 -0.00061
Sr4 -0.00068 -0.00043 -0.00112
Nb1 -0.00640 0.02428 0.01527
Nb2 -0.00052 -0.00833 0.00074
Nb3 0.00188 0.00020 -0.00147
Nb4 0.00057 -0.00366 0.00167
Nb5 -0.00960 0.02079 -0.00842
Nb6 0.00623 0.02404 0.01514
Nb7 0.00063 0.00682 -0.00118
Nb8 -0.00176 0.00031 -0.00111
Nb9 0.00946 0.02109 -0.00870
Nb10 0.00000 0.04811 0.00123
Nb11 0.00686 0.02474 -0.01414
Nb12 0.00035 -0.01097 -0.00031
Nb13 -0.00027 -0.00017 -0.00111
Nb14 0.00036 -0.00685 0.00231
Nb15 0.00672 0.01711 0.01006
Nb16 -0.00705 0.02486 -0.01413
Nb17 -0.00057 -0.00338 -0.00288
Nb18 0.00001 0.00002 -0.00063
Nb19 -0.00674 0.01708 0.00939
Nb20 0.00002 -0.20073 -0.00070
Pt1 -0.00038 0.00002 0.00045
Pt2 0.00029 0.00350 -0.00054
Pt3 -0.00013 0.00233 -0.00460
Pt4 0.00043 0.00047 0.00020
Pt5 -0.00018 0.00048 -0.00064
Pt6 0.00002 0.00321 0.00345
Pt7 -0.00160 -0.00006 0.00132
Pt8 -0.00006 -0.00330 -0.00078
Pt9 -0.00021 0.00327 -0.00178
Pt10 0.00168 -0.00159 0.00127
Pt11 -0.00015 -0.00235 -0.00183
Pt12 0.00017 -0.00109 0.00291

Nb20 moved by 0.00000 -0.01500 0.00000; energy -255880.254031
Sr1 -0.00017 -0.00055 0.00067
Sr2 0.00012 -0.00030 0.00011
Sr3 0.00042 0.00084 -0.00034
Sr4 -0.00041 0.00043 -0.00073
Nb1 0.01146 -0.02373 -0.01251
Nb2 -0.00045 0.00665 -0.00030
Nb3 -0.00048 -0.00009 0.00430
Nb4 0.00049 0.00237 -0.00119
Nb5 0.01096 -0.02051 0.00585
Nb6 -0.01157 -0.02374 -0.01204
Nb7 0.00066 -0.00099 -0.00158
Nb8 0.00050 0.00013 0.00457
Nb9 -0.01095 -0.02032 0.00558
Nb10 -0.00005 -0.04631 -0.00069
Nb11 -0.00830 -0.02558 0.01578
Nb12 0.00033 0.01345 -0.00167
Nb13 -0.00123 -0.00029 0.00052
Nb14 0.00037 0.00772 -0.00121
Nb15 -0.00526 -0.01749 -0.01031
Nb16 0.00792 -0.02535 0.01526
Nb17 -0.00054 -0.00239 -0.00094
Nb18 0.00110 -0.00028 0.00099
Nb19 0.00532 -0.01769 -0.01101
Nb20 -0.00001 0.19865 0.00103
Pt1 -0.00199 0.00029 0.00203
Pt2 0.00028 0.00106 -0.00024
Pt3 -0.00015 -0.00749 -0.00053
Pt4 0.00217 0.00094 0.00154
Pt5 -0.00009 0.00007 -0.00260
Pt6 -0.00003 -0.00162 0.00026
Pt7 0.00048 0.00066 0.00132
Pt8 -0.00007 -0.00086 -0.00018
Pt9 -0.00027 0.00226 -0.00123
Pt10 -0.00049 -0.00078 0.00125
Pt11 -0.00020 0.00098 -0.00234
Pt12 0.00017 -0.00015 0.00060

Nb20 moved by 0.00152 0.00159 0.01484; energy -255880.253929
Sr1 -0.00049 -0.00017 0.00060
Sr2 0.00042 -0.00017 0.00012
Sr3 0.00064 0.00023 -0.00089
Sr4 -0.00057 0.00000 -0.00096
Nb1 -0.00556 0.01444 0.02472
Nb2 -0.00072 -0.00346 -0.00804
Nb3 -0.00001 0.00096 0.00428
Nb4 -0.00020 -0.00098 -0.00323
Nb5 0.00943 -0.00960 0.01041
Nb6 0.00988 0.01707 0.02798
Nb7 -0.00006 0.00364 0.00108
Nb8 0.00028 0.00117 0.00429
Nb9 -0.00669 -0.00732 0.00824
Nb10 -0.00065 0.00489 -0.00562
Nb11 -0.00644 -0.00744 0.02117
Nb12 0.00087 -0.00108 0.00344
Nb13 -0.00184 -0.00074 0.00076
Nb14 0.00072 0.00105 0.00487
Nb15 0.00846 0.01168 0.01385
Nb16 0.01089 -0.01039 0.02423
Nb17 -0.00094 -0.00304 0.01710
Nb18 0.00186 -0.00045 0.00122
Nb19 -0.00550 0.00920 0.01083
Nb20 -0.01852 -0.02281 -0.19301
Pt1 -0.00142 0.00043 0.00283
Pt2 0.00033 0.00209 0.00139
Pt3 0.00022 -0.00066 -0.00460
Pt4 0.00159 0.00082 0.00226
Pt5 -0.00021 0.00011 -0.00163
Pt6 -0.00010 0.00293 0.00328
Pt7 -0.00041 0.00004 0.00235
Pt8 -0.00004 -0.00217 -0.00097
Pt9 0.00423 0.00239 0.00331
Pt10 0.00035 -0.00127 0.00237
Pt11 -0.00026 -0.00128 -0.00428
Pt12 0.00048 -0.00010 0.02625

Nb20 moved by -0.00152 -0.00159 -0.01484; energy -255880.254075
Sr1 -0.00027 -0.00010 0.00100
Sr2 0.00020 -0.00003 0.00037
Sr3 0.00050 0.00045 -0.00003
Sr4 -0.00052 -0.00001 -0.00086
Nb1 0.01065 -0.01418 -0.02131
Nb2 -0.00025 0.00178 0.00837
Nb3 0.00141 -0.00089 -0.00144
Nb4 0.00127 -0.00033 0.00399
Nb5 -0.00819 0.00967 -0.01312
Nb6 -0.01506 -0.01692 -0.02406
Nb7 0.00133 0.00223 -0.00382
Nb8 -0.00157 -0.00077 -0.00083
Nb9 0.00525 0.00786 -0.01141
Nb10 0.00058 -0.00323 0.00590
Nb11 0.00511 0.00704 -0.01925
Nb12 -0.00013 0.00363 -0.00534
Nb13 0.00031 0.00028 -0.00129
Nb14 -0.00004 -0.00015 -0.00377
Nb15 -0.00724 -0.01183 -0.01451
Nb16 -0.00997 0.01025 -0.02268
Nb17 -0.00023 -0.00277 -0.01961
Nb18 -0.00073 0.00019 -0.00081
Nb19 0.00419 -0.00952 -0.01278
Nb20 0.01846 0.02118 0.19287
Pt1 -0.00099 -0.00014 -0.00047
Pt2 0.00025 0.00246 -0.00232
Pt3 -0.00049 -0.00466 -0.00062
Pt4 0.00106 0.00058 -0.00066
Pt5 -0.00006 0.00042 -0.00161
Pt6 0.00011 -0.00141 0.00048
Pt7 -0.00076 0.00056 0.00019
Pt8 -0.00010 -0.00198 0.00007
Pt9 -0.00472 0.00279 -0.00629
Pt10 0.00088 -0.00110 0.00004
Pt11 -0.00009 -0.00010 0.00011
Pt12 -0.00014 -0.00126 -0.02450

Pt1 moved by 0.01500 0.00000 0.00000; energy -255880.254925
Sr1 0.00300 -0.00305 -0.00384
Sr2 0.00365 0.00333 0.00487
Sr3 0.00427 0.00366 -0.00545
Sr4 0.00310 -0.00383 0.00395
Nb1 0.00124 -0.00013 -0.00051
Nb2 0.01666 -0.01560 0.01455
Nb3 0.00043 -0.00017 0.00188
Nb4 0.00095 -0.00092 0.00002
Nb5 0.00038 -0.00017 -0.00119
Nb6 -0.00055 -0.00032 -0.00008
Nb7 0.02025 0.02178 -0.01546
Nb8 -0.00048 0.00055 0.00187
Nb9 -0.00092 0.00010 -0.00175
Nb10 0.00018 0.00009 -0.00014
Nb11 -0.00449 0.00005 0.00068
Nb12 0.01768 0.01597 0.01363
Nb13 -0.00063 -0.00007 0.00051
Nb14 0.00081 0.00073 0.00045
Nb15 0.00083 0.00011 0.00023
Nb16 0.00383 0.00016 -0.00011
Nb17 0.01920 -0.02183 -0.01643
Nb18 -0.00012 -0.00042 0.00033
Nb19 -0.00080 -0.00001 -0.00035
Nb20 0.00022 -0.00013 -0.00003
Pt1 -0.08234 0.00022 0.00335
Pt2 -0.00066 0.00228 -0.00078
Pt3 -0.00011 -0.00267 -0.00203
Pt4 0.00204 0.00076 0.00135
Pt5 0.00160 0.00022 -0.00160
Pt6 0.00005 0.00073 0.00188
Pt7 -0.00896 0.00027 0.00074
Pt8 -0.00155 -0.00210 -0.00064
Pt9 -0.00019 0.00272 -0.00098
Pt10 0.00073 -0.00119 0.00157
Pt11 0.00036 -0.00065 -0.00207
Pt12 0.00034 -0.00051 0.00158

Pt1 moved by -0.01500 0.00000 0.00000; energy -255880.254788
Sr1 -0.00390 0.00290 0.00546
Sr2 -0.00288 -0.00341 -0.00433
Sr3 -0.00326 -0.00310 0.00457
Sr4 -0.00405 0.00369 -0.00571
Nb1 0.00426 -0.00022 0.00314
Nb2 -0.01826 0.01459 -0.01430
Nb3 0.00094 0.00032 0.00100
Nb4 0.00011 -0.00040 0.00032
Nb5 0.00124 -0.00015 -0.00094
Nb6 -0.00518 -0.00029 0.00260
Nb7 -0.01833 -0.01517 0.01214
Nb8 -0.00077 -0.00006 0.00160
Nb9 -0.00088 0.00008 -0.00090
Nb10 -0.00022 0.00174 0.00042
Nb11 0.00347 -0.00003 0.00055
Nb12 -0.01761 -0.01408 -0.01615
Nb13 -0.00086 -0.00042 -0.00096
Nb14 -0.00009 0.00017 0.00066
Nb15 0.00098 0.00007 -0.00025
Nb16 -0.00333 0.00020 0.00093
Nb17 -0.01970 0.01529 0.01220
Nb18 0.00122 0.00013 0.00020
Nb19 -0.00095 -0.00005 -0.00108
Nb20 -0.00019 -0.00173 0.00063
Pt1 0.07996 0.00010 0.00114
Pt2 0.00124 0.00225 -0.00007
Pt3 -0.00018 -0.00250 -0.00306
Pt4 0.00045 0.00065 0.00020
Pt5 -0.00187 0.00032 -0.00159
Pt6 -0.00006 0.00088 0.00181
Pt7 0.00783 0.00031 0.00173
Pt8 0.00142 -0.00208 -0.00039
Pt9 -0.00030 0.00256 -0.00202
Pt10 0.00045 -0.00122 0.00090
Pt11 -0.00072 -0.00073 -0.00214
Pt12 0.00001 -0.00059 0.00169

Pt1 moved by 0.00000 0.01500 0.00000; energy -255880.254910
Sr1 -0.00400 0.00331 0.00539
Sr2 0.00386 0.00303 0.00468
Sr3 0.00415 0.00397 -0.00507
Sr4 -0.00406 0.00332 -0.00534
Nb1 0.00276 -0.00307 0.00126
Nb2 -0.01887 0.01762 -0.01747
Nb3 0.00048 -0.00003 0.00162
Nb4 0.00010 -0.00037 -0.00032
Nb5 0.00081 0.00080 -0.00118
Nb6 -0.00291 -0.00066 0.00130
Nb7 0.02018 0.02350 -0.01832
Nb8 -0.00042 0.00018 0.00189
Nb9 -0.00089 -0.00040 -0.00134
Nb10 -0.00016 0.00069 0.00002
Nb11 -0.00055 -0.00106 0.00064
Nb12 0.01808 0.01891 0.01641
Nb13 -0.00039 -0.00001 -0.00043
Nb14 0.00081 0.00082 0.00122
Nb15 0.00079 0.00011 -0.00016
Nb16 0.00020 0.00281 0.00039
Nb17 -0.01943 0.01681 0.01469
Nb18 0.00023 -0.00012 0.00011
Nb19 -0.00078 -0.00008 -0.00088
Nb20 0.00022 -0.00108 0.00056
Pt1 -0.00122 -0.07243 0.00187
Pt2 0.00026 0.00284 -0.00037
Pt3 0.00020 -0.00305 -0.00230
Pt4 0.00122 -0.01172 0.00077
Pt5 -0.00009 0.00236 -0.00176
Pt6 0.00038 0.00061 0.00150
Pt7 -0.00061 -0.00167 0.00130
Pt8 -0.00005 -0.00405 -0.00019
Pt9 -0.00055 0.00221 -0.00167
Pt10 0.00070 -0.00198 0.00125
Pt11 -0.00020 -0.00158 -0.00216
Pt12 -0.00025 -0.00054 0.00213

Pt1 moved by 0.00000 -0.01500 0.00000; energy -255880.254932
Sr1 0.00310 -0.00343 -0.00372
Sr2 -0.00310 -0.00310 -0.00412
Sr3 -0.00315 -0.00345 0.00423
Sr4 0.00311 -0.00347 0.00359
Nb1 0.00272 0.00272 0.00143
Nb2 0.01730 -0.01855 0.01764
Nb3 0.00089 0.00019 0.00123
Nb4 0.00095 -0.00095 0.00068
Nb5 0.00082 -0.00112 -0.00097
Nb6 -0.00291 0.00006 0.00135
Nb7 -0.01817 -0.01691 0.01488
Nb8 -0.00082 0.00031 0.00157
Nb9 -0.00086 0.00058 -0.00131
Nb10 0.00014 0.00118 0.00024
Nb11 -0.00050 0.00108 0.00068
Nb12 -0.01795 -0.01711 -0.01900
Nb13 -0.00110 -0.00049 -0.00001
Nb14 -0.00011 0.00007 -0.00008
Nb15 0.00101 0.00007 0.00010
Nb16 0.00030 -0.00245 0.00036
Nb17 0.01901 -0.02334 -0.01902
Nb18 0.00087 -0.00018 0.00039
Nb19 -0.00099 0.00003 -0.00055
Nb20 -0.00017 -0.00081 0.00000
Pt1 -0.00134 0.07280 0.00268
Pt2 0.00030 0.00171 -0.00052
Pt3 -0.00050 -0.00205 -0.00278
Pt4 0.00140 0.01315 0.00080
Pt5 -0.00018 -0.00182 -0.00142
Pt6 -0.00039 0.00101 0.00221
Pt7 -0.00056 0.00220 0.00126
Pt8 -0.00009 -0.00014 -0.00083
Pt9 0.00004 0.00301 -0.00134
Pt10 0.00049 -0.00042 0.00121
Pt11 -0.00015 0.00021 -0.00203
Pt12 0.00060 -0.00057 0.00117

Pt1 moved by 0.00152 0.00159 0.01484; energy -255880.254663
Sr1 -0.00216 0.00098 0.00379
Sr2 0.00236 0.00146 0.00400
Sr3 -0.00100 -0.00043 0.00183
Sr4 0.00130 -0.00134 0.00218
Nb1 0.00412 -0.00048 0.03066
Nb2 0.01638 -0.01864 0.01573
Nb3 0.00089 0.00035 0.00126
Nb4 0.00042 -0.00081 0.00008
Nb5 -0.00040 -0.00018 -0.00323
Nb6 -0.00158 -0.00038 0.00025
Nb7 -0.01359 -0.01291 0.01200
Nb8 -0.00080 0.00057 0.00158
Nb9 -0.00056 -0.00004 -0.00228
Nb10 0.00147 0.00159 0.00133
Nb11 -0.00243 0.00001 -0.00145
Nb12 0.02127 0.02290 0.01874
Nb13 0.00034 -0.00076 -0.00032
Nb14 0.00028 0.00068 0.00045
Nb15 0.00057 0.00028 -0.00110
Nb16 -0.00083 0.00054 0.00368
Nb17 -0.01926 0.01751 0.01529
Nb18 -0.00019 -0.00071 -0.00038
Nb19 -0.00025 0.00016 -0.00138
Nb20 0.00163 -0.00164 0.00185
Pt1 -0.00812 -0.00770 -0.10976
Pt2 0.00026 0.00238 0.00014
Pt3 0.00024 -0.00244 -0.00088
Pt4 0.00077 -0.00055 -0.00729
Pt5 0.00001 0.00061 0.00007
Pt6 -0.00015 0.00029 0.00223
Pt7 -0.00048 0.00005 -0.00346
Pt8 -0.00016 -0.00121 0.00880
Pt9 0.00011 0.00224 0.00036
Pt10 -0.00011 -0.00133 0.00494
Pt11 -0.00020 -0.00077 -0.00182
Pt12 -0.00010 -0.00025 0.00213

Pt1 moved by -0.00152 -0.00159 -0.01484; energy -255880.254569
Sr1 0.00119 -0.00104 -0.00210
Sr2 -0.00147 -0.00141 -0.00334
Sr3 0.00198 0.00094 -0.00269
Sr4 -0.00218 0.00112 -0.00389
Nb1 0.00142 0.00019 -0.02988
Nb2 -0.01813 0.01785 -0.01544
Nb3 0.00050 -0.00019 0.00156
Nb4 0.00064 -0.00052 0.00026
Nb5 0.00208 -0.00014 0.00122
Nb6 -0.00424 -0.00021 0.00239
Nb7 0.01537 0.01927 -0.01511
Nb8 -0.00046 -0.00006 0.00190
Nb9 -0.00119 0.00022 -0.00044
Nb10 -0.00155 0.00026 -0.00109
Nb11 0.00145 0.00000 0.00270
Nb12 -0.02169 -0.02157 -0.02152
Nb13 -0.00183 0.00025 -0.00013
Nb14 0.00045 0.00022 0.00063
Nb15 0.00123 -0.00011 0.00103
Nb16 0.00143 -0.00022 -0.00277
Nb17 0.01890 -0.02407 -0.01952
Nb18 0.00127 0.00039 0.00086
Nb19 -0.00161 -0.00021 0.00006
Nb20 -0.00165 -0.00022 -0.00128
Pt1 0.00619 0.00847 0.11584
Pt2 0.00032 0.00217 -0.00102
Pt3 -0.00053 -0.00267 -0.00422
Pt4 0.00186 0.00199 0.00874
Pt5 -0.00028 -0.00005 -0.00323
Pt6 0.00015 0.00135 0.00150
Pt7 -0.00066 0.00053 0.00586
Pt8 0.00002 -0.00296 -0.00976
Pt9 -0.00060 0.00300 -0.00339
Pt10 0.00132 -0.00106 -0.00249
Pt11 -0.00015 -0.00062 -0.00239
Pt12 0.00046 -0.00089 0.00119

Pt2 moved by 0.01500 0.00000 0.00000; energy -255880.254925
Sr1 0.00465 0.00493 0.00795
Sr2 0.00539 -0.00523 -0.00705
Sr3 0.00380 -0.00299 0.00376
Sr4 0.00279 0.00338 -0.00523
Nb1 0.00270 -0.00026 0.00174
Nb2 -0.00013 -0.00105 0.00066
Nb3 0.02112 -0.01665 0.01389
Nb4 -0.00278 -0.00065 0.00013
Nb5 -0.00074 0.00054 0.00090
Nb6 -0.00284 -0.00018 0.00068
Nb7 0.00062 0.00314 -0.00164
Nb8 0.01936 0.01646 -0.01043
Nb9 -0.00232 -0.00062 -0.00329
Nb10 0.00009 0.00090 0.00016
Nb11 -0.00037 0.00028 0.00117
Nb12 0.00036 0.00155 -0.00081
Nb13 0.01137 0.01634 0.00784
Nb14 -0.00110 0.00045 0.00064
Nb15 -0.00001 0.00026 -0.00135
Nb16 0.00035 -0.00010 -0.00003
Nb17 -0.00044 -0.00319 -0.00208
Nb18 0.01231 -0.01602 -0.00762
Nb19 -0.00196 -0.00014 0.00045
Nb20 0.00092 -0.00092 0.00024
Pt1 -0.00215 0.00013 0.00124
Pt2 -0.06895 0.00221 -0.00120
Pt3 -0.00055 -0.00260 -0.00249
Pt4 0.00238 0.00074 0.00075
Pt5 0.00383 0.00022 -0.00159
Pt6 -0.00387 0.00074 0.00195
Pt7 -0.00207 0.00027 0.00145
Pt8 -0.00784 -0.00215 -0.00035
Pt9 -0.00005 0.00267 -0.00149
Pt10 0.00100 -0.00119 0.00124
Pt11 0.00064 -0.00071 -0.00206
Pt12 0.00449 -0.00056 0.00186

Pt2 moved by -0.01500 0.00000 0.00000; energy -255880.254989
Sr1 -0.00548 -0.00538 -0.00646
Sr2 -0.00469 0.00484 0.00745
Sr3 -0.00271 0.00380 -0.00471
Sr4 -0.00383 -0.00325 0.00337
Nb1 0.00276 -0.00010 0.00062
Nb2 -0.00086 -0.00059 0.00011
Nb3 -0.01930 0.01617 -0.01084
Nb4 0.00385 -0.00070 0.00005
Nb5 0.00229 -0.00086 -0.00304
Nb6 -0.00290 -0.00044 0.00202
Nb7 0.00068 0.00268 -0.00121
Nb8 -0.02105 -0.01661 0.01411
Nb9 0.00063 0.00078 0.00060
Nb10 -0.00015 0.00088 0.00013
Nb11 -0.00067 -0.00025 0.00019
Nb12 0.00031 0.00098 -0.00117
Nb13 -0.01250 -0.01611 -0.00814
Nb14 0.00182 0.00059 0.00081
Nb15 0.00182 -0.00006 0.00124
Nb16 0.00012 0.00048 0.00087
Nb17 -0.00067 -0.00258 -0.00174
Nb18 -0.01158 0.01647 0.00828
Nb19 0.00018 0.00012 -0.00193
Nb20 -0.00091 -0.00094 0.00034
Pt1 -0.00026 0.00017 0.00110
Pt2 0.06957 0.00259 -0.00079
Pt3 0.00027 -0.00257 -0.00255
Pt4 0.00026 0.00065 0.00086
Pt5 -0.00410 0.00026 -0.00163
Pt6 0.00385 0.00067 0.00179
Pt7 0.00092 0.00032 0.00122
Pt8 0.00768 -0.00232 -0.00026
Pt9 -0.00043 0.00263 -0.00144
Pt10 0.00022 -0.00119 0.00124
Pt11 -0.00099 -0.00065 -0.00202
Pt12 -0.00414 -0.00051 0.00154

Pt2 moved by 0.00000 0.01500 0.00000; energy -255880.254991
Sr1 0.00384 0.00469 0.00579
Sr2 -0.00395 0.00466 0.00526
Sr3 -0.00348 0.00374 -0.00639
Sr4 0.00353 0.00355 -0.00684
Nb1 0.00269 0.00001 0.00087
Nb2 -0.00059 -0.00100 0.00054
Nb3 -0.01572 0.01330 -0.00708
Nb4 0.00052 -0.00631 0.00418
Nb5 0.00092 -0.00049 -0.00270
Nb6 -0.00276 -0.00006 0.00113
Nb7 0.00079 0.00312 -0.00106
Nb8 0.01594 0.01377 -0.00673
Nb9 -0.00107 -0.00006 -0.00303
Nb10 -0.00012 -0.00028 0.00029
Nb11 -0.00042 -0.00001 0.00074
Nb12 0.00028 0.00124 -0.00103
Nb13 0.01922 0.01590 0.01405
Nb14 0.00035 0.00078 0.00017
Nb15 0.00024 -0.00077 -0.00084
Nb16 0.00020 0.00008 0.00079
Nb17 -0.00065 -0.00288 -0.00196
Nb18 -0.01938 0.01609 0.01451
Nb19 -0.00024 -0.00084 -0.00162
Nb20 0.00008 0.00030 -0.00002
Pt1 -0.00119 0.00071 0.00127
Pt2 0.00010 -0.07127 -0.00771
Pt3 -0.00009 -0.00204 -0.00228
Pt4 0.00135 0.00277 0.00099
Pt5 -0.00014 -0.00807 -0.00117
Pt6 0.00001 0.00500 0.00326
Pt7 -0.00065 -0.00176 0.00045
Pt8 0.00002 0.00267 -0.00180
Pt9 -0.00028 0.00317 -0.00182
Pt10 0.00073 -0.00226 0.00161
Pt11 -0.00026 -0.00054 -0.00338
Pt12 0.00019 0.00310 0.00154

Pt2 moved by 0.00000 -0.01500 0.00000; energy -255880.254834
Sr1 -0.00478 -0.00510 -0.00431
Sr2 0.00475 -0.00499 -0.00488
Sr3 0.00444 -0.00287 0.00534
Sr4 -0.00444 -0.00337 0.00490
Nb1 0.00276 -0.00037 0.00147
Nb2 -0.00040 -0.00066 0.00022
Nb3 0.01775 -0.01355 0.01016
Nb4 0.00055 0.00500 -0.00408
Nb5 0.00069 0.00012 0.00063
Nb6 -0.00298 -0.00055 0.00153
Nb7 0.00050 0.00269 -0.00182
Nb8 -0.01785 -0.01369 0.01044
Nb9 -0.00066 0.00019 0.00041
Nb10 0.00007 0.00207 -0.00001
Nb11 -0.00064 0.00003 0.00060
Nb12 0.00041 0.00132 -0.00094
Nb13 -0.02005 -0.01571 -0.01409
Nb14 0.00037 0.00016 0.00108
Nb15 0.00155 0.00098 0.00079
Nb16 0.00027 0.00028 0.00001
Nb17 -0.00047 -0.00289 -0.00185
Nb18 0.01982 -0.01569 -0.01360
Nb19 -0.00151 0.00082 0.00021
Nb20 -0.00006 -0.00214 0.00062
Pt1 -0.00122 -0.00041 0.00118
Pt2 0.00049 0.07634 0.00535
Pt3 -0.00020 -0.00313 -0.00277
Pt4 0.00130 -0.00134 0.00066
Pt5 -0.00013 0.00841 -0.00183
Pt6 -0.00002 -0.00357 0.00038
Pt7 -0.00050 0.00233 0.00230
Pt8 -0.00015 -0.00785 0.00107
Pt9 -0.00021 0.00210 -0.00113
Pt10 0.00050 -0.00011 0.00083
Pt11 -0.00009 -0.00082 -0.00068
Pt12 0.00016 -0.00398 0.00181

Pt2 moved by 0.00152 0.00159 0.01484; energy -255880.254478
Sr1 0.00392 0.00339 0.00620
Sr2 -0.00310 0.00254 0.00421
Sr3 0.00190 -0.00039 0.00149
Sr4 -0.00129 -0.00014 0.00000
Nb1 0.00287 -0.00044 0.00177
Nb2 -0.00015 -0.00054 -0.00122
Nb3 0.01752 -0.01997 0.01533
Nb4 0.00004 -0.00025 0.04468
Nb5 0.00031 0.00050 0.00182
Nb6 -0.00316 -0.00057 0.00186
Nb7 0.00018 0.00331 -0.00185
Nb8 -0.01331 -0.01641 0.01306
Nb9 -0.00045 0.00066 0.00098
Nb10 0.00010 0.00087 -0.00030
Nb11 -0.00126 0.00072 0.00143
Nb12 0.00064 0.00056 -0.00131
Nb13 0.01824 0.02322 0.01371
Nb14 0.00022 0.00066 -0.00010
Nb15 0.00024 -0.00078 0.00022
Nb16 0.00061 0.00078 0.00074
Nb17 -0.00101 -0.00322 -0.00275
Nb18 -0.01588 0.01979 0.01242
Nb19 -0.00027 -0.00096 -0.00021
Nb20 0.00022 -0.00094 0.00215
Pt1 -0.00165 0.00028 0.00183
Pt2 -0.00708 -0.01223 -0.11664
Pt3 -0.00014 -0.00254 -0.00379
Pt4 0.00177 0.00092 0.00363
Pt5 0.00026 0.00127 -0.00686
Pt6 -0.00041 -0.00168 -0.00095
Pt7 -0.00017 -0.00015 0.01000
Pt8 -0.00087 0.00004 -0.00532
Pt9 -0.00025 0.00194 -0.00189
Pt10 0.00085 -0.00125 0.00164
Pt11 -0.00008 -0.00021 0.00040
Pt12 0.00065 0.00122 0.00362

Pt2 moved by -0.00152 -0.00159 -0.01484; energy -255880.254715
Sr1 -0.00502 -0.00401 -0.00487
Sr2 0.00399 -0.00302 -0.00388
Sr3 -0.00093 0.00128 -0.00250
Sr4 0.00033 0.00031 -0.00187
Nb1 0.00261 0.00009 0.00059
Nb2 -0.00083 -0.00114 0.00195
Nb3 -0.01533 0.01929 -0.01217
Nb4 0.00094 -0.00102 -0.04203
Nb5 0.00122 -0.00075 -0.00402
Nb6 -0.00259 -0.00003 0.00081
Nb7 0.00113 0.00247 -0.00101
Nb8 0.01148 0.01631 -0.00946
Nb9 -0.00122 -0.00041 -0.00371
Nb10 -0.00014 0.00093 0.00062
Nb11 0.00020 -0.00070 -0.00005
Nb12 0.00003 0.00198 -0.00069
Nb13 -0.01893 -0.02270 -0.01377
Nb14 0.00048 0.00033 0.00142
Nb15 0.00152 0.00091 -0.00035
Nb16 -0.00013 -0.00042 0.00005
Nb17 -0.00009 -0.00252 -0.00105
Nb18 0.01640 -0.01934 -0.01169
Nb19 -0.00146 0.00086 -0.00127
Nb20 -0.00019 -0.00090 -0.00149
Pt1 -0.00076 0.00002 0.00059
Pt2 0.00745 0.01637 0.11268
Pt3 -0.00015 -0.00264 -0.00123
Pt4 0.00087 0.00049 -0.00200
Pt5 -0.00052 -0.00075 0.00364
Pt6 0.00038 0.00327 0.00457
Pt7 -0.00098 0.00074 -0.00732
Pt8 0.00069 -0.00404 0.00466
Pt9 -0.00024 0.00332 -0.00105
Pt10 0.00035 -0.00113 0.00085
Pt11 -0.00028 -0.00116 -0.00443
Pt12 -0.00027 -0.00229 -0.00053

Pt3 moved by 0.01500 0.00000 0.00000; energy -255880.254464
Sr1 -0.00073 -0.00023 0.00077
Sr2 0.00046 -0.00002 0.00028
Sr3 0.00046 0.00043 -0.00040
Sr4 -0.00071 -0.00008 -0.00094
Nb1 0.02632 -0.02004 0.02511
Nb2 0.00221 -0.00080 0.00044
Nb3 -0.00073 -0.00104 -0.00110
Nb4 0.00303 -0.00067 0.00018
Nb5 0.01510 -0.01283 -0.01776
Nb6 0.01998 0.01890 -0.02172
Nb7 0.00246 0.00287 -0.00152
Nb8 -0.00211 0.00132 0.00427
Nb9 0.01301 0.01235 0.01485
Nb10 0.04403 0.00098 0.00021
Nb11 0.00738 0.00532 0.00798
Nb12 -0.00701 0.00123 -0.00098
Nb13 -0.00177 0.00036 0.00053
Nb14 0.00299 0.00049 0.00055
Nb15 0.00583 0.00928 -0.00497
Nb16 0.00751 -0.00486 -0.00652
Nb17 -0.00254 -0.00286 -0.00199
Nb18 -0.00067 -0.00075 -0.00044
Nb19 0.00363 -0.00901 0.00395
Nb20 0.00376 -0.00093 0.00029
Pt1 -0.00116 0.00050 0.00158
Pt2 -0.00013 0.00233 -0.00041
Pt3 -0.13573 -0.00184 -0.00297
Pt4 0.00134 0.00034 0.00051
Pt5 0.00020 0.00023 -0.00163
Pt6 -0.00197 0.00079 0.00182
Pt7 -0.00013 -0.00021 0.00191
Pt8 0.00004 -0.00211 -0.00055
Pt9 -0.00554 0.00240 -0.00149
Pt10 0.00101 -0.00066 0.00059
Pt11 -0.00089 -0.00068 -0.00201
Pt12 0.00109 -0.00049 0.00161

Pt3 moved by -0.01500 0.00000 0.00000; energy -255880.254434
Sr1 -0.00003 -0.00006 0.00081
Sr2 0.00018 -0.00019 0.00021
Sr3 0.00067 0.00025 -0.00051
Sr4 -0.00037 0.00007 -0.00089
Nb1 -0.02016 0.01903 -0.02196
Nb2 -0.00319 -0.00081 0.00036
Nb3 0.00213 0.00120 0.00398
Nb4 -0.00196 -0.00064 0.00016
Nb5 -0.01312 0.01215 0.01515
Nb6 -0.02642 -0.02017 0.02520
Nb7 -0.00118 0.00296 -0.00141
Nb8 0.00083 -0.00082 -0.00078
Nb9 -0.01513 -0.01253 -0.01801
Nb10 -0.04408 0.00109 0.00023
Nb11 -0.00776 -0.00506 -0.00633
Nb12 0.00770 0.00127 -0.00102
Nb13 0.00028 -0.00083 -0.00099
Nb14 -0.00226 0.00041 0.00060
Nb15 -0.00358 -0.00887 0.00463
Nb16 -0.00770 0.00546 0.00767
Nb17 0.00142 -0.00291 -0.00189
Nb18 0.00178 0.00047 0.00093
Nb19 -0.00585 0.00920 -0.00565
Nb20 -0.00375 -0.00096 0.00035
Pt1 -0.00124 -0.00020 0.00089
Pt2 0.00070 0.00222 -0.00050
Pt3 0.13546 -0.00199 -0.00298
Pt4 0.00130 0.00106 0.00121
Pt5 -0.00047 0.00030 -0.00159
Pt6 0.00196 0.00076 0.00193
Pt7 -0.00103 0.00081 0.00072
Pt8 -0.00018 -0.00207 -0.00036
Pt9 0.00506 0.00239 -0.00149
Pt10 0.00022 -0.00171 0.00189
Pt11 0.00053 -0.00070 -0.00221
Pt12 -0.00075 -0.00056 0.00168

Pt3 moved by 0.00000 0.01500 0.00000; energy -255880.254158
Sr1 -0.00048 -0.00054 0.00066
Sr2 0.00042 -0.00045 0.00040
Sr3 0.00054 0.00055 -0.00084
Sr4 -0.00053 -0.00001 -0.00116
Nb1 -0.01115 0.01296 -0.02018
Nb2 -0.00061 -0.00171 -0.00083
Nb3 0.00153 0.00029 0.00397
Nb4 0.00055 0.00177 0.00083
Nb5 -0.00702 -0.00020 0.00697
Nb6 0.01097 0.01289 -0.01991
Nb7 0.00077 0.00085 -0.00290
Nb8 -0.00146 0.00047 0.00426
Nb9 0.00686 0.00001 0.00666
Nb10 -0.00006 0.00148 0.00037
Nb11 0.01268 0.01328 0.01647
Nb12 0.00031 -0.00110 0.00061
Nb13 -0.00082 -0.00048 -0.00118
Nb14 0.00034 0.00120 0.00370
Nb15 0.01696 0.00983 -0.01713
Nb16 -0.01291 0.01346 0.01620
Nb17 -0.00055 -0.00553 -0.00570
Nb18 0.00060 -0.00037 -0.00075
Nb19 -0.01695 0.00971 -0.01786
Nb20 0.00001 0.00390 0.00181
Pt1 -0.00129 -0.00036 0.00137
Pt2 0.00027 0.00280 -0.00044
Pt3 -0.00006 -0.12817 0.01778
Pt4 0.00138 0.00030 0.00093
Pt5 -0.00011 0.00072 -0.00199
Pt6 0.00004 0.00539 0.00384
Pt7 -0.00139 0.00067 0.00126
Pt8 -0.00008 -0.00159 0.00019
Pt9 -0.00019 0.04936 0.00177
Pt10 0.00145 -0.00072 0.00105
Pt11 -0.00018 -0.00175 -0.00285
Pt12 0.00019 0.00109 0.00267

Pt3 moved by 0.00000 -0.01500 0.00000; energy -255880.254806
Sr1 -0.00028 0.00026 0.00093
Sr2 0.00021 0.00025 0.00010
Sr3 0.00057 0.00013 -0.00010
Sr4 -0.00054 -0.00002 -0.00064
Nb1 0.01712 -0.01398 0.02296
Nb2 -0.00037 0.00023 0.00186
Nb3 -0.00001 -0.00017 -0.00109
Nb4 0.00052 -0.00295 -0.00045
Nb5 0.00887 -0.00055 -0.00943
Nb6 -0.01722 -0.01417 0.02302
Nb7 0.00052 0.00503 0.00010
Nb8 0.00007 -0.00002 -0.00076
Nb9 -0.00885 -0.00025 -0.00966
Nb10 0.00001 0.00043 -0.00019
Nb11 -0.01302 -0.01294 -0.01438
Nb12 0.00037 0.00340 -0.00247
Nb13 -0.00066 0.00002 0.00069
Nb14 0.00039 -0.00042 -0.00255
Nb15 -0.01428 -0.00968 0.01612
Nb16 0.01268 -0.01279 -0.01461
Nb17 -0.00057 -0.00024 0.00192
Nb18 0.00048 0.00010 0.00122
Nb19 0.01430 -0.00979 0.01548
Nb20 0.00000 -0.00591 -0.00119
Pt1 -0.00112 0.00064 0.00102
Pt2 0.00030 0.00171 -0.00042
Pt3 -0.00021 0.12815 -0.02337
Pt4 0.00127 0.00108 0.00071
Pt5 -0.00016 -0.00015 -0.00125
Pt6 -0.00005 -0.00376 -0.00013
Pt7 0.00030 -0.00007 0.00134
Pt8 -0.00005 -0.00255 -0.00111
Pt9 -0.00029 -0.04744 -0.00448
Pt10 -0.00028 -0.00167 0.00142
Pt11 -0.00017 0.00036 -0.00135
Pt12 0.00016 -0.00225 0.00071

Pt3 moved by 0.00152 0.00159 0.01484; energy -255880.254421
Sr1 -0.00045 -0.00011 0.00099
Sr2 0.00039 -0.00012 -0.00014
Sr3 0.00038 0.00039 -0.00094
Sr4 -0.00041 0.00000 -0.00099
Nb1 0.02505 -0.01802 0.02594
Nb2 -0.00035 -0.00151 0.00310
Nb3 0.00158 -0.00071 0.00422
Nb4 0.00078 -0.00187 0.02325
Nb5 -0.01404 0.01115 0.01005
Nb6 -0.02031 -0.01410 0.02128
Nb7 0.00100 0.00339 0.00024
Nb8 -0.00180 -0.00032 0.00501
Nb9 0.01668 0.01382 0.01303
Nb10 0.00446 0.00127 0.00493
Nb11 0.00828 0.00982 0.01381
Nb12 -0.00046 -0.00177 -0.00007
Nb13 -0.00142 0.00059 0.00153
Nb14 0.00060 -0.00001 -0.00006
Nb15 -0.00232 -0.00868 0.00115
Nb16 -0.00698 0.00882 0.01200
Nb17 -0.00078 -0.00320 -0.00634
Nb18 0.00107 0.00057 0.00183
Nb19 0.00327 -0.01057 0.00150
Nb20 0.00036 -0.00234 -0.00137
Pt1 -0.00070 0.00037 0.00287
Pt2 0.00027 0.00257 -0.00178
Pt3 -0.01398 0.00470 -0.13851
Pt4 0.00086 0.00089 0.00223
Pt5 -0.00014 0.00032 -0.00170
Pt6 -0.00020 0.00489 0.00009
Pt7 0.00008 0.00053 0.00347
Pt8 -0.00006 -0.00177 -0.00083
Pt9 -0.00080 0.00444 -0.00722
Pt10 0.00009 -0.00092 0.00291
Pt11 -0.00030 -0.00075 -0.00173
Pt12 0.00030 -0.00174 0.00621

Pt3 moved by -0.00152 -0.00159 -0.01484; energy -255880.254473
Sr1 -0.00033 -0.00016 0.00057
Sr2 0.00025 -0.00010 0.00063
Sr3 0.00074 0.00028 0.00001
Sr4 -0.00067 0.00000 -0.00085
Nb1 -0.01875 0.01708 -0.02302
Nb2 -0.00063 -0.00009 -0.00106
Nb3 -0.00017 0.00092 -0.00134
Nb4 0.00030 0.00072 -0.02461
Nb5 0.01614 -0.01186 -0.01266
Nb6 0.01401 0.01314 -0.01829
Nb7 0.00030 0.00243 -0.00306
Nb8 0.00054 0.00085 -0.00152
Nb9 -0.01915 -0.01423 -0.01642
Nb10 -0.00451 0.00064 -0.00463
Nb11 -0.00875 -0.00935 -0.01184
Nb12 0.00113 0.00428 -0.00190
Nb13 -0.00015 -0.00111 -0.00193
Nb14 0.00014 0.00086 0.00123
Nb15 0.00441 0.00902 -0.00155
Nb16 0.00698 -0.00815 -0.01066
Nb17 -0.00033 -0.00270 0.00260
Nb18 0.00012 -0.00089 -0.00128
Nb19 -0.00537 0.01083 -0.00333
Nb20 -0.00035 0.00064 0.00185
Pt1 -0.00171 -0.00007 -0.00042
Pt2 0.00030 0.00195 0.00083
Pt3 0.01355 -0.00886 0.13371
Pt4 0.00179 0.00051 -0.00053
Pt5 -0.00013 0.00021 -0.00154
Pt6 0.00019 -0.00337 0.00371
Pt7 -0.00120 0.00009 -0.00084
Pt8 -0.00008 -0.00242 -0.00010
Pt9 0.00030 0.00029 0.00420
Pt10 0.00110 -0.00144 -0.00041
Pt11 -0.00005 -0.00060 -0.00248
Pt12 0.00004 0.00068 -0.00307

Pt4 moved by 0.01500 0.00000 0.00000; energy -255880.254808
Sr1 0.00349 0.00329 0.00570
Sr2 0.00361 -0.00386 -0.00456
Sr3 0.00470 -0.00323 0.00467
Sr4 0.00303 0.00382 -0.00586
Nb1 0.00495 -0.00020 0.00242
Nb2 0.01719 0.01436 -0.01405
Nb3 0.00080 0.00037 0.00105
Nb4 0.00123 -0.00038 0.00029
Nb5 0.00076 -0.00018 -0.00082
Nb6 -0.00429 -0.00033 0.00346
Nb7 0.01930 -0.01495 0.01179
Nb8 -0.00087 -0.00002 0.00165
Nb9 -0.00139 0.00016 -0.00110
Nb10 0.00013 0.00181 0.00047
Nb11 0.00305 0.00002 0.00113
Nb12 0.01846 -0.01409 -0.01619
Nb13 -0.00135 -0.00043 -0.00047
Nb14 0.00092 0.00021 0.00069
Nb15 0.00092 0.00005 -0.00056
Nb16 -0.00385 0.00016 0.00016
Nb17 0.01867 0.01543 0.01225
Nb18 0.00073 -0.00004 -0.00030
Nb19 -0.00106 -0.00002 -0.00088
Nb20 0.00015 -0.00180 0.00064
Pt1 -0.00033 0.00006 0.00054
Pt2 0.00134 0.00230 -0.00010
Pt3 -0.00012 -0.00252 -0.00302
Pt4 -0.08030 0.00058 0.00088
Pt5 -0.00104 0.00033 -0.00176
Pt6 0.00020 0.00087 0.00198
Pt7 -0.00040 0.00024 0.00095
Pt8 0.00032 -0.00209 -0.00008
Pt9 -0.00023 0.00256 -0.00200
Pt10 -0.00781 -0.00112 0.00170
Pt11 -0.00149 -0.00071 -0.00241
Pt12 0.00055 -0.00061 0.00173

Pt4 moved by -0.01500 0.00000 0.00000; energy -255880.254897
Sr1 -0.00415 -0.00345 -0.00408
Sr2 -0.00309 0.00378 0.00511
Sr3 -0.00345 0.00379 -0.00555
Sr4 -0.00424 -0.00396 0.00409
Nb1 0.00049 -0.00014 -0.00023
Nb2 -0.01756 -0.01537 0.01431
Nb3 0.00057 -0.00023 0.00180
Nb4 -0.00015 -0.00094 0.00003
Nb5 0.00090 -0.00013 -0.00128
Nb6 -0.00149 -0.00028 -0.00050
Nb7 -0.01864 0.02155 -0.01508
Nb8 -0.00035 0.00051 0.00185
Nb9 -0.00038 0.00002 -0.00158
Nb10 -0.00020 0.00003 -0.00019
Nb11 -0.00412 0.00000 0.00019
Nb12 -0.01718 0.01597 0.01367
Nb13 -0.00015 -0.00005 0.00004
Nb14 -0.00018 0.00069 0.00043
Nb15 0.00086 0.00013 0.00049
Nb16 0.00429 0.00020 0.00057
Nb17 -0.02041 -0.02198 -0.01647
Nb18 0.00039 -0.00025 0.00081
Nb19 -0.00073 -0.00003 -0.00051
Nb20 -0.00015 -0.00006 -0.00005
Pt1 -0.00192 0.00024 0.00178
Pt2 -0.00078 0.00224 -0.00078
Pt3 -0.00016 -0.00264 -0.00206
Pt4 0.08291 0.00088 0.00279
Pt5 0.00076 0.00020 -0.00143
Pt6 -0.00022 0.00074 0.00172
Pt7 -0.00072 0.00034 0.00164
Pt8 -0.00046 -0.00208 -0.00083
Pt9 -0.00025 0.00272 -0.00100
Pt10 0.00902 -0.00127 0.00065
Pt11 0.00113 -0.00066 -0.00187
Pt12 -0.00021 -0.00049 0.00153

Pt4 moved by 0.00000 0.01500 0.00000; energy -255880.254917
Sr1 0.00367 0.00407 0.00595
Sr2 -0.00368 0.00376 0.00521
Sr3 -0.00331 0.00427 -0.00512
Sr4 0.00328 0.00356 -0.00540
Nb1 0.00269 -0.00064 0.00123
Nb2 0.01770 0.01756 -0.01722
Nb3 0.00078 -0.00022 0.00157
Nb4 0.00091 -0.00034 -0.00034
Nb5 0.00084 -0.00068 -0.00107
Nb6 -0.00290 -0.00324 0.00121
Nb7 -0.01874 0.02338 -0.01810
Nb8 -0.00075 -0.00001 0.00192
Nb9 -0.00082 0.00090 -0.00139
Nb10 0.00019 0.00069 0.00007
Nb11 -0.00052 0.00251 0.00067
Nb12 -0.01731 0.01907 0.01628
Nb13 -0.00087 -0.00042 -0.00042
Nb14 -0.00006 0.00075 0.00118
Nb15 0.00095 -0.00001 -0.00010
Nb16 0.00028 -0.00078 0.00036
Nb17 0.01854 0.01711 0.01462
Nb18 0.00066 -0.00015 -0.00002
Nb19 -0.00091 -0.00003 -0.00082
Nb20 -0.00025 -0.00118 0.00045
Pt1 -0.00114 -0.01229 0.00122
Pt2 0.00033 0.00433 -0.00045
Pt3 -0.00049 -0.00294 -0.00226
Pt4 0.00125 -0.07337 0.00045
Pt5 -0.00019 0.00085 -0.00164
Pt6 -0.00042 0.00087 0.00138
Pt7 -0.00066 -0.00055 0.00128
Pt8 -0.00009 -0.00323 -0.00036
Pt9 0.00001 0.00238 -0.00171
Pt10 0.00059 -0.00315 0.00130
Pt11 -0.00016 -0.00251 -0.00229
Pt12 0.00061 -0.00030 0.00237

Pt4 moved by 0.00000 -0.01500 0.00000; energy -255880.254901
Sr1 -0.00430 -0.00419 -0.00427
Sr2 0.00418 -0.00382 -0.00464
Sr3 0.00458 -0.00375 0.00429
Sr4 -0.00450 -0.00370 0.00366
Nb1 0.00285 0.00031 0.00108
Nb2 -0.01809 -0.01849 0.01740
Nb3 0.00058 0.00038 0.00128
Nb4 0.00017 -0.00098 0.00070
Nb5 0.00078 0.00036 -0.00104
Nb6 -0.00287 0.00263 0.00182
Nb7 0.01932 -0.01680 0.01467
Nb8 -0.00048 0.00050 0.00156
Nb9 -0.00095 -0.00072 -0.00129
Nb10 -0.00026 0.00118 0.00017
Nb11 -0.00056 -0.00249 0.00058
Nb12 0.01855 -0.01728 -0.01885
Nb13 -0.00063 -0.00006 -0.00003
Nb14 0.00080 0.00015 -0.00002
Nb15 0.00086 0.00019 0.00004
Nb16 0.00019 0.00114 0.00045
Nb17 -0.02036 -0.02362 -0.01895
Nb18 0.00045 -0.00015 0.00053
Nb19 -0.00084 -0.00002 -0.00062
Nb20 0.00024 -0.00071 0.00010
Pt1 -0.00125 0.01258 0.00114
Pt2 0.00024 0.00021 -0.00042
Pt3 0.00023 -0.00216 -0.00281
Pt4 0.00155 0.07491 0.00324
Pt5 -0.00008 -0.00031 -0.00158
Pt6 0.00039 0.00075 0.00231
Pt7 -0.00046 0.00112 0.00130
Pt8 -0.00005 -0.00094 -0.00052
Pt9 -0.00048 0.00284 -0.00129
Pt10 0.00065 0.00065 0.00113
Pt11 -0.00019 0.00114 -0.00200
Pt12 -0.00027 -0.00082 0.00089

Pt4 moved by 0.00152 0.00159 0.01484; energy -255880.254695
Sr1 0.00184 0.00191 0.00516
Sr2 -0.00075 0.00097 0.00341
Sr3 0.00229 -0.00081 0.00314
Sr4 -0.00101 -0.00023 0.00137
Nb1 0.00191 -0.00027 0.00059
Nb2 -0.01363 -0.01519 0.01266
Nb3 0.00105 -0.00018 0.00099
Nb4 0.00075 -0.00083 0.00039
Nb5 0.00082 -0.00029 -0.00164
Nb6 -0.00452 -0.00071 0.03133
Nb7 0.01837 -0.01608 0.01410
Nb8 -0.00112 -0.00008 0.00127
Nb9 0.00005 0.00011 -0.00312
Nb10 -0.00144 0.00174 0.00166
Nb11 0.00114 0.00034 0.00405
Nb12 -0.01725 0.01994 0.01570
Nb13 -0.00023 0.00011 -0.00085
Nb14 0.00049 0.00066 0.00054
Nb15 0.00065 0.00007 -0.00055
Nb16 0.00132 0.00012 -0.00168
Nb17 0.02208 0.02112 0.01810
Nb18 -0.00031 0.00020 -0.00001
Nb19 -0.00090 -0.00002 -0.00166
Nb20 -0.00153 -0.00170 0.00202
Pt1 -0.00055 -0.00117 -0.00700
Pt2 0.00035 0.00266 0.00242
Pt3 -0.00052 -0.00248 -0.00116
Pt4 -0.00776 -0.00831 -0.11199
Pt5 -0.00019 0.00040 -0.00077
Pt6 0.00011 0.00046 0.00211
Pt7 0.00009 0.00013 0.00490
Pt8 -0.00001 -0.00253 -0.00016
Pt9 -0.00055 0.00240 -0.00005
Pt10 -0.00118 -0.00152 -0.00357
Pt11 -0.00029 -0.00045 0.00405
Pt12 0.00040 -0.00047 0.00427

Pt4 moved by -0.00152 -0.00159 -0.01484; energy -255880.254508
Sr1 -0.00236 -0.00191 -0.00339
Sr2 0.00120 -0.00097 -0.00280
Sr3 -0.00097 0.00128 -0.00395
Sr4 -0.00021 0.00007 -0.00313
Nb1 0.00360 -0.00007 0.00172
Nb2 0.01319 0.01417 -0.01220
Nb3 0.00031 0.00032 0.00187
Nb4 0.00032 -0.00051 -0.00005
Nb5 0.00080 -0.00003 -0.00053
Nb6 -0.00125 0.00015 -0.03023
Nb7 -0.01777 0.02267 -0.01740
Nb8 -0.00012 0.00056 0.00217
Nb9 -0.00188 0.00006 0.00059
Nb10 0.00142 0.00009 -0.00142
Nb11 -0.00239 -0.00036 -0.00263
Nb12 0.01874 -0.01832 -0.01823
Nb13 -0.00127 -0.00059 0.00039
Nb14 0.00023 0.00024 0.00058
Nb15 0.00124 0.00011 0.00059
Nb16 -0.00091 0.00024 0.00242
Nb17 -0.02424 -0.02800 -0.02258
Nb18 0.00145 -0.00049 0.00051
Nb19 -0.00087 -0.00004 0.00021
Nb20 0.00159 -0.00015 -0.00146
Pt1 -0.00186 0.00151 0.00927
Pt2 0.00023 0.00189 -0.00326
Pt3 0.00025 -0.00262 -0.00393
Pt4 0.01074 0.01018 0.11712
Pt5 -0.00008 0.00015 -0.00242
Pt6 -0.00013 0.00119 0.00162
Pt7 -0.00124 0.00045 -0.00231
Pt8 -0.00013 -0.00165 -0.00076
Pt9 0.00007 0.00284 -0.00296
Pt10 0.00246 -0.00088 0.00584
Pt11 -0.00008 -0.00092 -0.00829
Pt12 -0.00007 -0.00068 -0.00095

Pt5 moved by 0.01500 0.00000 0.00000; energy -255880.254826
Sr1 0.00298 -0.00313 -0.00308
Sr2 0.00354 0.00266 0.00408
Sr3 0.00405 0.00321 -0.00450
Sr4 0.00278 -0.00267 0.00312
Nb1 0.00289 -0.00005 0.00073
Nb2 -0.00083 -0.00073 0.00022
Nb3 0.01387 0.01455 -0.01046
Nb4 0.00208 -0.00068 0.00023
Nb5 0.00193 -0.00053 -0.00300
Nb6 -0.00280 -0.00041 0.00194
Nb7 0.00056 0.00281 -0.00132
Nb8 0.01311 -0.01477 0.01405
Nb9 0.00022 0.00042 0.00056
Nb10 -0.00054 0.00095 0.00013
Nb11 -0.00029 0.00016 0.00048
Nb12 0.00053 0.00117 -0.00120
Nb13 0.01746 -0.01833 -0.01328
Nb14 0.00605 0.00047 0.00066
Nb15 0.00188 0.00041 0.00001
Nb16 0.00031 0.00002 0.00063
Nb17 -0.00060 -0.00277 -0.00181
Nb18 0.01933 0.01873 0.01385
Nb19 0.00027 -0.00033 -0.00074
Nb20 -0.00108 -0.00096 0.00034
Pt1 0.00053 0.00019 0.00116
Pt2 0.00425 0.00225 -0.00036
Pt3 0.00019 -0.00255 -0.00256
Pt4 0.00042 0.00065 0.00087
Pt5 -0.08512 0.00001 -0.00258
Pt6 -0.00192 0.00084 0.00173
Pt7 -0.00008 0.00034 0.00130
Pt8 0.00078 -0.00214 -0.00045
Pt9 -0.00095 0.00260 -0.00148
Pt10 -0.00085 -0.00121 0.00125
Pt11 -0.00748 -0.00064 -0.00210
Pt12 0.00254 -0.00054 0.00160

Pt5 moved by -0.01500 0.00000 0.00000; energy -255880.254833
Sr1 -0.00357 0.00267 0.00456
Sr2 -0.00307 -0.00306 -0.00370
Sr3 -0.00275 -0.00235 0.00348
Sr4 -0.00402 0.00284 -0.00504
Nb1 0.00257 -0.00032 0.00164
Nb2 -0.00015 -0.00091 0.00053
Nb3 -0.01302 -0.01500 0.01380
Nb4 -0.00101 -0.00070 0.00023
Nb5 -0.00037 0.00016 0.00090
Nb6 -0.00293 -0.00021 0.00073
Nb7 0.00072 0.00304 -0.00158
Nb8 -0.01383 0.01466 -0.01010
Nb9 -0.00193 -0.00029 -0.00320
Nb10 0.00049 0.00087 0.00023
Nb11 -0.00073 -0.00015 0.00084
Nb12 0.00015 0.00133 -0.00085
Nb13 -0.01957 0.01871 0.01337
Nb14 -0.00532 0.00047 0.00066
Nb15 -0.00012 -0.00016 -0.00006
Nb16 0.00013 0.00034 0.00019
Nb17 -0.00052 -0.00301 -0.00200
Nb18 -0.01762 -0.01816 -0.01280
Nb19 -0.00200 0.00035 -0.00067
Nb20 0.00109 -0.00087 0.00027
Pt1 -0.00293 0.00011 0.00124
Pt2 -0.00368 0.00226 -0.00033
Pt3 -0.00047 -0.00260 -0.00248
Pt4 0.00222 0.00076 0.00079
Pt5 0.08484 0.00004 -0.00300
Pt6 0.00191 0.00081 0.00186
Pt7 -0.00108 0.00025 0.00134
Pt8 -0.00092 -0.00206 -0.00045
Pt9 0.00047 0.00267 -0.00148
Pt10 0.00207 -0.00117 0.00140
Pt11 0.00713 -0.00068 -0.00199
Pt12 -0.00219 -0.00062 0.00168

Pt5 moved by 0.00000 0.01500 0.00000; energy -255880.254811
Sr1 -0.00367 0.00336 0.00509
Sr2 0.00369 0.00340 0.00468
Sr3 0.00383 0.00331 -0.00468
Sr4 -0.00387 0.00307 -0.00512
Nb1 0.00262 -0.00018 0.00101
Nb2 -0.00039 -0.00097 0.00118
Nb3 0.01894 0.01932 -0.01261
Nb4 0.00052 -0.00017 0.00072
Nb5 -0.00009 -0.00015 -0.00325
Nb6 -0.00277 -0.00037 0.00124
Nb7 0.00059 0.00330 -0.00161
Nb8 -0.01882 0.01955 -0.01226
Nb9 -0.00003 -0.00004 -0.00346
Nb10 0.00000 -0.00072 0.00071
Nb11 -0.00059 0.00006 0.00036
Nb12 0.00019 0.00139 -0.00104
Nb13 -0.02127 0.02089 0.01541
Nb14 0.00038 0.00458 0.00311
Nb15 0.00043 0.00092 0.00113
Nb16 0.00028 0.00033 0.00008
Nb17 -0.00040 -0.00326 -0.00187
Nb18 0.02102 0.02087 0.01589
Nb19 -0.00035 0.00082 0.00044
Nb20 -0.00004 -0.00072 0.00012
Pt1 -0.00125 0.00225 0.00131
Pt2 0.00026 -0.00589 0.00157
Pt3 -0.00017 -0.00215 -0.00250
Pt4 0.00139 0.00129 0.00090
Pt5 -0.00015 -0.08177 -0.00748
Pt6 0.00003 -0.00241 0.00188
Pt7 -0.00063 -0.00056 0.00118
Pt8 -0.00004 -0.00193 -0.00096
Pt9 -0.00018 0.00154 -0.00157
Pt10 0.00064 -0.00318 0.00086
Pt11 -0.00020 -0.00151 -0.00122
Pt12 0.00012 -0.00429 0.00076

Pt5 moved by 0.00000 -0.01500 0.00000; energy -255880.254896
Sr1 0.00307 -0.00381 -0.00362
Sr2 -0.00323 -0.00378 -0.00431
Sr3 -0.00252 -0.00245 0.00366
Sr4 0.00261 -0.00291 0.00320
Nb1 0.00285 -0.00017 0.00133
Nb2 -0.00058 -0.00066 -0.00041
Nb3 -0.01824 -0.01978 0.01591
Nb4 0.00055 -0.00116 -0.00029
Nb5 0.00168 -0.00017 0.00117
Nb6 -0.00297 -0.00024 0.00143
Nb7 0.00069 0.00253 -0.00128
Nb8 0.01827 -0.01966 0.01618
Nb9 -0.00171 0.00021 0.00084
Nb10 -0.00005 0.00255 -0.00037
Nb11 -0.00044 -0.00005 0.00094
Nb12 0.00050 0.00112 -0.00096
Nb13 0.01889 -0.02073 -0.01527
Nb14 0.00035 -0.00365 -0.00176
Nb15 0.00133 -0.00071 -0.00115
Nb16 0.00018 0.00003 0.00073
Nb17 -0.00073 -0.00251 -0.00195
Nb18 -0.01903 -0.02052 -0.01480
Nb19 -0.00137 -0.00084 -0.00184
Nb20 0.00006 -0.00113 0.00048
Pt1 -0.00115 -0.00194 0.00108
Pt2 0.00031 0.01058 -0.00224
Pt3 -0.00010 -0.00301 -0.00253
Pt4 0.00125 0.00013 0.00080
Pt5 -0.00012 0.08180 0.00202
Pt6 -0.00004 0.00413 0.00172
Pt7 -0.00053 0.00114 0.00140
Pt8 -0.00010 -0.00223 0.00007
Pt9 -0.00030 0.00371 -0.00135
Pt10 0.00059 0.00078 0.00179
Pt11 -0.00016 0.00020 -0.00301
Pt12 0.00022 0.00320 0.00243

Pt5 moved by 0.00152 0.00159 0.01484; energy -255880.254796
Sr1 -0.00323 0.00272 0.00540
Sr2 0.00397 0.00331 0.00569
Sr3 -0.00168 -0.00160 0.00271
Sr4 0.00247 -0.00249 0.00306
Nb1 0.00250 0.00006 0.00085
Nb2 -0.00073 -0.00070 -0.00026
Nb3 -0.01283 -0.01217 0.01312
Nb4 0.00077 0.00026 0.00076
Nb5 -0.00123 -0.00250 0.00088
Nb6 -0.00251 -0.00010 0.00128
Nb7 0.00099 0.00299 -0.00204
Nb8 0.01570 -0.01514 0.01580
Nb9 0.00117 -0.00219 0.00114
Nb10 -0.00020 0.00037 -0.00205
Nb11 -0.00071 -0.00016 0.00037
Nb12 0.00016 0.00146 -0.00128
Nb13 -0.01658 0.01633 0.01467
Nb14 0.00096 0.00168 0.00610
Nb15 0.00046 0.00084 0.00052
Nb16 0.00090 -0.00008 0.00050
Nb17 -0.00025 -0.00315 -0.00145
Nb18 0.02016 0.02049 0.01788
Nb19 -0.00024 0.00060 -0.00023
Nb20 -0.00019 0.00008 0.00022
Pt1 -0.00104 0.00021 0.00287
Pt2 0.00071 0.00171 -0.00534
Pt3 -0.00013 -0.00291 -0.00257
Pt4 0.00108 0.00073 0.00169
Pt5 -0.00881 -0.01346 -0.10168
Pt6 -0.00028 -0.00065 0.01788
Pt7 -0.00032 0.00016 0.00159
Pt8 0.00000 -0.00072 0.00208
Pt9 -0.00033 0.00318 -0.00108
Pt10 -0.00028 -0.00126 0.00702
Pt11 -0.00091 -0.00171 -0.00563
Pt12 0.00047 0.00382 -0.00050

Pt5 moved by -0.00152 -0.00159 -0.01484; energy -255880.254641
Sr1 0.00267 -0.00319 -0.00393
Sr2 -0.00359 -0.00377 -0.00539
Sr3 0.00297 0.00242 -0.00364
Sr4 -0.00375 0.00268 -0.00496
Nb1 0.00299 -0.00041 0.00151
Nb2 -0.00022 -0.00096 0.00104
Nb3 0.01380 0.01201 -0.01001
Nb4 0.00032 -0.00169 -0.00021
Nb5 0.00277 0.00216 -0.00296
Nb6 -0.00325 -0.00051 0.00140
Nb7 0.00026 0.00282 -0.00083
Nb8 -0.01634 0.01510 -0.01190
Nb9 -0.00286 0.00235 -0.00374
Nb10 0.00016 0.00147 0.00235
Nb11 -0.00029 0.00017 0.00092
Nb12 0.00055 0.00106 -0.00074
Nb13 0.01434 -0.01614 -0.01476
Nb14 -0.00020 -0.00065 -0.00512
Nb15 0.00132 -0.00069 -0.00056
Nb16 -0.00048 0.00043 0.00033
Nb17 -0.00091 -0.00260 -0.00235
Nb18 -0.01800 -0.01976 -0.01680
Nb19 -0.00149 -0.00069 -0.00118
Nb20 0.00020 -0.00190 0.00046
Pt1 -0.00137 0.00010 -0.00049
Pt2 -0.00012 0.00280 0.00484
Pt3 -0.00015 -0.00227 -0.00249
Pt4 0.00156 0.00068 -0.00002
Pt5 0.00805 0.01326 0.09513
Pt6 0.00026 0.00224 -0.01316
Pt7 -0.00083 0.00043 0.00104
Pt8 -0.00015 -0.00345 -0.00287
Pt9 -0.00016 0.00211 -0.00193
Pt10 0.00151 -0.00111 -0.00452
Pt11 0.00054 0.00033 0.00166
Pt12 -0.00011 -0.00480 0.00389

Pt6 moved by 0.01500 0.00000 0.00000; energy -255880.254538
Sr1 -0.00027 -0.00032 0.00024
Sr2 0.00027 0.00003 0.00083
Sr3 0.00053 0.00063 -0.00128
Sr4 -0.00067 -0.00026 -0.00011
Nb1 0.00181 -0.00156 0.00078
Nb2 -0.00165 -0.00083 0.00029
Nb3 0.00220 0.00407 0.00518
Nb4 0.04294 -0.00085 0.00020
Nb5 0.01011 0.01292 -0.00863
Nb6 -0.00358 0.00114 0.00176
Nb7 -0.00003 0.00287 -0.00136
Nb8 0.00129 -0.00372 -0.00222
Nb9 0.00899 -0.01336 0.00668
Nb10 0.00303 0.00084 0.00022
Nb11 -0.00065 -0.00024 -0.00148
Nb12 -0.00113 0.00132 -0.00109
Nb13 0.00965 -0.01257 0.01946
Nb14 0.00052 0.00059 0.00067
Nb15 0.02064 -0.01657 -0.02109
Nb16 0.00023 0.00040 0.00253
Nb17 -0.00099 -0.00284 -0.00195
Nb18 0.01148 0.01247 -0.02011
Nb19 0.01935 0.01718 0.02111
Nb20 -0.00050 -0.00091 0.00021
Pt1 -0.00115 0.00053 0.00101
Pt2 -0.00357 0.00229 -0.00042
Pt3 -0.00210 -0.00246 -0.00257
Pt4 0.00153 0.00030 0.00098
Pt5 -0.00205 0.00029 -0.00162
Pt6 -0.12383 0.00016 0.00141
Pt7 -0.00050 -0.00010 0.00129
Pt8 0.00422 -0.00207 -0.00038
Pt9 0.00060 0.00255 -0.00145
Pt10 0.00090 -0.00081 0.00135
Pt11 0.00222 -0.00063 -0.00218
Pt12 0.00015 -0.00045 0.00172

Pt6 moved by -0.01500 0.00000 0.00000; energy -255880.254533
Sr1 -0.00047 0.00002 0.00136
Sr2 0.00034 -0.00027 -0.00034
Sr3 0.00062 0.00008 0.00034
Sr4 -0.00044 0.00029 -0.00172
Nb1 0.00351 0.00119 0.00162
Nb2 0.00068 -0.00082 0.00040
Nb3 -0.00122 -0.00399 -0.00259
Nb4 -0.04187 -0.00076 0.00028
Nb5 -0.00895 -0.01362 0.00686
Nb6 -0.00203 -0.00177 0.00097
Nb7 0.00131 0.00300 -0.00149
Nb8 -0.00214 0.00413 0.00543
Nb9 -0.01029 0.01315 -0.00899
Nb10 -0.00308 0.00086 0.00008
Nb11 -0.00049 0.00025 0.00280
Nb12 0.00182 0.00126 -0.00102
Nb13 -0.01163 0.01244 -0.02056
Nb14 0.00021 0.00048 0.00058
Nb15 -0.01937 0.01734 0.02174
Nb16 0.00033 -0.00005 -0.00171
Nb17 -0.00014 -0.00287 -0.00186
Nb18 -0.00990 -0.01241 0.01997
Nb19 -0.02059 -0.01663 -0.02181
Nb20 0.00051 -0.00096 0.00033
Pt1 -0.00126 -0.00024 0.00141
Pt2 0.00415 0.00226 -0.00042
Pt3 0.00182 -0.00255 -0.00257
Pt4 0.00112 0.00110 0.00069
Pt5 0.00178 0.00022 -0.00147
Pt6 0.12383 0.00020 0.00177
Pt7 -0.00066 0.00069 0.00132
Pt8 -0.00436 -0.00212 -0.00060
Pt9 -0.00108 0.00264 -0.00152
Pt10 0.00032 -0.00158 0.00118
Pt11 -0.00257 -0.00060 -0.00211
Pt12 0.00020 -0.00033 0.00166

Pt6 moved by 0.00000 0.01500 0.00000; energy -255880.254677
Sr1 -0.00023 -0.00059 0.00118
Sr2 0.00016 -0.00051 0.00067
Sr3 0.00091 0.00069 -0.00121
Sr4 -0.00089 0.00021 -0.00156
Nb1 0.00226 -0.00041 -0.00006
Nb2 -0.00051 -0.00100 0.00051
Nb3 0.00703 0.00597 0.01376
Nb4 0.00053 -0.00018 -0.00097
Nb5 0.01528 0.01290 -0.01475
Nb6 -0.00239 -0.00056 0.00004
Nb7 0.00067 0.00325 -0.00127
Nb8 -0.00689 0.00612 0.01415
Nb9 -0.01537 0.01317 -0.01510
Nb10 -0.00003 0.00026 -0.00032
Nb11 -0.00176 0.00040 0.00302
Nb12 0.00029 -0.00039 -0.00192
Nb13 -0.00529 0.00336 -0.01091
Nb14 0.00038 0.00189 0.00129
Nb15 -0.01058 0.00634 0.01342
Nb16 0.00151 0.00061 0.00266
Nb17 -0.00057 -0.00251 -0.00132
Nb18 0.00501 0.00336 -0.01037
Nb19 0.01064 0.00627 0.01285
Nb20 0.00000 0.00153 0.00232
Pt1 -0.00128 -0.00004 0.00070
Pt2 0.00032 0.00657 -0.00340
Pt3 -0.00012 0.00214 0.00116
Pt4 0.00139 0.00078 0.00045
Pt5 -0.00012 -0.00301 -0.00273
Pt6 -0.00002 -0.13035 0.00322
Pt7 -0.00088 0.00032 0.00126
Pt8 -0.00007 0.00155 -0.00184
Pt9 -0.00024 0.00428 -0.00002
Pt10 0.00094 -0.00099 0.00145
Pt11 -0.00022 -0.00434 -0.00692
Pt12 0.00012 0.06292 0.00056

Pt6 moved by 0.00000 -0.01500 0.00000; energy -255880.254329
Sr1 -0.00052 0.00031 0.00039
Sr2 0.00046 0.00030 -0.00018
Sr3 0.00023 0.00000 0.00028
Sr4 -0.00020 -0.00021 -0.00027
Nb1 0.00319 0.00000 0.00242
Nb2 -0.00047 -0.00065 0.00029
Nb3 -0.00604 -0.00592 -0.01146
Nb4 0.00054 -0.00147 0.00140
Nb5 -0.01434 -0.01329 0.01328
Nb6 -0.00335 -0.00010 0.00266
Nb7 0.00061 0.00259 -0.00158
Nb8 0.00603 -0.00573 -0.01121
Nb9 0.01428 -0.01307 0.01308
Nb10 -0.00002 0.00134 0.00080
Nb11 0.00070 -0.00038 -0.00175
Nb12 0.00039 0.00291 -0.00011
Nb13 0.00353 -0.00334 0.01011
Nb14 0.00035 -0.00081 -0.00006
Nb15 0.01220 -0.00567 -0.01324
Nb16 -0.00102 -0.00025 -0.00189
Nb17 -0.00056 -0.00325 -0.00240
Nb18 -0.00365 -0.00314 0.01052
Nb19 -0.01223 -0.00581 -0.01404
Nb20 0.00002 -0.00331 -0.00155
Pt1 -0.00113 0.00036 0.00172
Pt2 0.00026 -0.00199 0.00252
Pt3 -0.00016 -0.00701 -0.00619
Pt4 0.00126 0.00065 0.00121
Pt5 -0.00015 0.00353 -0.00051
Pt6 0.00001 0.12734 -0.00011
Pt7 -0.00028 0.00026 0.00132
Pt8 -0.00007 -0.00577 0.00098
Pt9 -0.00024 0.00091 -0.00294
Pt10 0.00029 -0.00141 0.00103
Pt11 -0.00013 0.00315 0.00265
Pt12 0.00022 -0.06109 0.00284

Pt6 moved by 0.00152 0.00159 0.01484; energy -255880.254586
Sr1 0.00042 -0.00106 0.00076
Sr2 -0.00052 -0.00104 0.00031
Sr3 0.00144 0.00138 -0.00034
Sr4 -0.00141 0.00103 -0.00063
Nb1 0.00091 -0.00152 0.00138
Nb2 -0.00046 -0.00056 -0.00132
Nb3 0.00717 0.00964 0.00339
Nb4 0.00479 0.00105 0.00474
Nb5 -0.00355 -0.00798 -0.00062
Nb6 -0.00126 -0.00135 0.00131
Nb7 0.00044 0.00296 0.00093
Nb8 -0.00663 0.00899 0.00303
Nb9 0.00550 -0.01063 0.00079
Nb10 0.00028 -0.00047 0.02612
Nb11 -0.00139 -0.00003 0.00212
Nb12 0.00033 0.00245 -0.00009
Nb13 0.01757 -0.01765 0.01371
Nb14 0.00047 0.00083 -0.00057
Nb15 -0.01647 0.01347 0.01356
Nb16 0.00111 0.00028 0.00249
Nb17 -0.00079 -0.00205 -0.00318
Nb18 -0.01564 -0.01508 0.01045
Nb19 0.02078 0.01696 0.01749
Nb20 -0.00004 0.00095 0.00175
Pt1 -0.00117 -0.00017 0.00155
Pt2 -0.00002 0.00418 -0.00371
Pt3 -0.00039 -0.00010 -0.00421
Pt4 0.00148 0.00022 0.00110
Pt5 -0.00039 -0.00001 0.01333
Pt6 -0.01285 -0.01198 -0.11016
Pt7 -0.00044 0.00064 0.00154
Pt8 0.00034 -0.00140 0.00142
Pt9 -0.00018 0.00200 0.00321
Pt10 0.00041 -0.00105 0.00354
Pt11 0.00004 -0.00016 -0.00475
Pt12 0.00015 0.00728 -0.00043

Pt6 moved by -0.00152 -0.00159 -0.01484; energy -255880.254665
Sr1 -0.00115 0.00074 0.00080
Sr2 0.00113 0.00079 0.00016
Sr3 -0.00028 -0.00066 -0.00060
Sr4 0.00030 -0.00099 -0.00121
Nb1 0.00454 0.00116 0.00097
Nb2 -0.00051 -0.00105 0.00208
Nb3 -0.00585 -0.00959 -0.00082
Nb4 -0.00376 -0.00231 -0.00453
Nb5 0.00491 0.00755 -0.00122
Nb6 -0.00448 0.00074 0.00136
Nb7 0.00086 0.00288 -0.00379
Nb8 0.00544 -0.00849 0.00024
Nb9 -0.00693 0.01050 -0.00312
Nb10 -0.00037 0.00199 -0.02409
Nb11 0.00035 0.00002 -0.00084
Nb12 0.00037 0.00013 -0.00201
Nb13 -0.01965 0.01748 -0.01456
Nb14 0.00026 0.00009 0.00180
Nb15 0.01766 -0.01286 -0.01332
Nb16 -0.00066 0.00004 -0.00172
Nb17 -0.00033 -0.00367 -0.00058
Nb18 0.01716 0.01493 -0.01012
Nb19 -0.02161 -0.01626 -0.01826
Nb20 0.00004 -0.00272 -0.00111
Pt1 -0.00124 0.00050 0.00090
Pt2 0.00061 0.00043 0.00275
Pt3 0.00011 -0.00501 -0.00095
Pt4 0.00116 0.00121 0.00059
Pt5 0.00012 0.00051 -0.01746
Pt6 0.01269 0.01200 0.11288
Pt7 -0.00068 -0.00008 0.00108
Pt8 -0.00049 -0.00276 -0.00245
Pt9 -0.00030 0.00323 -0.00614
Pt10 0.00078 -0.00136 -0.00106
Pt11 -0.00040 -0.00121 0.00053
Pt12 0.00021 -0.00789 0.00383

Pt7 moved by 0.01500 0.00000 0.00000; energy -255880.254768
Sr1 0.00305 0.00281 -0.00322
Sr2 0.00320 -0.00289 0.00451
Sr3 0.00432 -0.00295 -0.00471
Sr4 0.00279 0.00321 0.00367
Nb1 0.00013 -0.00019 0.00111
Nb2 0.01624 0.01594 0.01425
Nb3 0.00070 0.00028 0.00188
Nb4 0.00103 -0.00053 0.00051
Nb5 0.00045 -0.00015 -0.00179
Nb6 0.00090 -0.00028 0.00057
Nb7 0.02097 -0.01736 -0.01753
Nb8 -0.00112 -0.00004 0.00159
Nb9 -0.00089 0.00005 -0.00157
Nb10 -0.00032 0.00195 0.00047
Nb11 -0.00201 -0.00007 -0.00164
Nb12 0.01714 -0.01546 0.01317
Nb13 -0.00112 -0.00041 -0.00008
Nb14 0.00085 0.00034 0.00083
Nb15 0.00100 0.00007 -0.00100
Nb16 0.00287 0.00026 0.00080
Nb17 0.01998 0.01743 -0.01843
Nb18 0.00060 0.00011 -0.00005
Nb19 -0.00070 -0.00002 -0.00144
Nb20 -0.00020 -0.00195 0.00062
Pt1 -0.00961 0.00013 0.00210
Pt2 -0.00121 0.00220 0.00006
Pt3 0.00030 -0.00344 -0.00185
Pt4 0.00147 0.00061 0.00151
Pt5 0.00036 0.00022 -0.00140
Pt6 0.00007 0.00051 0.00200
Pt7 -0.08765 0.00022 0.00381
Pt8 -0.00105 -0.00205 -0.00065
Pt9 0.00023 0.00351 -0.00076
Pt10 0.00563 -0.00115 0.00272
Pt11 0.00144 -0.00065 -0.00189
Pt12 0.00014 -0.00025 0.00183

Pt7 moved by -0.01500 0.00000 0.00000; energy -255880.254856
Sr1 -0.00394 -0.00322 0.00485
Sr2 -0.00242 0.00254 -0.00395
Sr3 -0.00330 0.00377 0.00384
Sr4 -0.00373 -0.00307 -0.00542
Nb1 0.00545 -0.00016 0.00116
Nb2 -0.01783 -0.01823 -0.01397
Nb3 0.00066 -0.00015 0.00097
Nb4 0.00004 -0.00081 -0.00020
Nb5 0.00118 -0.00016 -0.00031
Nb6 -0.00661 -0.00033 0.00214
Nb7 -0.01901 0.02239 0.01407
Nb8 -0.00011 0.00051 0.00191
Nb9 -0.00084 0.00013 -0.00113
Nb10 0.00028 -0.00014 -0.00018
Nb11 0.00105 0.00008 0.00311
Nb12 -0.01706 0.01862 -0.01566
Nb13 -0.00039 -0.00007 -0.00035
Nb14 -0.00012 0.00058 0.00028
Nb15 0.00079 0.00010 0.00095
Nb16 -0.00241 0.00009 -0.00019
Nb17 -0.02044 -0.02241 0.01406
Nb18 0.00052 -0.00040 0.00057
Nb19 -0.00109 -0.00003 0.00007
Nb20 0.00021 0.00012 0.00001
Pt1 0.00719 0.00018 0.00020
Pt2 0.00178 0.00234 -0.00108
Pt3 -0.00060 -0.00175 -0.00324
Pt4 0.00114 0.00082 0.00017
Pt5 -0.00063 0.00032 -0.00183
Pt6 -0.00009 0.00110 0.00170
Pt7 0.08687 0.00035 0.00106
Pt8 0.00092 -0.00209 -0.00023
Pt9 -0.00073 0.00180 -0.00225
Pt10 -0.00512 -0.00124 -0.00030
Pt11 -0.00179 -0.00072 -0.00229
Pt12 0.00019 -0.00085 0.00148

Pt7 moved by 0.00000 0.01500 0.00000; energy -255880.254902
Sr1 0.00327 0.00304 -0.00380
Sr2 -0.00233 0.00236 -0.00334
Sr3 -0.00335 0.00406 0.00429
Sr4 0.00230 0.00297 0.00280
Nb1 0.00278 0.00121 0.00116
Nb2 0.01741 0.01840 0.01880
Nb3 0.00096 0.00023 0.00129
Nb4 0.00063 -0.00027 0.00065
Nb5 0.00076 0.00001 -0.00109
Nb6 -0.00286 0.00033 0.00129
Nb7 -0.01698 0.02289 0.01502
Nb8 -0.00076 0.00005 0.00155
Nb9 -0.00093 -0.00004 -0.00125
Nb10 0.00048 0.00053 0.00009
Nb11 -0.00035 -0.00122 0.00088
Nb12 -0.01812 0.02118 -0.02015
Nb13 -0.00102 -0.00010 -0.00004
Nb14 0.00027 0.00076 -0.00004
Nb15 0.00095 0.00099 0.00020
Nb16 0.00023 -0.00187 0.00042
Nb17 0.01768 0.01783 -0.01910
Nb18 0.00079 -0.00023 0.00046
Nb19 -0.00097 0.00030 -0.00054
Nb20 -0.00046 -0.00127 0.00011
Pt1 -0.00125 -0.00175 0.00114
Pt2 0.00026 0.00024 -0.00073
Pt3 -0.00066 -0.00224 -0.00232
Pt4 0.00128 -0.00012 0.00075
Pt5 -0.00009 -0.00057 -0.00165
Pt6 -0.00041 0.00084 0.00227
Pt7 -0.00061 -0.07520 0.00283
Pt8 -0.00008 -0.00153 -0.00064
Pt9 0.00029 0.00299 -0.00180
Pt10 0.00059 -0.01529 0.00126
Pt11 -0.00019 0.00131 -0.00189
Pt12 0.00050 -0.00081 0.00111

Pt7 moved by 0.00000 -0.01500 0.00000; energy -255880.254899
Sr1 -0.00416 -0.00348 0.00546
Sr2 0.00309 -0.00273 0.00390
Sr3 0.00436 -0.00322 -0.00513
Sr4 -0.00326 -0.00281 -0.00456
Nb1 0.00273 -0.00157 0.00120
Nb2 -0.01901 -0.02076 -0.01863
Nb3 0.00040 -0.00010 0.00155
Nb4 0.00043 -0.00107 -0.00031
Nb5 0.00088 -0.00032 -0.00106
Nb6 -0.00295 -0.00094 0.00139
Nb7 0.01896 -0.01776 -0.01850
Nb8 -0.00049 0.00041 0.00190
Nb9 -0.00079 0.00022 -0.00138
Nb10 -0.00050 0.00128 0.00015
Nb11 -0.00057 0.00123 0.00063
Nb12 0.01820 -0.01793 0.01758
Nb13 -0.00047 -0.00037 -0.00042
Nb14 0.00045 0.00015 0.00117
Nb15 0.00087 -0.00081 -0.00021
Nb16 0.00014 0.00222 0.00030
Nb17 -0.01813 -0.02290 0.01473
Nb18 0.00032 -0.00005 0.00004
Nb19 -0.00085 -0.00035 -0.00086
Nb20 0.00051 -0.00056 0.00046
Pt1 -0.00121 0.00212 0.00120
Pt2 0.00031 0.00433 -0.00028
Pt3 0.00036 -0.00298 -0.00280
Pt4 0.00137 0.00155 0.00089
Pt5 -0.00018 0.00112 -0.00155
Pt6 0.00038 0.00078 0.00146
Pt7 -0.00049 0.07571 0.00213
Pt8 -0.00006 -0.00265 -0.00027
Pt9 -0.00080 0.00233 -0.00123
Pt10 0.00047 0.01289 0.00112
Pt11 -0.00016 -0.00269 -0.00227
Pt12 -0.00017 -0.00030 0.00222

Pt7 moved by 0.00152 0.00159 0.01484; energy -255880.254715
Sr1 -0.00166 -0.00080 0.00356
Sr2 0.00165 -0.00062 0.00275
Sr3 -0.00197 0.00223 0.00364
Sr4 0.00190 0.00157 0.00275
Nb1 0.00000 -0.00001 -0.00051
Nb2 0.02117 0.02140 0.02102
Nb3 0.00087 -0.00011 0.00114
Nb4 0.00076 -0.00054 0.00048
Nb5 0.00048 0.00000 -0.00271
Nb6 -0.00233 -0.00023 0.00393
Nb7 -0.01827 0.02454 0.01433
Nb8 -0.00125 -0.00011 0.00139
Nb9 -0.00037 0.00019 -0.00242
Nb10 0.00039 0.00093 0.00141
Nb11 0.00335 -0.00017 0.02137
Nb12 0.01869 -0.01722 0.01623
Nb13 -0.00018 0.00028 -0.00081
Nb14 0.00056 0.00034 0.00089
Nb15 0.00029 0.00001 -0.00203
Nb16 0.00146 -0.00002 0.00065
Nb17 -0.01622 -0.02069 0.01080
Nb18 -0.00010 0.00036 -0.00004
Nb19 -0.00083 -0.00013 -0.00103
Nb20 0.00037 -0.00105 0.00133
Pt1 -0.00253 -0.00005 -0.00341
Pt2 0.00025 0.00113 0.00830
Pt3 0.00044 -0.00268 -0.00037
Pt4 0.00099 0.00060 0.00454
Pt5 -0.00010 0.00007 -0.00131
Pt6 -0.00005 0.00076 0.00217
Pt7 -0.00785 -0.00712 -0.10430
Pt8 -0.00024 -0.00217 0.00016
Pt9 0.00045 0.00296 0.00042
Pt10 -0.00023 -0.00272 -0.00575
Pt11 -0.00009 -0.00051 -0.00044
Pt12 0.00018 -0.00041 0.00188

Pt7 moved by -0.00152 -0.00159 -0.01484; energy -255880.254601
Sr1 0.00073 0.00035 -0.00193
Sr2 -0.00084 0.00022 -0.00216
Sr3 0.00289 -0.00132 -0.00445
Sr4 -0.00275 -0.00132 -0.00441
Nb1 0.00555 -0.00036 0.00279
Nb2 -0.02320 -0.02426 -0.02093
Nb3 0.00051 0.00023 0.00173
Nb4 0.00032 -0.00080 -0.00019
Nb5 0.00110 -0.00031 0.00054
Nb6 -0.00327 -0.00041 -0.00112
Nb7 0.02025 -0.01944 -0.01763
Nb8 -0.00001 0.00057 0.00204
Nb9 -0.00143 -0.00001 -0.00014
Nb10 -0.00045 0.00088 -0.00118
Nb11 -0.00449 0.00021 -0.02133
Nb12 -0.01877 0.02061 -0.01863
Nb13 -0.00130 -0.00074 0.00034
Nb14 0.00017 0.00057 0.00024
Nb15 0.00158 0.00016 0.00217
Nb16 -0.00104 0.00039 0.00005
Nb17 0.01554 0.01541 -0.01481
Nb18 0.00119 -0.00062 0.00052
Nb19 -0.00096 0.00007 -0.00040
Nb20 -0.00034 -0.00077 -0.00077
Pt1 0.00017 0.00033 0.00562
Pt2 0.00032 0.00340 -0.00926
Pt3 -0.00072 -0.00251 -0.00476
Pt4 0.00165 0.00081 -0.00287
Pt5 -0.00017 0.00047 -0.00191
Pt6 0.00004 0.00087 0.00158
Pt7 0.00718 0.00818 0.11000
Pt8 0.00010 -0.00200 -0.00107
Pt9 -0.00095 0.00235 -0.00345
Pt10 0.00146 0.00036 0.00802
Pt11 -0.00026 -0.00086 -0.00370
Pt12 0.00017 -0.00072 0.00146

Pt8 moved by 0.01500 0.00000 0.00000; energy -255880.254965
Sr1 0.00455 -0.00504 0.00789
Sr2 0.00529 0.00501 -0.00694
Sr3 0.00385 0.00349 0.00372
Sr4 0.00266 -0.00331 -0.00505
Nb1 0.00276 -0.00008 0.00191
Nb2 -0.00046 -0.00052 0.00067
Nb3 0.02106 0.01675 0.01386
Nb4 -0.00082 -0.00084 0.00037
Nb5 -0.00072 -0.00089 0.00074
Nb6 -0.00283 -0.00040 0.00068
Nb7 0.00076 0.00273 -0.00179
Nb8 0.01921 -0.01590 -0.01056
Nb9 -0.00237 0.00078 -0.00318
Nb10 0.00087 0.00093 0.00017
Nb11 -0.00038 -0.00033 0.00109
Nb12 0.00070 0.00090 -0.00079
Nb13 0.01146 -0.01692 0.00796
Nb14 -0.00292 0.00050 0.00036
Nb15 -0.00009 -0.00001 -0.00121
Nb16 0.00044 0.00043 0.00009
Nb17 -0.00057 -0.00258 -0.00209
Nb18 0.01220 0.01571 -0.00762
Nb19 -0.00187 0.00012 0.00051
Nb20 0.00011 -0.00090 0.00033
Pt1 -0.00270 0.00017 0.00130
Pt2 -0.00747 0.00251 -0.00029
Pt3 -0.00003 -0.00261 -0.00251
Pt4 0.00172 0.00069 0.00086
Pt5 0.00072 0.00029 -0.00156
Pt6 0.00429 0.00078 0.00189
Pt7 -0.00156 0.00028 0.00120
Pt8 -0.06902 -0.00222 -0.00139
Pt9 -0.00066 0.00269 -0.00151
Pt10 0.00169 -0.00120 0.00126
Pt11 0.00382 -0.00057 -0.00205
Pt12 -0.00367 -0.00044 0.00170

Pt8 moved by -0.01500 0.00000 0.00000; energy -255880.254954
Sr1 -0.00538 0.00493 -0.00640
Sr2 -0.00459 -0.00505 0.00734
Sr3 -0.00276 -0.00294 -0.00467
Sr4 -0.00370 0.00318 0.00320
Nb1 0.00270 -0.00027 0.00047
Nb2 -0.00053 -0.00113 0.00011
Nb3 -0.01924 -0.01598 -0.01080
Nb4 0.00189 -0.00063 0.00030
Nb5 0.00227 0.00059 -0.00288
Nb6 -0.00291 -0.00021 0.00201
Nb7 0.00054 0.00311 -0.00112
Nb8 -0.02091 0.01700 0.01423
Nb9 0.00068 -0.00059 0.00049
Nb10 -0.00092 0.00092 0.00008
Nb11 -0.00066 0.00033 0.00025
Nb12 -0.00002 0.00160 -0.00120
Nb13 -0.01259 0.01571 -0.00825
Nb14 0.00365 0.00042 0.00061
Nb15 0.00190 0.00016 0.00111
Nb16 0.00003 -0.00010 0.00076
Nb17 -0.00053 -0.00318 -0.00167
Nb18 -0.01147 -0.01671 0.00827
Nb19 0.00009 -0.00019 -0.00199
Nb20 -0.00010 -0.00091 0.00029
Pt1 0.00028 0.00014 0.00118
Pt2 0.00805 0.00234 -0.00029
Pt3 -0.00025 -0.00258 -0.00251
Pt4 0.00093 0.00072 0.00081
Pt5 -0.00099 0.00024 -0.00153
Pt6 -0.00430 0.00079 0.00193
Pt7 0.00040 0.00030 0.00134
Pt8 0.06883 -0.00220 -0.00065
Pt9 0.00018 0.00259 -0.00146
Pt10 -0.00046 -0.00117 0.00117
Pt11 -0.00413 -0.00074 -0.00216
Pt12 0.00402 -0.00047 0.00163

Pt8 moved by 0.00000 0.01500 0.00000; energy -255880.254826
Sr1 -0.00475 0.00463 -0.00422
Sr2 0.00464 0.00481 -0.00483
Sr3 0.00437 0.00373 0.00526
Sr4 -0.00430 0.00326 0.00477
Nb1 0.00275 0.00013 0.00141
Nb2 -0.00023 -0.00071 -0.00026
Nb3 0.01785 0.01395 0.01029
Nb4 0.00050 -0.00040 0.00078
Nb5 0.00064 -0.00042 0.00056
Nb6 -0.00296 0.00004 0.00138
Nb7 0.00052 0.00329 -0.00216
Nb8 -0.01762 0.01393 0.01032
Nb9 -0.00075 -0.00023 0.00037
Nb10 -0.00002 0.00223 0.00039
Nb11 -0.00059 -0.00012 0.00060
Nb12 0.00034 0.00071 -0.00048
Nb13 -0.02011 0.01546 -0.01425
Nb14 0.00039 -0.00518 -0.00380
Nb15 0.00155 -0.00080 0.00083
Nb16 0.00015 0.00002 0.00015
Nb17 -0.00047 -0.00274 -0.00141
Nb18 0.01969 0.01512 -0.01341
Nb19 -0.00152 -0.00102 0.00024
Nb20 0.00004 -0.00212 0.00032
Pt1 -0.00121 -0.00179 0.00238
Pt2 0.00037 0.00804 0.00114
Pt3 -0.00016 -0.00210 -0.00223
Pt4 0.00132 -0.00045 0.00049
Pt5 -0.00017 0.00041 -0.00017
Pt6 0.00002 0.00436 0.00217
Pt7 -0.00056 0.00086 0.00117
Pt8 -0.00009 -0.07588 0.00526
Pt9 -0.00019 0.00315 -0.00174
Pt10 0.00055 0.00074 0.00093
Pt11 -0.00013 -0.00889 -0.00230
Pt12 0.00014 0.00396 0.00007

Pt8 moved by 0.00000 -0.01500 0.00000; energy -255880.255003
Sr1 0.00381 -0.00478 0.00569
Sr2 -0.00383 -0.00489 0.00522
Sr3 -0.00341 -0.00324 -0.00631
Sr4 0.00339 -0.00346 -0.00671
Nb1 0.00271 -0.00048 0.00094
Nb2 -0.00075 -0.00094 0.00106
Nb3 -0.01582 -0.01342 -0.00720
Nb4 0.00056 -0.00096 -0.00031
Nb5 0.00096 0.00015 -0.00263
Nb6 -0.00278 -0.00065 0.00127
Nb7 0.00078 0.00259 -0.00073
Nb8 0.01571 -0.01306 -0.00661
Nb9 -0.00099 0.00045 -0.00299
Nb10 -0.00002 -0.00041 -0.00011
Nb11 -0.00046 0.00013 0.00074
Nb12 0.00035 0.00179 -0.00154
Nb13 0.01928 -0.01662 0.01422
Nb14 0.00033 0.00608 0.00469
Nb15 0.00024 0.00095 -0.00087
Nb16 0.00031 0.00033 0.00067
Nb17 -0.00065 -0.00305 -0.00238
Nb18 -0.01925 -0.01608 0.01432
Nb19 -0.00024 0.00094 -0.00164
Nb20 -0.00003 0.00032 0.00027
Pt1 -0.00119 0.00211 0.00019
Pt2 0.00020 -0.00248 -0.00184
Pt3 -0.00012 -0.00306 -0.00279
Pt4 0.00133 0.00185 0.00114
Pt5 -0.00010 0.00011 -0.00291
Pt6 -0.00003 -0.00296 0.00158
Pt7 -0.00060 -0.00026 0.00146
Pt8 -0.00006 0.07117 -0.00765
Pt9 -0.00029 0.00214 -0.00125
Pt10 0.00067 -0.00315 0.00152
Pt11 -0.00022 0.00772 -0.00168
Pt12 0.00021 -0.00489 0.00317

Pt8 moved by 0.00152 0.00159 0.01484; energy -255880.254480
Sr1 0.00308 -0.00281 0.00517
Sr2 -0.00217 -0.00173 0.00317
Sr3 0.00274 0.00190 0.00254
Sr4 -0.00201 0.00077 0.00131
Nb1 0.00279 0.00014 0.00172
Nb2 -0.00008 -0.00071 -0.00011
Nb3 0.02143 0.02325 0.01729
Nb4 0.00040 -0.00073 -0.00035
Nb5 0.00026 -0.00095 0.00198
Nb6 -0.00300 -0.00001 0.00179
Nb7 0.00019 0.00238 -0.00257
Nb8 -0.01688 0.01972 0.01476
Nb9 -0.00056 -0.00055 0.00143
Nb10 0.00016 0.00148 0.00209
Nb11 -0.00084 -0.00066 0.00106
Nb12 0.00081 0.00146 -0.00248
Nb13 0.01406 -0.02021 0.01072
Nb14 0.00000 -0.00124 0.04429
Nb15 0.00022 0.00080 0.00048
Nb16 0.00045 -0.00048 0.00083
Nb17 -0.00103 -0.00228 -0.00233
Nb18 -0.01167 -0.01660 0.00934
Nb19 -0.00045 0.00067 0.00023
Nb20 0.00012 -0.00133 -0.00017
Pt1 -0.00148 0.00027 0.01063
Pt2 -0.00056 0.00136 -0.00498
Pt3 -0.00023 -0.00188 -0.00290
Pt4 0.00173 0.00066 0.00106
Pt5 -0.00005 -0.00023 0.00116
Pt6 0.00056 -0.00021 0.00383
Pt7 -0.00088 0.00017 0.00194
Pt8 -0.00756 -0.00360 -0.11506
Pt9 -0.00042 0.00283 -0.00291
Pt10 0.00086 -0.00113 0.00394
Pt11 0.00019 -0.00347 -0.00733
Pt12 -0.00020 0.00296 -0.00158

Pt8 moved by -0.00152 -0.00159 -0.01484; energy -255880.254757
Sr1 -0.00410 0.00279 -0.00375
Sr2 0.00298 0.00171 -0.00276
Sr3 -0.00182 -0.00149 -0.00361
Sr4 0.00109 -0.00099 -0.00322
Nb1 0.00267 -0.00050 0.00068
Nb2 -0.00091 -0.00089 0.00087
Nb3 -0.01891 -0.02203 -0.01395
Nb4 0.00064 -0.00067 0.00090
Nb5 0.00126 0.00056 -0.00418
Nb6 -0.00275 -0.00061 0.00086
Nb7 0.00112 0.00352 -0.00031
Nb8 0.01480 -0.01848 -0.01106
Nb9 -0.00112 0.00067 -0.00417
Nb10 -0.00020 0.00036 -0.00175
Nb11 -0.00021 0.00067 0.00026
Nb12 -0.00015 0.00103 0.00045
Nb13 -0.01505 0.01902 -0.01099
Nb14 0.00064 0.00192 -0.04092
Nb15 0.00153 -0.00057 -0.00058
Nb16 0.00002 0.00084 -0.00004
Nb17 -0.00007 -0.00352 -0.00143
Nb18 0.01243 0.01580 -0.00877
Nb19 -0.00126 -0.00066 -0.00167
Nb20 -0.00009 -0.00049 0.00082
Pt1 -0.00092 0.00005 -0.00814
Pt2 0.00110 0.00307 0.00437
Pt3 -0.00005 -0.00326 -0.00212
Pt4 0.00091 0.00075 0.00062
Pt5 -0.00022 0.00075 -0.00419
Pt6 -0.00054 0.00181 -0.00036
Pt7 -0.00027 0.00041 0.00067
Pt8 0.00719 -0.00080 0.11110
Pt9 -0.00007 0.00247 -0.00003
Pt10 0.00035 -0.00127 -0.00151
Pt11 -0.00054 0.00205 0.00314
Pt12 0.00053 -0.00404 0.00478

Pt9 moved by 0.01500 0.00000 0.00000; energy -255880.254453
Sr1 -0.00059 -0.00005 0.00078
Sr2 0.00011 -0.00020 0.00026
Sr3 0.00031 0.00024 -0.00044
Sr4 -0.00037 0.00008 -0.00092
Nb1 0.02607 0.01948 0.02518
Nb2 -0.00772 -0.00082 0.00035
Nb3 -0.00068 0.00116 -0.00113
Nb4 0.00321 -0.00065 0.00019
Nb5 0.01517 0.01252 -0.01773
Nb6 0.01981 -0.01932 -0.02173
Nb7 -0.00124 0.00289 -0.00156
Nb8 -0.00219 -0.00082 0.00436
Nb9 0.01309 -0.01229 0.01483
Nb10 0.00377 0.00099 0.00007
Nb11 0.00726 -0.00516 0.00793
Nb12 0.00312 0.00127 -0.00101
Nb13 -0.00180 -0.00085 0.00051
Nb14 0.00283 0.00043 0.00053
Nb15 0.00585 -0.00903 -0.00486
Nb16 0.00732 0.00509 -0.00642
Nb17 0.00130 -0.00291 -0.00193
Nb18 -0.00063 0.00044 -0.00046
Nb19 0.00362 0.00887 0.00393
Nb20 0.04384 -0.00102 0.00040
Pt1 -0.00114 -0.00014 0.00161
Pt2 0.00047 0.00224 -0.00047
Pt3 -0.00544 -0.00229 -0.00255
Pt4 0.00133 0.00095 0.00051
Pt5 -0.00084 0.00033 -0.00164
Pt6 0.00083 0.00078 0.00182
Pt7 -0.00010 0.00084 0.00191
Pt8 -0.00049 -0.00203 -0.00060
Pt9 -0.13552 0.00196 -0.00199
Pt10 0.00107 -0.00168 0.00067
Pt11 0.00012 -0.00077 -0.00201
Pt12 -0.00176 -0.00052 0.00163

Pt9 moved by -0.01500 0.00000 0.00000; energy -255880.254452
Sr1 -0.00018 -0.00024 0.00081
Sr2 0.00052 -0.00002 0.00024
Sr3 0.00081 0.00046 -0.00049
Sr4 -0.00071 -0.00007 -0.00090
Nb1 -0.01991 -0.01918 -0.02204
Nb2 0.00674 -0.00080 0.00042
Nb3 0.00208 -0.00104 0.00400
Nb4 -0.00214 -0.00067 0.00018
Nb5 -0.01318 -0.01247 0.01512
Nb6 -0.02625 0.01935 0.02519
Nb7 0.00253 0.00293 -0.00140
Nb8 0.00092 0.00128 -0.00086
Nb9 -0.01522 0.01283 -0.01799
Nb10 -0.00382 0.00088 0.00024
Nb11 -0.00764 0.00493 -0.00629
Nb12 -0.00244 0.00122 -0.00095
Nb13 0.00030 0.00035 -0.00098
Nb14 -0.00211 0.00046 0.00062
Nb15 -0.00360 0.00897 0.00452
Nb16 -0.00752 -0.00497 0.00756
Nb17 -0.00241 -0.00286 -0.00191
Nb18 0.00173 -0.00074 0.00095
Nb19 -0.00583 -0.00915 -0.00563
Nb20 -0.04383 -0.00107 0.00036
Pt1 -0.00126 0.00045 0.00085
Pt2 0.00010 0.00231 -0.00043
Pt3 0.00516 -0.00238 -0.00251
Pt4 0.00131 0.00046 0.00120
Pt5 0.00057 0.00021 -0.00159
Pt6 -0.00085 0.00078 0.00187
Pt7 -0.00107 -0.00025 0.00071
Pt8 0.00035 -0.00213 -0.00033
Pt9 0.13503 0.00200 -0.00185
Pt10 0.00017 -0.00070 0.00182
Pt11 -0.00047 -0.00059 -0.00219
Pt12 0.00211 -0.00053 0.00171

Pt9 moved by 0.00000 0.01500 0.00000; energy -255880.254822
Sr1 -0.00030 -0.00020 0.00106
Sr2 0.00020 -0.00031 0.00045
Sr3 0.00059 0.00012 -0.00024
Sr4 -0.00057 -0.00012 -0.00098
Nb1 0.01715 0.01370 0.02301
Nb2 -0.00047 -0.00306 -0.00118
Nb3 0.00008 0.00036 -0.00106
Nb4 0.00053 0.00026 -0.00300
Nb5 0.00884 0.00023 -0.00944
Nb6 -0.01723 0.01357 0.02306
Nb7 0.00061 0.00021 0.00239
Nb8 0.00002 0.00054 -0.00071
Nb9 -0.00889 0.00055 -0.00960
Nb10 0.00001 0.00606 -0.00141
Nb11 -0.01305 0.01284 -0.01438
Nb12 0.00040 0.00026 0.00058
Nb13 -0.00061 -0.00057 0.00064
Nb14 0.00037 0.00278 0.00000
Nb15 -0.01416 0.00983 0.01608
Nb16 0.01271 0.01294 -0.01471
Nb17 -0.00060 -0.00498 -0.00044
Nb18 0.00044 -0.00041 0.00118
Nb19 0.01414 0.00968 0.01543
Nb20 0.00004 -0.00046 -0.00002
Pt1 -0.00113 -0.00024 0.00085
Pt2 0.00031 0.00280 -0.00121
Pt3 -0.00013 0.04749 -0.00548
Pt4 0.00124 0.00048 0.00063
Pt5 -0.00017 -0.00080 -0.00094
Pt6 -0.00005 0.00251 0.00109
Pt7 0.00031 0.00063 0.00149
Pt8 -0.00002 -0.00157 -0.00032
Pt9 -0.00026 -0.12793 -0.02217
Pt10 -0.00031 -0.00077 0.00149
Pt11 -0.00017 -0.00038 -0.00159
Pt12 0.00016 0.00397 -0.00058

Pt9 moved by 0.00000 -0.01500 0.00000; energy -255880.254145
Sr1 -0.00046 -0.00008 0.00052
Sr2 0.00043 0.00012 0.00006
Sr3 0.00053 0.00055 -0.00069
Sr4 -0.00050 0.00011 -0.00084
Nb1 -0.01118 -0.01338 -0.02023
Nb2 -0.00051 0.00163 0.00208
Nb3 0.00144 -0.00020 0.00394
Nb4 0.00054 -0.00147 0.00336
Nb5 -0.00699 -0.00012 0.00698
Nb6 0.01098 -0.01351 -0.01994
Nb7 0.00068 0.00562 -0.00526
Nb8 -0.00141 -0.00004 0.00421
Nb9 0.00690 0.00006 0.00660
Nb10 -0.00006 -0.00407 0.00172
Nb11 0.01271 -0.01315 0.01646
Nb12 0.00028 0.00209 -0.00231
Nb13 -0.00087 0.00006 -0.00113
Nb14 0.00035 -0.00202 0.00117
Nb15 0.01684 -0.00962 -0.01709
Nb16 -0.01293 -0.01291 0.01629
Nb17 -0.00052 -0.00082 -0.00328
Nb18 0.00064 0.00009 -0.00071
Nb19 -0.01678 -0.00969 -0.01781
Nb20 -0.00002 -0.00147 0.00050
Pt1 -0.00129 0.00056 0.00155
Pt2 0.00027 0.00173 0.00031
Pt3 -0.00014 -0.04931 0.00069
Pt4 0.00140 0.00095 0.00101
Pt5 -0.00010 0.00136 -0.00226
Pt6 0.00004 -0.00085 0.00269
Pt7 -0.00140 -0.00004 0.00111
Pt8 -0.00012 -0.00257 -0.00057
Pt9 -0.00022 0.12808 0.01866
Pt10 0.00148 -0.00161 0.00098
Pt11 -0.00018 -0.00102 -0.00265
Pt12 0.00018 -0.00509 0.00389

Pt9 moved by 0.00152 0.00159 0.01484; energy -255880.254427
Sr1 -0.00042 -0.00010 0.00045
Sr2 0.00028 -0.00012 0.00029
Sr3 0.00037 0.00021 -0.00029
Sr4 -0.00036 -0.00005 -0.00140
Nb1 0.02793 0.02051 0.03071
Nb2 -0.00127 0.00157 0.00071
Nb3 0.00153 0.00091 0.00370
Nb4 0.00079 -0.00005 -0.00114
Nb5 -0.01232 -0.01146 0.00828
Nb6 -0.02323 0.01638 0.02583
Nb7 0.00053 0.00278 -0.00513
Nb8 -0.00168 0.00087 0.00446
Nb9 0.01508 -0.01366 0.01131
Nb10 0.00039 0.00330 -0.00188
Nb11 0.00545 -0.00683 0.01041
Nb12 0.00066 0.00176 0.00322
Nb13 -0.00145 -0.00114 0.00176
Nb14 0.00060 0.00220 0.02353
Nb15 -0.00553 0.01084 0.00472
Nb16 -0.00425 -0.00560 0.00873
Nb17 -0.00030 -0.00387 0.00036
Nb18 0.00101 -0.00094 0.00202
Nb19 0.00647 0.01251 0.00498
Nb20 0.00444 -0.00120 0.00511
Pt1 -0.00068 -0.00008 0.00306
Pt2 0.00028 0.00200 -0.00092
Pt3 -0.00068 0.00586 -0.00890
Pt4 0.00082 0.00050 0.00232
Pt5 -0.00021 0.00004 -0.00111
Pt6 0.00011 0.00239 0.00621
Pt7 0.00031 0.00010 0.00329
Pt8 -0.00013 -0.00226 -0.00189
Pt9 -0.01417 -0.03171 -0.14316
Pt10 -0.00020 -0.00144 0.00295
Pt11 -0.00017 -0.00054 -0.00213
Pt12 0.00000 -0.00368 -0.00045

Pt9 moved by -0.00152 -0.00159 -0.01484; energy -255880.254322
Sr1 -0.00035 -0.00018 0.00113
Sr2 0.00035 -0.00010 0.00018
Sr3 0.00076 0.00047 -0.00066
Sr4 -0.00072 0.00007 -0.00042
Nb1 -0.02127 -0.01998 -0.02746
Nb2 0.00027 -0.00318 0.00009
Nb3 -0.00012 -0.00083 -0.00082
Nb4 0.00029 -0.00124 0.00153
Nb5 0.01421 0.01145 -0.01073
Nb6 0.01663 -0.01639 -0.02258
Nb7 0.00076 0.00317 0.00233
Nb8 0.00042 -0.00046 -0.00097
Nb9 -0.01730 0.01432 -0.01450
Nb10 -0.00044 -0.00161 0.00202
Nb11 -0.00602 0.00656 -0.00859
Nb12 0.00003 0.00070 -0.00395
Nb13 -0.00012 0.00069 -0.00216
Nb14 0.00013 -0.00142 -0.02419
Nb15 0.00776 -0.01097 -0.00520
Nb16 0.00434 0.00580 -0.00751
Nb17 -0.00080 -0.00190 -0.00409
Nb18 0.00019 0.00069 -0.00146
Nb19 -0.00873 -0.01305 -0.00691
Nb20 -0.00444 -0.00077 -0.00450
Pt1 -0.00174 0.00039 -0.00062
Pt2 0.00028 0.00257 0.00001
Pt3 0.00039 -0.01056 0.00384
Pt4 0.00183 0.00091 -0.00062
Pt5 -0.00006 0.00048 -0.00212
Pt6 -0.00013 -0.00086 -0.00265
Pt7 -0.00144 0.00047 -0.00065
Pt8 -0.00001 -0.00189 0.00093
Pt9 0.01348 0.03578 0.13998
Pt10 0.00139 -0.00097 -0.00044
Pt11 -0.00018 -0.00083 -0.00209
Pt12 0.00035 0.00267 0.00386

Pt10 moved by 0.01500 0.00000 0.00000; energy -255880.254855
Sr1 0.00337 -0.00361 0.00504
Sr2 0.00330 0.00295 -0.00416
Sr3 0.00462 0.00391 0.00395
Sr4 0.00276 -0.00318 -0.00556
Nb1 0.00656 -0.00015 0.00196
Nb2 0.01662 -0.01791 -0.01365
Nb3 0.00015 -0.00019 0.00139
Nb4 0.00116 -0.00080 -0.00019
Nb5 0.00077 -0.00010 -0.00095
Nb6 -0.00568 -0.00038 0.00134
Nb7 0.02008 0.02223 0.01380
Nb8 -0.00063 0.00043 0.00154
Nb9 -0.00135 0.00004 -0.00050
Nb10 -0.00044 -0.00021 -0.00027
Nb11 0.00220 -0.00007 0.00014
Nb12 0.01777 0.01856 -0.01562
Nb13 -0.00073 -0.00011 -0.00007
Nb14 0.00114 0.00058 0.00022
Nb15 0.00106 0.00010 0.00062
Nb16 -0.00127 0.00027 0.00295
Nb17 0.01952 -0.02249 0.01422
Nb18 0.00029 -0.00025 0.00025
Nb19 -0.00091 -0.00006 0.00047
Nb20 -0.00020 0.00017 -0.00005
Pt1 -0.00105 0.00026 0.00047
Pt2 0.00067 0.00239 -0.00025
Pt3 0.00026 -0.00173 -0.00318
Pt4 -0.00709 0.00069 -0.00019
Pt5 -0.00159 0.00030 -0.00241
Pt6 0.00029 0.00113 0.00159
Pt7 0.00515 0.00036 -0.00014
Pt8 0.00100 -0.00214 -0.00030
Pt9 0.00021 0.00176 -0.00225
Pt10 -0.08724 -0.00116 0.00060
Pt11 -0.00116 -0.00076 -0.00228
Pt12 0.00037 -0.00084 0.00147

Pt10 moved by -0.01500 0.00000 0.00000; energy -255880.254764
Sr1 -0.00404 0.00320 -0.00340
Sr2 -0.00280 -0.00330 0.00472
Sr3 -0.00338 -0.00309 -0.00482
Sr4 -0.00398 0.00331 0.00381
Nb1 -0.00112 -0.00020 0.00042
Nb2 -0.01700 0.01563 0.01394
Nb3 0.00122 0.00033 0.00150
Nb4 -0.00009 -0.00054 0.00050
Nb5 0.00082 -0.00022 -0.00120
Nb6 -0.00019 -0.00023 0.00126
Nb7 -0.01947 -0.01719 -0.01725
Nb8 -0.00060 0.00004 0.00194
Nb9 -0.00042 0.00014 -0.00215
Nb10 0.00039 0.00202 0.00055
Nb11 -0.00324 0.00009 0.00098
Nb12 -0.01650 -0.01540 0.01314
Nb13 -0.00079 -0.00038 -0.00036
Nb14 -0.00041 0.00034 0.00088
Nb15 0.00077 0.00008 -0.00063
Nb16 0.00166 0.00009 -0.00198
Nb17 -0.02131 0.01752 -0.01859
Nb18 0.00083 -0.00004 0.00027
Nb19 -0.00083 0.00001 -0.00189
Nb20 0.00021 -0.00199 0.00067
Pt1 -0.00132 0.00005 0.00196
Pt2 -0.00010 0.00216 -0.00065
Pt3 -0.00053 -0.00346 -0.00190
Pt4 0.00974 0.00074 0.00175
Pt5 0.00133 0.00024 -0.00090
Pt6 -0.00030 0.00048 0.00210
Pt7 -0.00560 0.00024 0.00269
Pt8 -0.00115 -0.00202 -0.00060
Pt9 -0.00068 0.00355 -0.00075
Pt10 0.08812 -0.00128 0.00408
Pt11 0.00080 -0.00062 -0.00190
Pt12 -0.00001 -0.00027 0.00183

Pt10 moved by 0.00000 0.01500 0.00000; energy -255880.254870
Sr1 -0.00445 0.00382 -0.00430
Sr2 0.00342 0.00312 -0.00381
Sr3 0.00476 0.00437 0.00435
Sr4 -0.00368 0.00329 0.00290
Nb1 0.00278 0.00036 0.00105
Nb2 -0.01820 0.01831 0.01870
Nb3 0.00050 -0.00036 0.00130
Nb4 0.00046 -0.00027 0.00060
Nb5 0.00085 -0.00035 -0.00097
Nb6 -0.00299 0.00109 0.00137
Nb7 0.01823 0.02289 0.01478
Nb8 -0.00053 0.00019 0.00162
Nb9 -0.00090 0.00015 -0.00134
Nb10 -0.00057 0.00045 0.00014
Nb11 -0.00053 -0.00206 0.00048
Nb12 0.01873 0.02133 -0.02006
Nb13 -0.00071 -0.00070 -0.00001
Nb14 0.00051 0.00084 0.00000
Nb15 0.00089 0.00051 0.00004
Nb16 0.00010 -0.00112 0.00062
Nb17 -0.01908 0.01799 -0.01886
Nb18 0.00049 -0.00023 0.00044
Nb19 -0.00082 0.00083 -0.00055
Nb20 0.00052 -0.00132 0.00018
Pt1 -0.00119 -0.00062 0.00114
Pt2 0.00029 0.00120 -0.00038
Pt3 0.00039 -0.00213 -0.00239
Pt4 0.00142 -0.00113 0.00066
Pt5 -0.00015 -0.00170 -0.00151
Pt6 0.00038 0.00102 0.00194
Pt7 -0.00045 -0.01378 0.00122
Pt8 -0.00008 -0.00014 -0.00058
Pt9 -0.00072 0.00308 -0.00174
Pt10 0.00065 -0.07827 0.00370
Pt11 -0.00016 -0.00017 -0.00205
Pt12 -0.00014 -0.00048 0.00131

Pt10 moved by 0.00000 -0.01500 0.00000; energy -255880.254908
Sr1 0.00382 -0.00427 0.00598
Sr2 -0.00292 -0.00350 0.00438
Sr3 -0.00349 -0.00353 -0.00519
Sr4 0.00247 -0.00313 -0.00465
Nb1 0.00275 -0.00072 0.00130
Nb2 0.01785 -0.02066 -0.01851
Nb3 0.00087 0.00050 0.00155
Nb4 0.00061 -0.00107 -0.00026
Nb5 0.00073 0.00004 -0.00112
Nb6 -0.00280 -0.00171 0.00130
Nb7 -0.01763 -0.01775 -0.01825
Nb8 -0.00069 0.00028 0.00185
Nb9 -0.00087 0.00003 -0.00136
Nb10 0.00048 0.00136 0.00010
Nb11 -0.00042 0.00206 0.00073
Nb12 -0.01745 -0.01809 0.01752
Nb13 -0.00081 0.00022 -0.00044
Nb14 0.00022 0.00007 0.00112
Nb15 0.00096 -0.00033 -0.00007
Nb16 0.00025 0.00147 0.00038
Nb17 0.01727 -0.02306 0.01451
Nb18 0.00062 -0.00005 0.00005
Nb19 -0.00094 -0.00088 -0.00082
Nb20 -0.00054 -0.00051 0.00038
Pt1 -0.00122 0.00094 0.00125
Pt2 0.00029 0.00335 -0.00048
Pt3 -0.00066 -0.00308 -0.00271
Pt4 0.00127 0.00266 0.00092
Pt5 -0.00012 0.00226 -0.00179
Pt6 -0.00039 0.00060 0.00175
Pt7 -0.00054 0.01439 0.00132
Pt8 -0.00005 -0.00402 -0.00030
Pt9 0.00026 0.00224 -0.00128
Pt10 0.00053 0.07575 0.00102
Pt11 -0.00020 -0.00122 -0.00217
Pt12 0.00050 -0.00063 0.00200

Pt10 moved by 0.00152 0.00159 0.01484; energy -255880.254749
Sr1 0.00128 -0.00161 0.00469
Sr2 0.00000 -0.00014 0.00208
Sr3 0.00352 0.00271 0.00473
Sr4 -0.00186 0.00071 0.00202
Nb1 0.00292 -0.00015 0.00400
Nb2 -0.01837 0.01743 0.01781
Nb3 0.00139 0.00022 0.00083
Nb4 0.00043 -0.00057 0.00046
Nb5 0.00050 -0.00010 -0.00184
Nb6 -0.00076 -0.00023 -0.00019
Nb7 0.02315 0.02787 0.01692
Nb8 -0.00088 0.00056 0.00120
Nb9 -0.00097 0.00017 -0.00262
Nb10 -0.00048 0.00060 0.00141
Nb11 -0.00119 -0.00013 0.00115
Nb12 -0.01454 -0.01363 0.01347
Nb13 -0.00008 -0.00063 -0.00052
Nb14 0.00028 0.00046 0.00114
Nb15 0.00124 0.00012 -0.00007
Nb16 -0.00406 0.00010 0.02184
Nb17 0.01917 -0.02441 0.01392
Nb18 -0.00009 -0.00051 -0.00037
Nb19 -0.00068 0.00005 -0.00226
Nb20 -0.00036 -0.00084 0.00144
Pt1 -0.00086 0.00010 0.00481
Pt2 0.00033 0.00256 -0.00007
Pt3 -0.00069 -0.00264 -0.00086
Pt4 0.00100 0.00057 -0.00415
Pt5 -0.00037 -0.00041 0.00414
Pt6 0.00014 0.00108 0.00414
Pt7 0.00145 -0.00110 -0.00597
Pt8 0.00009 -0.00217 0.00231
Pt9 -0.00081 0.00286 0.00011
Pt10 -0.00980 -0.00780 -0.10614
Pt11 -0.00030 -0.00056 -0.00140
Pt12 0.00026 -0.00053 0.00181

Pt10 moved by -0.00152 -0.00159 -0.01484; energy -255880.254538
Sr1 -0.00186 0.00112 -0.00300
Sr2 0.00051 -0.00022 -0.00153
Sr3 -0.00213 -0.00175 -0.00546
Sr4 0.00060 -0.00052 -0.00373
Nb1 0.00235 -0.00022 -0.00151
Nb2 0.01816 -0.01994 -0.01748
Nb3 -0.00003 -0.00009 0.00198
Nb4 0.00063 -0.00076 -0.00012
Nb5 0.00117 -0.00021 -0.00018
Nb6 -0.00506 -0.00040 0.00281
Nb7 -0.02284 -0.02309 -0.02047
Nb8 -0.00034 -0.00009 0.00228
Nb9 -0.00076 0.00000 -0.00010
Nb10 0.00044 0.00122 -0.00119
Nb11 0.00015 0.00016 0.00008
Nb12 0.01575 0.01674 -0.01568
Nb13 -0.00144 0.00014 0.00004
Nb14 0.00044 0.00045 -0.00001
Nb15 0.00057 0.00005 0.00000
Nb16 0.00467 0.00028 -0.02234
Nb17 -0.02099 0.01942 -0.01815
Nb18 0.00121 0.00022 0.00084
Nb19 -0.00117 -0.00011 0.00102
Nb20 0.00038 -0.00099 -0.00088
Pt1 -0.00156 0.00021 -0.00239
Pt2 0.00025 0.00199 -0.00083
Pt3 0.00041 -0.00255 -0.00425
Pt4 0.00166 0.00081 0.00561
Pt5 0.00008 0.00093 -0.00739
Pt6 -0.00016 0.00056 -0.00038
Pt7 -0.00264 0.00173 0.00841
Pt8 -0.00022 -0.00198 -0.00320
Pt9 0.00034 0.00244 -0.00314
Pt10 0.01145 0.00585 0.11158
Pt11 -0.00006 -0.00081 -0.00278
Pt12 0.00008 -0.00059 0.00154

Pt11 moved by 0.01500 0.00000 0.00000; energy -255880.254832
Sr1 0.00295 0.00273 -0.00304
Sr2 0.00346 -0.00283 0.00400
Sr3 0.00397 -0.00240 -0.00445
Sr4 0.00266 0.00254 0.00296
Nb1 0.00288 -0.00033 0.00089
Nb2 -0.00033 -0.00098 0.00019
Nb3 0.01389 -0.01438 -0.01044
Nb4 0.00619 -0.00068 0.00032
Nb5 0.00188 0.00027 -0.00299
Nb6 -0.00280 -0.00018 0.00179
Nb7 0.00058 0.00306 -0.00131
Nb8 0.01305 0.01527 0.01400
Nb9 0.00024 -0.00027 0.00064
Nb10 -0.00111 0.00088 0.00011
Nb11 -0.00029 -0.00013 0.00037
Nb12 0.00001 0.00141 -0.00118
Nb13 0.01748 0.01791 -0.01333
Nb14 0.00194 0.00044 0.00065
Nb15 0.00192 -0.00029 -0.00006
Nb16 0.00035 0.00038 0.00066
Nb17 -0.00060 -0.00303 -0.00179
Nb18 0.01938 -0.01898 0.01378
Nb19 0.00021 0.00030 -0.00070
Nb20 -0.00053 -0.00089 0.00031
Pt1 -0.00066 0.00012 0.00115
Pt2 0.00110 0.00220 -0.00041
Pt3 -0.00085 -0.00258 -0.00258
Pt4 0.00001 0.00072 0.00096
Pt5 -0.00745 0.00023 -0.00154
Pt6 0.00239 0.00079 0.00183
Pt7 0.00103 0.00028 0.00121
Pt8 0.00389 -0.00201 -0.00040
Pt9 0.00005 0.00264 -0.00151
Pt10 -0.00036 -0.00117 0.00121
Pt11 -0.08470 -0.00045 -0.00291
Pt12 -0.00180 -0.00058 0.00163

Pt11 moved by -0.01500 0.00000 0.00000; energy -255880.254834
Sr1 -0.00355 -0.00282 0.00452
Sr2 -0.00300 0.00279 -0.00362
Sr3 -0.00268 0.00290 0.00344
Sr4 -0.00391 -0.00271 -0.00488
Nb1 0.00256 -0.00001 0.00147
Nb2 -0.00063 -0.00065 0.00053
Nb3 -0.01304 0.01511 0.01378
Nb4 -0.00512 -0.00068 0.00022
Nb5 -0.00031 -0.00053 0.00090
Nb6 -0.00293 -0.00042 0.00090
Nb7 0.00070 0.00279 -0.00158
Nb8 -0.01376 -0.01419 -0.01004
Nb9 -0.00194 0.00050 -0.00329
Nb10 0.00106 0.00094 0.00018
Nb11 -0.00072 0.00014 0.00095
Nb12 0.00068 0.00110 -0.00083
Nb13 -0.01958 -0.01927 0.01343
Nb14 -0.00121 0.00051 0.00060
Nb15 -0.00016 0.00040 0.00002
Nb16 0.00009 -0.00002 0.00014
Nb17 -0.00053 -0.00274 -0.00204
Nb18 -0.01766 0.01783 -0.01272
Nb19 -0.00193 -0.00043 -0.00072
Nb20 0.00054 -0.00095 0.00038
Pt1 -0.00174 0.00017 0.00131
Pt2 -0.00053 0.00237 -0.00046
Pt3 0.00057 -0.00257 -0.00247
Pt4 0.00263 0.00069 0.00091
Pt5 0.00717 0.00026 -0.00158
Pt6 -0.00240 0.00087 0.00186
Pt7 -0.00220 0.00031 0.00137
Pt8 -0.00407 -0.00211 -0.00032
Pt9 -0.00054 0.00263 -0.00146
Pt10 0.00160 -0.00121 0.00125
Pt11 0.08439 -0.00043 -0.00367
Pt12 0.00215 -0.00056 0.00155

Pt11 moved by 0.00000 0.01500 0.00000; energy -255880.254884
Sr1 0.00306 0.00338 -0.00364
Sr2 -0.00308 0.00356 -0.00420
Sr3 -0.00244 0.00316 0.00366
Sr4 0.00239 0.00289 0.00307
Nb1 0.00280 -0.00010 0.00128
Nb2 -0.00057 -0.00076 -0.00004
Nb3 -0.01824 0.02010 0.01600
Nb4 0.00051 0.00346 -0.00217
Nb5 0.00168 -0.00023 0.00113
Nb6 -0.00297 -0.00030 0.00149
Nb7 0.00078 0.00261 -0.00193
Nb8 0.01823 0.02011 0.01619
Nb9 -0.00168 0.00002 0.00085
Nb10 -0.00005 0.00113 0.00021
Nb11 -0.00037 -0.00001 0.00098
Nb12 0.00048 0.00106 -0.00130
Nb13 0.01884 0.02036 -0.01535
Nb14 0.00032 0.00088 0.00007
Nb15 0.00136 0.00088 -0.00113
Nb16 0.00014 0.00024 0.00066
Nb17 -0.00075 -0.00240 -0.00139
Nb18 -0.01889 0.02034 -0.01468
Nb19 -0.00132 0.00082 -0.00186
Nb20 0.00000 -0.00259 -0.00009
Pt1 -0.00116 -0.00074 0.00121
Pt2 0.00026 0.00241 0.00003
Pt3 -0.00013 -0.00362 -0.00247
Pt4 0.00130 -0.00112 0.00136
Pt5 -0.00012 -0.00062 -0.00256
Pt6 -0.00003 -0.00295 0.00273
Pt7 -0.00055 0.00229 0.00125
Pt8 0.00001 -0.01046 -0.00225
Pt9 -0.00033 0.00296 -0.00136
Pt10 0.00054 -0.00067 0.00133
Pt11 -0.00018 -0.08218 0.00152
Pt12 0.00017 -0.00391 0.00139

Pt11 moved by 0.00000 -0.01500 0.00000; energy -255880.254822
Sr1 -0.00365 -0.00349 0.00510
Sr2 0.00355 -0.00360 0.00458
Sr3 0.00375 -0.00264 -0.00468
Sr4 -0.00365 -0.00307 -0.00499
Nb1 0.00266 -0.00026 0.00105
Nb2 -0.00039 -0.00086 0.00080
Nb3 0.01893 -0.01937 -0.01270
Nb4 0.00056 -0.00481 0.00273
Nb5 -0.00009 -0.00008 -0.00321
Nb6 -0.00277 -0.00031 0.00119
Nb7 0.00050 0.00323 -0.00098
Nb8 -0.01878 -0.01905 -0.01228
Nb9 -0.00005 0.00017 -0.00348
Nb10 -0.00001 0.00070 0.00007
Nb11 -0.00065 0.00002 0.00034
Nb12 0.00021 0.00143 -0.00070
Nb13 -0.02123 -0.02149 0.01549
Nb14 0.00040 0.00002 0.00115
Nb15 0.00040 -0.00072 0.00111
Nb16 0.00032 0.00012 0.00015
Nb17 -0.00039 -0.00337 -0.00243
Nb18 0.02089 -0.02127 0.01577
Nb19 -0.00041 -0.00090 0.00047
Nb20 0.00002 0.00074 0.00075
Pt1 -0.00124 0.00104 0.00118
Pt2 0.00032 0.00213 -0.00090
Pt3 -0.00015 -0.00150 -0.00253
Pt4 0.00134 0.00253 0.00048
Pt5 -0.00016 0.00109 -0.00068
Pt6 0.00001 0.00454 0.00086
Pt7 -0.00062 -0.00171 0.00133
Pt8 -0.00015 0.00615 0.00157
Pt9 -0.00015 0.00231 -0.00160
Pt10 0.00069 -0.00172 0.00118
Pt11 -0.00017 0.08131 -0.00798
Pt12 0.00018 0.00269 0.00181

Pt11 moved by 0.00152 0.00159 0.01484; energy -255880.254828
Sr1 -0.00257 -0.00238 0.00442
Sr2 0.00314 -0.00284 0.00472
Sr3 -0.00233 0.00299 0.00355
Sr4 0.00296 0.00314 0.00397
Nb1 0.00238 -0.00043 0.00093
Nb2 -0.00079 -0.00152 0.00003
Nb3 -0.01695 0.01667 0.01615
Nb4 0.00104 -0.00091 0.00525
Nb5 -0.00088 0.00212 0.00144
Nb6 -0.00254 -0.00053 0.00120
Nb7 0.00106 0.00231 -0.00121
Nb8 0.01983 0.01982 0.01897
Nb9 0.00095 0.00227 0.00154
Nb10 -0.00015 0.00011 0.00007
Nb11 -0.00073 0.00027 0.00034
Nb12 0.00013 0.00159 -0.00166
Nb13 -0.01223 -0.01232 0.01129
Nb14 0.00048 -0.00039 0.00099
Nb15 0.00047 -0.00046 0.00047
Nb16 0.00050 0.00052 0.00028
Nb17 -0.00026 -0.00212 -0.00248
Nb18 0.01585 -0.01608 0.01455
Nb19 -0.00029 -0.00049 -0.00035
Nb20 -0.00005 -0.00085 -0.00196
Pt1 -0.00110 -0.00001 0.00150
Pt2 0.00034 0.00093 0.00223
Pt3 -0.00012 -0.00345 -0.00210
Pt4 0.00092 0.00037 0.00712
Pt5 -0.00094 0.00109 -0.00533
Pt6 0.00021 -0.00441 -0.00013
Pt7 -0.00021 0.00068 0.00286
Pt8 0.00040 -0.00327 -0.00568
Pt9 -0.00014 0.00320 -0.00157
Pt10 0.00032 -0.00108 0.00195
Pt11 -0.00863 -0.00475 -0.10094
Pt12 -0.00008 0.00021 0.01757

Pt11 moved by -0.00152 -0.00159 -0.01484; energy -255880.254642
Sr1 0.00196 0.00226 -0.00289
Sr2 -0.00271 0.00283 -0.00433
Sr3 0.00368 -0.00251 -0.00456
Sr4 -0.00431 -0.00340 -0.00595
Nb1 0.00309 0.00007 0.00142
Nb2 -0.00015 -0.00008 0.00073
Nb3 0.01764 -0.01598 -0.01287
Nb4 0.00006 -0.00045 -0.00508
Nb5 0.00244 -0.00240 -0.00351
Nb6 -0.00321 -0.00008 0.00154
Nb7 0.00019 0.00356 -0.00168
Nb8 -0.02013 -0.01851 -0.01485
Nb9 -0.00263 -0.00206 -0.00414
Nb10 0.00009 0.00169 0.00029
Nb11 -0.00027 -0.00025 0.00095
Nb12 0.00058 0.00091 -0.00032
Nb13 0.01028 0.01145 -0.01156
Nb14 0.00027 0.00134 0.00032
Nb15 0.00131 0.00068 -0.00050
Nb16 -0.00008 -0.00015 0.00048
Nb17 -0.00090 -0.00367 -0.00130
Nb18 -0.01404 0.01512 -0.01373
Nb19 -0.00146 0.00049 -0.00105
Nb20 0.00007 -0.00101 0.00259
Pt1 -0.00130 0.00031 0.00094
Pt2 0.00022 0.00359 -0.00299
Pt3 -0.00017 -0.00174 -0.00299
Pt4 0.00173 0.00104 -0.00541
Pt5 0.00065 -0.00049 0.00233
Pt6 -0.00020 0.00586 0.00394
Pt7 -0.00095 -0.00012 -0.00030
Pt8 -0.00053 -0.00090 0.00515
Pt9 -0.00036 0.00209 -0.00142
Pt10 0.00091 -0.00131 0.00053
Pt11 0.00781 0.00316 0.09348
Pt12 0.00042 -0.00136 -0.01326

Pt12 moved by 0.01500 0.00000 0.00000; energy -255880.254523
Sr1 -0.00033 0.00005 0.00022
Sr2 0.00024 -0.00025 0.00081
Sr3 0.00055 0.00004 -0.00126
Sr4 -0.00065 0.00027 -0.00013
Nb1 0.00185 0.00130 0.00069
Nb2 -0.00202 -0.00085 0.00030
Nb3 0.00217 -0.00376 0.00514
Nb4 0.00070 -0.00074 0.00016
Nb5 0.01023 -0.01318 -0.00865
Nb6 -0.00357 -0.00178 0.00170
Nb7 0.00025 0.00292 -0.00135
Nb8 0.00118 0.00420 -0.00216
Nb9 0.00897 0.01355 0.00659
Nb10 -0.00054 0.00092 0.00017
Nb11 -0.00068 0.00020 -0.00147
Nb12 -0.00086 0.00123 -0.00105
Nb13 0.00969 0.01199 0.01946
Nb14 0.04277 0.00056 0.00063
Nb15 0.02059 0.01672 -0.02112
Nb16 0.00019 -0.00007 0.00248
Nb17 -0.00119 -0.00289 -0.00181
Nb18 0.01151 -0.01274 -0.02001
Nb19 0.01933 -0.01720 0.02110
Nb20 0.00309 -0.00086 0.00032
Pt1 -0.00104 -0.00027 0.00096
Pt2 0.00461 0.00230 -0.00046
Pt3 0.00078 -0.00252 -0.00249
Pt4 0.00170 0.00115 0.00102
Pt5 0.00223 0.00015 -0.00160
Pt6 -0.00003 0.00059 0.00187
Pt7 -0.00060 0.00064 0.00128
Pt8 -0.00392 -0.00212 -0.00041
Pt9 -0.00218 0.00255 -0.00151
Pt10 0.00080 -0.00151 0.00135
Pt11 -0.00215 -0.00067 -0.00208
Pt12 -0.12366 0.00008 0.00131

Pt12 moved by -0.01500 0.00000 0.00000; energy -255880.254547
Sr1 -0.00041 -0.00030 0.00136
Sr2 0.00037 0.00006 -0.00032
Sr3 0.00061 0.00060 0.00033
Sr4 -0.00045 -0.00030 -0.00171
Nb1 0.00348 -0.00164 0.00171
Nb2 0.00105 -0.00085 0.00036
Nb3 -0.00118 0.00397 -0.00256
Nb4 0.00037 -0.00075 0.00031
Nb5 -0.00908 0.01327 0.00688
Nb6 -0.00204 0.00117 0.00103
Nb7 0.00102 0.00286 -0.00156
Nb8 -0.00203 -0.00365 0.00537
Nb9 -0.01027 -0.01297 -0.00890
Nb10 0.00049 0.00093 0.00005
Nb11 -0.00045 -0.00018 0.00280
Nb12 0.00154 0.00130 -0.00102
Nb13 -0.01166 -0.01283 -0.02055
Nb14 -0.04205 0.00063 0.00064
Nb15 -0.01932 -0.01714 0.02178
Nb16 0.00036 0.00044 -0.00166
Nb17 0.00006 -0.00291 -0.00195
Nb18 -0.00993 0.01210 0.01987
Nb19 -0.02057 0.01656 -0.02180
Nb20 -0.00307 -0.00086 0.00032
Pt1 -0.00137 0.00058 0.00146
Pt2 -0.00403 0.00227 -0.00050
Pt3 -0.00106 -0.00255 -0.00256
Pt4 0.00095 0.00027 0.00070
Pt5 -0.00250 0.00025 -0.00170
Pt6 0.00002 0.00069 0.00192
Pt7 -0.00055 -0.00004 0.00133
Pt8 0.00378 -0.00206 -0.00046
Pt9 0.00169 0.00257 -0.00156
Pt10 0.00042 -0.00087 0.00114
Pt11 0.00180 -0.00067 -0.00199
Pt12 0.12401 0.00006 0.00145

Pt12 moved by 0.00000 0.01500 0.00000; energy -255880.254328
Sr1 -0.00053 -0.00055 0.00052
Sr2 0.00049 -0.00059 -0.00019
Sr3 0.00023 0.00058 0.00018
Sr4 -0.00020 0.00035 -0.00028
Nb1 0.00325 -0.00034 0.00242
Nb2 -0.00043 -0.00253 0.00120
Nb3 -0.00603 0.00598 -0.01150
Nb4 0.00058 0.00069 -0.00043
Nb5 -0.01430 0.01292 0.01327
Nb6 -0.00337 -0.00051 0.00264
Nb7 0.00056 0.00314 -0.00201
Nb8 0.00605 0.00614 -0.01120
Nb9 0.01423 0.01323 0.01303
Nb10 -0.00001 0.00325 -0.00177
Nb11 0.00072 0.00041 -0.00174
Nb12 0.00034 0.00112 -0.00105
Nb13 0.00348 0.00283 0.01008
Nb14 0.00038 0.00132 0.00185
Nb15 0.01221 0.00577 -0.01334
Nb16 -0.00102 0.00057 -0.00186
Nb17 -0.00055 -0.00241 -0.00185
Nb18 -0.00368 0.00293 0.01056
Nb19 -0.01225 0.00565 -0.01402
Nb20 0.00001 -0.00128 0.00104
Pt1 -0.00116 0.00016 0.00152
Pt2 0.00027 0.00584 0.00098
Pt3 -0.00010 -0.00086 -0.00392
Pt4 0.00127 0.00095 0.00092
Pt5 -0.00010 -0.00356 0.00311
Pt6 -0.00006 0.06134 0.00295
Pt7 -0.00028 0.00005 0.00145
Pt8 -0.00005 0.00232 0.00261
Pt9 -0.00024 0.00702 -0.00516
Pt10 0.00033 -0.00111 0.00128
Pt11 -0.00019 -0.00398 -0.00096
Pt12 0.00019 -0.12684 -0.00032

Pt12 moved by 0.00000 -0.01500 0.00000; energy -255880.254683
Sr1 -0.00022 0.00027 0.00105
Sr2 0.00014 0.00037 0.00067
Sr3 0.00091 0.00010 -0.00111
Sr4 -0.00089 -0.00036 -0.00154
Nb1 0.00221 0.00004 -0.00005
Nb2 -0.00055 0.00088 -0.00046
Nb3 0.00703 -0.00575 0.01381
Nb4 0.00049 -0.00219 0.00088
Nb5 0.01525 -0.01317 -0.01475
Nb6 -0.00236 -0.00006 0.00006
Nb7 0.00072 0.00268 -0.00081
Nb8 -0.00692 -0.00557 0.01413
Nb9 -0.01532 -0.01298 -0.01506
Nb10 -0.00005 -0.00149 0.00222
Nb11 -0.00178 -0.00040 0.00301
Nb12 0.00035 0.00141 -0.00092
Nb13 -0.00524 -0.00382 -0.01089
Nb14 0.00035 -0.00010 -0.00063
Nb15 -0.01059 -0.00609 0.01352
Nb16 0.00151 -0.00022 0.00263
Nb17 -0.00058 -0.00337 -0.00191
Nb18 0.00505 -0.00372 -0.01041
Nb19 0.01066 -0.00620 0.01283
Nb20 0.00001 -0.00034 -0.00022
Pt1 -0.00125 0.00013 0.00089
Pt2 0.00031 -0.00124 -0.00181
Pt3 -0.00018 -0.00421 -0.00111
Pt4 0.00138 0.00044 0.00075
Pt5 -0.00018 0.00392 -0.00640
Pt6 0.00005 -0.06267 0.00086
Pt7 -0.00088 0.00056 0.00115
Pt8 -0.00009 -0.00652 -0.00351
Pt9 -0.00024 -0.00203 0.00221
Pt10 0.00090 -0.00126 0.00118
Pt11 -0.00017 0.00262 -0.00326
Pt12 0.00016 0.13037 0.00303

Pt12 moved by 0.00152 0.00159 0.01484; energy -255880.254520
Sr1 0.00044 0.00077 0.00063
Sr2 -0.00048 0.00052 0.00021
Sr3 0.00137 -0.00070 -0.00014
Sr4 -0.00131 -0.00077 -0.00044
Nb1 0.00111 0.00116 0.00150
Nb2 -0.00051 -0.00215 0.00154
Nb3 0.00563 -0.00814 0.00085
Nb4 0.00051 -0.00081 -0.00116
Nb5 -0.00662 0.01057 0.00234
Nb6 -0.00139 0.00073 0.00186
Nb7 0.00041 0.00240 -0.00289
Nb8 -0.00542 -0.00724 0.00047
Nb9 0.00870 0.01374 0.00361
Nb10 -0.00015 -0.00040 0.00133
Nb11 -0.00109 0.00004 0.00177
Nb12 0.00029 0.00077 -0.00277
Nb13 0.01828 0.01768 0.01602
Nb14 0.00465 -0.00112 0.00543
Nb15 -0.01389 -0.01195 0.01062
Nb16 0.00073 0.00022 0.00165
Nb17 -0.00074 -0.00312 0.00040
Nb18 -0.01646 0.01541 0.01253
Nb19 0.01816 -0.01563 0.01441
Nb20 0.00038 0.00029 0.02654
Pt1 -0.00124 0.00058 0.00165
Pt2 0.00088 0.00248 0.00170
Pt3 -0.00008 -0.00140 0.00190
Pt4 0.00146 0.00149 0.00340
Pt5 0.00007 -0.00095 -0.00322
Pt6 0.00002 0.00597 0.00000
Pt7 -0.00035 -0.00024 0.00158
Pt8 -0.00041 -0.00318 -0.00320
Pt9 -0.00048 0.00086 -0.00386
Pt10 0.00040 -0.00154 0.00145
Pt11 -0.00033 -0.00119 0.01298
Pt12 -0.01253 -0.01515 -0.11070

Pt12 moved by -0.00152 -0.00159 -0.01484; energy -255880.254715
Sr1 -0.00117 -0.00100 0.00092
Sr2 0.00108 -0.00070 0.00027
Sr3 -0.00020 0.00133 -0.00078
Sr4 0.00019 0.00073 -0.00138
Nb1 0.00433 -0.00152 0.00084
Nb2 -0.00045 0.00046 -0.00087
Nb3 -0.00423 0.00825 0.00175
Nb4 0.00056 -0.00053 0.00164
Nb5 0.00782 -0.01059 -0.00409
Nb6 -0.00434 -0.00134 0.00083
Nb7 0.00087 0.00340 0.00002
Nb8 0.00417 0.00758 0.00281
Nb9 -0.00996 -0.01303 -0.00580
Nb10 0.00009 0.00217 -0.00105
Nb11 0.00001 0.00001 -0.00047
Nb12 0.00040 0.00172 0.00076
Nb13 -0.02059 -0.01859 -0.01709
Nb14 -0.00396 0.00198 -0.00444
Nb15 0.01538 0.01184 -0.01060
Nb16 -0.00025 0.00016 -0.00088
Nb17 -0.00038 -0.00267 -0.00417
Nb18 0.01817 -0.01590 -0.01238
Nb19 -0.01934 0.01501 -0.01546
Nb20 -0.00040 -0.00190 -0.02408
Pt1 -0.00117 -0.00029 0.00079
Pt2 -0.00031 0.00199 -0.00276
Pt3 -0.00020 -0.00369 -0.00689
Pt4 0.00119 -0.00012 -0.00169
Pt5 -0.00034 0.00150 -0.00004
Pt6 -0.00002 -0.00490 0.00381
Pt7 -0.00076 0.00084 0.00104
Pt8 0.00029 -0.00104 0.00219
Pt9 -0.00001 0.00433 0.00075
Pt10 0.00078 -0.00082 0.00104
Pt11 -0.00002 -0.00008 -0.01813
Pt12 0.01278 0.01539 0.11361
```

The force constants are Φ(iα, jβ) = −ΔF(jβ)/Δu(iα), with the forces at rest taken off. In the first cell the force on Sr1 changes by -0.08535 eV/Å along its shift, so its spring that way is 0.08535/0.015 = 5.690 eV/Å² from this one sense. The two senses are averaged, and symmetry supplies the other atoms.

An exact Φ is symmetric, and each row sums to zero over the atoms, since moving the whole crystal costs nothing. The raw one is asymmetric by 0.0001 eV/Å² in root mean square and 0.00088 at most, and its sums miss zero by up to 0.0002. Both faults were taken out. That repair, weighted by the masses and applied to a mode's eigenvector, measures the mode's noise, which is taken as no less than the root-mean-square asymmetry divided by the mode's mean mass, weighted by the squared displacements. For the lowest mode its size is 3.8e-06 eV/Å²/amu, which is worth 521.47 × √3.8e-06 = 1.0 cm⁻¹. A mode whose frequency is under its own noise can't be told from zero.

Each site's own block of Φ gives the springs that hold it when all other atoms stand still, and the frequencies at which it would rattle alone:

| Site | Atoms | Principal springs (eV/Å²) | Lone frequencies (cm⁻¹) |
| --- | --- | --- | --- |
| Sr1 | 1 | 4.11 4.85 5.77 | 113 123 134 |
| Sr2 | 1 | 4.03 4.74 5.67 | 112 121 133 |
| Sr3 | 1 | 4.14 4.68 5.50 | 113 121 131 |
| Sr4 | 1 | 4.03 4.58 5.39 | 112 119 129 |
| Nb1 | 1 | 12.15 12.42 16.01 | 189 191 216 |
| Nb2 | 1 | 8.34 11.71 12.84 | 156 185 194 |
| Nb3 | 1 | 8.18 10.43 10.72 | 155 175 177 |
| Nb4 | 1 | 12.14 12.60 13.98 | 188 192 202 |
| Nb5 | 1 | 9.93 10.58 11.21 | 171 176 181 |
| Nb6 | 1 | 12.16 12.42 16.00 | 189 191 216 |
| Nb7 | 1 | 9.15 12.91 13.30 | 164 194 197 |
| Nb8 | 1 | 8.16 10.41 10.72 | 155 175 177 |
| Nb9 | 1 | 9.95 10.58 11.21 | 171 176 181 |
| Nb10 | 1 | 12.16 12.93 13.36 | 189 195 198 |
| Nb11 | 1 | 10.46 11.55 11.66 | 175 184 185 |
| Nb12 | 1 | 8.59 11.76 13.08 | 159 186 196 |
| Nb13 | 1 | 8.75 10.24 12.69 | 160 173 193 |
| Nb14 | 1 | 12.13 12.60 14.00 | 188 192 202 |
| Nb15 | 1 | 9.65 10.79 11.93 | 168 178 187 |
| Nb16 | 1 | 10.47 11.55 11.65 | 175 184 185 |
| Nb17 | 1 | 9.35 12.98 13.53 | 165 195 199 |
| Nb18 | 1 | 8.74 10.21 12.67 | 160 173 193 |
| Nb19 | 1 | 9.66 10.79 11.93 | 168 178 187 |
| Nb20 | 1 | 12.14 12.99 13.32 | 189 195 197 |
| Pt1 | 1 | 4.84 5.41 7.61 | 82 87 103 |
| Pt2 | 1 | 4.62 4.85 7.75 | 80 82 104 |
| Pt3 | 1 | 7.51 9.04 10.36 | 102 112 120 |
| Pt4 | 1 | 4.94 5.44 7.71 | 83 87 104 |
| Pt5 | 1 | 5.37 5.67 6.68 | 87 89 97 |
| Pt6 | 1 | 7.51 8.26 8.60 | 102 107 109 |
| Pt7 | 1 | 5.03 5.81 7.24 | 84 90 100 |
| Pt8 | 1 | 4.59 4.84 7.73 | 80 82 104 |
| Pt9 | 1 | 7.54 9.02 10.39 | 102 112 120 |
| Pt10 | 1 | 5.13 5.84 7.35 | 85 90 101 |
| Pt11 | 1 | 5.37 5.64 6.67 | 86 89 96 |
| Pt12 | 1 | 7.53 8.26 8.59 | 102 107 109 |

### The modes

Dividing Φ by the square roots of the two masses gives the dynamical matrix, whose eigenvalues are the squared frequencies. Three are the crystal's rigid translations, which leaves 105 optical modes. The matrix was first split by the point group's representations, so that each mode has a label however close two frequencies lie. By symmetry the optical modes are 105A, allowed in both Raman and infrared spectra.

For the highest mode the eigenvalue is 0.2491 eV/Å²/amu, and 521.47 × √0.2491 = 260.3 cm⁻¹. The number of atoms that take part is the inverse of the sum of the squares of their shares of the kinetic energy.

| Mode | cm⁻¹ | THz | Symmetry | Allowed in | Atoms taking part | Kinetic energy and motion |
| --- | --- | --- | --- | --- | --- | --- |
| 1 | 36.8 | 1.10 | A | Raman and infrared | 17.5 | Pt 63%, Nb 36% |
| 2 | 39.8 | 1.19 | A | Raman and infrared | 18.1 | Pt 65%, Nb 34% |
| 3 | 45.3 | 1.36 | A | Raman and infrared | 8.1 | Pt 73%, Nb 23% |
| 4 | 49.0 | 1.47 | A | Raman and infrared | 19.6 | Pt 54%, Nb 28%, Sr 18% |
| 5 | 50.3 | 1.51 | A | Raman and infrared | 17.4 | Pt 61%, Nb 23%, Sr 16% |
| 6 | 54.1 | 1.62 | A | Raman and infrared | 8.2 | Sr 51%, Pt 45% |
| 7 | 54.9 | 1.65 | A | Raman and infrared | 8.5 | Pt 88% |
| 8 | 57.5 | 1.72 | A | Raman and infrared | 6.7 | Pt 87% |
| 9 | 59.0 | 1.77 | A | Raman and infrared | 9.3 | Pt 53%, Sr 41% |
| 10 | 61.1 | 1.83 | A | Raman and infrared | 9.2 | Pt 75%, Nb 16% |
| 11 | 64.4 | 1.93 | A | Raman and infrared | 5.5 | Sr 83% |
| 12 | 65.2 | 1.95 | A | Raman and infrared | 5.5 | Pt 81%, Nb 17% |
| 13 | 66.7 | 2.00 | A | Raman and infrared | 11.7 | Pt 75% |
| 14 | 69.5 | 2.08 | A | Raman and infrared | 5.7 | Pt 77%, Nb 19% |
| 15 | 71.3 | 2.14 | A | Raman and infrared | 8.7 | Pt 89% |
| 16 | 76.6 | 2.30 | A | Raman and infrared | 5.2 | Pt 99% |
| 17 | 78.6 | 2.36 | A | Raman and infrared | 4.0 | Pt 95% |
| 18 | 79.1 | 2.37 | A | Raman and infrared | 13.9 | Pt 59%, Sr 27% |
| 19 | 80.0 | 2.40 | A | Raman and infrared | 10.3 | Pt 82% |
| 20 | 80.5 | 2.41 | A | Raman and infrared | 13.6 | Pt 58%, Sr 30% |
| 21 | 80.9 | 2.43 | A | Raman and infrared | 8.7 | Pt 85% |
| 22 | 82.5 | 2.47 | A | Raman and infrared | 4.6 | Pt 97% |
| 23 | 83.5 | 2.50 | A | Raman and infrared | 15.2 | Pt 62%, Sr 24% |
| 24 | 83.9 | 2.51 | A | Raman and infrared | 13.0 | Pt 51%, Sr 40% |
| 25 | 86.4 | 2.59 | A | Raman and infrared | 4.4 | Pt 88% |
| 26 | 87.2 | 2.61 | A | Raman and infrared | 7.7 | Pt 89% |
| 27 | 89.3 | 2.68 | A | Raman and infrared | 6.2 | Sr 77% |
| 28 | 89.5 | 2.68 | A | Raman and infrared | 6.8 | Pt 85% |
| 29 | 91.0 | 2.73 | A | Raman and infrared | 7.6 | Pt 87% |
| 30 | 92.2 | 2.76 | A | Raman and infrared | 3.9 | Pt 93% |
| 31 | 92.6 | 2.77 | A | Raman and infrared | 5.6 | Pt 90% |
| 32 | 93.9 | 2.81 | A | Raman and infrared | 9.5 | Pt 86% |
| 33 | 97.1 | 2.91 | A | Raman and infrared | 4.3 | Pt 88% |
| 34 | 97.6 | 2.93 | A | Raman and infrared | 7.8 | Pt 90% |
| 35 | 98.4 | 2.95 | A | Raman and infrared | 5.3 | Pt 88% |
| 36 | 101.0 | 3.03 | A | Raman and infrared | 8.1 | Pt 79%, Nb 19% |
| 37 | 105.8 | 3.17 | A | Raman and infrared | 6.6 | Sr 74%, Nb 20% |
| 38 | 108.1 | 3.24 | A | Raman and infrared | 9.2 | Pt 58%, Nb 40% |
| 39 | 108.9 | 3.27 | A | Raman and infrared | 9.2 | Sr 57%, Pt 26%, Nb 17% |
| 40 | 112.9 | 3.38 | A | Raman and infrared | 4.1 | Pt 81%, Nb 15% |
| 41 | 117.3 | 3.52 | A | Raman and infrared | 12.2 | Nb 70%, Pt 29% |
| 42 | 121.7 | 3.65 | A | Raman and infrared | 5.9 | Pt 66%, Sr 18%, Nb 16% |
| 43 | 123.5 | 3.70 | A | Raman and infrared | 17.8 | Nb 69%, Pt 31% |
| 44 | 124.3 | 3.73 | A | Raman and infrared | 11.3 | Nb 69%, Pt 30% |
| 45 | 130.3 | 3.91 | A | Raman and infrared | 9.3 | Sr 60%, Pt 35% |
| 46 | 133.0 | 3.99 | A | Raman and infrared | 13.4 | Nb 89% |
| 47 | 134.8 | 4.04 | A | Raman and infrared | 19.1 | Nb 60%, Pt 25%, Sr 15% |
| 48 | 138.9 | 4.16 | A | Raman and infrared | 8.4 | Nb 96% |
| 49 | 141.9 | 4.25 | A | Raman and infrared | 9.2 | Nb 93% |
| 50 | 142.1 | 4.26 | A | Raman and infrared | 8.9 | Nb 68%, Pt 29% |
| 51 | 143.4 | 4.30 | A | Raman and infrared | 13.8 | Nb 79%, Pt 18% |
| 52 | 146.2 | 4.38 | A | Raman and infrared | 12.2 | Nb 96% |
| 53 | 147.6 | 4.42 | A | Raman and infrared | 11.8 | Nb 86% |
| 54 | 148.4 | 4.45 | A | Raman and infrared | 11.1 | Nb 81%, Pt 18% |
| 55 | 150.7 | 4.52 | A | Raman and infrared | 4.4 | Sr 95% |
| 56 | 153.3 | 4.60 | A | Raman and infrared | 11.9 | Nb 99% |
| 57 | 154.0 | 4.62 | A | Raman and infrared | 6.0 | Nb 73%, Pt 22% |
| 58 | 154.5 | 4.63 | A | Raman and infrared | 9.3 | Nb 89% |
| 59 | 155.2 | 4.65 | A | Raman and infrared | 7.3 | Nb 73%, Pt 22% |
| 60 | 157.1 | 4.71 | A | Raman and infrared | 12.0 | Nb 97% |
| 61 | 158.4 | 4.75 | A | Raman and infrared | 10.0 | Nb 98% |
| 62 | 159.7 | 4.79 | A | Raman and infrared | 7.1 | Nb 88% |
| 63 | 162.2 | 4.86 | A | Raman and infrared | 13.5 | Nb 89% |
| 64 | 163.9 | 4.91 | A | Raman and infrared | 7.8 | Nb 92% |
| 65 | 164.9 | 4.94 | A | Raman and infrared | 4.8 | Sr 91% |
| 66 | 166.0 | 4.98 | A | Raman and infrared | 15.5 | Nb 70%, Pt 17% |
| 67 | 167.1 | 5.01 | A | Raman and infrared | 23.2 | Nb 63%, Sr 20%, Pt 17% |
| 68 | 167.8 | 5.03 | A | Raman and infrared | 6.6 | Sr 74%, Nb 20% |
| 69 | 171.1 | 5.13 | A | Raman and infrared | 8.4 | Nb 97% |
| 70 | 173.1 | 5.19 | A | Raman and infrared | 10.3 | Nb 97% |
| 71 | 173.8 | 5.21 | A | Raman and infrared | 15.5 | Nb 96% |
| 72 | 174.2 | 5.22 | A | Raman and infrared | 14.1 | Nb 94% |
| 73 | 176.3 | 5.29 | A | Raman and infrared | 10.0 | Nb 93% |
| 74 | 177.1 | 5.31 | A | Raman and infrared | 4.3 | Sr 95% |
| 75 | 182.7 | 5.48 | A | Raman and infrared | 16.1 | Nb 90% |
| 76 | 188.3 | 5.64 | A | Raman and infrared | 7.4 | Nb 93% |
| 77 | 189.2 | 5.67 | A | Raman and infrared | 9.5 | Nb 94% |
| 78 | 192.4 | 5.77 | A | Raman and infrared | 11.0 | Nb 93% |
| 79 | 192.7 | 5.78 | A | Raman and infrared | 10.5 | Nb 95% |
| 80 | 194.5 | 5.83 | A | Raman and infrared | 7.7 | Nb 93% |
| 81 | 195.7 | 5.87 | A | Raman and infrared | 9.7 | Nb 92% |
| 82 | 196.7 | 5.90 | A | Raman and infrared | 8.6 | Nb 99% |
| 83 | 201.5 | 6.04 | A | Raman and infrared | 17.7 | Nb 93% |
| 84 | 201.8 | 6.05 | A | Raman and infrared | 12.7 | Nb 92% |
| 85 | 206.0 | 6.18 | A | Raman and infrared | 13.6 | Nb 89% |
| 86 | 207.9 | 6.23 | A | Raman and infrared | 7.5 | Nb 89% |
| 87 | 208.2 | 6.24 | A | Raman and infrared | 14.7 | Nb 94% |
| 88 | 212.9 | 6.38 | A | Raman and infrared | 11.8 | Nb 93% |
| 89 | 215.8 | 6.47 | A | Raman and infrared | 9.2 | Nb 98% |
| 90 | 217.8 | 6.53 | A | Raman and infrared | 13.8 | Nb 94% |
| 91 | 221.2 | 6.63 | A | Raman and infrared | 10.4 | Nb 94% |
| 92 | 221.6 | 6.64 | A | Raman and infrared | 8.5 | Nb 96% |
| 93 | 224.4 | 6.73 | A | Raman and infrared | 9.6 | Nb 99% |
| 94 | 228.1 | 6.84 | A | Raman and infrared | 8.0 | Nb 99% |
| 95 | 228.8 | 6.86 | A | Raman and infrared | 6.3 | Nb 94% |
| 96 | 231.5 | 6.94 | A | Raman and infrared | 11.3 | Nb 96% |
| 97 | 233.5 | 7.00 | A | Raman and infrared | 13.0 | Nb 97% |
| 98 | 235.8 | 7.07 | A | Raman and infrared | 10.8 | Nb 98% |
| 99 | 237.1 | 7.11 | A | Raman and infrared | 13.1 | Nb 98% |
| 100 | 238.6 | 7.15 | A | Raman and infrared | 6.9 | Nb 98% |
| 101 | 242.7 | 7.27 | A | Raman and infrared | 11.7 | Nb 99% |
| 102 | 244.2 | 7.32 | A | Raman and infrared | 7.7 | Nb 97% |
| 103 | 246.1 | 7.38 | A | Raman and infrared | 10.6 | Nb 97% |
| 104 | 254.6 | 7.63 | A | Raman and infrared | 5.9 | Nb 96% |
| 105 | 260.3 | 7.80 | A | Raman and infrared | 4.7 | Nb 96% |

The eigenvectors of the lowest and highest modes follow, weighted by mass and of unit length, with one partner of any degenerate set:

| Atom | 37 cm⁻¹ (A) | 40 cm⁻¹ (A) | 45 cm⁻¹ (A) | 255 cm⁻¹ (A) | 260 cm⁻¹ (A) |
| --- | --- | --- | --- | --- | --- |
| Sr1 | 0.072 0.000 0.021 | 0.001 0.014 -0.003 | 0.012 -0.062 -0.080 | 0.019 0.000 0.001 | -0.001 -0.009 0.005 |
| Sr2 | 0.073 -0.001 -0.023 | 0.001 -0.054 0.006 | 0.005 -0.095 -0.050 | -0.019 0.000 0.000 | 0.001 -0.008 0.007 |
| Sr3 | 0.008 -0.001 0.020 | 0.000 0.023 0.003 | -0.001 -0.059 0.080 | 0.018 0.000 0.000 | -0.001 0.009 0.004 |
| Sr4 | 0.008 -0.001 -0.019 | 0.000 -0.046 -0.005 | 0.002 -0.091 0.050 | -0.019 0.000 -0.001 | 0.002 0.008 0.007 |
| Nb1 | -0.126 0.001 0.013 | 0.001 0.123 0.000 | -0.001 0.070 0.002 | 0.029 -0.011 0.204 | 0.444 -0.006 0.328 |
| Nb2 | -0.152 0.002 -0.003 | 0.001 0.185 0.007 | 0.008 -0.020 0.236 | 0.416 0.000 0.002 | 0.002 -0.172 -0.014 |
| Nb3 | 0.206 -0.002 0.036 | -0.001 -0.174 0.000 | -0.008 -0.005 0.033 | -0.005 0.000 0.017 | 0.021 0.001 0.019 |
| Nb4 | 0.076 0.000 0.000 | -0.001 -0.103 -0.006 | -0.002 0.043 0.002 | 0.042 -0.004 -0.001 | 0.000 -0.021 0.041 |
| Nb5 | -0.045 0.000 0.038 | 0.000 -0.041 -0.001 | 0.001 0.058 0.010 | -0.037 -0.001 -0.047 | 0.064 -0.001 -0.105 |
| Nb6 | -0.128 0.001 -0.013 | 0.001 0.123 -0.001 | 0.001 0.072 0.002 | 0.040 0.005 -0.202 | -0.443 -0.004 0.325 |
| Nb7 | -0.154 0.001 0.004 | 0.001 0.171 -0.001 | -0.003 -0.028 0.199 | -0.450 0.002 0.004 | -0.002 -0.318 -0.114 |
| Nb8 | 0.207 -0.001 -0.035 | -0.001 -0.169 0.000 | 0.007 -0.002 0.032 | -0.007 0.000 -0.011 | -0.021 0.001 0.019 |
| Nb9 | -0.045 0.000 -0.037 | -0.001 -0.041 0.000 | -0.009 0.059 0.011 | -0.035 0.000 0.042 | -0.064 -0.001 -0.104 |
| Nb10 | -0.091 0.001 0.000 | 0.000 0.054 0.002 | -0.002 0.061 0.024 | 0.074 0.002 -0.003 | 0.000 0.012 -0.006 |
| Nb11 | -0.151 0.001 -0.015 | 0.000 0.113 0.000 | 0.000 -0.016 0.002 | -0.004 0.009 0.154 | 0.059 0.000 -0.021 |
| Nb12 | -0.152 0.001 -0.005 | 0.002 0.184 -0.007 | -0.005 -0.023 -0.227 | 0.446 0.000 -0.003 | 0.002 0.176 -0.014 |
| Nb13 | 0.167 -0.002 -0.023 | -0.001 -0.189 -0.001 | 0.005 -0.020 -0.038 | -0.001 0.000 0.014 | 0.047 -0.002 0.013 |
| Nb14 | 0.075 -0.001 0.000 | -0.001 -0.103 0.006 | -0.002 0.033 -0.002 | 0.044 0.003 -0.001 | 0.001 0.021 0.042 |
| Nb15 | 0.025 0.001 -0.031 | -0.001 -0.010 0.000 | -0.002 0.072 -0.008 | -0.023 0.001 -0.021 | 0.062 0.001 -0.041 |
| Nb16 | -0.153 0.001 0.015 | 0.001 0.113 0.001 | -0.001 -0.020 0.002 | -0.002 -0.004 -0.152 | -0.059 -0.001 -0.021 |
| Nb17 | -0.153 0.001 0.003 | 0.001 0.169 0.002 | 0.007 -0.024 -0.196 | -0.481 -0.001 -0.001 | -0.002 0.325 -0.117 |
| Nb18 | 0.167 -0.002 0.023 | -0.001 -0.191 0.001 | -0.007 -0.024 -0.030 | -0.015 0.000 -0.007 | -0.046 -0.002 0.013 |
| Nb19 | 0.025 0.001 0.032 | -0.001 -0.010 0.000 | -0.005 0.071 -0.007 | -0.024 0.000 0.020 | -0.063 0.000 -0.040 |
| Nb20 | -0.091 0.001 0.000 | 0.000 0.054 -0.001 | -0.002 0.054 -0.024 | 0.065 -0.002 -0.001 | 0.000 -0.008 -0.005 |
| Pt1 | -0.228 0.000 0.009 | 0.004 0.261 0.001 | 0.002 -0.486 0.005 | 0.007 -0.002 -0.096 | 0.016 0.000 -0.061 |
| Pt2 | 0.348 -0.002 -0.004 | 0.005 -0.261 -0.017 | 0.006 -0.127 -0.024 | -0.001 -0.001 -0.002 | 0.000 -0.003 -0.011 |
| Pt3 | -0.168 0.001 0.000 | 0.001 0.085 -0.041 | -0.001 0.109 0.002 | -0.041 0.000 0.001 | -0.001 0.069 -0.079 |
| Pt4 | -0.194 0.001 -0.010 | 0.001 0.258 -0.006 | 0.008 -0.432 0.000 | 0.006 0.003 0.096 | -0.016 0.000 -0.060 |
| Pt5 | 0.249 -0.004 0.002 | -0.003 -0.296 0.013 | 0.000 -0.165 0.004 | 0.003 0.001 0.002 | 0.000 0.003 0.005 |
| Pt6 | 0.113 0.000 0.002 | -0.003 -0.124 0.056 | -0.008 0.104 0.029 | -0.002 0.000 -0.002 | 0.000 -0.001 0.008 |
| Pt7 | -0.228 0.005 -0.013 | 0.001 0.271 -0.001 | 0.010 0.349 -0.001 | 0.010 0.002 -0.092 | -0.016 -0.001 0.062 |
| Pt8 | 0.347 -0.001 0.002 | -0.011 -0.263 0.017 | -0.009 0.029 0.023 | -0.001 0.001 -0.002 | 0.000 0.004 -0.012 |
| Pt9 | -0.168 0.002 0.001 | 0.001 0.084 0.040 | -0.004 0.100 -0.001 | -0.038 0.000 0.001 | 0.000 -0.068 -0.078 |
| Pt10 | -0.204 0.001 0.014 | 0.003 0.270 0.006 | -0.002 0.293 0.006 | 0.010 -0.003 0.091 | 0.016 -0.001 0.061 |
| Pt11 | 0.252 -0.002 -0.001 | 0.000 -0.297 -0.013 | 0.004 0.060 0.003 | 0.003 -0.001 0.002 | 0.000 -0.002 0.003 |
| Pt12 | 0.113 0.000 -0.001 | -0.001 -0.125 -0.056 | -0.005 0.088 -0.061 | -0.002 0.000 -0.002 | 0.000 0.001 0.010 |

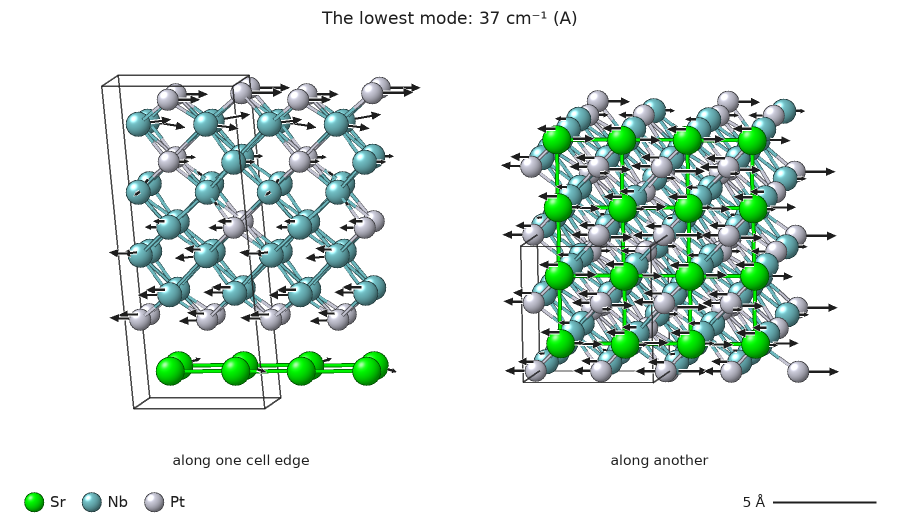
The lowest mode of polymorph F1 of SrNb5Pt3, at 37 cm⁻¹ (A). Its kinetic energy and motion: Pt 63%, Nb 36%. The arrows give the atoms' displacements, much enlarged and seen along two edges of the cell. Those under 15% of the largest are left out.

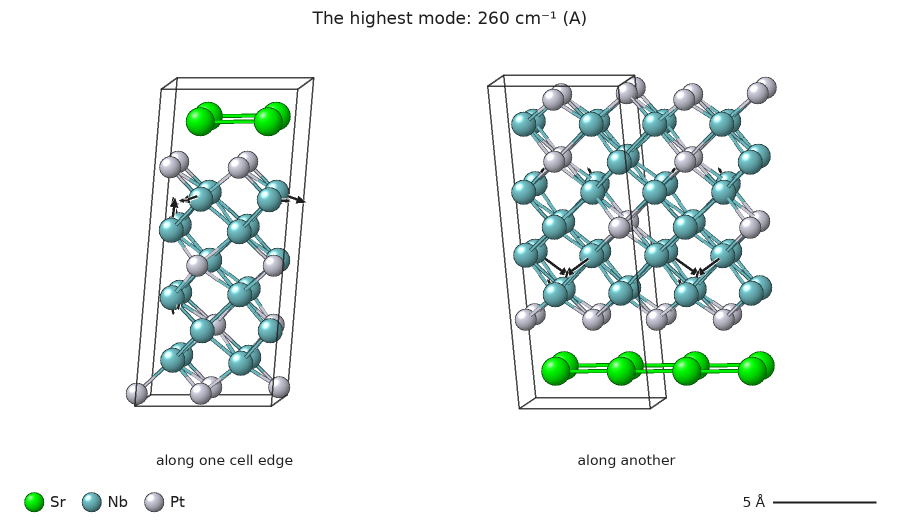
The highest mode of polymorph F1 of SrNb5Pt3, at 260 cm⁻¹ (A). Its kinetic energy and motion: Nb 96%. The arrows give the atoms' displacements, much enlarged and seen along two edges of the cell. Those under 15% of the largest are left out.

### Convergence and error bars

To test the settings, a mode was frozen in, by 0.03 Å for the atom that moves most, in both senses. The table has its normal coordinate Q in Å √amu, and the returned forces projected on it, in eV/(Å √amu). The frequency is 521.47 times the root of (F₋ − F₊)/2Q.

| Mode | k-mesh | Cutoff (eV) | Q | F₊ | F₋ | cm⁻¹ |
| --- | --- | --- | --- | --- | --- | --- |
| 37 cm⁻¹ (A) | 6×6×3 | 500 | 1.20362 | -0.006022 | 0.005979 | 36.82 |
| 37 cm⁻¹ (A) | 8×8×4 | 500 | 1.20362 | -0.005991 | 0.005995 | 36.80 |
| 37 cm⁻¹ (A) | 6×6×3 | 650 | 1.20362 | -0.006025 | 0.005984 | 36.83 |
| 260 cm⁻¹ (A) | 6×6×3 | 500 | 0.52329 | -0.129716 | 0.130984 | 260.26 |
| 260 cm⁻¹ (A) | 8×8×4 | 500 | 0.52329 | -0.130540 | 0.129358 | 259.86 |
| 260 cm⁻¹ (A) | 6×6×3 | 650 | 0.52329 | -0.129910 | 0.130983 | 260.36 |

So the mode at 37 cm⁻¹ (A) moves by 0.02 for the finer mesh, 0.01 for the higher cutoff, 0.01 for freezing the mode in place of single atoms and 0.01 for the noise in the force constants, which add in quadrature to ±0.1 cm⁻¹.

So the mode at 260 cm⁻¹ (A) moves by 0.40 for the finer mesh, 0.10 for the higher cutoff, 0.00 for freezing the mode in place of single atoms and 0.00 for the noise in the force constants, which add in quadrature to ±0.5 cm⁻¹.

The error bars are numerical, and rounded up. They leave out the functional's own error, which is usually the larger, and all effects of temperature.

### Against the learned potential

The search for structures calculated the same modes in its learned interatomic potential, which is neither PET-MAD nor PET-OMat, and returned the frequencies in the last column.

| Place | DFT (cm⁻¹) | Potential (cm⁻¹) |
| --- | --- | --- |
| 1 | 37 | 39 |
| 2 | 40 | 42 |
| 3 | 45 | 48 |
| 4 | 49 | 52 |
| 5 | 50 | 53 |
| 6 | 54 | 53 |
| 7 | 55 | 54 |
| 8 | 58 | 56 |
| 9 | 59 | 59 |
| 10 | 61 | 63 |
| 11 | 64 | 65 |
| 12 | 65 | 66 |
| 13 | 67 | 68 |
| 14 | 70 | 71 |
| 15 | 71 | 80 |
| 16 | 77 | 80 |
| 17 | 79 | 83 |
| 18 | 79 | 84 |
| 19 | 80 | 85 |
| 20 | 81 | 85 |
| 21 | 81 | 85 |
| 22 | 83 | 86 |
| 23 | 84 | 87 |
| 24 | 84 | 88 |
| 25 | 86 | 89 |
| 26 | 87 | 89 |
| 27 | 89 | 90 |
| 28 | 90 | 91 |
| 29 | 91 | 92 |
| 30 | 92 | 93 |
| 31 | 93 | 94 |
| 32 | 94 | 95 |
| 33 | 97 | 99 |
| 34 | 98 | 99 |
| 35 | 98 | 100 |
| 36 | 101 | 101 |
| 37 | 106 | 105 |
| 38 | 108 | 113 |
| 39 | 109 | 113 |
| 40 | 113 | 114 |
| 41 | 117 | 118 |
| 42 | 122 | 122 |
| 43 | 124 | 128 |
| 44 | 124 | 128 |
| 45 | 130 | 130 |
| 46 | 133 | 133 |
| 47 | 135 | 138 |
| 48 | 139 | 145 |
| 49 | 142 | 146 |
| 50 | 142 | 148 |
| 51 | 143 | 149 |
| 52 | 146 | 150 |
| 53 | 148 | 151 |
| 54 | 148 | 154 |
| 55 | 151 | 154 |
| 56 | 153 | 157 |
| 57 | 154 | 159 |
| 58 | 154 | 159 |
| 59 | 155 | 159 |
| 60 | 157 | 160 |
| 61 | 158 | 161 |
| 62 | 160 | 163 |
| 63 | 162 | 165 |
| 64 | 164 | 166 |
| 65 | 165 | 167 |
| 66 | 166 | 168 |
| 67 | 167 | 169 |
| 68 | 168 | 171 |
| 69 | 171 | 171 |
| 70 | 173 | 174 |
| 71 | 174 | 175 |
| 72 | 174 | 175 |
| 73 | 176 | 178 |
| 74 | 177 | 183 |
| 75 | 183 | 184 |
| 76 | 188 | 188 |
| 77 | 189 | 191 |
| 78 | 192 | 192 |
| 79 | 193 | 195 |
| 80 | 194 | 195 |
| 81 | 196 | 196 |
| 82 | 197 | 197 |
| 83 | 202 | 199 |
| 84 | 202 | 203 |
| 85 | 206 | 204 |
| 86 | 208 | 206 |
| 87 | 208 | 207 |
| 88 | 213 | 213 |
| 89 | 216 | 218 |
| 90 | 218 | 220 |
| 91 | 221 | 220 |
| 92 | 222 | 223 |
| 93 | 224 | 223 |
| 94 | 228 | 226 |
| 95 | 229 | 226 |
| 96 | 231 | 229 |
| 97 | 233 | 233 |
| 98 | 236 | 237 |
| 99 | 237 | 238 |
| 100 | 239 | 238 |
| 101 | 243 | 242 |
| 102 | 244 | 244 |
| 103 | 246 | 248 |
| 104 | 255 | 252 |
| 105 | 260 | 255 |

Paired in order of frequency, the learned potential's 105 optical modes differ from DFT's by 3 cm⁻¹ in root mean square, and by 8 at most. Above 100 cm⁻¹ the potential is 0.8% higher at the median. Its lowest is 39 cm⁻¹ and its highest 255. Each method is on its own relaxed cell.

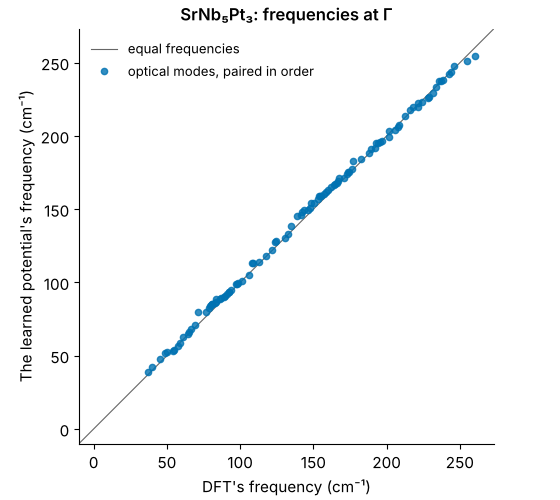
The optical frequencies at Γ of polymorph F1 of SrNb5Pt3, in the learned potential against DFT, paired in order of frequency and not by symmetry. An imaginary frequency is drawn as negative.

```
Our DFT code, r²SCAN+rVV10, a relaxation of the cell and the atoms: 36 atoms (P1 at rest), 6×6×3 k-points, 500 eV, 15 s on one NVIDIA H100 GPU
Our DFT code, r²SCAN+rVV10, the forces and stress at rest: 36 atoms (P1 at rest), 6×6×3 k-points, 500 eV, 7 s on one NVIDIA H100 GPU
Our DFT code, r²SCAN+rVV10, the forces of a displaced cell: 36 atoms (P1 at rest), 6×6×3 k-points, 500 eV, 6 s (median of 216 runs) on one NVIDIA H100 GPU
Our DFT code, r²SCAN+rVV10, the forces of a frozen mode: 36 atoms (P1 at rest), 6×6×3 k-points, 500 eV, 6 s (median of 4 runs) on one NVIDIA H100 GPU
Our DFT code, r²SCAN+rVV10, the forces of a frozen mode: 36 atoms (P1 at rest), 8×8×4 k-points, 500 eV, 12 s (median of 4 runs) on one NVIDIA H100 GPU
Our DFT code, r²SCAN+rVV10, the forces of a frozen mode: 36 atoms (P1 at rest), 6×6×3 k-points, 650 eV, 8 s (median of 4 runs) on one NVIDIA H100 GPU
```

### Limits

Only Γ was calculated, so these modes say nothing of distortions that enlarge the cell. They are harmonic, at 0 K.

## The vibrations under pressure: polymorph F1 of SrNb5Pt3

The state of this polymorph that was run is F1-1.

The modes are from r²SCAN+rVV10, in our DFT code. The log of the vibrations tells of the occupations.

Pressure shortens bonds and usually raises their frequencies, and a mode that falls instead may point to a coming distortion. The elastic constants and the atoms' shifts under strain, from strained cells, gave the cell and the atoms for a small pressure of each sign. Each of those cells then had its force constants calculated as the relaxed one had, by displacements of 0.015 Å in r²SCAN+rVV10, in our DFT code.

The relaxed cell was strained in each of the six ways, in both senses, with the atoms held at their fractional places. The stress in GPa, positive in tension, and the forces in eV/Å are from r²SCAN+rVV10 on a mesh of 6×6×3 k-points. Shears are engineering strains, and tensors are listed as xx, yy, zz, yz, xz and xy. Our DFT code returned:

```
strain xx +1%
stress 2.4785 1.3912 1.2770 0.0001 -0.0001 -0.0014
Sr1 -0.00287 0.00137 0.00732
Sr2 0.00278 -0.00048 0.00793
Sr3 -0.00457 -0.00139 -0.00049
Sr4 0.00419 0.00047 0.00020
Nb1 -0.01283 -0.00010 -0.02010
Nb2 -0.00082 0.00049 0.01456
Nb3 -0.03412 -0.00026 -0.05350
Nb4 0.00029 0.00123 0.00310
Nb5 -0.00102 -0.00041 0.02380
Nb6 0.01251 -0.00012 -0.02009
Nb7 0.00147 0.00098 0.03021
Nb8 0.03406 0.00017 -0.05233
Nb9 0.00097 0.00036 0.02408
Nb10 -0.00016 0.00414 -0.00021
Nb11 0.00284 0.00045 0.02283
Nb12 -0.00026 -0.00025 0.01796
Nb13 -0.00229 0.00009 -0.00512
Nb14 0.00003 -0.00164 0.00348
Nb15 -0.00798 -0.00027 -0.06659
Nb16 -0.00311 -0.00024 0.02335
Nb17 0.00070 -0.00173 0.03509
Nb18 0.00213 0.00014 -0.00389
Nb19 0.00729 0.00024 -0.06723
Nb20 0.00011 -0.00399 -0.00064
Pt1 -0.00138 0.00076 -0.09592
Pt2 0.00108 0.00427 0.10278
Pt3 0.00003 -0.03044 0.01531
Pt4 0.00100 0.00196 -0.10160
Pt5 -0.00093 0.01537 0.10902
Pt6 0.00038 0.04915 0.01029
Pt7 -0.00925 -0.00012 -0.09796
Pt8 0.00138 -0.00434 0.10269
Pt9 -0.00006 0.03067 0.01597
Pt10 0.00960 -0.00202 -0.10294
Pt11 -0.00149 -0.01554 0.10816
Pt12 0.00029 -0.04897 0.01045

strain xx -1%
stress -2.6345 -1.4811 -1.3491 -0.0002 -0.0001 0.0018
Sr1 0.00277 -0.00143 -0.00499
Sr2 -0.00265 0.00037 -0.00626
Sr3 0.00615 0.00176 0.00061
Sr4 -0.00570 -0.00062 -0.00054
Nb1 0.01916 -0.00020 0.02473
Nb2 -0.00015 -0.00231 -0.01757
Nb3 0.03854 0.00025 0.05993
Nb4 0.00067 -0.00440 0.00097
Nb5 0.00249 0.00004 -0.02714
Nb6 -0.01916 -0.00052 0.02494
Nb7 0.00002 0.00451 -0.04031
Nb8 -0.03848 0.00014 0.05955
Nb9 -0.00243 -0.00029 -0.02793
Nb10 0.00002 -0.00227 0.00164
Nb11 -0.00357 -0.00052 -0.02085
Nb12 0.00096 0.00309 -0.02426
Nb13 0.00098 -0.00046 0.00443
Nb14 0.00074 0.00447 0.00117
Nb15 0.00971 0.00044 0.06880
Nb16 0.00323 0.00067 -0.02222
Nb17 -0.00177 -0.00383 -0.04630
Nb18 -0.00128 -0.00026 0.00427
Nb19 -0.00907 -0.00029 0.06815
Nb20 -0.00004 0.00195 0.00179
Pt1 -0.00104 -0.00011 0.10558
Pt2 -0.00026 0.00035 -0.11036
Pt3 -0.00043 0.02772 -0.02169
Pt4 0.00141 -0.00034 0.11049
Pt5 0.00051 -0.01690 -0.12039
Pt6 -0.00037 -0.04982 -0.00647
Pt7 0.00934 0.00043 0.10657
Pt8 -0.00159 0.00015 -0.11018
Pt9 -0.00039 -0.02785 -0.02007
Pt10 -0.00977 -0.00046 0.11129
Pt11 0.00123 0.01625 -0.12047
Pt12 0.00020 0.05028 -0.00691

strain yy +1%
stress 1.3947 2.4826 1.3294 0.0007 0.0000 0.0000
Sr1 -0.00110 0.00099 0.00270
Sr2 0.00097 -0.00102 0.00603
Sr3 -0.00418 -0.00056 -0.00260
Sr4 0.00421 0.00084 0.00066
Nb1 -0.01236 -0.00045 0.00206
Nb2 -0.00045 -0.01088 0.04910
Nb3 0.00558 0.00003 -0.04381
Nb4 0.00041 0.00258 0.00849
Nb5 0.02022 -0.00032 -0.00013
Nb6 0.01216 -0.00097 0.00119
Nb7 0.00111 -0.00014 0.03310
Nb8 -0.00580 0.00042 -0.04403
Nb9 -0.01951 -0.00023 -0.00060
Nb10 -0.00044 -0.00469 0.00263
Nb11 0.00039 -0.00011 0.00121
Nb12 -0.00041 0.01186 0.04746
Nb13 0.01514 -0.00065 -0.03719
Nb14 0.00020 -0.00269 0.00812
Nb15 -0.00353 0.00062 0.00351
Nb16 -0.00165 0.00053 -0.00164
Nb17 0.00050 0.00086 0.03258
Nb18 -0.01512 -0.00036 -0.03645
Nb19 0.00379 0.00019 0.00318
Nb20 -0.00027 0.00461 0.00146
Pt1 0.00376 -0.00150 -0.10213
Pt2 0.00002 -0.01044 0.10762
Pt3 -0.00026 -0.00559 -0.00870
Pt4 -0.00335 -0.00278 -0.10487
Pt5 -0.00006 0.00869 0.10364
Pt6 -0.00035 0.00678 -0.00257
Pt7 -0.00242 0.00150 -0.11276
Pt8 -0.00053 0.01086 0.10711
Pt9 -0.00025 0.00578 -0.00890
Pt10 0.00287 0.00195 -0.11520
Pt11 0.00032 -0.00901 0.10244
Pt12 0.00038 -0.00672 -0.00274

strain yy -1%
stress -1.4755 -2.6383 -1.4128 -0.0008 0.0000 0.0012
Sr1 0.00124 -0.00093 -0.00229
Sr2 -0.00134 0.00093 -0.00628
Sr3 0.00611 0.00087 0.00064
Sr4 -0.00631 -0.00097 -0.00310
Nb1 0.02173 0.00033 0.00005
Nb2 -0.00051 0.01017 -0.05212
Nb3 -0.00762 0.00005 0.04635
Nb4 0.00056 -0.00394 -0.00313
Nb5 -0.02339 -0.00009 0.00155
Nb6 -0.02213 0.00049 0.00084
Nb7 0.00042 0.00598 -0.03931
Nb8 0.00795 -0.00006 0.04711
Nb9 0.02251 0.00047 0.00146
Nb10 0.00049 0.00650 -0.00133
Nb11 0.00325 0.00011 0.00207
Nb12 0.00119 -0.01036 -0.05327
Nb13 -0.01884 0.00021 0.03926
Nb14 0.00043 0.00360 -0.00206
Nb15 0.00600 -0.00056 -0.00504
Nb16 -0.00260 -0.00037 0.00419
Nb17 -0.00159 -0.00688 -0.03951
Nb18 0.01844 0.00019 0.03935
Nb19 -0.00630 -0.00020 -0.00624
Nb20 0.00050 -0.00641 0.00008
Pt1 -0.00668 0.00225 0.11202
Pt2 0.00085 0.01719 -0.11352
Pt3 -0.00012 0.00880 0.00177
Pt4 0.00637 0.00481 0.11326
Pt5 -0.00021 -0.00815 -0.11566
Pt6 0.00039 -0.01477 0.00530
Pt7 0.00073 -0.00113 0.12234
Pt8 0.00045 -0.01724 -0.11295
Pt9 -0.00023 -0.00878 0.00407
Pt10 -0.00110 -0.00503 0.12425
Pt11 -0.00060 0.00771 -0.11540
Pt12 -0.00007 0.01522 0.00521

strain zz +1%
stress 1.2719 1.3336 2.6197 -0.0005 -0.0003 0.0019
Sr1 0.01692 -0.00137 -0.00134
Sr2 -0.01691 -0.00349 -0.00265
Sr3 0.00752 0.00173 -0.00220
Sr4 -0.00716 0.00306 -0.00391
Nb1 -0.03864 -0.00033 -0.03170
Nb2 0.00110 0.01018 0.02267
Nb3 -0.02159 -0.00010 0.01567
Nb4 0.00084 -0.01366 -0.02283
Nb5 -0.03920 -0.00010 0.00453
Nb6 0.03882 -0.00037 -0.03184
Nb7 -0.00118 0.00046 -0.02460
Nb8 0.02214 0.00025 0.01683
Nb9 0.03874 0.00013 0.00392
Nb10 -0.00022 0.00100 0.00923
Nb11 -0.01209 0.00045 -0.02270
Nb12 0.00113 -0.00989 0.02193
Nb13 0.04217 0.00009 0.02702
Nb14 0.00082 0.01365 -0.02128
Nb15 0.06778 0.00017 0.00332
Nb16 0.01223 0.00066 -0.02208
Nb17 -0.00178 -0.00059 -0.02279
Nb18 -0.04299 -0.00038 0.02795
Nb19 -0.06760 -0.00022 0.00248
Nb20 0.00010 -0.00139 0.01055
Pt1 -0.00192 0.00084 -0.08031
Pt2 0.00062 0.00623 0.09603
Pt3 -0.00011 -0.04032 -0.02781
Pt4 0.00211 0.00231 -0.06972
Pt5 -0.00027 -0.00248 0.04389
Pt6 -0.00005 0.03527 0.04327
Pt7 0.00643 0.00017 -0.06643
Pt8 -0.00022 -0.00589 0.09725
Pt9 -0.00034 0.04003 -0.02438
Pt10 -0.00730 -0.00320 -0.05574
Pt11 0.00003 0.00214 0.04450
Pt12 0.00003 -0.03505 0.04322

strain zz -1%
stress -1.3537 -1.4101 -2.7924 0.0003 0.0002 -0.0024
Sr1 -0.01807 0.00135 0.00356
Sr2 0.01796 0.00346 0.00393
Sr3 -0.00619 -0.00142 0.00189
Sr4 0.00585 -0.00322 0.00282
Nb1 0.04538 0.00011 0.03404
Nb2 -0.00206 -0.01181 -0.01678
Nb3 0.02821 0.00028 -0.01376
Nb4 0.00019 0.01546 0.02219
Nb5 0.04270 -0.00017 -0.00823
Nb6 -0.04613 -0.00007 0.03460
Nb7 0.00256 0.00557 0.02740
Nb8 -0.02869 0.00015 -0.01435
Nb9 -0.04236 0.00015 -0.00816
Nb10 0.00031 0.00070 -0.00943
Nb11 0.01045 -0.00050 0.02400
Nb12 -0.00039 0.01238 -0.01905
Nb13 -0.04433 -0.00076 -0.03001
Nb14 -0.00024 -0.01583 0.02130
Nb15 -0.07029 -0.00002 -0.00282
Nb16 -0.01132 -0.00040 0.02268
Nb17 0.00062 -0.00547 0.02441
Nb18 0.04478 0.00030 -0.03015
Nb19 0.07005 0.00013 -0.00336
Nb20 0.00008 -0.00041 -0.01059
Pt1 -0.00075 -0.00051 0.08824
Pt2 0.00010 -0.00131 -0.10617
Pt3 -0.00022 0.03673 0.02518
Pt4 0.00076 -0.00102 0.07500
Pt5 -0.00002 0.00331 -0.05094
Pt6 0.00000 -0.03499 -0.04197
Pt7 -0.00700 0.00033 0.07320
Pt8 0.00002 0.00131 -0.10774
Pt9 -0.00015 -0.03640 0.02370
Pt10 0.00815 0.00109 0.06045
Pt11 -0.00050 -0.00377 -0.05275
Pt12 0.00047 0.03524 -0.04235

strain yz +2%
stress -0.0670 -0.0681 -0.0567 1.2639 0.0005 0.0012
Sr1 0.00035 -0.00273 0.00355
Sr2 -0.00038 0.00312 -0.00428
Sr3 0.00106 -0.00151 -0.00343
Sr4 -0.00112 0.00224 0.00259
Nb1 0.00424 -0.02960 -0.00189
Nb2 -0.00100 0.08684 0.01792
Nb3 0.00071 -0.05010 0.00109
Nb4 0.00044 0.02665 -0.03030
Nb5 0.00280 -0.01924 0.00207
Nb6 -0.00468 -0.02954 -0.00226
Nb7 0.00069 0.02259 -0.02025
Nb8 -0.00072 -0.04848 0.00274
Nb9 -0.00340 -0.01974 0.00215
Nb10 0.00060 0.00664 0.00203
Nb11 -0.00003 -0.02121 0.00107
Nb12 0.00073 0.09448 -0.01396
Nb13 -0.00289 -0.05824 -0.00209
Nb14 0.00055 0.02737 0.02935
Nb15 0.00251 0.01234 0.00104
Nb16 -0.00025 -0.02071 0.00130
Nb17 -0.00073 0.02236 0.01803
Nb18 0.00344 -0.05664 -0.00279
Nb19 -0.00255 0.01170 0.00054
Nb20 -0.00014 0.00573 0.00313
Pt1 -0.00007 -0.09217 0.00200
Pt2 0.00075 0.06938 -0.02875
Pt3 0.00021 -0.00612 -0.07514
Pt4 0.00007 -0.08688 -0.00159
Pt5 0.00033 0.08965 -0.00213
Pt6 -0.00072 0.06178 0.06071
Pt7 -0.00016 -0.11075 0.00505
Pt8 -0.00090 0.06736 0.02683
Pt9 -0.00011 -0.01294 0.06364
Pt10 0.00017 -0.10741 0.00853
Pt11 0.00007 0.09356 -0.01141
Pt12 0.00012 0.07020 -0.05513

strain yz -2%
stress -0.0676 -0.0711 -0.0550 -1.2636 -0.0004 0.0001
Sr1 0.00001 0.00245 -0.00309
Sr2 -0.00014 -0.00264 0.00352
Sr3 0.00097 0.00229 0.00217
Sr4 -0.00111 -0.00292 -0.00482
Nb1 0.00431 0.02900 0.00261
Nb2 0.00025 -0.08974 -0.01286
Nb3 0.00040 0.05020 0.00186
Nb4 0.00064 -0.02752 0.02863
Nb5 0.00263 0.01906 0.00193
Nb6 -0.00438 0.02886 0.00360
Nb7 0.00072 -0.01592 0.01762
Nb8 -0.00031 0.04900 0.00074
Nb9 -0.00220 0.01987 0.00109
Nb10 -0.00074 -0.00837 0.00286
Nb11 0.00019 0.02143 -0.00210
Nb12 0.00008 -0.09062 0.01539
Nb13 -0.00451 0.05777 -0.00354
Nb14 0.00028 -0.02720 -0.02978
Nb15 0.00309 -0.01207 0.00149
Nb16 -0.00054 0.02111 -0.00278
Nb17 -0.00069 -0.02888 -0.02222
Nb18 0.00329 0.05628 -0.00226
Nb19 -0.00294 -0.01179 0.00079
Nb20 0.00018 -0.00431 0.00176
Pt1 -0.00057 0.09273 0.00477
Pt2 -0.00009 -0.06571 0.02669
Pt3 -0.00052 0.01277 0.06352
Pt4 0.00098 0.08810 0.00797
Pt5 -0.00045 -0.09213 -0.01048
Pt6 0.00069 -0.07056 -0.05466
Pt7 0.00047 0.11120 0.00301
Pt8 0.00062 -0.07040 -0.02893
Pt9 -0.00031 0.00641 -0.07314
Pt10 -0.00043 0.10501 -0.00061
Pt11 -0.00024 -0.09179 -0.00235
Pt12 0.00033 -0.06100 0.06154

strain xz +2%
stress -0.0617 -0.0650 -0.0612 0.0003 1.3370 0.0008
Sr1 0.00328 -0.00007 0.00979
Sr2 0.01421 -0.00012 -0.01052
Sr3 -0.01060 0.00047 -0.00667
Sr4 -0.00337 -0.00004 0.00587
Nb1 -0.03636 0.00050 -0.05158
Nb2 0.00611 -0.00114 0.00061
Nb3 -0.07912 0.00023 -0.01096
Nb4 0.03640 0.00000 -0.00210
Nb5 0.06292 0.00075 -0.07458
Nb6 -0.04822 -0.00073 0.05979
Nb7 0.02854 0.00552 -0.00170
Nb8 -0.08359 0.00027 0.01285
Nb9 0.05358 -0.00071 0.06561
Nb10 0.00910 0.00133 0.00229
Nb11 0.03647 -0.00001 -0.00163
Nb12 0.00961 0.00085 -0.00135
Nb13 -0.01838 -0.00008 0.07759
Nb14 0.03662 -0.00002 -0.00110
Nb15 -0.08200 -0.00077 0.07445
Nb16 0.03842 -0.00001 0.00099
Nb17 0.03249 -0.00528 -0.00162
Nb18 -0.00727 -0.00032 -0.08707
Nb19 -0.07838 0.00052 -0.06239
Nb20 0.00980 -0.00141 0.00222
Pt1 -0.10475 0.00015 -0.01133
Pt2 0.03407 0.00120 -0.00078
Pt3 0.04793 0.00116 -0.00778
Pt4 -0.09404 0.00100 0.01990
Pt5 0.12307 0.00026 -0.00565
Pt6 0.03428 -0.00577 0.00534
Pt7 -0.11029 0.00023 -0.01802
Pt8 0.03549 -0.00165 0.00011
Pt9 0.04683 -0.00121 -0.00703
Pt10 -0.10208 -0.00119 0.02748
Pt11 0.12395 -0.00012 -0.00723
Pt12 0.03527 0.00619 0.00617

strain xz -2%
stress -0.0618 -0.0649 -0.0602 -0.0005 -1.3365 -0.0003
Sr1 -0.00546 0.00005 -0.00964
Sr2 -0.01222 -0.00019 0.00877
Sr3 0.01256 -0.00005 0.00671
Sr4 0.00156 0.00007 -0.00757
Nb1 0.04818 -0.00086 0.05883
Nb2 -0.00740 -0.00208 0.00101
Nb3 0.08458 -0.00013 0.01259
Nb4 -0.03536 0.00003 -0.00190
Nb5 -0.05365 -0.00119 0.06644
Nb6 0.03589 0.00035 -0.05249
Nb7 -0.02690 0.00528 -0.00202
Nb8 0.07831 0.00013 -0.01068
Nb9 -0.06296 0.00079 -0.07406
Nb10 -0.00891 0.00142 0.00242
Nb11 -0.03807 -0.00005 0.00185
Nb12 -0.00878 0.00324 0.00009
Nb13 0.00771 -0.00041 -0.08812
Nb14 -0.03589 -0.00044 -0.00198
Nb15 0.07826 0.00090 -0.06186
Nb16 -0.03742 0.00006 -0.00140
Nb17 -0.03381 -0.00540 -0.00309
Nb18 0.01733 0.00009 0.07742
Nb19 0.08191 -0.00063 0.07364
Nb20 -0.00930 -0.00129 0.00293
Pt1 0.09930 0.00021 0.02011
Pt2 -0.03341 0.00119 0.00221
Pt3 -0.04825 0.00038 -0.00884
Pt4 0.09948 0.00059 -0.01208
Pt5 -0.12323 -0.00040 -0.00693
Pt6 -0.03425 -0.00610 0.00527
Pt7 0.10651 0.00027 0.02779
Pt8 -0.03568 -0.00019 0.00167
Pt9 -0.04722 -0.00003 -0.00749
Pt10 0.10561 -0.00125 -0.01774
Pt11 -0.12426 -0.00055 -0.00633
Pt12 -0.03476 0.00620 0.00446

strain xy +2%
stress -0.0713 -0.0609 -0.0595 0.0005 0.0002 1.2953
Sr1 0.00171 0.00043 0.00068
Sr2 -0.00073 -0.00103 0.00016
Sr3 -0.00177 0.00018 -0.00069
Sr4 0.00118 0.00079 -0.00119
Nb1 0.00329 -0.01498 0.00457
Nb2 -0.00695 0.00079 -0.00365
Nb3 0.00207 0.05030 -0.00062
Nb4 -0.01185 -0.00042 0.00145
Nb5 0.00271 0.02048 -0.00034
Nb6 -0.00604 0.01472 0.00445
Nb7 -0.00319 0.00246 -0.00761
Nb8 -0.00253 -0.05084 -0.00077
Nb9 -0.00087 -0.01862 -0.00080
Nb10 -0.00194 0.00028 -0.00050
Nb11 0.00131 -0.00313 0.00729
Nb12 0.00716 0.00287 -0.00532
Nb13 -0.00320 0.05057 0.00099
Nb14 0.01186 -0.00012 0.00111
Nb15 0.00300 -0.00305 -0.00117
Nb16 0.00012 0.00290 0.00618
Nb17 0.00352 -0.00406 -0.00768
Nb18 0.00400 -0.05052 0.00130
Nb19 -0.00338 0.00328 -0.00217
Nb20 0.00278 -0.00133 -0.00041
Pt1 -0.00262 0.00842 0.00845
Pt2 -0.02356 0.00194 -0.00373
Pt3 -0.06803 0.00321 -0.00517
Pt4 -0.00058 -0.00742 0.00764
Pt5 0.02129 -0.00113 -0.00988
Pt6 0.05969 -0.00367 0.00331
Pt7 -0.00065 -0.01194 0.00961
Pt8 0.02371 -0.00024 -0.00350
Pt9 0.06610 -0.00400 -0.00442
Pt10 0.00357 0.00949 0.00894
Pt11 -0.02131 -0.00034 -0.01039
Pt12 -0.05991 0.00373 0.00387

strain xy -2%
stress -0.0654 -0.0594 -0.0676 -0.0004 -0.0009 -1.3035
Sr1 -0.00241 -0.00136 0.00003
Sr2 0.00172 0.00121 0.00021
Sr3 0.00301 0.00077 -0.00060
Sr4 -0.00231 -0.00055 -0.00023
Nb1 0.00554 0.01504 0.00585
Nb2 0.00624 -0.00117 -0.00529
Nb3 0.00343 -0.05088 -0.00037
Nb4 0.01275 -0.00024 0.00086
Nb5 0.00053 -0.02066 -0.00067
Nb6 -0.00413 -0.01550 0.00587
Nb7 0.00492 0.00386 -0.01009
Nb8 -0.00311 0.05152 0.00023
Nb9 -0.00140 0.01893 -0.00112
Nb10 0.00199 0.00140 0.00000
Nb11 -0.00138 0.00332 0.00776
Nb12 -0.00668 -0.00066 -0.00660
Nb13 -0.00258 -0.05150 0.00101
Nb14 -0.01124 0.00068 0.00237
Nb15 0.00329 0.00324 -0.00117
Nb16 -0.00078 -0.00234 0.00693
Nb17 -0.00454 -0.00291 -0.01078
Nb18 0.00164 0.05147 0.00105
Nb19 -0.00308 -0.00315 -0.00124
Nb20 -0.00240 -0.00057 -0.00021
Pt1 -0.00080 -0.00849 0.00994
Pt2 0.02467 0.00033 -0.00365
Pt3 0.06799 0.00358 -0.00604
Pt4 0.00399 0.00958 0.00957
Pt5 -0.02127 0.00022 -0.01080
Pt6 -0.06036 -0.00312 0.00395
Pt7 -0.00194 0.01188 0.00992
Pt8 -0.02433 -0.00155 -0.00373
Pt9 -0.06706 -0.00338 -0.00414
Pt10 -0.00129 -0.01195 0.00979
Pt11 0.02084 0.00010 -0.01160
Pt12 0.06052 0.00285 0.00298
```

### The squeezed cell

Its vectors, as rows in Å, are:

```
 6.3889  -0.0001   0.0000
-0.0001   6.6599   0.0000
 1.5977   1.6649  15.5606
```

It returned this stress in GPa, positive in tension:

```
-1.8529   0.0004  -0.0001
 0.0004  -1.8501  -0.0001
-0.0001  -0.0001  -1.8580
```

So its pressure is +1.8557 GPa from the relaxed cell's -0.0020, at a volume -1.20% from it. The largest force left on an atom is 4.3 meV/Å. Its displaced cells returned these forces in eV/Å, with the shifts in Å:

```
at rest
Sr1 -0.00039 -0.00020 0.00085
Sr2 0.00033 -0.00019 0.00050
Sr3 0.00071 0.00040 -0.00050
Sr4 -0.00069 0.00007 -0.00080
Nb1 0.00236 -0.00014 0.00083
Nb2 -0.00053 -0.00101 0.00018
Nb3 0.00021 0.00006 0.00016
Nb4 0.00053 -0.00034 0.00118
Nb5 0.00002 -0.00015 -0.00080
Nb6 -0.00249 -0.00028 0.00098
Nb7 0.00070 0.00295 -0.00180
Nb8 -0.00016 0.00023 0.00046
Nb9 -0.00008 0.00010 -0.00107
Nb10 -0.00004 0.00070 0.00038
Nb11 -0.00034 0.00003 0.00056
Nb12 0.00033 0.00139 -0.00108
Nb13 -0.00031 -0.00023 -0.00046
Nb14 0.00037 0.00013 0.00158
Nb15 0.00088 0.00009 -0.00049
Nb16 0.00004 0.00017 0.00031
Nb17 -0.00053 -0.00293 -0.00236
Nb18 0.00011 -0.00013 -0.00001
Nb19 -0.00087 -0.00002 -0.00119
Nb20 0.00001 -0.00074 0.00057
Pt1 -0.00122 0.00000 -0.00079
Pt2 0.00035 0.00166 0.00220
Pt3 -0.00014 -0.00354 -0.00237
Pt4 0.00129 0.00044 -0.00126
Pt5 -0.00018 0.00011 0.00065
Pt6 -0.00001 0.00205 0.00226
Pt7 -0.00051 0.00046 -0.00081
Pt8 -0.00004 -0.00147 0.00220
Pt9 -0.00023 0.00358 -0.00131
Pt10 0.00056 -0.00090 -0.00095
Pt11 -0.00024 -0.00053 0.00014
Pt12 0.00017 -0.00180 0.00209

Sr1 moved by 0.01500 0.00000 0.00000
Sr1 -0.08876 -0.00023 -0.00458
Sr2 0.06015 -0.00019 0.00026
Sr3 -0.00519 0.00042 -0.00043
Sr4 0.00210 0.00006 -0.00067
Nb1 0.00247 0.00019 0.00001
Nb2 -0.00196 -0.00098 0.00034
Nb3 0.00217 0.00006 0.00064
Nb4 0.00037 -0.00052 0.00195
Nb5 0.00017 -0.00019 -0.00032
Nb6 -0.00249 -0.00053 0.00164
Nb7 0.00192 0.00292 -0.00179
Nb8 -0.00141 0.00027 0.00142
Nb9 -0.00015 0.00009 -0.00115
Nb10 0.00024 0.00086 0.00025
Nb11 -0.00041 -0.00007 -0.00028
Nb12 -0.00280 0.00142 -0.00092
Nb13 0.00139 -0.00020 -0.00032
Nb14 0.00017 0.00029 0.00239
Nb15 0.00128 0.00012 -0.00005
Nb16 0.00006 0.00023 0.00087
Nb17 0.00108 -0.00294 -0.00207
Nb18 -0.00295 -0.00018 -0.00058
Nb19 -0.00099 0.00001 -0.00128
Nb20 0.00051 -0.00097 0.00042
Pt1 0.00256 -0.00416 -0.00314
Pt2 0.00585 0.00664 0.00654
Pt3 -0.00049 -0.00365 -0.00239
Pt4 0.00538 0.00493 0.00061
Pt5 0.00334 -0.00375 -0.00294
Pt6 0.00011 0.00223 0.00305
Pt7 0.00332 0.00479 -0.00347
Pt8 0.00537 -0.00642 0.00659
Pt9 -0.00044 0.00366 -0.00133
Pt10 0.00453 -0.00556 0.00128
Pt11 0.00327 0.00331 -0.00348
Pt12 0.00022 -0.00198 0.00294

Sr1 moved by -0.01500 0.00000 0.00000
Sr1 0.08813 -0.00018 0.00613
Sr2 -0.05966 -0.00020 0.00073
Sr3 0.00662 0.00039 -0.00058
Sr4 -0.00349 0.00007 -0.00094
Nb1 0.00226 -0.00048 0.00164
Nb2 0.00089 -0.00104 0.00010
Nb3 -0.00173 0.00005 -0.00033
Nb4 0.00068 -0.00015 0.00041
Nb5 -0.00012 -0.00012 -0.00129
Nb6 -0.00248 -0.00003 0.00032
Nb7 -0.00050 0.00297 -0.00177
Nb8 0.00109 0.00019 -0.00056
Nb9 -0.00002 0.00010 -0.00100
Nb10 -0.00033 0.00054 0.00050
Nb11 -0.00027 0.00013 0.00140
Nb12 0.00345 0.00135 -0.00128
Nb13 -0.00202 -0.00027 -0.00060
Nb14 0.00055 -0.00004 0.00076
Nb15 0.00048 0.00006 -0.00093
Nb16 0.00002 0.00012 -0.00025
Nb17 -0.00215 -0.00291 -0.00262
Nb18 0.00319 -0.00008 0.00060
Nb19 -0.00075 -0.00005 -0.00109
Nb20 -0.00048 -0.00051 0.00072
Pt1 -0.00492 0.00402 0.00144
Pt2 -0.00506 -0.00315 -0.00199
Pt3 0.00021 -0.00343 -0.00236
Pt4 -0.00288 -0.00418 -0.00323
Pt5 -0.00379 0.00408 0.00433
Pt6 -0.00011 0.00188 0.00148
Pt7 -0.00425 -0.00374 0.00175
Pt8 -0.00536 0.00333 -0.00204
Pt9 -0.00001 0.00349 -0.00129
Pt10 -0.00348 0.00389 -0.00327
Pt11 -0.00384 -0.00449 0.00384
Pt12 0.00014 -0.00163 0.00126

Sr1 moved by 0.00000 0.01500 0.00000
Sr1 -0.00041 -0.07584 0.00124
Sr2 0.00034 -0.00937 0.00055
Sr3 0.00071 0.04976 -0.00047
Sr4 -0.00070 0.00311 -0.00081
Nb1 0.00231 -0.00027 0.00163
Nb2 -0.00061 -0.00250 -0.00003
Nb3 0.00021 -0.00418 0.00023
Nb4 0.00039 -0.00096 0.00172
Nb5 -0.00013 -0.00014 -0.00071
Nb6 -0.00242 -0.00057 0.00166
Nb7 0.00069 0.00100 -0.00205
Nb8 -0.00019 -0.00116 0.00057
Nb9 0.00008 0.00027 -0.00104
Nb10 -0.00004 0.00025 0.00039
Nb11 -0.00049 -0.00016 0.00021
Nb12 0.00035 0.00347 -0.00129
Nb13 -0.00031 0.00245 -0.00051
Nb14 0.00050 -0.00010 0.00115
Nb15 0.00081 0.00057 -0.00060
Nb16 0.00015 -0.00008 0.00001
Nb17 -0.00046 -0.00137 -0.00232
Nb18 0.00011 0.00255 -0.00008
Nb19 -0.00080 0.00060 -0.00128
Nb20 0.00003 -0.00033 0.00049
Pt1 -0.00463 0.00364 0.00076
Pt2 0.00615 0.00698 0.00569
Pt3 -0.00023 -0.00395 -0.00229
Pt4 0.00510 0.00489 0.00048
Pt5 -0.00367 0.00411 0.00431
Pt6 -0.00017 0.00159 0.00139
Pt7 0.00306 0.00410 -0.00276
Pt8 -0.00552 0.00357 -0.00130
Pt9 -0.00013 0.00349 -0.00127
Pt10 -0.00341 0.00357 -0.00316
Pt11 0.00299 0.00320 -0.00353
Pt12 0.00035 -0.00221 0.00304

Sr1 moved by 0.00000 -0.01500 0.00000
Sr1 -0.00037 0.07544 0.00044
Sr2 0.00033 0.00898 0.00045
Sr3 0.00072 -0.04896 -0.00054
Sr4 -0.00069 -0.00298 -0.00079
Nb1 0.00242 -0.00001 0.00003
Nb2 -0.00045 0.00049 0.00045
Nb3 0.00021 0.00429 0.00012
Nb4 0.00067 0.00027 0.00064
Nb5 0.00018 -0.00017 -0.00090
Nb6 -0.00255 0.00003 0.00030
Nb7 0.00071 0.00489 -0.00159
Nb8 -0.00013 0.00162 0.00031
Nb9 -0.00024 -0.00009 -0.00110
Nb10 -0.00004 0.00114 0.00036
Nb11 -0.00019 0.00021 0.00093
Nb12 0.00030 -0.00070 -0.00089
Nb13 -0.00031 -0.00292 -0.00043
Nb14 0.00024 0.00037 0.00200
Nb15 0.00095 -0.00039 -0.00037
Nb16 -0.00008 0.00041 0.00061
Nb17 -0.00060 -0.00449 -0.00238
Nb18 0.00010 -0.00281 0.00006
Nb19 -0.00094 -0.00064 -0.00109
Nb20 0.00000 -0.00115 0.00065
Pt1 0.00231 -0.00375 -0.00245
Pt2 -0.00530 -0.00357 -0.00115
Pt3 -0.00005 -0.00312 -0.00246
Pt4 -0.00267 -0.00412 -0.00313
Pt5 0.00317 -0.00380 -0.00290
Pt6 0.00016 0.00251 0.00314
Pt7 -0.00395 -0.00307 0.00103
Pt8 0.00558 -0.00660 0.00583
Pt9 -0.00033 0.00366 -0.00135
Pt10 0.00440 -0.00526 0.00113
Pt11 -0.00360 -0.00437 0.00391
Pt12 0.00000 -0.00138 0.00115

Sr1 moved by 0.00152 0.00159 0.01484
Sr1 -0.01476 -0.00783 -0.06798
Sr2 0.00662 -0.00117 -0.01086
Sr3 0.00025 0.00563 -0.00849
Sr4 -0.00053 0.00039 -0.00149
Nb1 0.00188 0.00027 0.00112
Nb2 -0.00074 -0.00142 0.01509
Nb3 0.00133 -0.00039 0.00397
Nb4 0.00112 -0.00006 0.00119
Nb5 -0.00011 -0.00013 -0.00069
Nb6 -0.00208 -0.00002 0.00124
Nb7 0.00074 0.00276 0.00054
Nb8 -0.00091 0.00007 0.01541
Nb9 -0.00032 0.00012 -0.00209
Nb10 0.00013 0.00045 -0.00013
Nb11 -0.00074 -0.00049 0.00081
Nb12 -0.00009 0.00182 0.00259
Nb13 -0.00330 -0.00002 0.00411
Nb14 0.00097 -0.00019 0.00163
Nb15 0.00101 0.00006 -0.00050
Nb16 0.00047 -0.00032 0.00080
Nb17 -0.00028 -0.00284 0.00364
Nb18 0.00046 0.00016 0.00300
Nb19 -0.00082 -0.00002 -0.00142
Nb20 0.00021 -0.00058 0.00029
Pt1 -0.00628 0.00502 0.00253
Pt2 0.00964 0.00860 0.00805
Pt3 -0.00021 -0.00374 -0.00209
Pt4 0.00740 0.00698 0.00279
Pt5 -0.00473 0.00526 0.00597
Pt6 -0.00058 0.00245 0.00225
Pt7 -0.00428 -0.00391 0.00287
Pt8 0.00793 -0.00718 0.00726
Pt9 -0.00027 0.00386 -0.00166
Pt10 0.00524 -0.00660 0.00350
Pt11 -0.00401 -0.00484 0.00454
Pt12 -0.00038 -0.00216 0.00223

Sr1 moved by -0.00152 -0.00159 -0.01484
Sr1 0.01381 0.00740 0.06958
Sr2 -0.00593 0.00078 0.01187
Sr3 0.00117 -0.00483 0.00748
Sr4 -0.00085 -0.00026 -0.00011
Nb1 0.00285 -0.00055 0.00054
Nb2 -0.00031 -0.00056 -0.01530
Nb3 -0.00087 0.00047 -0.00357
Nb4 -0.00006 -0.00063 0.00116
Nb5 0.00017 -0.00018 -0.00093
Nb6 -0.00290 -0.00053 0.00072
Nb7 0.00066 0.00316 -0.00418
Nb8 0.00055 0.00038 -0.01398
Nb9 0.00014 0.00007 -0.00013
Nb10 -0.00021 0.00094 0.00092
Nb11 0.00007 0.00055 0.00032
Nb12 0.00076 0.00092 -0.00484
Nb13 0.00263 -0.00044 -0.00500
Nb14 -0.00023 0.00046 0.00151
Nb15 0.00075 0.00013 -0.00048
Nb16 -0.00040 0.00066 -0.00020
Nb17 -0.00078 -0.00303 -0.00842
Nb18 -0.00026 -0.00040 -0.00293
Nb19 -0.00092 -0.00001 -0.00097
Nb20 -0.00018 -0.00090 0.00087
Pt1 0.00414 -0.00531 -0.00429
Pt2 -0.00847 -0.00485 -0.00332
Pt3 -0.00006 -0.00332 -0.00263
Pt4 -0.00521 -0.00650 -0.00558
Pt5 0.00409 -0.00477 -0.00447
Pt6 0.00056 0.00168 0.00232
Pt7 0.00346 0.00505 -0.00461
Pt8 -0.00768 0.00390 -0.00264
Pt9 -0.00019 0.00328 -0.00093
Pt10 -0.00437 0.00513 -0.00561
Pt11 0.00332 0.00357 -0.00415
Pt12 0.00073 -0.00147 0.00200

Sr2 moved by 0.01500 0.00000 0.00000
Sr1 0.05961 -0.00019 0.00103
Sr2 -0.08657 -0.00017 0.00579
Sr3 0.00350 0.00041 -0.00062
Sr4 -0.00668 0.00007 -0.00089
Nb1 0.00204 -0.00034 0.00149
Nb2 0.00083 -0.00102 -0.00001
Nb3 -0.00107 0.00001 -0.00082
Nb4 0.00022 -0.00014 0.00040
Nb5 -0.00004 -0.00011 -0.00093
Nb6 -0.00267 -0.00010 0.00037
Nb7 -0.00100 0.00296 -0.00167
Nb8 0.00190 0.00021 -0.00005
Nb9 0.00009 -0.00002 -0.00136
Nb10 -0.00017 0.00050 0.00056
Nb11 -0.00011 0.00008 0.00154
Nb12 0.00273 0.00131 -0.00146
Nb13 -0.00338 -0.00024 0.00009
Nb14 0.00015 -0.00005 0.00076
Nb15 0.00068 0.00009 -0.00056
Nb16 0.00026 0.00018 -0.00038
Nb17 -0.00246 -0.00294 -0.00239
Nb18 0.00191 -0.00011 -0.00007
Nb19 -0.00051 0.00003 -0.00148
Nb20 -0.00039 -0.00053 0.00071
Pt1 0.00229 0.00394 0.00097
Pt2 0.00575 -0.00319 -0.00209
Pt3 0.00001 -0.00343 -0.00233
Pt4 0.00498 -0.00412 -0.00280
Pt5 0.00348 0.00416 0.00448
Pt6 -0.00005 0.00188 0.00144
Pt7 0.00253 -0.00269 0.00101
Pt8 0.00524 0.00326 -0.00202
Pt9 -0.00044 0.00345 -0.00131
Pt10 0.00395 0.00287 -0.00249
Pt11 0.00333 -0.00443 0.00383
Pt12 0.00010 -0.00160 0.00128

Sr2 moved by -0.01500 0.00000 0.00000
Sr1 -0.06020 -0.00021 0.00065
Sr2 0.08707 -0.00021 -0.00495
Sr3 -0.00207 0.00040 -0.00038
Sr4 0.00529 0.00006 -0.00072
Nb1 0.00269 0.00005 0.00016
Nb2 -0.00190 -0.00100 0.00040
Nb3 0.00149 0.00011 0.00108
Nb4 0.00084 -0.00054 0.00196
Nb5 0.00010 -0.00020 -0.00068
Nb6 -0.00231 -0.00046 0.00159
Nb7 0.00241 0.00294 -0.00183
Nb8 -0.00223 0.00025 0.00097
Nb9 -0.00025 0.00021 -0.00079
Nb10 0.00009 0.00089 0.00020
Nb11 -0.00057 -0.00001 -0.00041
Nb12 -0.00207 0.00146 -0.00069
Nb13 0.00274 -0.00023 -0.00097
Nb14 0.00060 0.00031 0.00239
Nb15 0.00109 0.00009 -0.00042
Nb16 -0.00019 0.00016 0.00101
Nb17 0.00140 -0.00291 -0.00236
Nb18 -0.00168 -0.00015 0.00005
Nb19 -0.00122 -0.00007 -0.00089
Nb20 0.00042 -0.00095 0.00042
Pt1 -0.00482 -0.00408 -0.00266
Pt2 -0.00514 0.00667 0.00665
Pt3 -0.00028 -0.00365 -0.00242
Pt4 -0.00232 0.00487 0.00019
Pt5 -0.00373 -0.00383 -0.00310
Pt6 0.00003 0.00223 0.00309
Pt7 -0.00364 0.00373 -0.00272
Pt8 -0.00542 -0.00635 0.00657
Pt9 -0.00002 0.00371 -0.00130
Pt10 -0.00273 -0.00455 0.00050
Pt11 -0.00369 0.00325 -0.00346
Pt12 0.00024 -0.00201 0.00291

Sr2 moved by 0.00000 0.01500 0.00000
Sr1 -0.00039 -0.00938 0.00084
Sr2 0.00036 -0.07398 -0.00099
Sr3 0.00070 0.00344 -0.00048
Sr4 -0.00068 0.04964 -0.00091
Nb1 0.00221 -0.00028 0.00120
Nb2 -0.00046 -0.00388 0.00018
Nb3 0.00018 -0.00138 0.00009
Nb4 0.00068 -0.00078 0.00172
Nb5 0.00009 0.00012 -0.00060
Nb6 -0.00226 -0.00034 0.00136
Nb7 0.00070 0.00175 -0.00152
Nb8 -0.00014 -0.00402 0.00050
Nb9 -0.00017 0.00030 -0.00092
Nb10 -0.00001 0.00036 0.00028
Nb11 -0.00072 -0.00008 0.00021
Nb12 0.00024 0.00400 -0.00081
Nb13 -0.00028 0.00252 -0.00043
Nb14 0.00019 -0.00029 0.00097
Nb15 0.00086 0.00072 -0.00052
Nb16 0.00039 -0.00002 0.00001
Nb17 -0.00054 -0.00175 -0.00206
Nb18 0.00003 0.00253 0.00005
Nb19 -0.00083 0.00054 -0.00122
Nb20 0.00001 -0.00055 0.00046
Pt1 0.00258 0.00331 0.00054
Pt2 -0.00532 0.00690 0.00581
Pt3 -0.00004 -0.00388 -0.00235
Pt4 -0.00298 0.00453 0.00029
Pt5 0.00326 0.00409 0.00429
Pt6 0.00014 0.00164 0.00133
Pt7 -0.00377 0.00333 -0.00187
Pt8 0.00547 0.00372 -0.00123
Pt9 -0.00032 0.00334 -0.00128
Pt10 0.00427 0.00279 -0.00227
Pt11 -0.00347 0.00334 -0.00346
Pt12 0.00003 -0.00230 0.00279

Sr2 moved by 0.00000 -0.01500 0.00000
Sr1 -0.00040 0.00898 0.00085
Sr2 0.00031 0.07359 0.00188
Sr3 0.00073 -0.00264 -0.00052
Sr4 -0.00071 -0.04949 -0.00070
Nb1 0.00251 0.00000 0.00046
Nb2 -0.00060 0.00187 0.00014
Nb3 0.00024 0.00149 0.00018
Nb4 0.00037 0.00009 0.00064
Nb5 -0.00003 -0.00043 -0.00100
Nb6 -0.00272 -0.00020 0.00061
Nb7 0.00071 0.00414 -0.00201
Nb8 -0.00018 0.00448 0.00045
Nb9 0.00000 -0.00011 -0.00123
Nb10 -0.00007 0.00103 0.00048
Nb11 0.00004 0.00013 0.00092
Nb12 0.00041 -0.00123 -0.00134
Nb13 -0.00033 -0.00299 -0.00050
Nb14 0.00054 0.00056 0.00218
Nb15 0.00091 -0.00054 -0.00045
Nb16 -0.00032 0.00036 0.00061
Nb17 -0.00053 -0.00412 -0.00265
Nb18 0.00017 -0.00278 -0.00009
Nb19 -0.00090 -0.00058 -0.00115
Nb20 0.00001 -0.00093 0.00066
Pt1 -0.00515 -0.00341 -0.00223
Pt2 0.00587 -0.00349 -0.00127
Pt3 -0.00023 -0.00319 -0.00240
Pt4 0.00570 -0.00375 -0.00293
Pt5 -0.00347 -0.00378 -0.00288
Pt6 -0.00015 0.00246 0.00320
Pt7 0.00264 -0.00231 0.00016
Pt8 -0.00569 -0.00675 0.00577
Pt9 -0.00013 0.00382 -0.00133
Pt10 -0.00301 -0.00450 0.00026
Pt11 0.00314 -0.00451 0.00385
Pt12 0.00032 -0.00130 0.00140

Sr2 moved by 0.00152 0.00159 0.01484
Sr1 0.00545 -0.00112 -0.01048
Sr2 -0.00312 -0.00941 -0.06616
Sr3 0.00113 0.00072 -0.00123
Sr4 -0.00144 0.00537 -0.00904
Nb1 0.00259 0.00020 0.00096
Nb2 -0.00034 -0.00099 0.00273
Nb3 0.00074 -0.00004 0.01483
Nb4 -0.00011 -0.00018 0.00109
Nb5 0.00024 -0.00023 -0.00188
Nb6 -0.00264 0.00014 0.00108
Nb7 0.00065 0.00274 0.01607
Nb8 -0.00092 -0.00020 0.00421
Nb9 0.00008 -0.00004 -0.00112
Nb10 -0.00019 0.00051 0.00028
Nb11 -0.00003 -0.00050 0.00093
Nb12 0.00050 0.00132 0.00497
Nb13 -0.00123 0.00002 0.00267
Nb14 -0.00030 -0.00022 0.00146
Nb15 0.00068 0.00018 -0.00066
Nb16 -0.00026 -0.00033 0.00040
Nb17 -0.00060 -0.00305 0.00037
Nb18 0.00332 0.00009 0.00456
Nb19 -0.00084 0.00009 -0.00123
Nb20 -0.00018 -0.00056 0.00044
Pt1 0.00458 0.00560 0.00268
Pt2 -0.00781 0.00755 0.00711
Pt3 -0.00008 -0.00341 -0.00276
Pt4 -0.00409 0.00588 0.00229
Pt5 0.00520 0.00624 0.00683
Pt6 0.00060 0.00245 0.00204
Pt7 0.00415 -0.00366 0.00211
Pt8 -0.00685 -0.00618 0.00629
Pt9 -0.00024 0.00374 -0.00125
Pt10 -0.00364 -0.00478 0.00196
Pt11 0.00427 -0.00565 0.00542
Pt12 0.00072 -0.00230 0.00206

Sr2 moved by -0.00152 -0.00159 -0.01484
Sr1 -0.00625 0.00072 0.01217
Sr2 0.00389 0.00904 0.06712
Sr3 0.00029 0.00008 0.00024
Sr4 0.00006 -0.00524 0.00744
Nb1 0.00214 -0.00049 0.00069
Nb2 -0.00073 -0.00101 -0.00242
Nb3 -0.00030 0.00014 -0.01402
Nb4 0.00116 -0.00051 0.00126
Nb5 -0.00017 -0.00007 0.00021
Nb6 -0.00232 -0.00069 0.00088
Nb7 0.00078 0.00319 -0.02029
Nb8 0.00058 0.00063 -0.00322
Nb9 -0.00024 0.00023 -0.00103
Nb10 0.00010 0.00087 0.00051
Nb11 -0.00064 0.00056 0.00020
Nb12 0.00014 0.00145 -0.00720
Nb13 0.00058 -0.00048 -0.00350
Nb14 0.00103 0.00048 0.00168
Nb15 0.00109 0.00000 -0.00033
Nb16 0.00033 0.00067 0.00022
Nb17 -0.00045 -0.00282 -0.00516
Nb18 -0.00306 -0.00035 -0.00455
Nb19 -0.00089 -0.00013 -0.00115
Nb20 0.00020 -0.00092 0.00071
Pt1 -0.00738 -0.00597 -0.00450
Pt2 0.00813 -0.00392 -0.00248
Pt3 -0.00020 -0.00366 -0.00197
Pt4 0.00698 -0.00529 -0.00499
Pt5 -0.00519 -0.00564 -0.00527
Pt6 -0.00061 0.00168 0.00254
Pt7 -0.00542 0.00485 -0.00389
Pt8 0.00650 0.00301 -0.00176
Pt9 -0.00021 0.00340 -0.00135
Pt10 0.00498 0.00320 -0.00397
Pt11 -0.00448 0.00429 -0.00496
Pt12 -0.00037 -0.00133 0.00217

Sr3 moved by 0.01500 0.00000 0.00000
Sr1 -0.00629 -0.00021 0.00099
Sr2 0.00312 -0.00021 0.00065
Sr3 -0.08448 0.00044 0.00051
Sr4 0.05930 0.00006 -0.00055
Nb1 0.00231 -0.00043 0.00021
Nb2 -0.00368 -0.00108 0.00025
Nb3 0.00231 0.00006 -0.00067
Nb4 0.00023 0.00003 0.00210
Nb5 0.00018 -0.00015 -0.00074
Nb6 -0.00250 0.00004 0.00162
Nb7 0.00202 0.00296 -0.00168
Nb8 -0.00380 0.00017 -0.00006
Nb9 0.00004 0.00011 -0.00097
Nb10 0.00046 0.00055 0.00045
Nb11 -0.00032 0.00007 -0.00026
Nb12 -0.00115 0.00145 -0.00087
Nb13 0.00107 -0.00025 -0.00084
Nb14 0.00018 -0.00023 0.00254
Nb15 0.00126 0.00013 -0.00011
Nb16 0.00010 0.00011 0.00126
Nb17 0.00089 -0.00298 -0.00238
Nb18 -0.00130 -0.00007 0.00022
Nb19 -0.00089 -0.00006 -0.00121
Nb20 0.00030 -0.00058 0.00058
Pt1 0.00290 0.00424 -0.00381
Pt2 0.00390 -0.00290 0.00432
Pt3 -0.00024 -0.00356 -0.00256
Pt4 0.00564 -0.00399 0.00099
Pt5 0.00347 0.00379 -0.00303
Pt6 -0.00006 0.00241 0.00312
Pt7 0.00364 -0.00400 -0.00398
Pt8 0.00358 0.00302 0.00434
Pt9 -0.00048 0.00362 -0.00150
Pt10 0.00483 0.00371 0.00167
Pt11 0.00333 -0.00412 -0.00355
Pt12 0.00014 -0.00216 0.00295

Sr3 moved by -0.01500 0.00000 0.00000
Sr1 0.00553 -0.00019 0.00071
Sr2 -0.00245 -0.00018 0.00036
Sr3 0.08592 0.00037 -0.00145
Sr4 -0.06068 0.00007 -0.00107
Nb1 0.00241 0.00014 0.00144
Nb2 0.00262 -0.00092 0.00007
Nb3 -0.00189 0.00006 0.00096
Nb4 0.00082 -0.00071 0.00026
Nb5 -0.00013 -0.00017 -0.00086
Nb6 -0.00246 -0.00060 0.00035
Nb7 -0.00062 0.00293 -0.00190
Nb8 0.00348 0.00028 0.00101
Nb9 -0.00020 0.00008 -0.00118
Nb10 -0.00054 0.00085 0.00030
Nb11 -0.00037 -0.00002 0.00139
Nb12 0.00180 0.00133 -0.00123
Nb13 -0.00170 -0.00022 -0.00010
Nb14 0.00055 0.00049 0.00061
Nb15 0.00051 0.00005 -0.00085
Nb16 -0.00002 0.00024 -0.00065
Nb17 -0.00196 -0.00288 -0.00229
Nb18 0.00152 -0.00019 -0.00034
Nb19 -0.00084 0.00002 -0.00115
Nb20 -0.00027 -0.00090 0.00053
Pt1 -0.00526 -0.00412 0.00212
Pt2 -0.00313 0.00609 0.00018
Pt3 -0.00003 -0.00351 -0.00219
Pt4 -0.00314 0.00498 -0.00363
Pt5 -0.00392 -0.00370 0.00443
Pt6 0.00005 0.00169 0.00140
Pt7 -0.00458 0.00480 0.00226
Pt8 -0.00358 -0.00582 0.00015
Pt9 0.00002 0.00354 -0.00112
Pt10 -0.00379 -0.00564 -0.00367
Pt11 -0.00390 0.00318 0.00393
Pt12 0.00022 -0.00144 0.00124

Sr3 moved by 0.00000 0.01500 0.00000
Sr1 -0.00038 0.04916 0.00085
Sr2 0.00034 0.00284 0.00050
Sr3 0.00076 -0.07266 -0.00093
Sr4 -0.00071 -0.00907 -0.00081
Nb1 0.00240 -0.00044 0.00005
Nb2 -0.00046 0.00114 0.00032
Nb3 0.00019 0.00289 0.00005
Nb4 0.00066 -0.00056 0.00031
Nb5 0.00020 0.00009 -0.00087
Nb6 -0.00255 -0.00056 0.00029
Nb7 0.00069 0.00455 -0.00163
Nb8 -0.00012 0.00292 0.00035
Nb9 -0.00021 0.00040 -0.00117
Nb10 -0.00013 0.00099 0.00053
Nb11 -0.00019 -0.00028 0.00094
Nb12 0.00029 0.00008 -0.00082
Nb13 -0.00028 -0.00355 -0.00037
Nb14 0.00022 -0.00044 0.00232
Nb15 0.00097 0.00016 -0.00037
Nb16 -0.00004 -0.00004 0.00059
Nb17 -0.00057 -0.00512 -0.00239
Nb18 0.00008 -0.00254 -0.00003
Nb19 -0.00096 0.00006 -0.00105
Nb20 0.00006 -0.00125 0.00050
Pt1 0.00273 0.00408 -0.00296
Pt2 -0.00346 0.00529 0.00077
Pt3 -0.00004 -0.00333 -0.00235
Pt4 -0.00280 0.00483 -0.00310
Pt5 0.00305 0.00326 -0.00258
Pt6 0.00027 0.00241 0.00326
Pt7 -0.00431 0.00438 0.00158
Pt8 0.00372 0.00244 0.00391
Pt9 -0.00035 0.00335 -0.00142
Pt10 0.00450 0.00333 0.00112
Pt11 -0.00346 0.00274 0.00362
Pt12 -0.00011 -0.00157 0.00103

Sr3 moved by 0.00000 -0.01500 0.00000
Sr1 -0.00040 -0.04956 0.00084
Sr2 0.00033 -0.00323 0.00051
Sr3 0.00069 0.07346 -0.00003
Sr4 -0.00068 0.00921 -0.00080
Nb1 0.00234 0.00013 0.00161
Nb2 -0.00060 -0.00315 0.00005
Nb3 0.00027 -0.00278 0.00025
Nb4 0.00040 -0.00011 0.00205
Nb5 -0.00016 -0.00040 -0.00073
Nb6 -0.00242 -0.00001 0.00167
Nb7 0.00073 0.00135 -0.00195
Nb8 -0.00022 -0.00246 0.00058
Nb9 0.00005 -0.00020 -0.00098
Nb10 0.00004 0.00040 0.00024
Nb11 -0.00049 0.00035 0.00019
Nb12 0.00036 0.00269 -0.00130
Nb13 -0.00036 0.00308 -0.00051
Nb14 0.00052 0.00069 0.00084
Nb15 0.00079 0.00002 -0.00061
Nb16 0.00012 0.00039 0.00002
Nb17 -0.00049 -0.00073 -0.00238
Nb18 0.00015 0.00228 -0.00005
Nb19 -0.00078 -0.00010 -0.00131
Nb20 -0.00004 -0.00023 0.00063
Pt1 -0.00505 -0.00399 0.00127
Pt2 0.00429 -0.00208 0.00375
Pt3 -0.00024 -0.00374 -0.00240
Pt4 0.00524 -0.00385 0.00046
Pt5 -0.00354 -0.00314 0.00399
Pt6 -0.00029 0.00170 0.00126
Pt7 0.00342 -0.00357 -0.00331
Pt8 -0.00367 -0.00527 0.00059
Pt9 -0.00011 0.00380 -0.00120
Pt10 -0.00350 -0.00523 -0.00315
Pt11 0.00286 -0.00371 -0.00322
Pt12 0.00046 -0.00203 0.00315

Sr3 moved by 0.00152 0.00159 0.01484
Sr1 -0.00091 0.00506 -0.00713
Sr2 0.00050 0.00015 -0.00021
Sr3 -0.00693 -0.00775 -0.06789
Sr4 0.00515 -0.00092 -0.01219
Nb1 0.00172 -0.00050 0.00102
Nb2 -0.00078 -0.00089 0.00367
Nb3 0.00011 0.00045 0.00518
Nb4 0.00065 -0.00067 0.00109
Nb5 0.00003 -0.00015 -0.00110
Nb6 -0.00213 -0.00057 0.00129
Nb7 0.00080 0.00317 0.00399
Nb8 -0.00074 0.00052 0.00322
Nb9 0.00010 0.00014 -0.00116
Nb10 0.00010 0.00090 0.00008
Nb11 -0.00073 0.00044 0.00107
Nb12 0.00016 0.00143 0.01299
Nb13 -0.00101 -0.00061 0.00154
Nb14 0.00049 0.00033 0.00160
Nb15 0.00122 0.00015 -0.00042
Nb16 0.00038 0.00059 0.00093
Nb17 -0.00041 -0.00319 0.00041
Nb18 0.00097 -0.00038 0.01997
Nb19 -0.00083 0.00005 -0.00182
Nb20 0.00014 -0.00091 0.00014
Pt1 -0.00586 -0.00430 0.00247
Pt2 0.00519 -0.00506 0.00501
Pt3 -0.00008 -0.00392 -0.00283
Pt4 0.00684 -0.00470 0.00278
Pt5 -0.00416 -0.00413 0.00454
Pt6 -0.00081 0.00139 0.00277
Pt7 -0.00521 0.00564 0.00361
Pt8 0.00562 0.00600 0.00522
Pt9 -0.00024 0.00380 -0.00114
Pt10 0.00621 0.00521 0.00414
Pt11 -0.00491 0.00443 0.00478
Pt12 -0.00068 -0.00117 0.00242

Sr3 moved by -0.00152 -0.00159 -0.01484
Sr1 0.00014 -0.00546 0.00883
Sr2 0.00017 -0.00053 0.00122
Sr3 0.00844 0.00860 0.06695
Sr4 -0.00654 0.00105 0.01060
Nb1 0.00300 0.00021 0.00065
Nb2 -0.00027 -0.00113 -0.00340
Nb3 0.00033 -0.00033 -0.00484
Nb4 0.00040 -0.00001 0.00126
Nb5 0.00002 -0.00015 -0.00052
Nb6 -0.00284 0.00001 0.00068
Nb7 0.00060 0.00271 -0.00766
Nb8 0.00040 -0.00005 -0.00224
Nb9 -0.00027 0.00006 -0.00100
Nb10 -0.00018 0.00050 0.00070
Nb11 0.00005 -0.00038 0.00005
Nb12 0.00051 0.00135 -0.01573
Nb13 0.00039 0.00012 -0.00242
Nb14 0.00023 -0.00007 0.00156
Nb15 0.00054 0.00003 -0.00057
Nb16 -0.00031 -0.00024 -0.00033
Nb17 -0.00066 -0.00264 -0.00519
Nb18 -0.00074 0.00010 -0.01934
Nb19 -0.00089 -0.00009 -0.00059
Nb20 -0.00012 -0.00058 0.00102
Pt1 0.00365 0.00452 -0.00416
Pt2 -0.00426 0.00807 -0.00045
Pt3 -0.00020 -0.00316 -0.00190
Pt4 -0.00455 0.00589 -0.00549
Pt5 0.00360 0.00412 -0.00314
Pt6 0.00078 0.00272 0.00181
Pt7 0.00449 -0.00502 -0.00543
Pt8 -0.00537 -0.00855 -0.00060
Pt9 -0.00022 0.00335 -0.00146
Pt10 -0.00545 -0.00741 -0.00634
Pt11 0.00414 -0.00521 -0.00432
Pt12 0.00101 -0.00243 0.00182

Sr4 moved by 0.01500 0.00000 0.00000
Sr1 0.00241 -0.00021 0.00072
Sr2 -0.00566 -0.00018 0.00036
Sr3 0.06070 0.00039 -0.00075
Sr4 -0.08430 0.00010 -0.00174
Nb1 0.00204 0.00000 0.00165
Nb2 0.00153 -0.00096 -0.00006
Nb3 -0.00341 0.00011 0.00066
Nb4 0.00028 -0.00071 0.00025
Nb5 0.00020 -0.00023 -0.00104
Nb6 -0.00279 -0.00044 0.00009
Nb7 -0.00127 0.00293 -0.00175
Nb8 0.00203 0.00021 0.00118
Nb9 0.00015 0.00022 -0.00097
Nb10 -0.00041 0.00083 0.00035
Nb11 -0.00017 0.00002 0.00124
Nb12 0.00185 0.00134 -0.00120
Nb13 -0.00178 -0.00024 -0.00085
Nb14 -0.00004 0.00050 0.00062
Nb15 0.00085 0.00011 -0.00055
Nb16 0.00030 0.00015 -0.00046
Nb17 -0.00231 -0.00287 -0.00234
Nb18 0.00155 -0.00011 0.00031
Nb19 -0.00057 -0.00004 -0.00142
Nb20 -0.00010 -0.00088 0.00057
Pt1 0.00261 -0.00404 0.00156
Pt2 0.00389 0.00611 0.00011
Pt3 -0.00032 -0.00352 -0.00221
Pt4 0.00529 0.00492 -0.00312
Pt5 0.00356 -0.00375 0.00453
Pt6 -0.00013 0.00169 0.00142
Pt7 0.00300 0.00366 0.00150
Pt8 0.00336 -0.00577 0.00022
Pt9 -0.00005 0.00354 -0.00113
Pt10 0.00429 -0.00453 -0.00290
Pt11 0.00338 0.00309 0.00387
Pt12 0.00005 -0.00144 0.00129

Sr4 moved by -0.01500 0.00000 0.00000
Sr1 -0.00318 -0.00019 0.00097
Sr2 0.00631 -0.00020 0.00065
Sr3 -0.05928 0.00042 -0.00026
Sr4 0.08290 0.00003 0.00019
Nb1 0.00269 -0.00028 0.00000
Nb2 -0.00259 -0.00105 0.00045
Nb3 0.00384 0.00001 -0.00032
Nb4 0.00079 0.00003 0.00211
Nb5 -0.00014 -0.00007 -0.00057
Nb6 -0.00218 -0.00012 0.00187
Nb7 0.00268 0.00296 -0.00188
Nb8 -0.00235 0.00024 -0.00028
Nb9 -0.00031 -0.00003 -0.00117
Nb10 0.00033 0.00056 0.00040
Nb11 -0.00050 0.00004 -0.00011
Nb12 -0.00120 0.00143 -0.00094
Nb13 0.00115 -0.00023 -0.00017
Nb14 0.00078 -0.00024 0.00253
Nb15 0.00092 0.00007 -0.00041
Nb16 -0.00024 0.00020 0.00108
Nb17 0.00125 -0.00298 -0.00228
Nb18 -0.00134 -0.00014 -0.00035
Nb19 -0.00117 0.00000 -0.00094
Nb20 0.00012 -0.00060 0.00056
Pt1 -0.00514 0.00415 -0.00325
Pt2 -0.00327 -0.00292 0.00439
Pt3 0.00005 -0.00356 -0.00254
Pt4 -0.00261 -0.00392 0.00049
Pt5 -0.00381 0.00384 -0.00313
Pt6 0.00011 0.00241 0.00309
Pt7 -0.00411 -0.00286 -0.00322
Pt8 -0.00353 0.00296 0.00427
Pt9 -0.00040 0.00362 -0.00149
Pt10 -0.00307 0.00262 0.00089
Pt11 -0.00375 -0.00403 -0.00349
Pt12 0.00029 -0.00216 0.00290

Sr4 moved by 0.00000 0.01500 0.00000
Sr1 -0.00039 0.00285 0.00085
Sr2 0.00034 0.04936 0.00056
Sr3 0.00071 -0.00874 -0.00052
Sr4 -0.00067 -0.07104 0.00070
Nb1 0.00253 -0.00029 0.00044
Nb2 -0.00059 0.00159 -0.00011
Nb3 0.00026 0.00278 0.00013
Nb4 0.00041 -0.00071 0.00044
Nb5 -0.00005 0.00021 -0.00092
Nb6 -0.00273 -0.00052 0.00066
Nb7 0.00068 0.00422 -0.00187
Nb8 -0.00020 0.00299 0.00040
Nb9 0.00006 0.00040 -0.00124
Nb10 0.00006 0.00083 0.00050
Nb11 -0.00003 -0.00006 0.00090
Nb12 0.00037 -0.00176 -0.00107
Nb13 -0.00041 -0.00267 -0.00045
Nb14 0.00049 -0.00025 0.00233
Nb15 0.00091 0.00022 -0.00049
Nb16 -0.00029 -0.00005 0.00056
Nb17 -0.00046 -0.00388 -0.00274
Nb18 0.00021 -0.00343 -0.00003
Nb19 -0.00093 0.00016 -0.00113
Nb20 -0.00008 -0.00120 0.00063
Pt1 -0.00555 0.00374 -0.00271
Pt2 0.00408 0.00545 0.00068
Pt3 -0.00022 -0.00355 -0.00236
Pt4 0.00576 0.00442 -0.00290
Pt5 -0.00337 0.00337 -0.00259
Pt6 -0.00028 0.00226 0.00331
Pt7 0.00307 0.00359 0.00060
Pt8 -0.00381 0.00232 0.00375
Pt9 -0.00015 0.00347 -0.00137
Pt10 -0.00311 0.00257 0.00023
Pt11 0.00295 0.00282 0.00357
Pt12 0.00046 -0.00144 0.00124

Sr4 moved by 0.00000 -0.01500 0.00000
Sr1 -0.00038 -0.00325 0.00084
Sr2 0.00033 -0.04976 0.00044
Sr3 0.00072 0.00954 -0.00049
Sr4 -0.00074 0.07118 -0.00236
Nb1 0.00220 -0.00001 0.00122
Nb2 -0.00048 -0.00360 0.00050
Nb3 0.00019 -0.00266 0.00019
Nb4 0.00064 0.00004 0.00192
Nb5 0.00010 -0.00052 -0.00068
Nb6 -0.00225 -0.00005 0.00131
Nb7 0.00073 0.00168 -0.00172
Nb8 -0.00015 -0.00254 0.00050
Nb9 -0.00021 -0.00021 -0.00091
Nb10 -0.00014 0.00056 0.00024
Nb11 -0.00065 0.00013 0.00023
Nb12 0.00028 0.00452 -0.00115
Nb13 -0.00022 0.00220 -0.00054
Nb14 0.00024 0.00049 0.00083
Nb15 0.00086 -0.00004 -0.00047
Nb16 0.00036 0.00041 0.00005
Nb17 -0.00060 -0.00197 -0.00192
Nb18 0.00002 0.00317 0.00005
Nb19 -0.00080 -0.00020 -0.00124
Nb20 0.00010 -0.00028 0.00051
Pt1 0.00299 -0.00366 0.00102
Pt2 -0.00351 -0.00223 0.00384
Pt3 -0.00006 -0.00353 -0.00238
Pt4 -0.00305 -0.00345 0.00026
Pt5 0.00315 -0.00325 0.00400
Pt6 0.00027 0.00186 0.00120
Pt7 -0.00421 -0.00276 -0.00231
Pt8 0.00360 -0.00513 0.00075
Pt9 -0.00030 0.00368 -0.00125
Pt10 0.00437 -0.00445 -0.00223
Pt11 -0.00329 -0.00378 -0.00317
Pt12 -0.00012 -0.00217 0.00294

Sr4 moved by 0.00152 0.00159 0.01484
Sr1 0.00003 0.00011 0.00014
Sr2 -0.00036 0.00495 -0.00773
Sr3 0.00706 -0.00057 -0.01195
Sr4 -0.01016 -0.00597 -0.06678
Nb1 0.00268 -0.00046 0.00106
Nb2 -0.00025 -0.00035 0.00609
Nb3 0.00007 0.00028 0.00316
Nb4 0.00034 -0.00080 0.00094
Nb5 -0.00020 0.00005 -0.00104
Nb6 -0.00261 -0.00065 0.00093
Nb7 0.00049 0.00325 0.00072
Nb8 0.00031 0.00044 0.00572
Nb9 0.00000 0.00029 -0.00144
Nb10 -0.00017 0.00091 0.00026
Nb11 0.00010 0.00042 0.00101
Nb12 0.00046 0.00069 0.00177
Nb13 -0.00139 -0.00039 0.01921
Nb14 0.00021 0.00059 0.00144
Nb15 0.00069 0.00006 -0.00109
Nb16 -0.00030 0.00059 0.00055
Nb17 -0.00065 -0.00291 0.01478
Nb18 0.00100 -0.00040 0.00199
Nb19 -0.00101 -0.00009 -0.00111
Nb20 -0.00014 -0.00101 0.00055
Pt1 0.00402 -0.00494 0.00272
Pt2 -0.00381 -0.00407 0.00434
Pt3 -0.00020 -0.00380 -0.00238
Pt4 -0.00331 -0.00369 0.00211
Pt5 0.00466 -0.00489 0.00537
Pt6 0.00078 0.00139 0.00259
Pt7 0.00518 0.00522 0.00274
Pt8 -0.00487 0.00498 0.00478
Pt9 -0.00022 0.00350 -0.00177
Pt10 -0.00457 0.00332 0.00239
Pt11 0.00513 0.00505 0.00567
Pt12 0.00100 -0.00110 0.00226

Sr4 moved by -0.00152 -0.00159 -0.01484
Sr1 -0.00080 -0.00051 0.00156
Sr2 0.00102 -0.00533 0.00874
Sr3 -0.00563 0.00137 0.01095
Sr4 0.00872 0.00605 0.06517
Nb1 0.00204 0.00017 0.00059
Nb2 -0.00082 -0.00167 -0.00579
Nb3 0.00034 -0.00014 -0.00279
Nb4 0.00073 0.00011 0.00140
Nb5 0.00026 -0.00036 -0.00057
Nb6 -0.00235 0.00009 0.00103
Nb7 0.00093 0.00263 -0.00439
Nb8 -0.00064 0.00002 -0.00477
Nb9 -0.00016 -0.00010 -0.00072
Nb10 0.00009 0.00048 0.00052
Nb11 -0.00077 -0.00036 0.00012
Nb12 0.00018 0.00212 -0.00401
Nb13 0.00071 -0.00010 -0.01949
Nb14 0.00053 -0.00033 0.00171
Nb15 0.00107 0.00012 0.00007
Nb16 0.00037 -0.00024 0.00007
Nb17 -0.00040 -0.00294 -0.02012
Nb18 -0.00077 0.00012 -0.00197
Nb19 -0.00072 0.00004 -0.00127
Nb20 0.00016 -0.00048 0.00062
Pt1 -0.00673 0.00524 -0.00448
Pt2 0.00432 0.00718 0.00017
Pt3 -0.00008 -0.00327 -0.00236
Pt4 0.00611 0.00479 -0.00475
Pt5 -0.00474 0.00480 -0.00390
Pt6 -0.00077 0.00272 0.00199
Pt7 -0.00656 -0.00464 -0.00461
Pt8 0.00451 -0.00764 -0.00022
Pt9 -0.00024 0.00366 -0.00083
Pt10 0.00601 -0.00538 -0.00448
Pt11 -0.00525 -0.00573 -0.00515
Pt12 -0.00063 -0.00251 0.00199

Nb1 moved by 0.01500 0.00000 0.00000
Sr1 -0.00029 -0.00025 0.00034
Sr2 0.00002 -0.00034 0.00077
Sr3 0.00065 0.00043 -0.00116
Sr4 -0.00101 0.00022 -0.00048
Nb1 -0.23185 -0.00022 -0.02304
Nb2 0.01572 -0.00765 -0.01216
Nb3 -0.00088 0.00010 0.00155
Nb4 0.00098 -0.00051 -0.00110
Nb5 -0.00546 -0.00017 0.00509
Nb6 0.06415 -0.00033 -0.00734
Nb7 0.01923 0.01573 0.01203
Nb8 0.00045 0.00023 0.00052
Nb9 0.01199 0.00009 -0.00169
Nb10 0.02266 0.01088 -0.01017
Nb11 -0.00693 -0.00008 -0.00432
Nb12 0.01724 0.00845 -0.01369
Nb13 -0.00040 -0.00021 0.00098
Nb14 0.00081 0.00026 -0.00078
Nb15 -0.00483 0.00003 -0.00467
Nb16 0.00829 0.00021 0.00648
Nb17 0.01829 -0.01605 0.01140
Nb18 0.00036 -0.00011 0.00221
Nb19 0.00164 -0.00004 0.01034
Nb20 0.02240 -0.01076 -0.00978
Pt1 -0.00278 0.00002 0.00047
Pt2 0.00031 0.00163 0.00237
Pt3 0.02348 -0.01778 0.01950
Pt4 0.00362 0.00035 -0.00229
Pt5 -0.00001 -0.00008 0.00034
Pt6 -0.00092 0.00148 0.00044
Pt7 -0.00327 0.00050 -0.00341
Pt8 -0.00002 -0.00145 0.00227
Pt9 0.02311 0.01786 0.02026
Pt10 0.00403 -0.00088 -0.00136
Pt11 -0.00008 -0.00039 -0.00030
Pt12 -0.00071 -0.00116 0.00039

Nb1 moved by -0.01500 0.00000 0.00000
Sr1 -0.00050 -0.00014 0.00133
Sr2 0.00067 -0.00004 0.00021
Sr3 0.00076 0.00037 0.00013
Sr4 -0.00036 -0.00011 -0.00116
Nb1 0.23813 -0.00004 0.02560
Nb2 -0.01747 0.00615 0.01325
Nb3 0.00130 0.00001 -0.00122
Nb4 0.00007 -0.00008 0.00338
Nb5 0.00555 -0.00014 -0.00631
Nb6 -0.06908 -0.00023 0.00943
Nb7 -0.01752 -0.00931 -0.01506
Nb8 -0.00083 0.00023 0.00047
Nb9 -0.01214 0.00010 -0.00060
Nb10 -0.02206 -0.00886 0.01029
Nb11 0.00646 0.00013 0.00554
Nb12 -0.01728 -0.00619 0.01224
Nb13 -0.00022 -0.00026 -0.00182
Nb14 -0.00008 -0.00009 0.00386
Nb15 0.00651 0.00015 0.00380
Nb16 -0.00827 0.00013 -0.00572
Nb17 -0.01905 0.00965 -0.01557
Nb18 -0.00015 -0.00015 -0.00216
Nb19 -0.00362 0.00000 -0.01273
Nb20 -0.02169 0.00865 0.01029
Pt1 0.00031 -0.00002 -0.00243
Pt2 0.00039 0.00170 0.00202
Pt3 -0.02469 0.01218 -0.02529
Pt4 -0.00100 0.00052 -0.00021
Pt5 -0.00032 0.00025 0.00093
Pt6 0.00084 0.00260 0.00401
Pt7 0.00223 0.00043 0.00166
Pt8 -0.00007 -0.00149 0.00210
Pt9 -0.02449 -0.01217 -0.02391
Pt10 -0.00294 -0.00091 -0.00060
Pt11 -0.00038 -0.00063 0.00054
Pt12 0.00099 -0.00241 0.00374

Nb1 moved by 0.00000 0.01500 0.00000
Sr1 -0.00006 -0.00033 0.00123
Sr2 0.00014 -0.00034 0.00087
Sr3 0.00042 0.00012 -0.00082
Sr4 -0.00055 -0.00007 -0.00113
Nb1 0.00260 -0.18918 0.00190
Nb2 -0.01019 0.01663 0.01665
Nb3 0.00023 -0.00163 0.00015
Nb4 -0.00019 0.00112 0.00196
Nb5 0.00000 -0.00169 -0.00061
Nb6 -0.00267 -0.02030 0.00112
Nb7 0.01008 0.02081 0.00807
Nb8 -0.00015 0.00144 0.00041
Nb9 -0.00017 -0.00649 -0.00106
Nb10 0.01503 0.02575 -0.01400
Nb11 -0.00004 0.05516 0.00038
Nb12 0.01004 0.01891 -0.01738
Nb13 -0.00044 -0.00151 -0.00046
Nb14 0.00123 0.00154 0.00076
Nb15 0.00088 0.00418 -0.00062
Nb16 0.00015 0.00693 0.00029
Nb17 -0.00988 0.01451 -0.01180
Nb18 0.00003 0.00099 -0.00008
Nb19 -0.00095 0.00314 -0.00102
Nb20 -0.01453 0.02346 0.01431
Pt1 -0.00116 -0.00272 -0.00097
Pt2 0.00028 0.00182 0.00192
Pt3 -0.02125 0.01092 -0.02101
Pt4 0.00127 -0.00010 -0.00137
Pt5 -0.00003 0.00011 0.00086
Pt6 -0.00138 0.00180 0.00103
Pt7 -0.00053 0.00195 -0.00073
Pt8 0.00005 -0.00118 0.00250
Pt9 0.01988 0.01747 0.01633
Pt10 0.00061 -0.00083 -0.00099
Pt11 -0.00042 -0.00042 -0.00007
Pt12 0.00168 -0.00200 0.00339

Nb1 moved by 0.00000 -0.01500 0.00000
Sr1 -0.00073 -0.00007 0.00044
Sr2 0.00053 -0.00006 0.00011
Sr3 0.00099 0.00069 -0.00022
Sr4 -0.00083 0.00021 -0.00049
Nb1 0.00277 0.18891 -0.00003
Nb2 0.00869 -0.01807 -0.01564
Nb3 0.00014 0.00174 0.00015
Nb4 0.00134 -0.00181 0.00033
Nb5 -0.00007 0.00137 -0.00086
Nb6 -0.00254 0.01974 0.00067
Nb7 -0.00824 -0.01433 -0.01101
Nb8 -0.00019 -0.00099 0.00049
Nb9 -0.00002 0.00668 -0.00105
Nb10 -0.01465 -0.02351 0.01437
Nb11 -0.00037 -0.05509 0.00076
Nb12 -0.00983 -0.01672 0.01587
Nb13 -0.00021 0.00104 -0.00046
Nb14 -0.00040 -0.00128 0.00233
Nb15 0.00094 -0.00400 -0.00046
Nb16 -0.00006 -0.00659 0.00023
Nb17 0.00926 -0.02096 0.00774
Nb18 0.00018 -0.00125 0.00000
Nb19 -0.00092 -0.00318 -0.00102
Nb20 0.01501 -0.02578 -0.01354
Pt1 -0.00126 0.00271 -0.00090
Pt2 0.00042 0.00149 0.00249
Pt3 0.02021 -0.01737 0.01544
Pt4 0.00134 0.00097 -0.00127
Pt5 -0.00032 0.00009 0.00046
Pt6 0.00138 0.00226 0.00352
Pt7 -0.00051 -0.00103 -0.00079
Pt8 -0.00013 -0.00175 0.00191
Pt9 -0.02110 -0.01094 -0.01978
Pt10 0.00056 -0.00096 -0.00098
Pt11 -0.00005 -0.00063 0.00038
Pt12 -0.00131 -0.00156 0.00082

Nb1 moved by 0.00152 0.00159 0.01484
Sr1 -0.00117 0.00060 0.00111
Sr2 0.00095 0.00016 0.00058
Sr3 0.00005 -0.00042 -0.00029
Sr4 0.00012 -0.00034 -0.00063
Nb1 -0.04475 -0.01916 -0.20278
Nb2 -0.01230 0.01484 0.01787
Nb3 0.00042 -0.00004 -0.00321
Nb4 0.00117 -0.00167 0.00196
Nb5 -0.00455 -0.00018 0.02491
Nb6 0.01230 -0.00240 -0.01586
Nb7 0.01828 0.02175 0.01686
Nb8 -0.00014 0.00045 -0.00046
Nb9 -0.00202 -0.00055 0.00961
Nb10 -0.01184 -0.00983 0.02105
Nb11 -0.00835 0.00598 -0.00871
Nb12 -0.00969 -0.01123 0.01312
Nb13 -0.00048 -0.00054 -0.00204
Nb14 0.00106 0.00189 0.00206
Nb15 0.00621 0.00044 0.00416
Nb16 -0.00646 0.00092 -0.00611
Nb17 0.01517 -0.01845 0.01415
Nb18 -0.00051 -0.00008 -0.00021
Nb19 0.00917 0.00033 0.00097
Nb20 -0.01488 0.01498 0.02421
Pt1 -0.00326 -0.00041 0.03078
Pt2 0.00083 0.00135 0.00274
Pt3 0.02404 -0.02537 0.02280
Pt4 0.00296 0.00041 -0.00220
Pt5 -0.00057 -0.00009 0.00034
Pt6 -0.00073 0.00066 0.00229
Pt7 -0.00089 0.00062 -0.00297
Pt8 0.00063 -0.00118 0.00257
Pt9 0.02825 0.02838 0.02755
Pt10 0.00176 -0.00101 0.00165
Pt11 -0.00048 -0.00038 -0.00016
Pt12 -0.00033 -0.00045 0.00229

Nb1 moved by -0.00152 -0.00159 -0.01484
Sr1 0.00035 -0.00095 0.00056
Sr2 -0.00026 -0.00051 0.00039
Sr3 0.00133 0.00118 -0.00074
Sr4 -0.00148 0.00043 -0.00101
Nb1 0.05112 0.01897 0.20505
Nb2 0.01086 -0.01639 -0.01715
Nb3 0.00005 0.00014 0.00364
Nb4 -0.00019 0.00102 0.00041
Nb5 0.00485 -0.00009 -0.02766
Nb6 -0.01766 0.00179 0.01763
Nb7 -0.01642 -0.01531 -0.01992
Nb8 -0.00021 0.00000 0.00146
Nb9 0.00195 0.00079 -0.01184
Nb10 0.01221 0.01181 -0.02106
Nb11 0.00775 -0.00597 0.01005
Nb12 0.01007 0.01364 -0.01502
Nb13 -0.00019 0.00006 0.00116
Nb14 -0.00038 -0.00164 0.00110
Nb15 -0.00420 -0.00030 -0.00524
Nb16 0.00625 -0.00057 0.00695
Nb17 -0.01593 0.01221 -0.01845
Nb18 0.00083 -0.00018 0.00029
Nb19 -0.01139 -0.00038 -0.00308
Nb20 0.01546 -0.01714 -0.02398
Pt1 0.00076 0.00037 -0.03064
Pt2 -0.00014 0.00197 0.00163
Pt3 -0.02528 0.01954 -0.02819
Pt4 -0.00029 0.00043 -0.00023
Pt5 0.00022 0.00029 0.00094
Pt6 0.00069 0.00342 0.00218
Pt7 -0.00018 0.00034 0.00137
Pt8 -0.00072 -0.00176 0.00172
Pt9 -0.02992 -0.02266 -0.03110
Pt10 -0.00058 -0.00078 -0.00348
Pt11 0.00001 -0.00067 0.00043
Pt12 0.00066 -0.00311 0.00188

Nb2 moved by 0.01500 0.00000 0.00000
Sr1 -0.00181 -0.00028 0.00070
Sr2 0.00170 -0.00012 0.00054
Sr3 -0.00243 0.00048 -0.00047
Sr4 0.00137 0.00001 -0.00084
Nb1 0.01925 -0.00977 -0.01180
Nb2 -0.19959 -0.00104 -0.00104
Nb3 0.00087 0.00007 -0.00075
Nb4 -0.00142 -0.00035 0.00115
Nb5 0.00221 -0.00204 -0.00098
Nb6 0.01396 0.00906 0.01310
Nb7 0.07501 0.00293 -0.00197
Nb8 0.00029 0.00023 0.00112
Nb9 0.00216 0.00212 -0.00069
Nb10 0.00437 0.00064 0.00021
Nb11 0.01283 0.00735 -0.01086
Nb12 -0.01681 0.00143 -0.00091
Nb13 0.00017 -0.00030 -0.00134
Nb14 -0.00066 0.00009 0.00166
Nb15 0.00128 0.00070 -0.00320
Nb16 0.01282 -0.00679 0.01132
Nb17 0.01447 -0.00296 -0.00247
Nb18 0.00103 -0.00015 0.00047
Nb19 -0.00054 -0.00078 0.00168
Nb20 -0.00423 -0.00079 0.00071
Pt1 0.01708 -0.01958 0.01783
Pt2 0.00072 0.00155 0.00252
Pt3 0.00269 -0.00361 -0.00249
Pt4 0.01896 0.01879 -0.01875
Pt5 -0.00051 0.00021 0.00042
Pt6 -0.00120 0.00201 0.00239
Pt7 0.01739 0.02023 0.01892
Pt8 0.00003 -0.00119 0.00262
Pt9 -0.00766 0.00364 -0.00138
Pt10 0.01769 -0.01946 -0.01944
Pt11 -0.00009 -0.00064 -0.00020
Pt12 -0.00138 -0.00171 0.00225

Nb2 moved by -0.01500 0.00000 0.00000
Sr1 0.00104 -0.00012 0.00083
Sr2 -0.00103 -0.00025 0.00045
Sr3 0.00386 0.00034 -0.00059
Sr4 -0.00275 0.00012 -0.00101
Nb1 -0.01394 0.00911 0.01300
Nb2 0.19852 -0.00096 0.00029
Nb3 -0.00040 0.00006 0.00100
Nb4 0.00248 -0.00030 0.00119
Nb5 -0.00219 0.00178 -0.00053
Nb6 -0.01952 -0.01000 -0.01159
Nb7 -0.07359 0.00300 -0.00167
Nb8 -0.00065 0.00023 -0.00027
Nb9 -0.00229 -0.00188 -0.00136
Nb10 -0.00446 0.00075 0.00033
Nb11 -0.01300 -0.00701 0.01166
Nb12 0.01747 0.00135 -0.00112
Nb13 -0.00077 -0.00016 0.00038
Nb14 0.00140 0.00016 0.00153
Nb15 0.00051 -0.00059 0.00231
Nb16 -0.01326 0.00742 -0.01103
Nb17 -0.01554 -0.00294 -0.00224
Nb18 -0.00084 -0.00010 -0.00053
Nb19 -0.00122 0.00067 -0.00396
Nb20 0.00426 -0.00072 0.00038
Pt1 -0.01898 0.01854 -0.01859
Pt2 -0.00002 0.00176 0.00185
Pt3 -0.00296 -0.00338 -0.00223
Pt4 -0.01693 -0.01894 0.01704
Pt5 0.00015 -0.00001 0.00091
Pt6 0.00119 0.00206 0.00210
Pt7 -0.01786 -0.01828 -0.01975
Pt8 -0.00011 -0.00175 0.00178
Pt9 0.00721 0.00361 -0.00130
Pt10 -0.01711 0.01868 0.01831
Pt11 -0.00039 -0.00042 0.00048
Pt12 0.00173 -0.00183 0.00199

Nb2 moved by 0.00000 0.01500 0.00000
Sr1 -0.00036 -0.00169 0.00052
Sr2 0.00032 -0.00306 0.00086
Sr3 0.00063 0.00254 -0.00058
Sr4 -0.00064 0.00266 -0.00049
Nb1 -0.00438 0.01696 0.01531
Nb2 -0.00059 -0.18248 -0.00314
Nb3 -0.00001 0.00044 0.00011
Nb4 0.00060 -0.00302 0.00068
Nb5 -0.00119 0.00147 -0.00180
Nb6 0.00431 0.01679 0.01527
Nb7 0.00065 -0.01640 -0.00066
Nb8 0.00003 0.00051 0.00038
Nb9 0.00117 0.00179 -0.00205
Nb10 -0.00004 -0.01126 0.00145
Nb11 0.00634 0.01530 -0.01231
Nb12 0.00030 0.06034 -0.00227
Nb13 0.00006 -0.00021 0.00039
Nb14 0.00034 -0.00063 0.00182
Nb15 0.00245 0.00216 -0.00217
Nb16 -0.00665 0.01548 -0.01247
Nb17 -0.00054 0.01650 -0.00069
Nb18 -0.00030 0.00005 0.00073
Nb19 -0.00245 0.00209 -0.00282
Nb20 0.00002 -0.00868 -0.00124
Pt1 -0.01685 0.01847 -0.01979
Pt2 0.00011 0.00151 0.00260
Pt3 -0.00014 -0.00457 -0.00303
Pt4 0.01669 0.01887 -0.01974
Pt5 -0.00008 -0.00006 0.00084
Pt6 -0.00001 0.00192 0.00252
Pt7 0.01793 0.02101 0.01940
Pt8 0.00029 -0.00140 0.00225
Pt9 -0.00023 0.00106 0.00120
Pt10 -0.01756 0.01957 0.01857
Pt11 -0.00042 -0.00048 -0.00066
Pt12 0.00018 -0.00355 0.00102

Nb2 moved by 0.00000 -0.01500 0.00000
Sr1 -0.00041 0.00130 0.00107
Sr2 0.00034 0.00269 0.00023
Sr3 0.00079 -0.00174 -0.00039
Sr4 -0.00074 -0.00252 -0.00127
Nb1 0.00942 -0.01775 -0.01396
Nb2 -0.00050 0.18044 0.00176
Nb3 0.00046 -0.00035 0.00016
Nb4 0.00045 0.00238 0.00170
Nb5 0.00123 -0.00172 0.00017
Nb6 -0.00960 -0.01785 -0.01361
Nb7 0.00077 0.02226 -0.00310
Nb8 -0.00037 -0.00009 0.00050
Nb9 -0.00131 -0.00154 -0.00012
Nb10 -0.00005 0.01263 -0.00054
Nb11 -0.00680 -0.01471 0.01318
Nb12 0.00036 -0.05765 -0.00032
Nb13 -0.00067 -0.00024 -0.00134
Nb14 0.00039 0.00090 0.00134
Nb15 -0.00069 -0.00207 0.00118
Nb16 0.00650 -0.01461 0.01282
Nb17 -0.00052 -0.02236 -0.00406
Nb18 0.00050 -0.00029 -0.00077
Nb19 0.00072 -0.00223 0.00044
Nb20 0.00000 0.00719 0.00248
Pt1 0.01531 -0.01904 0.01911
Pt2 0.00059 0.00183 0.00180
Pt3 -0.00014 -0.00253 -0.00170
Pt4 -0.01501 -0.01857 0.01811
Pt5 -0.00027 0.00028 0.00043
Pt6 -0.00001 0.00214 0.00196
Pt7 -0.01796 -0.01939 -0.02003
Pt8 -0.00037 -0.00157 0.00213
Pt9 -0.00023 0.00601 -0.00399
Pt10 0.01770 -0.02068 -0.01949
Pt11 -0.00006 -0.00058 0.00092
Pt12 0.00017 0.00003 0.00325

Nb2 moved by 0.00152 0.00159 0.01484
Sr1 -0.00041 -0.00060 0.01630
Sr2 0.00027 -0.00047 0.00312
Sr3 0.00047 0.00077 0.00300
Sr4 -0.00073 0.00003 0.00522
Nb1 -0.00910 0.01651 0.01807
Nb2 -0.02154 -0.02286 -0.12842
Nb3 -0.00017 0.00021 0.00041
Nb4 0.00032 -0.00127 -0.00001
Nb5 0.00117 -0.00135 0.00193
Nb6 0.01227 0.01838 0.02057
Nb7 0.00843 0.00028 -0.00938
Nb8 0.00030 0.00049 0.00129
Nb9 -0.00073 -0.00070 0.00172
Nb10 0.00040 -0.00117 0.00466
Nb11 -0.00975 -0.01347 0.01520
Nb12 -0.00131 0.00868 -0.01102
Nb13 -0.00064 -0.00042 0.00036
Nb14 0.00028 0.00005 0.00121
Nb15 0.00230 0.00188 0.00134
Nb16 0.01190 -0.01483 0.01715
Nb17 0.00106 0.00145 -0.02634
Nb18 0.00056 -0.00035 0.00100
Nb19 -0.00219 0.00165 0.00121
Nb20 -0.00046 -0.00104 -0.00795
Pt1 0.01418 -0.01852 0.01548
Pt2 0.00065 0.00181 0.00061
Pt3 0.00018 -0.00491 -0.00054
Pt4 -0.01010 -0.01383 0.01103
Pt5 -0.00036 0.00092 -0.00014
Pt6 -0.00019 0.00207 0.00055
Pt7 0.01830 0.02443 0.02156
Pt8 0.00030 -0.00210 0.00174
Pt9 -0.00099 0.00149 -0.00071
Pt10 -0.01420 0.01890 0.01684
Pt11 -0.00042 -0.00098 -0.00028
Pt12 -0.00002 -0.00116 0.00321

Nb2 moved by -0.00152 -0.00159 -0.01484
Sr1 -0.00037 0.00020 -0.01403
Sr2 0.00040 0.00008 -0.00214
Sr3 0.00095 0.00004 -0.00401
Sr4 -0.00065 0.00010 -0.00688
Nb1 0.01412 -0.01719 -0.01670
Nb2 0.02023 0.02041 0.12961
Nb3 0.00061 -0.00011 -0.00014
Nb4 0.00075 0.00065 0.00225
Nb5 -0.00106 0.00104 -0.00345
Nb6 -0.01773 -0.01946 -0.01904
Nb7 -0.00693 0.00566 0.00585
Nb8 -0.00063 -0.00005 -0.00041
Nb9 0.00051 0.00088 -0.00378
Nb10 -0.00053 0.00270 -0.00383
Nb11 0.00923 0.01364 -0.01411
Nb12 0.00193 -0.00570 0.00892
Nb13 0.00001 -0.00003 -0.00128
Nb14 0.00046 0.00021 0.00196
Nb15 -0.00052 -0.00178 -0.00221
Nb16 -0.01211 0.01539 -0.01668
Nb17 -0.00207 -0.00720 0.02174
Nb18 -0.00035 0.00011 -0.00102
Nb19 0.00044 -0.00176 -0.00350
Nb20 0.00050 -0.00036 0.00889
Pt1 -0.01619 0.01792 -0.01691
Pt2 0.00004 0.00151 0.00378
Pt3 -0.00047 -0.00223 -0.00540
Pt4 0.01246 0.01437 -0.01357
Pt5 0.00002 -0.00072 0.00140
Pt6 0.00018 0.00200 0.00394
Pt7 -0.01854 -0.02257 -0.02272
Pt8 -0.00038 -0.00085 0.00261
Pt9 0.00058 0.00566 -0.00208
Pt10 0.01478 -0.02008 -0.01852
Pt11 -0.00004 -0.00007 0.00053
Pt12 0.00037 -0.00242 0.00096

Nb3 moved by 0.01500 0.00000 0.00000
Sr1 0.00157 -0.00019 0.00175
Sr2 -0.00097 -0.00023 0.00117
Sr3 0.00282 0.00036 -0.00074
Sr4 -0.00432 0.00011 -0.00059
Nb1 0.00125 -0.00010 0.00115
Nb2 0.00011 -0.00124 -0.00023
Nb3 -0.16087 0.00002 0.01305
Nb4 0.01886 -0.00497 -0.00661
Nb5 -0.00674 -0.00009 0.00079
Nb6 -0.00184 -0.00035 0.00107
Nb7 0.00166 0.00311 -0.00259
Nb8 0.05685 0.00020 -0.00575
Nb9 0.00575 0.00006 -0.00774
Nb10 0.00098 -0.00044 -0.00065
Nb11 -0.00078 0.00005 0.00063
Nb12 0.00073 0.00166 -0.00159
Nb13 -0.01147 -0.00023 -0.00341
Nb14 0.01861 0.00471 -0.00623
Nb15 -0.00651 0.00008 -0.00721
Nb16 0.00031 0.00012 0.00217
Nb17 0.00063 -0.00313 -0.00330
Nb18 0.01623 -0.00014 0.00617
Nb19 -0.00398 -0.00013 0.00411
Nb20 0.00102 0.00048 -0.00043
Pt1 -0.00149 -0.00022 -0.00051
Pt2 0.02090 -0.01517 0.01852
Pt3 -0.00157 -0.00274 -0.00145
Pt4 0.00142 0.00056 -0.00089
Pt5 0.01397 0.01993 -0.01748
Pt6 0.00221 0.00956 0.00879
Pt7 -0.00048 0.00076 -0.00066
Pt8 0.02042 0.01548 0.01871
Pt9 -0.00160 0.00288 -0.00028
Pt10 0.00004 -0.00111 -0.00011
Pt11 0.01392 -0.02035 -0.01803
Pt12 0.00236 -0.00930 0.00842

Nb3 moved by -0.01500 0.00000 0.00000
Sr1 -0.00233 -0.00020 -0.00007
Sr2 0.00159 -0.00017 -0.00014
Sr3 -0.00138 0.00044 -0.00009
Sr4 0.00293 0.00003 -0.00105
Nb1 0.00343 -0.00019 0.00056
Nb2 -0.00116 -0.00078 0.00064
Nb3 0.16348 0.00010 -0.01126
Nb4 -0.01844 0.00499 0.00964
Nb5 0.00673 -0.00022 -0.00272
Nb6 -0.00315 -0.00020 0.00089
Nb7 -0.00025 0.00279 -0.00101
Nb8 -0.05777 0.00025 0.00709
Nb9 -0.00619 0.00013 0.00563
Nb10 -0.00103 0.00177 0.00141
Nb11 0.00014 0.00001 0.00051
Nb12 -0.00006 0.00113 -0.00055
Nb13 0.01075 -0.00024 0.00239
Nb14 -0.01851 -0.00514 0.01004
Nb15 0.00829 0.00010 0.00606
Nb16 -0.00021 0.00022 -0.00158
Nb17 -0.00168 -0.00274 -0.00143
Nb18 -0.01603 -0.00011 -0.00616
Nb19 0.00239 0.00009 -0.00653
Nb20 -0.00096 -0.00190 0.00157
Pt1 -0.00097 0.00021 -0.00109
Pt2 -0.02066 0.01951 -0.01493
Pt3 0.00135 -0.00432 -0.00332
Pt4 0.00118 0.00031 -0.00162
Pt5 -0.01401 -0.01891 0.01789
Pt6 -0.00219 -0.00524 -0.00397
Pt7 -0.00056 0.00016 -0.00096
Pt8 -0.02096 -0.01942 -0.01513
Pt9 0.00120 0.00427 -0.00237
Pt10 0.00110 -0.00069 -0.00179
Pt11 -0.01409 0.01848 0.01743
Pt12 -0.00197 0.00549 -0.00393

Nb3 moved by 0.00000 0.01500 0.00000
Sr1 -0.00037 -0.00444 0.00082
Sr2 0.00026 -0.00163 0.00057
Sr3 0.00071 0.00323 -0.00038
Sr4 -0.00065 0.00278 -0.00091
Nb1 0.00244 -0.00183 0.00093
Nb2 -0.00052 -0.00059 0.00031
Nb3 0.00004 -0.16246 0.00055
Nb4 -0.00530 0.01353 0.01022
Nb5 -0.00007 -0.00514 -0.00100
Nb6 -0.00252 0.00097 0.00109
Nb7 0.00129 0.00341 -0.00154
Nb8 -0.00037 -0.01774 0.00037
Nb9 0.00000 -0.00723 -0.00111
Nb10 0.00019 0.00075 -0.00066
Nb11 -0.00037 -0.00015 0.00041
Nb12 0.00037 0.00112 -0.00128
Nb13 -0.00037 0.05100 -0.00059
Nb14 0.00590 0.01348 -0.00702
Nb15 0.00088 0.00900 -0.00038
Nb16 0.00000 0.00118 0.00026
Nb17 -0.00112 -0.00263 -0.00260
Nb18 0.00014 0.01975 -0.00002
Nb19 -0.00087 0.00275 -0.00110
Nb20 -0.00024 -0.00062 0.00151
Pt1 -0.00149 -0.00007 -0.00046
Pt2 -0.01723 0.01573 -0.01822
Pt3 -0.00123 -0.00341 -0.00299
Pt4 0.00163 0.00012 -0.00151
Pt5 0.01579 0.02053 -0.01661
Pt6 0.00493 0.00869 0.01212
Pt7 -0.00028 0.00062 -0.00101
Pt8 0.01663 0.01261 0.02221
Pt9 0.00087 0.00377 -0.00069
Pt10 0.00028 -0.00133 -0.00069
Pt11 -0.01525 0.01954 0.01652
Pt12 -0.00411 0.00469 -0.00709

Nb3 moved by 0.00000 -0.01500 0.00000
Sr1 -0.00037 0.00404 0.00078
Sr2 0.00036 0.00124 0.00044
Sr3 0.00071 -0.00243 -0.00056
Sr4 -0.00075 -0.00265 -0.00074
Nb1 0.00235 0.00154 0.00076
Nb2 -0.00053 -0.00139 0.00007
Nb3 0.00012 0.16258 0.00119
Nb4 0.00604 -0.01370 -0.00753
Nb5 0.00002 0.00483 -0.00078
Nb6 -0.00250 -0.00153 0.00089
Nb7 0.00011 0.00247 -0.00209
Nb8 -0.00007 0.01819 0.00037
Nb9 -0.00003 0.00743 -0.00109
Nb10 -0.00032 0.00067 0.00140
Nb11 -0.00025 0.00021 0.00072
Nb12 0.00029 0.00163 -0.00088
Nb13 -0.00046 -0.05146 -0.00035
Nb14 -0.00548 -0.01373 0.01049
Nb15 0.00087 -0.00882 -0.00043
Nb16 0.00008 -0.00083 0.00040
Nb17 0.00005 -0.00322 -0.00214
Nb18 0.00018 -0.02000 -0.00001
Nb19 -0.00087 -0.00279 -0.00113
Nb20 0.00022 -0.00089 -0.00039
Pt1 -0.00096 0.00007 -0.00111
Pt2 0.01709 -0.01216 0.02206
Pt3 0.00098 -0.00368 -0.00175
Pt4 0.00095 0.00076 -0.00097
Pt5 -0.01523 -0.01976 0.01695
Pt6 -0.00447 -0.00451 -0.00708
Pt7 -0.00076 0.00030 -0.00057
Pt8 -0.01756 -0.01581 -0.01837
Pt9 -0.00130 0.00339 -0.00193
Pt10 0.00085 -0.00047 -0.00118
Pt11 0.01569 -0.02115 -0.01720
Pt12 0.00494 -0.00836 0.01180

Nb3 moved by 0.00152 0.00159 0.01484
Sr1 0.00029 -0.00059 0.00465
Sr2 -0.00073 -0.00039 0.01482
Sr3 0.00011 0.00060 0.00458
Sr4 -0.00056 0.00032 0.00213
Nb1 0.00366 -0.00032 -0.00276
Nb2 -0.00132 -0.00101 0.00055
Nb3 -0.00358 -0.01732 -0.13091
Nb4 -0.01158 0.01139 0.01834
Nb5 -0.00106 -0.00067 0.02986
Nb6 -0.00246 -0.00017 0.00006
Nb7 0.00084 0.00282 -0.00115
Nb8 0.01185 -0.00156 -0.00809
Nb9 -0.00772 -0.00067 0.00692
Nb10 0.00125 0.00352 0.00332
Nb11 0.00078 0.00003 -0.00072
Nb12 -0.00055 0.00138 -0.00091
Nb13 -0.00625 0.00522 -0.00675
Nb14 -0.01042 -0.00861 0.01678
Nb15 0.00559 0.00098 0.00718
Nb16 -0.00182 0.00038 -0.00165
Nb17 -0.00047 -0.00283 -0.00231
Nb18 -0.00168 0.00196 -0.02057
Nb19 0.01303 0.00027 -0.00416
Nb20 0.00124 -0.00357 0.00378
Pt1 -0.00086 0.00019 -0.00101
Pt2 0.01345 -0.00790 0.01598
Pt3 -0.00303 -0.00083 0.00052
Pt4 0.00098 0.00057 -0.00172
Pt5 -0.00973 -0.01079 0.01217
Pt6 0.00530 0.01675 0.00443
Pt7 0.00002 0.00034 -0.00110
Pt8 0.01647 0.01112 0.02017
Pt9 -0.00290 0.00094 0.00175
Pt10 0.00039 -0.00110 -0.00149
Pt11 -0.01292 0.01462 0.01504
Pt12 0.00441 -0.01510 0.00230

Nb3 moved by -0.00152 -0.00159 -0.01484
Sr1 -0.00107 0.00020 -0.00297
Sr2 0.00142 0.00001 -0.01437
Sr3 0.00129 0.00020 -0.00558
Sr4 -0.00081 -0.00020 -0.00375
Nb1 0.00113 0.00003 0.00428
Nb2 0.00028 -0.00100 -0.00012
Nb3 0.00532 0.01773 0.13062
Nb4 0.01214 -0.01149 -0.01552
Nb5 0.00117 0.00034 -0.03049
Nb6 -0.00251 -0.00038 0.00180
Nb7 0.00055 0.00308 -0.00245
Nb8 -0.01243 0.00202 0.00873
Nb9 0.00748 0.00086 -0.00895
Nb10 -0.00125 -0.00201 -0.00241
Nb11 -0.00145 0.00002 0.00182
Nb12 0.00122 0.00139 -0.00121
Nb13 0.00545 -0.00573 0.00562
Nb14 0.01080 0.00840 -0.01332
Nb15 -0.00408 -0.00076 -0.00808
Nb16 0.00187 -0.00004 0.00216
Nb17 -0.00062 -0.00304 -0.00238
Nb18 0.00201 -0.00225 0.02043
Nb19 -0.01479 -0.00029 0.00199
Nb20 -0.00113 0.00197 -0.00250
Pt1 -0.00159 -0.00019 -0.00058
Pt2 -0.01334 0.01167 -0.01159
Pt3 0.00268 -0.00616 -0.00520
Pt4 0.00160 0.00031 -0.00082
Pt5 0.00973 0.01125 -0.01090
Pt6 -0.00495 -0.01241 0.00015
Pt7 -0.00102 0.00057 -0.00048
Pt8 -0.01748 -0.01472 -0.01607
Pt9 0.00238 0.00612 -0.00431
Pt10 0.00072 -0.00070 -0.00041
Pt11 0.01307 -0.01617 -0.01494
Pt12 -0.00382 0.01136 0.00185

Nb4 moved by 0.01500 0.00000 0.00000
Sr1 -0.00053 -0.00034 0.00149
Sr2 0.00001 -0.00004 -0.00011
Sr3 0.00043 0.00053 -0.00035
Sr4 -0.00095 -0.00005 -0.00095
Nb1 0.00283 -0.00092 0.00165
Nb2 -0.00248 -0.00094 0.00014
Nb3 0.01927 -0.00589 -0.01350
Nb4 -0.18922 -0.00048 0.00115
Nb5 0.02100 -0.01292 0.01362
Nb6 -0.00208 0.00052 0.00045
Nb7 0.00030 0.00291 -0.00184
Nb8 0.01805 0.00560 0.01327
Nb9 0.02022 0.01226 -0.01494
Nb10 0.00419 0.00070 0.00036
Nb11 0.00088 0.00150 0.00212
Nb12 -0.00079 0.00139 -0.00102
Nb13 0.01567 0.00466 -0.01064
Nb14 -0.01055 0.00008 0.00162
Nb15 0.02092 0.01284 0.01275
Nb16 0.00118 -0.00138 -0.00115
Nb17 -0.00017 -0.00291 -0.00241
Nb18 0.01554 -0.00452 0.00956
Nb19 0.01848 -0.01233 -0.01369
Nb20 -0.00718 -0.00067 0.00020
Pt1 -0.00082 -0.00044 -0.00094
Pt2 -0.00269 0.00168 0.00233
Pt3 0.00243 -0.00350 -0.00251
Pt4 0.00201 0.00080 -0.00115
Pt5 0.00116 0.00011 0.00069
Pt6 0.04499 0.00218 0.00233
Pt7 -0.00003 0.00055 -0.00060
Pt8 -0.00114 -0.00146 0.00230
Pt9 0.00254 0.00367 -0.00134
Pt10 0.00118 -0.00096 -0.00115
Pt11 0.00507 -0.00055 0.00027
Pt12 0.00027 -0.00168 0.00203

Nb4 moved by -0.01500 0.00000 0.00000
Sr1 -0.00022 -0.00006 0.00023
Sr2 0.00063 -0.00035 0.00114
Sr3 0.00101 0.00026 -0.00064
Sr4 -0.00044 0.00018 -0.00064
Nb1 0.00192 0.00062 0.00020
Nb2 0.00142 -0.00108 0.00019
Nb3 -0.01802 0.00545 0.01310
Nb4 0.19027 -0.00057 0.00084
Nb5 -0.02020 0.01209 -0.01476
Nb6 -0.00292 -0.00109 0.00170
Nb7 0.00111 0.00301 -0.00180
Nb8 -0.01920 -0.00569 -0.01305
Nb9 -0.02114 -0.01260 0.01326
Nb10 -0.00428 0.00065 0.00042
Nb11 -0.00154 -0.00147 -0.00091
Nb12 0.00145 0.00148 -0.00117
Nb13 -0.01578 -0.00466 0.00903
Nb14 0.01128 -0.00001 0.00159
Nb15 -0.01856 -0.01218 -0.01304
Nb16 -0.00113 0.00171 0.00185
Nb17 -0.00091 -0.00295 -0.00228
Nb18 -0.01584 0.00474 -0.01026
Nb19 -0.02080 0.01278 0.01201
Nb20 0.00721 -0.00077 0.00029
Pt1 -0.00166 0.00042 -0.00067
Pt2 0.00340 0.00171 0.00254
Pt3 -0.00271 -0.00353 -0.00247
Pt4 0.00060 0.00006 -0.00139
Pt5 -0.00151 0.00013 0.00054
Pt6 -0.04501 0.00218 0.00241
Pt7 -0.00099 0.00037 -0.00102
Pt8 0.00106 -0.00140 0.00227
Pt9 -0.00299 0.00366 -0.00128
Pt10 -0.00005 -0.00082 -0.00076
Pt11 -0.00555 -0.00049 0.00042
Pt12 0.00008 -0.00178 0.00213

Nb4 moved by 0.00000 0.01500 0.00000
Sr1 -0.00057 -0.00081 0.00123
Sr2 0.00052 -0.00063 0.00071
Sr3 0.00108 0.00018 -0.00084
Sr4 -0.00106 -0.00031 -0.00118
Nb1 0.00215 0.00131 -0.00063
Nb2 -0.00055 -0.00367 -0.00046
Nb3 -0.00456 0.01337 0.01058
Nb4 0.00056 -0.19759 -0.00295
Nb5 -0.00582 0.01960 -0.01370
Nb6 -0.00220 0.00120 -0.00054
Nb7 0.00068 0.00237 -0.00154
Nb8 0.00450 0.01353 0.01075
Nb9 0.00575 0.01980 -0.01392
Nb10 -0.00002 -0.00632 -0.00099
Nb11 -0.00045 0.00168 0.00285
Nb12 0.00035 0.00072 -0.00105
Nb13 0.00730 0.01391 -0.00678
Nb14 0.00039 0.06850 0.00132
Nb15 0.01549 0.01971 0.00982
Nb16 0.00013 0.00188 0.00257
Nb17 -0.00065 -0.00478 -0.00189
Nb18 -0.00733 0.01397 -0.00630
Nb19 -0.01550 0.01958 0.00915
Nb20 0.00006 -0.00382 0.00035
Pt1 -0.00146 0.00031 -0.00094
Pt2 0.00038 -0.00382 0.00323
Pt3 -0.00015 -0.00112 -0.00394
Pt4 0.00155 0.00077 -0.00150
Pt5 -0.00017 0.00075 0.00166
Pt6 -0.00006 0.00321 0.00383
Pt7 -0.00041 0.00085 -0.00071
Pt8 -0.00015 -0.00133 0.00215
Pt9 -0.00022 0.00442 -0.00073
Pt10 0.00047 -0.00051 -0.00086
Pt11 -0.00023 0.00319 -0.00044
Pt12 0.00018 -0.00012 0.00168

Nb4 moved by 0.00000 -0.01500 0.00000
Sr1 -0.00020 0.00042 0.00049
Sr2 0.00013 0.00025 0.00032
Sr3 0.00035 0.00063 -0.00016
Sr4 -0.00032 0.00044 -0.00042
Nb1 0.00259 -0.00162 0.00236
Nb2 -0.00051 0.00173 0.00090
Nb3 0.00539 -0.01385 -0.01066
Nb4 0.00048 0.19650 0.00501
Nb5 0.00632 -0.02064 0.01246
Nb6 -0.00278 -0.00178 0.00258
Nb7 0.00072 0.00355 -0.00198
Nb8 -0.00523 -0.01367 -0.01021
Nb9 -0.00636 -0.02035 0.01214
Nb10 -0.00007 0.00776 0.00184
Nb11 -0.00035 -0.00168 -0.00175
Nb12 0.00030 0.00208 -0.00114
Nb13 -0.00766 -0.01360 0.00528
Nb14 0.00035 -0.06832 0.00206
Nb15 -0.01346 -0.01882 -0.01027
Nb16 0.00007 -0.00161 -0.00197
Nb17 -0.00041 -0.00105 -0.00276
Nb18 0.00728 -0.01345 0.00570
Nb19 0.01351 -0.01891 -0.01100
Nb20 -0.00003 0.00234 0.00033
Pt1 -0.00098 -0.00030 -0.00066
Pt2 0.00033 0.00707 0.00150
Pt3 -0.00012 -0.00622 -0.00106
Pt4 0.00102 0.00012 -0.00104
Pt5 -0.00018 -0.00058 -0.00031
Pt6 0.00004 0.00130 0.00066
Pt7 -0.00062 0.00005 -0.00091
Pt8 0.00007 -0.00160 0.00212
Pt9 -0.00024 0.00280 -0.00184
Pt10 0.00067 -0.00131 -0.00106
Pt11 -0.00024 -0.00434 0.00095
Pt12 0.00016 -0.00334 0.00250

Nb4 moved by 0.00152 0.00159 0.01484
Sr1 0.00033 0.00025 0.00083
Sr2 -0.00044 0.00030 0.00040
Sr3 0.00162 -0.00045 -0.00061
Sr4 -0.00166 -0.00070 -0.00091
Nb1 0.00019 0.00080 0.00166
Nb2 -0.00075 -0.00180 -0.00092
Nb3 -0.00616 0.00941 0.01641
Nb4 -0.01864 -0.02481 -0.20930
Nb5 0.01362 -0.01034 0.02137
Nb6 -0.00020 0.00084 0.00149
Nb7 0.00064 0.00351 -0.00371
Nb8 0.00998 0.01060 0.01940
Nb9 -0.00927 -0.00749 0.01812
Nb10 0.00039 -0.00193 0.00451
Nb11 -0.00101 -0.00124 0.00384
Nb12 0.00032 0.00113 -0.00147
Nb13 -0.00563 -0.00435 0.01133
Nb14 -0.00082 0.00758 -0.00627
Nb15 0.01963 0.01577 0.02113
Nb16 0.00090 -0.00149 0.00326
Nb17 -0.00050 -0.00279 -0.00385
Nb18 0.00843 -0.00515 0.01384
Nb19 -0.01557 0.01316 0.01774
Nb20 -0.00080 0.00045 -0.00381
Pt1 -0.00135 -0.00052 -0.00089
Pt2 0.00011 0.00521 0.04358
Pt3 0.00014 -0.00264 0.02210
Pt4 0.00151 -0.00002 -0.00106
Pt5 -0.00005 0.00061 0.00075
Pt6 0.00450 0.00098 0.00761
Pt7 -0.00013 0.00099 -0.00056
Pt8 -0.00013 -0.00099 0.00101
Pt9 0.00005 0.00057 -0.00230
Pt10 0.00031 -0.00044 -0.00072
Pt11 0.00034 -0.00251 0.00527
Pt12 0.00010 -0.00250 0.00079

Nb4 moved by -0.00152 -0.00159 -0.01484
Sr1 -0.00113 -0.00066 0.00087
Sr2 0.00113 -0.00071 0.00061
Sr3 -0.00022 0.00128 -0.00040
Sr4 0.00031 0.00086 -0.00069
Nb1 0.00457 -0.00097 -0.00001
Nb2 -0.00031 -0.00024 0.00137
Nb3 0.00717 -0.00987 -0.01676
Nb4 0.01960 0.02477 0.21297
Nb5 -0.01299 0.00979 -0.02249
Nb6 -0.00479 -0.00128 0.00048
Nb7 0.00076 0.00241 0.00013
Nb8 -0.01099 -0.01076 -0.01922
Nb9 0.00865 0.00751 -0.01989
Nb10 -0.00043 0.00324 -0.00362
Nb11 0.00036 0.00116 -0.00277
Nb12 0.00033 0.00168 -0.00067
Nb13 0.00542 0.00441 -0.01294
Nb14 0.00155 -0.00743 0.00951
Nb15 -0.01736 -0.01502 -0.02121
Nb16 -0.00086 0.00168 -0.00272
Nb17 -0.00055 -0.00310 -0.00082
Nb18 -0.00868 0.00546 -0.01461
Nb19 0.01344 -0.01272 -0.01934
Nb20 0.00082 -0.00197 0.00448
Pt1 -0.00111 0.00049 -0.00072
Pt2 0.00064 -0.00205 -0.04127
Pt3 -0.00040 -0.00464 -0.02531
Pt4 0.00108 0.00087 -0.00148
Pt5 -0.00034 -0.00038 0.00045
Pt6 -0.00453 0.00307 -0.00289
Pt7 -0.00089 -0.00006 -0.00104
Pt8 0.00006 -0.00198 0.00339
Pt9 -0.00052 0.00653 -0.00030
Pt10 0.00081 -0.00134 -0.00119
Pt11 -0.00086 0.00137 -0.00507
Pt12 0.00024 -0.00139 0.00323

Nb5 moved by 0.01500 0.00000 0.00000
Sr1 -0.00023 -0.00036 0.00071
Sr2 0.00026 -0.00013 0.00071
Sr3 0.00087 0.00059 -0.00054
Sr4 -0.00052 -0.00001 -0.00105
Nb1 -0.00314 -0.00011 -0.00343
Nb2 0.00166 -0.00216 0.00123
Nb3 -0.00651 0.00001 -0.00011
Nb4 0.02084 -0.00608 0.01292
Nb5 -0.16564 -0.00009 0.00251
Nb6 0.00956 -0.00025 0.00426
Nb7 -0.00124 0.00257 -0.00021
Nb8 0.00577 0.00027 0.00864
Nb9 0.04900 0.00004 0.00878
Nb10 0.01441 0.01175 0.00986
Nb11 -0.00684 0.00001 0.00706
Nb12 0.00251 0.00261 -0.00025
Nb13 -0.00796 -0.00023 0.00565
Nb14 0.02077 0.00583 0.01325
Nb15 -0.00553 0.00009 0.00713
Nb16 -0.00075 0.00020 -0.01289
Nb17 -0.00251 -0.00264 -0.00081
Nb18 -0.00324 -0.00007 -0.00977
Nb19 0.01602 -0.00004 -0.01127
Nb20 0.01463 -0.01184 0.00992
Pt1 -0.00168 -0.00001 -0.00201
Pt2 -0.00116 0.00180 0.00200
Pt3 0.01434 -0.01173 -0.01888
Pt4 0.00125 0.00046 -0.00129
Pt5 0.00102 -0.00075 -0.00136
Pt6 0.01018 0.01798 -0.00545
Pt7 -0.00091 0.00040 -0.00119
Pt8 -0.00153 -0.00165 0.00198
Pt9 0.01432 0.01174 -0.01766
Pt10 0.00058 -0.00083 -0.00126
Pt11 0.00090 0.00033 -0.00170
Pt12 0.01050 -0.01768 -0.00547

Nb5 moved by -0.01500 0.00000 0.00000
Sr1 -0.00053 -0.00005 0.00099
Sr2 0.00040 -0.00026 0.00029
Sr3 0.00055 0.00023 -0.00047
Sr4 -0.00086 0.00014 -0.00056
Nb1 0.00787 -0.00018 0.00494
Nb2 -0.00274 0.00026 -0.00083
Nb3 0.00696 0.00010 0.00076
Nb4 -0.02037 0.00606 -0.01105
Nb5 0.16669 -0.00022 -0.00478
Nb6 -0.01450 -0.00031 -0.00209
Nb7 0.00262 0.00334 -0.00334
Nb8 -0.00644 0.00019 -0.00781
Nb9 -0.04898 0.00015 -0.01123
Nb10 -0.01405 -0.00986 -0.00860
Nb11 0.00619 0.00005 -0.00580
Nb12 -0.00187 0.00004 -0.00188
Nb13 0.00712 -0.00025 -0.00660
Nb14 -0.02064 -0.00622 -0.01057
Nb15 0.00739 0.00009 -0.00808
Nb16 0.00052 0.00015 0.01337
Nb17 0.00141 -0.00323 -0.00386
Nb18 0.00379 -0.00019 0.01006
Nb19 -0.01787 0.00001 0.00882
Nb20 -0.01416 0.00986 -0.00828
Pt1 -0.00074 0.00001 0.00037
Pt2 0.00189 0.00145 0.00239
Pt3 -0.01499 0.00540 0.01484
Pt4 0.00132 0.00041 -0.00125
Pt5 -0.00137 0.00099 0.00258
Pt6 -0.01004 -0.01340 0.00954
Pt7 -0.00012 0.00052 -0.00045
Pt8 0.00148 -0.00121 0.00241
Pt9 -0.01515 -0.00533 0.01573
Pt10 0.00059 -0.00096 -0.00069
Pt11 -0.00137 -0.00142 0.00191
Pt12 -0.00999 0.01361 0.00923

Nb5 moved by 0.00000 0.01500 0.00000
Sr1 -0.00041 -0.00018 0.00088
Sr2 0.00037 0.00008 0.00039
Sr3 0.00072 0.00065 -0.00054
Sr4 -0.00077 0.00043 -0.00062
Nb1 0.00231 -0.00167 0.00098
Nb2 -0.00241 0.00058 -0.00098
Nb3 0.00030 -0.00493 0.00016
Nb4 -0.01227 0.02012 -0.01005
Nb5 -0.00003 -0.15488 -0.00051
Nb6 -0.00253 -0.00685 0.00096
Nb7 -0.00183 0.00182 0.00099
Nb8 -0.00011 -0.00717 0.00055
Nb9 -0.00011 -0.00657 -0.00105
Nb10 0.01064 0.02193 0.01204
Nb11 -0.00019 0.00515 0.00064
Nb12 0.00232 0.00305 0.00004
Nb13 -0.00050 0.00743 -0.00043
Nb14 0.01252 0.01985 0.01248
Nb15 0.00085 0.04449 -0.00056
Nb16 -0.00007 0.00107 0.00038
Nb17 0.00208 -0.00418 -0.00527
Nb18 0.00011 0.00401 -0.00006
Nb19 -0.00088 0.00752 -0.00115
Nb20 -0.01047 0.01998 -0.01077
Pt1 -0.00124 0.00092 -0.00094
Pt2 0.00111 0.00131 0.00270
Pt3 -0.01342 -0.00306 0.01148
Pt4 0.00126 -0.00011 -0.00135
Pt5 -0.00053 0.00011 -0.00176
Pt6 0.01453 0.01601 -0.00966
Pt7 -0.00048 0.00064 -0.00066
Pt8 -0.00076 -0.00178 0.00170
Pt9 0.01271 0.00386 -0.01483
Pt10 0.00062 -0.00108 -0.00088
Pt11 0.00013 -0.00053 0.00239
Pt12 -0.01360 0.01199 0.01334

Nb5 moved by 0.00000 -0.01500 0.00000
Sr1 -0.00034 -0.00022 0.00083
Sr2 0.00028 -0.00046 0.00062
Sr3 0.00070 0.00016 -0.00048
Sr4 -0.00061 -0.00030 -0.00097
Nb1 0.00234 0.00139 0.00074
Nb2 0.00141 -0.00260 0.00138
Nb3 0.00017 0.00504 0.00013
Nb4 0.01275 -0.02012 0.01204
Nb5 -0.00016 0.15456 -0.00052
Nb6 -0.00251 0.00630 0.00102
Nb7 0.00325 0.00410 -0.00458
Nb8 -0.00010 0.00762 0.00053
Nb9 -0.00014 0.00676 -0.00113
Nb10 -0.01041 -0.01988 -0.01087
Nb11 -0.00036 -0.00509 0.00044
Nb12 -0.00160 -0.00028 -0.00217
Nb13 -0.00032 -0.00789 -0.00046
Nb14 -0.01236 -0.02027 -0.00970
Nb15 0.00088 -0.04431 -0.00046
Nb16 0.00008 -0.00073 0.00026
Nb17 -0.00313 -0.00171 0.00056
Nb18 0.00019 -0.00426 0.00005
Nb19 -0.00085 -0.00756 -0.00117
Nb20 0.01080 -0.02212 0.01232
Pt1 -0.00122 -0.00093 -0.00067
Pt2 -0.00032 0.00200 0.00175
Pt3 0.01279 -0.00382 -0.01592
Pt4 0.00132 0.00098 -0.00119
Pt5 0.00012 0.00001 0.00297
Pt6 -0.01383 -0.01178 0.01347
Pt7 -0.00050 0.00029 -0.00096
Pt8 0.00076 -0.00115 0.00275
Pt9 -0.01352 0.00310 0.01252
Pt10 0.00048 -0.00071 -0.00105
Pt11 -0.00066 -0.00044 -0.00220
Pt12 0.01465 -0.01570 -0.00987

Nb5 moved by 0.00152 0.00159 0.01484
Sr1 0.00011 -0.00012 0.00090
Sr2 0.00020 0.00004 -0.00051
Sr3 0.00079 0.00038 -0.00079
Sr4 -0.00092 -0.00003 -0.00100
Nb1 0.00750 -0.00020 0.02659
Nb2 -0.00074 -0.00192 0.00301
Nb3 0.00150 -0.00056 0.02961
Nb4 0.01497 -0.01140 0.02298
Nb5 -0.01258 -0.01647 -0.17180
Nb6 -0.00072 -0.00106 0.01224
Nb7 0.00079 0.00320 0.00178
Nb8 0.00696 -0.00060 0.00983
Nb9 -0.00520 -0.00060 -0.01064
Nb10 0.01331 0.01184 0.01483
Nb11 -0.00517 0.00061 0.00772
Nb12 0.00065 0.00266 0.00206
Nb13 -0.00464 0.00062 0.00746
Nb14 0.01743 0.01540 0.02560
Nb15 0.00872 0.00478 -0.00364
Nb16 -0.01131 0.00029 -0.00569
Nb17 0.00019 -0.00345 0.00044
Nb18 -0.00705 0.00038 -0.00422
Nb19 0.01088 0.00079 -0.01325
Nb20 0.01107 -0.00739 0.01255
Pt1 -0.00140 -0.00001 -0.00304
Pt2 0.00219 -0.00002 0.00525
Pt3 -0.01750 0.00482 0.01046
Pt4 0.00149 0.00037 -0.00190
Pt5 -0.00197 -0.00216 0.00258
Pt6 -0.00554 -0.00951 0.00320
Pt7 -0.00126 0.00046 -0.00245
Pt8 0.00147 0.00006 0.00498
Pt9 -0.01465 -0.00469 0.00844
Pt10 0.00067 -0.00083 -0.00161
Pt11 -0.00196 0.00171 0.00267
Pt12 -0.00828 0.01260 0.00538

Nb5 moved by -0.00152 -0.00159 -0.01484
Sr1 -0.00087 -0.00028 0.00079
Sr2 0.00045 -0.00042 0.00158
Sr3 0.00063 0.00043 -0.00019
Sr4 -0.00047 0.00015 -0.00059
Nb1 -0.00266 -0.00012 -0.02396
Nb2 -0.00034 -0.00006 -0.00259
Nb3 -0.00061 0.00072 -0.03032
Nb4 -0.01465 0.01147 -0.02088
Nb5 0.01395 0.01627 0.16922
Nb6 -0.00419 0.00046 -0.01001
Nb7 0.00061 0.00270 -0.00530
Nb8 -0.00767 0.00109 -0.00918
Nb9 0.00472 0.00080 0.00857
Nb10 -0.01274 -0.00974 -0.01348
Nb11 0.00445 -0.00052 -0.00623
Nb12 -0.00001 0.00008 -0.00416
Nb13 0.00397 -0.00113 -0.00852
Nb14 -0.01758 -0.01604 -0.02282
Nb15 -0.00685 -0.00460 0.00261
Nb16 0.01116 0.00008 0.00596
Nb17 -0.00125 -0.00242 -0.00510
Nb18 0.00733 -0.00064 0.00416
Nb19 -0.01282 -0.00082 0.01090
Nb20 -0.01051 0.00535 -0.01092
Pt1 -0.00102 0.00001 0.00136
Pt2 -0.00160 0.00340 -0.00088
Pt3 0.01654 -0.01120 -0.01479
Pt4 0.00108 0.00050 -0.00063
Pt5 0.00167 0.00245 -0.00128
Pt6 0.00585 0.01384 0.00134
Pt7 0.00026 0.00046 0.00086
Pt8 -0.00167 -0.00307 -0.00061
Pt9 0.01376 0.01121 -0.01080
Pt10 0.00043 -0.00096 -0.00038
Pt11 0.00154 -0.00284 -0.00241
Pt12 0.00912 -0.01661 -0.00129

Nb6 moved by 0.01500 0.00000 0.00000
Sr1 -0.00038 -0.00013 0.00124
Sr2 0.00015 0.00005 0.00032
Sr3 0.00070 0.00033 -0.00015
Sr4 -0.00100 -0.00018 -0.00089
Nb1 0.06896 -0.00021 0.00920
Nb2 0.01655 0.00620 0.01324
Nb3 0.00089 0.00005 0.00016
Nb4 0.00095 -0.00001 0.00338
Nb5 0.01206 -0.00016 -0.00035
Nb6 -0.23834 -0.00017 0.02568
Nb7 0.01903 -0.00915 -0.01499
Nb8 -0.00128 0.00028 -0.00074
Nb9 -0.00558 0.00010 -0.00658
Nb10 0.02192 -0.00873 0.01037
Nb11 0.00790 -0.00010 -0.00546
Nb12 0.01775 -0.00597 0.01221
Nb13 -0.00008 -0.00026 -0.00259
Nb14 0.00087 -0.00017 0.00379
Nb15 0.00366 0.00011 -0.01215
Nb16 -0.00683 0.00019 0.00525
Nb17 0.01809 0.00946 -0.01536
Nb18 0.00001 -0.00016 -0.00126
Nb19 -0.00662 0.00001 0.00305
Nb20 0.02182 0.00864 0.01029
Pt1 0.00115 -0.00001 0.00029
Pt2 0.00038 0.00178 0.00186
Pt3 0.02438 0.01214 -0.02527
Pt4 -0.00013 0.00043 -0.00289
Pt5 -0.00013 0.00023 0.00103
Pt6 -0.00078 0.00262 0.00398
Pt7 0.00290 0.00050 -0.00047
Pt8 -0.00002 -0.00156 0.00204
Pt9 0.02409 -0.01212 -0.02393
Pt10 -0.00225 -0.00100 0.00145
Pt11 -0.00019 -0.00066 0.00050
Pt12 -0.00059 -0.00240 0.00377

Nb6 moved by -0.01500 0.00000 0.00000
Sr1 -0.00037 -0.00026 0.00042
Sr2 0.00051 -0.00042 0.00065
Sr3 0.00074 0.00046 -0.00089
Sr4 -0.00039 0.00030 -0.00074
Nb1 -0.06428 -0.00008 -0.00743
Nb2 -0.01692 -0.00771 -0.01215
Nb3 -0.00041 0.00007 0.00023
Nb4 0.00011 -0.00058 -0.00111
Nb5 -0.01201 -0.00014 -0.00139
Nb6 0.23181 -0.00037 -0.02281
Nb7 -0.01793 0.01558 0.01196
Nb8 0.00097 0.00018 0.00167
Nb9 0.00538 0.00009 0.00483
Nb10 -0.02269 0.01074 -0.01024
Nb11 -0.00854 0.00016 0.00673
Nb12 -0.01640 0.00824 -0.01365
Nb13 -0.00054 -0.00021 0.00174
Nb14 -0.00013 0.00034 -0.00072
Nb15 -0.00165 0.00007 0.01115
Nb16 0.00670 0.00014 -0.00455
Nb17 -0.01946 -0.01586 0.01120
Nb18 0.00020 -0.00010 0.00132
Nb19 0.00497 -0.00005 -0.00531
Nb20 -0.02248 -0.01074 -0.00979
Pt1 -0.00364 0.00000 -0.00185
Pt2 0.00033 0.00155 0.00253
Pt3 -0.02372 -0.01774 0.01948
Pt4 0.00272 0.00044 -0.00002
Pt5 -0.00024 -0.00006 0.00023
Pt6 0.00084 0.00146 0.00048
Pt7 -0.00390 0.00042 -0.00121
Pt8 -0.00006 -0.00139 0.00234
Pt9 -0.02361 0.01780 0.02028
Pt10 0.00340 -0.00079 -0.00347
Pt11 -0.00030 -0.00036 -0.00026
Pt12 0.00101 -0.00117 0.00036

Nb6 moved by 0.00000 0.01500 0.00000
Sr1 -0.00062 -0.00050 0.00115
Sr2 0.00051 -0.00027 0.00090
Sr3 0.00104 0.00012 -0.00082
Sr4 -0.00085 -0.00017 -0.00115
Nb1 0.00243 -0.02016 0.00077
Nb2 0.00922 0.01660 0.01680
Nb3 0.00015 0.00131 0.00013
Nb4 0.00129 0.00115 0.00197
Nb5 0.00007 -0.00673 -0.00085
Nb6 -0.00270 -0.18938 0.00196
Nb7 -0.00878 0.02086 0.00825
Nb8 -0.00014 -0.00142 0.00042
Nb9 0.00005 -0.00130 -0.00100
Nb10 -0.01501 0.02580 -0.01374
Nb11 -0.00047 0.00696 0.00054
Nb12 -0.00910 0.01867 -0.01732
Nb13 -0.00035 0.00086 -0.00046
Nb14 -0.00053 0.00155 0.00072
Nb15 0.00101 0.00324 -0.00022
Nb16 -0.00028 0.05520 0.00006
Nb17 0.00867 0.01461 -0.01181
Nb18 0.00019 -0.00142 0.00004
Nb19 -0.00087 0.00410 -0.00121
Nb20 0.01439 0.02334 0.01420
Pt1 -0.00125 -0.00040 -0.00090
Pt2 0.00048 0.00190 0.00187
Pt3 0.02097 0.01097 -0.02106
Pt4 0.00125 -0.00236 -0.00153
Pt5 -0.00029 0.00004 0.00086
Pt6 0.00145 0.00178 0.00104
Pt7 -0.00050 0.00061 -0.00082
Pt8 -0.00014 -0.00114 0.00249
Pt9 -0.02034 0.01748 0.01640
Pt10 0.00049 0.00061 -0.00097
Pt11 -0.00010 -0.00051 -0.00006
Pt12 -0.00133 -0.00203 0.00338

Nb6 moved by 0.00000 -0.01500 0.00000
Sr1 -0.00013 0.00010 0.00051
Sr2 0.00015 -0.00013 0.00009
Sr3 0.00040 0.00068 -0.00022
Sr4 -0.00053 0.00031 -0.00049
Nb1 0.00253 0.01987 0.00071
Nb2 -0.00984 -0.01804 -0.01579
Nb3 0.00030 -0.00120 0.00017
Nb4 -0.00032 -0.00183 0.00032
Nb5 0.00001 0.00642 -0.00071
Nb6 -0.00290 0.18885 0.00022
Nb7 0.00975 -0.01437 -0.01119
Nb8 -0.00013 0.00188 0.00049
Nb9 -0.00009 0.00149 -0.00102
Nb10 0.01446 -0.02356 0.01413
Nb11 -0.00023 -0.00690 0.00050
Nb12 0.01021 -0.01649 0.01582
Nb13 -0.00027 -0.00133 -0.00051
Nb14 0.00118 -0.00129 0.00236
Nb15 0.00090 -0.00306 -0.00043
Nb16 0.00009 -0.05486 0.00058
Nb17 -0.01019 -0.02107 0.00776
Nb18 0.00004 0.00116 -0.00005
Nb19 -0.00093 -0.00413 -0.00126
Nb20 -0.01482 -0.02567 -0.01343
Pt1 -0.00122 0.00039 -0.00080
Pt2 0.00022 0.00142 0.00254
Pt3 -0.02048 -0.01743 0.01548
Pt4 0.00130 0.00323 -0.00127
Pt5 -0.00006 0.00015 0.00045
Pt6 -0.00149 0.00229 0.00352
Pt7 -0.00056 0.00032 -0.00087
Pt8 0.00005 -0.00179 0.00192
Pt9 0.02065 -0.01095 -0.01985
Pt10 0.00066 -0.00241 -0.00084
Pt11 -0.00037 -0.00053 0.00036
Pt12 0.00166 -0.00153 0.00083

Nb6 moved by 0.00152 0.00159 0.01484
Sr1 0.00026 0.00047 0.00102
Sr2 -0.00029 0.00022 0.00063
Sr3 0.00140 -0.00034 -0.00020
Sr4 -0.00164 -0.00032 -0.00079
Nb1 0.00096 -0.00206 -0.01434
Nb2 0.01467 0.01610 0.02044
Nb3 0.00037 0.00028 -0.00070
Nb4 0.00008 -0.00167 0.00222
Nb5 0.00428 -0.00086 0.01000
Nb6 -0.00301 -0.01939 -0.19794
Nb7 -0.01302 0.01902 0.01406
Nb8 -0.00067 -0.00005 -0.00304
Nb9 0.00343 0.00006 0.02335
Nb10 0.01626 -0.01161 0.02316
Nb11 0.00794 0.00074 -0.00713
Nb12 0.01366 -0.01244 0.01578
Nb13 0.00025 -0.00004 -0.00108
Nb14 -0.00032 0.00184 0.00258
Nb15 -0.00860 0.00040 -0.00049
Nb16 0.00665 0.00613 -0.00789
Nb17 -0.01222 -0.01552 0.01143
Nb18 0.00019 -0.00020 -0.00186
Nb19 -0.00728 0.00031 0.00428
Nb20 0.01930 0.01656 0.02609
Pt1 -0.00238 -0.00009 -0.00177
Pt2 -0.00024 0.00147 0.00273
Pt3 -0.01949 -0.02242 0.01847
Pt4 0.00314 -0.00024 0.03019
Pt5 0.00040 0.00000 0.00061
Pt6 0.00053 0.00071 0.00234
Pt7 -0.00101 0.00042 0.00180
Pt8 -0.00065 -0.00136 0.00272
Pt9 -0.02385 0.02542 0.02315
Pt10 0.00036 -0.00067 -0.00246
Pt11 0.00020 -0.00038 -0.00015
Pt12 0.00033 -0.00052 0.00275

Nb6 moved by -0.00152 -0.00159 -0.01484
Sr1 -0.00099 -0.00083 0.00064
Sr2 0.00092 -0.00056 0.00034
Sr3 0.00008 0.00110 -0.00084
Sr4 0.00021 0.00041 -0.00085
Nb1 0.00403 0.00174 0.01580
Nb2 -0.01518 -0.01755 -0.01962
Nb3 0.00007 -0.00017 0.00109
Nb4 0.00106 0.00104 0.00013
Nb5 -0.00444 0.00060 -0.01171
Nb6 -0.00325 0.01889 0.19991
Nb7 0.01410 -0.01265 -0.01719
Nb8 0.00030 0.00050 0.00408
Nb9 -0.00376 0.00017 -0.02660
Nb10 -0.01691 0.01368 -0.02330
Nb11 -0.00838 -0.00068 0.00845
Nb12 -0.01258 0.01477 -0.01762
Nb13 -0.00101 -0.00043 0.00027
Nb14 0.00112 -0.00161 0.00057
Nb15 0.01079 -0.00023 -0.00017
Nb16 -0.00662 -0.00582 0.00874
Nb17 0.01094 0.00935 -0.01575
Nb18 0.00007 -0.00007 0.00186
Nb19 0.00540 -0.00039 -0.00678
Nb20 -0.01996 -0.01886 -0.02602
Pt1 -0.00007 0.00006 0.00028
Pt2 0.00095 0.00186 0.00165
Pt3 0.01991 0.01618 -0.02355
Pt4 -0.00057 0.00106 -0.03099
Pt5 -0.00075 0.00020 0.00068
Pt6 -0.00051 0.00337 0.00214
Pt7 -0.00002 0.00050 -0.00329
Pt8 0.00057 -0.00158 0.00164
Pt9 0.02433 -0.01926 -0.02633
Pt10 0.00076 -0.00108 0.00059
Pt11 -0.00067 -0.00068 0.00036
Pt12 0.00004 -0.00305 0.00143

Nb7 moved by 0.01500 0.00000 0.00000
Sr1 0.00082 -0.00021 0.00075
Sr2 -0.00137 -0.00020 0.00051
Sr3 0.00203 0.00038 -0.00067
Sr4 -0.00267 0.00004 -0.00084
Nb1 0.02059 0.00884 0.01527
Nb2 0.07376 -0.00111 0.00003
Nb3 0.00118 0.00065 0.00014
Nb4 0.00013 -0.00034 0.00115
Nb5 -0.00189 -0.00271 -0.00017
Nb6 0.01615 -0.00973 -0.01385
Nb7 -0.20533 0.00298 -0.00141
Nb8 0.00095 -0.00035 0.00061
Nb9 -0.00199 0.00258 -0.00177
Nb10 -0.00290 0.00072 0.00040
Nb11 0.01395 -0.00532 0.01408
Nb12 0.01529 0.00129 -0.00107
Nb13 0.00050 -0.00040 -0.00094
Nb14 0.00075 0.00012 0.00153
Nb15 0.00019 0.00158 0.00085
Nb16 0.01477 0.00599 -0.01362
Nb17 -0.01705 -0.00292 -0.00266
Nb18 0.00024 0.00001 0.00089
Nb19 -0.00148 -0.00150 -0.00241
Nb20 -0.00591 -0.00078 0.00051
Pt1 0.01846 0.01962 -0.01960
Pt2 0.00033 0.00184 0.00166
Pt3 0.00175 -0.00336 -0.00227
Pt4 0.02117 -0.02013 0.01809
Pt5 -0.00026 0.00004 0.00104
Pt6 -0.00066 0.00208 0.00209
Pt7 0.01988 -0.01801 -0.02068
Pt8 0.00010 -0.00163 0.00167
Pt9 -0.00227 0.00350 -0.00128
Pt10 0.02130 0.01867 0.01952
Pt11 -0.00029 -0.00037 0.00060
Pt12 -0.00023 -0.00187 0.00185

Nb7 moved by -0.01500 0.00000 0.00000
Sr1 -0.00160 -0.00019 0.00092
Sr2 0.00203 -0.00019 0.00028
Sr3 -0.00061 0.00042 -0.00061
Sr4 0.00128 0.00009 -0.00081
Nb1 -0.01616 -0.00948 -0.01407
Nb2 -0.07484 -0.00100 -0.00026
Nb3 -0.00073 -0.00052 0.00017
Nb4 0.00094 -0.00030 0.00119
Nb5 0.00196 0.00237 -0.00129
Nb6 -0.02082 0.00880 0.01537
Nb7 0.20674 0.00317 -0.00310
Nb8 -0.00129 0.00083 0.00031
Nb9 0.00182 -0.00242 -0.00024
Nb10 0.00282 0.00066 0.00034
Nb11 -0.01495 0.00576 -0.01339
Nb12 -0.01464 0.00139 -0.00090
Nb13 -0.00110 -0.00010 0.00003
Nb14 -0.00002 0.00016 0.00163
Nb15 0.00160 -0.00142 -0.00170
Nb16 -0.01437 -0.00527 0.01379
Nb17 0.01599 -0.00300 -0.00215
Nb18 -0.00005 -0.00031 -0.00090
Nb19 -0.00028 0.00144 0.00016
Nb20 0.00594 -0.00074 0.00075
Pt1 -0.02144 -0.02070 0.01889
Pt2 0.00037 0.00149 0.00273
Pt3 -0.00203 -0.00360 -0.00260
Pt4 -0.01807 0.01994 -0.01978
Pt5 -0.00008 0.00017 0.00024
Pt6 0.00065 0.00200 0.00241
Pt7 -0.02146 0.02004 0.01997
Pt8 -0.00019 -0.00130 0.00270
Pt9 0.00182 0.00357 -0.00146
Pt10 -0.01961 -0.01936 -0.02054
Pt11 -0.00018 -0.00069 -0.00032
Pt12 0.00057 -0.00170 0.00225

Nb7 moved by 0.00000 0.01500 0.00000
Sr1 -0.00042 -0.00215 0.00090
Sr2 0.00034 -0.00139 0.00034
Sr3 0.00072 0.00200 -0.00051
Sr4 -0.00070 0.00135 -0.00061
Nb1 0.01475 0.01716 0.01615
Nb2 -0.00057 -0.02032 -0.00057
Nb3 0.00038 0.00053 -0.00005
Nb4 0.00048 -0.00093 0.00180
Nb5 -0.00036 -0.00129 -0.00040
Nb6 -0.01471 0.01707 0.01612
Nb7 0.00063 -0.19617 -0.00934
Nb8 -0.00029 0.00068 0.00031
Nb9 0.00034 -0.00110 -0.00073
Nb10 -0.00015 0.00021 0.00064
Nb11 -0.00743 0.01529 -0.01197
Nb12 0.00032 0.02061 -0.00341
Nb13 -0.00054 0.00006 -0.00016
Nb14 0.00037 -0.00169 0.00130
Nb15 0.00075 -0.00106 -0.00151
Nb16 0.00716 0.01547 -0.01212
Nb17 -0.00055 0.05376 -0.00231
Nb18 0.00032 0.00004 0.00032
Nb19 -0.00067 -0.00125 -0.00219
Nb20 0.00001 0.00321 0.00086
Pt1 0.01764 0.02058 -0.02120
Pt2 0.00058 0.00191 0.00262
Pt3 -0.00019 -0.00576 -0.00168
Pt4 -0.01735 0.02094 -0.02122
Pt5 -0.00029 0.00056 0.00071
Pt6 -0.00008 0.00239 0.00227
Pt7 -0.02189 0.02180 0.02251
Pt8 -0.00026 -0.00111 0.00153
Pt9 -0.00025 0.00056 -0.00127
Pt10 0.02181 0.02049 0.02183
Pt11 -0.00009 -0.00091 -0.00054
Pt12 0.00021 -0.00152 0.00159

Nb7 moved by 0.00000 -0.01500 0.00000
Sr1 -0.00036 0.00174 0.00089
Sr2 0.00032 0.00100 0.00054
Sr3 0.00070 -0.00120 -0.00063
Sr4 -0.00068 -0.00120 -0.00096
Nb1 -0.01029 -0.01798 -0.01498
Nb2 -0.00050 0.01835 0.00073
Nb3 0.00005 -0.00042 0.00034
Nb4 0.00058 0.00025 0.00056
Nb5 0.00041 0.00100 -0.00122
Nb6 0.01001 -0.01816 -0.01466
Nb7 0.00081 0.20238 0.00472
Nb8 -0.00004 -0.00024 0.00058
Nb9 -0.00049 0.00132 -0.00142
Nb10 0.00007 0.00119 0.00019
Nb11 0.00644 -0.01473 0.01266
Nb12 0.00034 -0.01787 0.00109
Nb13 -0.00011 -0.00053 -0.00077
Nb14 0.00037 0.00197 0.00191
Nb15 0.00101 0.00125 0.00057
Nb16 -0.00677 -0.01462 0.01229
Nb17 -0.00051 -0.05953 -0.00264
Nb18 -0.00008 -0.00029 -0.00035
Nb19 -0.00105 0.00122 -0.00015
Nb20 0.00002 -0.00470 0.00026
Pt1 -0.02111 -0.02121 0.02055
Pt2 0.00011 0.00143 0.00178
Pt3 -0.00009 -0.00132 -0.00305
Pt4 0.02094 -0.02066 0.01961
Pt5 -0.00005 -0.00032 0.00056
Pt6 0.00006 0.00172 0.00222
Pt7 0.01984 -0.02038 -0.02324
Pt8 0.00017 -0.00182 0.00287
Pt9 -0.00021 0.00640 -0.00141
Pt10 -0.01965 -0.02177 -0.02285
Pt11 -0.00038 -0.00017 0.00080
Pt12 0.00014 -0.00209 0.00263

Nb7 moved by 0.00152 0.00159 0.01484
Sr1 -0.00028 -0.00063 0.00318
Sr2 0.00024 -0.00008 0.01895
Sr3 0.00095 0.00073 0.00525
Sr4 -0.00083 0.00013 0.00174
Nb1 0.01876 0.01187 0.01974
Nb2 0.00688 -0.00186 -0.00764
Nb3 -0.00044 0.00045 0.00084
Nb4 0.00046 -0.00018 -0.00070
Nb5 0.00135 0.00218 0.00243
Nb6 -0.01515 0.01010 0.01692
Nb7 -0.01947 -0.02506 -0.14324
Nb8 0.00071 0.00048 0.00065
Nb9 -0.00173 0.00294 0.00215
Nb10 -0.00037 0.00175 0.01772
Nb11 0.00864 -0.00674 0.01410
Nb12 0.00165 0.00167 -0.02537
Nb13 -0.00064 -0.00024 0.00026
Nb14 0.00055 -0.00041 0.00008
Nb15 0.00085 -0.00190 0.00327
Nb16 -0.00594 -0.00559 0.01084
Nb17 -0.00234 0.00280 -0.01150
Nb18 0.00047 -0.00008 0.00055
Nb19 -0.00099 -0.00234 0.00236
Nb20 -0.00048 -0.00022 0.00282
Pt1 -0.01175 -0.01322 0.01211
Pt2 0.00015 0.00212 0.00171
Pt3 -0.00001 -0.00527 -0.00064
Pt4 0.01554 -0.01678 0.01500
Pt5 -0.00006 0.00003 0.00007
Pt6 0.00000 0.00230 0.00452
Pt7 -0.01739 0.01853 0.01587
Pt8 -0.00039 -0.00218 0.00105
Pt9 -0.00052 0.00713 -0.00542
Pt10 0.02144 0.02096 0.01942
Pt11 -0.00009 -0.00104 0.00042
Pt12 0.00025 -0.00235 0.00052

Nb7 moved by -0.00152 -0.00159 -0.01484
Sr1 -0.00050 0.00023 -0.00156
Sr2 0.00043 -0.00031 -0.01734
Sr3 0.00047 0.00008 -0.00635
Sr4 -0.00055 0.00001 -0.00341
Nb1 -0.01442 -0.01257 -0.01855
Nb2 -0.00791 -0.00018 0.00793
Nb3 0.00089 -0.00031 -0.00052
Nb4 0.00060 -0.00049 0.00305
Nb5 -0.00127 -0.00257 -0.00395
Nb6 0.01038 -0.01097 -0.01531
Nb7 0.02073 0.03105 0.14085
Nb8 -0.00107 -0.00001 0.00026
Nb9 0.00156 -0.00285 -0.00419
Nb10 0.00031 -0.00039 -0.01838
Nb11 -0.00963 0.00705 -0.01316
Nb12 -0.00094 0.00107 0.02341
Nb13 0.00001 -0.00026 -0.00115
Nb14 0.00020 0.00068 0.00312
Nb15 0.00093 0.00211 -0.00418
Nb16 0.00618 0.00610 -0.01030
Nb17 0.00125 -0.00876 0.00684
Nb18 -0.00025 -0.00020 -0.00055
Nb19 -0.00075 0.00234 -0.00466
Nb20 0.00053 -0.00130 -0.00172
Pt1 0.00904 0.01303 -0.01369
Pt2 0.00056 0.00123 0.00265
Pt3 -0.00029 -0.00170 -0.00429
Pt4 -0.01255 0.01720 -0.01738
Pt5 -0.00030 0.00017 0.00123
Pt6 -0.00002 0.00181 -0.00008
Pt7 0.01581 -0.01719 -0.01729
Pt8 0.00031 -0.00077 0.00332
Pt9 0.00007 -0.00007 0.00282
Pt10 -0.01949 -0.02199 -0.02090
Pt11 -0.00039 -0.00003 -0.00020
Pt12 0.00010 -0.00124 0.00367

Nb8 moved by 0.01500 0.00000 0.00000
Sr1 -0.00162 -0.00023 0.00025
Sr2 0.00239 -0.00017 -0.00048
Sr3 -0.00293 0.00045 -0.00072
Sr4 0.00149 0.00004 -0.00046
Nb1 0.00301 -0.00012 0.00080
Nb2 -0.00007 -0.00082 0.00060
Nb3 0.05782 -0.00009 0.00678
Nb4 0.01949 0.00487 0.00967
Nb5 0.00627 -0.00016 0.00599
Nb6 -0.00359 -0.00029 0.00063
Nb7 0.00182 0.00283 -0.00100
Nb8 -0.16352 0.00013 -0.01095
Nb9 -0.00664 0.00018 -0.00312
Nb10 0.00088 0.00181 0.00136
Nb11 -0.00016 0.00007 -0.00124
Nb12 0.00115 0.00118 -0.00044
Nb13 0.01586 -0.00017 -0.00655
Nb14 0.01929 -0.00519 0.01000
Nb15 -0.00221 0.00008 -0.00586
Nb16 -0.00059 0.00006 0.00006
Nb17 0.00026 -0.00273 -0.00151
Nb18 -0.01099 -0.00014 0.00283
Nb19 -0.00808 -0.00004 0.00545
Nb20 0.00087 -0.00185 0.00161
Pt1 -0.00108 0.00021 -0.00102
Pt2 0.02134 0.01968 -0.01502
Pt3 -0.00166 -0.00432 -0.00332
Pt4 0.00104 0.00028 -0.00177
Pt5 0.01368 -0.01886 0.01785
Pt6 0.00220 -0.00516 -0.00384
Pt7 -0.00102 0.00030 -0.00142
Pt8 0.02080 -0.01922 -0.01488
Pt9 -0.00185 0.00431 -0.00229
Pt10 0.00058 -0.00079 -0.00121
Pt11 0.01355 0.01838 0.01737
Pt12 0.00224 0.00545 -0.00414

Nb8 moved by -0.01500 0.00000 0.00000
Sr1 0.00089 -0.00017 0.00147
Sr2 -0.00173 -0.00022 0.00146
Sr3 0.00436 0.00034 -0.00031
Sr4 -0.00289 0.00010 -0.00098
Nb1 0.00173 -0.00017 0.00085
Nb2 -0.00101 -0.00121 -0.00020
Nb3 -0.05680 0.00021 -0.00604
Nb4 -0.01778 -0.00486 -0.00666
Nb5 -0.00595 -0.00015 -0.00755
Nb6 -0.00134 -0.00027 0.00139
Nb7 -0.00042 0.00307 -0.00260
Nb8 0.16100 0.00032 0.01334
Nb9 0.00653 0.00001 0.00065
Nb10 -0.00100 -0.00048 -0.00060
Nb11 -0.00055 -0.00001 0.00235
Nb12 -0.00051 0.00161 -0.00169
Nb13 -0.01647 -0.00030 0.00565
Nb14 -0.01791 0.00476 -0.00619
Nb15 0.00383 0.00010 0.00483
Nb16 0.00063 0.00029 0.00056
Nb17 -0.00133 -0.00313 -0.00322
Nb18 0.01131 -0.00012 -0.00296
Nb19 0.00633 0.00000 -0.00800
Nb20 -0.00088 0.00042 -0.00047
Pt1 -0.00138 -0.00022 -0.00056
Pt2 -0.02018 -0.01535 0.01860
Pt3 0.00134 -0.00274 -0.00145
Pt4 0.00156 0.00060 -0.00076
Pt5 -0.01435 0.01989 -0.01744
Pt6 -0.00225 0.00948 0.00867
Pt7 -0.00001 0.00062 -0.00020
Pt8 -0.02042 0.01528 0.01846
Pt9 0.00135 0.00284 -0.00036
Pt10 0.00057 -0.00101 -0.00067
Pt11 -0.01433 -0.02026 -0.01798
Pt12 -0.00193 -0.00926 0.00863

Nb8 moved by 0.00000 0.01500 0.00000
Sr1 -0.00033 -0.00159 0.00084
Sr2 0.00030 -0.00444 0.00049
Sr3 0.00067 0.00309 -0.00052
Sr4 -0.00071 0.00283 -0.00085
Nb1 0.00239 0.00107 0.00092
Nb2 -0.00053 -0.00069 0.00043
Nb3 0.00025 -0.01790 0.00018
Nb4 0.00634 0.01352 0.01011
Nb5 -0.00001 -0.00755 -0.00089
Nb6 -0.00246 -0.00193 0.00089
Nb7 0.00011 0.00340 -0.00156
Nb8 -0.00013 -0.16194 0.00128
Nb9 -0.00003 -0.00487 -0.00110
Nb10 -0.00028 0.00078 -0.00067
Nb11 -0.00040 0.00104 0.00043
Nb12 0.00027 0.00156 -0.00120
Nb13 -0.00036 0.01946 -0.00047
Nb14 -0.00512 0.01344 -0.00703
Nb15 0.00092 0.00286 -0.00036
Nb16 0.00008 0.00000 0.00032
Nb17 0.00006 -0.00294 -0.00249
Nb18 0.00017 0.05094 -0.00007
Nb19 -0.00084 0.00892 -0.00115
Nb20 0.00028 -0.00068 0.00153
Pt1 -0.00088 -0.00008 -0.00047
Pt2 0.01806 0.01605 -0.01833
Pt3 0.00090 -0.00339 -0.00298
Pt4 0.00099 0.00022 -0.00155
Pt5 -0.01608 0.02058 -0.01663
Pt6 -0.00481 0.00868 0.01204
Pt7 -0.00081 0.00028 -0.00110
Pt8 -0.01680 0.01241 0.02200
Pt9 -0.00127 0.00378 -0.00067
Pt10 0.00079 -0.00095 -0.00060
Pt11 0.01475 0.01935 0.01636
Pt12 0.00453 0.00467 -0.00711

Nb8 moved by 0.00000 -0.01500 0.00000
Sr1 -0.00041 0.00119 0.00086
Sr2 0.00033 0.00406 0.00042
Sr3 0.00078 -0.00229 -0.00053
Sr4 -0.00068 -0.00270 -0.00069
Nb1 0.00239 -0.00136 0.00073
Nb2 -0.00053 -0.00129 -0.00005
Nb3 0.00030 0.01802 -0.00005
Nb4 -0.00496 -0.01369 -0.00743
Nb5 -0.00008 0.00724 -0.00076
Nb6 -0.00257 0.00137 0.00110
Nb7 0.00129 0.00248 -0.00208
Nb8 0.00007 0.16238 0.00106
Nb9 -0.00004 0.00506 -0.00123
Nb10 0.00023 0.00064 0.00142
Nb11 -0.00029 -0.00098 0.00074
Nb12 0.00039 0.00118 -0.00095
Nb13 -0.00037 -0.01993 -0.00046
Nb14 0.00617 -0.01369 0.01050
Nb15 0.00086 -0.00268 -0.00048
Nb16 -0.00006 0.00034 0.00029
Nb17 -0.00113 -0.00290 -0.00227
Nb18 0.00024 -0.05119 0.00003
Nb19 -0.00088 -0.00896 -0.00105
Nb20 -0.00022 -0.00083 -0.00040
Pt1 -0.00155 0.00008 -0.00107
Pt2 -0.01651 -0.01246 0.02217
Pt3 -0.00120 -0.00369 -0.00176
Pt4 0.00158 0.00065 -0.00095
Pt5 0.01481 -0.01981 0.01697
Pt6 0.00433 -0.00449 -0.00700
Pt7 -0.00020 0.00063 -0.00049
Pt8 0.01756 -0.01560 -0.01816
Pt9 0.00079 0.00338 -0.00194
Pt10 0.00035 -0.00084 -0.00125
Pt11 -0.01614 -0.02096 -0.01703
Pt12 -0.00465 -0.00834 0.01181

Nb8 moved by 0.00152 0.00159 0.01484
Sr1 0.00046 -0.00022 0.01508
Sr2 0.00004 -0.00061 0.00417
Sr3 -0.00019 0.00057 0.00226
Sr4 0.00026 0.00031 0.00439
Nb1 0.00244 -0.00005 -0.00017
Nb2 0.00019 -0.00102 0.00107
Nb3 -0.00023 -0.00185 -0.00704
Nb4 0.01637 0.01233 0.02012
Nb5 0.00886 -0.00093 0.00864
Nb6 -0.00381 -0.00049 -0.00256
Nb7 0.00091 0.00286 -0.00148
Nb8 -0.02903 -0.01669 -0.13278
Nb9 -0.00037 -0.00029 0.02907
Nb10 -0.00112 0.00367 0.00357
Nb11 0.00150 0.00011 -0.00173
Nb12 0.00103 0.00155 -0.00068
Nb13 0.00496 0.00176 -0.02229
Nb14 0.01492 -0.00973 0.01846
Nb15 -0.01365 0.00041 -0.00460
Nb16 -0.00120 0.00013 -0.00081
Nb17 -0.00022 -0.00280 -0.00239
Nb18 0.00379 0.00530 -0.00571
Nb19 -0.00718 0.00093 0.00785
Nb20 -0.00094 -0.00377 0.00386
Pt1 -0.00107 0.00020 -0.00098
Pt2 -0.00852 -0.00443 0.01267
Pt3 0.00243 -0.00101 0.00032
Pt4 0.00118 0.00059 -0.00191
Pt5 0.01209 -0.01454 0.01546
Pt6 -0.00474 0.01528 0.00317
Pt7 -0.00075 0.00021 -0.00125
Pt8 -0.01256 0.00743 0.01669
Pt9 0.00219 0.00114 0.00146
Pt10 0.00037 -0.00102 -0.00145
Pt11 0.01507 0.01824 0.01844
Pt12 -0.00348 -0.01359 0.00109

Nb8 moved by -0.00152 -0.00159 -0.01484
Sr1 -0.00125 -0.00017 -0.01395
Sr2 0.00062 0.00024 -0.00317
Sr3 0.00162 0.00022 -0.00329
Sr4 -0.00163 -0.00017 -0.00600
Nb1 0.00227 -0.00023 0.00173
Nb2 -0.00127 -0.00100 -0.00064
Nb3 0.00084 0.00198 0.00714
Nb4 -0.01464 -0.01228 -0.01713
Nb5 -0.00866 0.00061 -0.01007
Nb6 -0.00121 -0.00007 0.00440
Nb7 0.00052 0.00305 -0.00210
Nb8 0.02799 0.01743 0.13268
Nb9 0.00007 0.00047 -0.03027
Nb10 0.00096 -0.00218 -0.00268
Nb11 -0.00217 -0.00005 0.00274
Nb12 -0.00038 0.00123 -0.00144
Nb13 -0.00574 -0.00227 0.02118
Nb14 -0.01367 0.00939 -0.01483
Nb15 0.01542 -0.00021 0.00379
Nb16 0.00126 0.00020 0.00140
Nb17 -0.00082 -0.00307 -0.00230
Nb18 -0.00339 -0.00560 0.00551
Nb19 0.00562 -0.00093 -0.01013
Nb20 0.00090 0.00217 -0.00260
Pt1 -0.00138 -0.00020 -0.00059
Pt2 0.00960 0.00790 -0.00807
Pt3 -0.00264 -0.00598 -0.00499
Pt4 0.00141 0.00029 -0.00063
Pt5 -0.01297 0.01528 -0.01436
Pt6 0.00445 -0.01103 0.00137
Pt7 -0.00026 0.00070 -0.00035
Pt8 0.01312 -0.01067 -0.01231
Pt9 -0.00260 0.00594 -0.00402
Pt10 0.00075 -0.00079 -0.00044
Pt11 -0.01640 -0.02012 -0.01858
Pt12 0.00367 0.00992 0.00305

Nb9 moved by 0.01500 0.00000 0.00000
Sr1 -0.00044 -0.00005 0.00060
Sr2 0.00050 -0.00028 0.00066
Sr3 0.00083 0.00028 -0.00031
Sr4 -0.00046 0.00020 -0.00077
Nb1 0.01441 -0.00022 -0.00231
Nb2 0.00170 0.00029 -0.00079
Nb3 0.00636 0.00007 -0.00818
Nb4 0.02152 0.00605 -0.01090
Nb5 0.04892 -0.00013 -0.01100
Nb6 -0.00797 -0.00021 0.00510
Nb7 -0.00119 0.00337 -0.00329
Nb8 -0.00676 0.00023 0.00108
Nb9 -0.16676 0.00012 -0.00515
Nb10 0.01399 -0.00982 -0.00853
Nb11 -0.00087 0.00006 0.01364
Nb12 0.00252 0.00001 -0.00202
Nb13 -0.00414 -0.00021 0.00953
Nb14 0.02133 -0.00625 -0.01055
Nb15 0.01782 0.00009 0.00935
Nb16 -0.00654 0.00011 -0.00604
Nb17 -0.00233 -0.00325 -0.00375
Nb18 -0.00718 -0.00011 -0.00618
Nb19 -0.00740 0.00000 -0.00880
Nb20 0.01418 0.00978 -0.00830
Pt1 -0.00120 -0.00002 -0.00040
Pt2 -0.00114 0.00135 0.00264
Pt3 0.01467 0.00530 0.01480
Pt4 0.00073 0.00051 -0.00032
Pt5 0.00094 0.00096 0.00237
Pt6 0.01015 -0.01341 0.00959
Pt7 -0.00054 0.00039 -0.00031
Pt8 -0.00160 -0.00125 0.00251
Pt9 0.01467 -0.00531 0.01579
Pt10 0.00008 -0.00092 -0.00094
Pt11 0.00089 -0.00136 0.00179
Pt12 0.01031 0.01361 0.00941

Nb9 moved by -0.01500 0.00000 0.00000
Sr1 -0.00032 -0.00036 0.00108
Sr2 0.00016 -0.00011 0.00035
Sr3 0.00059 0.00053 -0.00069
Sr4 -0.00092 -0.00007 -0.00084
Nb1 -0.00972 -0.00007 0.00417
Nb2 -0.00275 -0.00218 0.00119
Nb3 -0.00558 0.00004 0.00841
Nb4 -0.01985 -0.00607 0.01277
Nb5 -0.04906 -0.00017 0.00910
Nb6 0.00299 -0.00035 -0.00328
Nb7 0.00262 0.00254 -0.00026
Nb8 0.00641 0.00022 0.00018
Nb9 0.16559 0.00006 0.00233
Nb10 -0.01452 0.01171 0.00979
Nb11 0.00050 0.00000 -0.01265
Nb12 -0.00185 0.00264 -0.00011
Nb13 0.00317 -0.00026 -0.01013
Nb14 -0.01999 0.00585 0.01322
Nb15 -0.01594 0.00010 -0.01040
Nb16 0.00658 0.00024 0.00678
Nb17 0.00129 -0.00263 -0.00091
Nb18 0.00761 -0.00016 0.00613
Nb19 0.00557 -0.00004 0.00645
Nb20 -0.01460 -0.01176 0.00993
Pt1 -0.00123 0.00002 -0.00120
Pt2 0.00181 0.00190 0.00175
Pt3 -0.01457 -0.01164 -0.01884
Pt4 0.00182 0.00036 -0.00226
Pt5 -0.00129 -0.00071 -0.00115
Pt6 -0.01033 0.01800 -0.00549
Pt7 -0.00052 0.00053 -0.00135
Pt8 0.00148 -0.00161 0.00189
Pt9 -0.01475 0.01173 -0.01771
Pt10 0.00106 -0.00088 -0.00097
Pt11 -0.00136 0.00027 -0.00159
Pt12 -0.01012 -0.01769 -0.00564

Nb9 moved by 0.00000 0.01500 0.00000
Sr1 -0.00039 -0.00002 0.00085
Sr2 0.00021 0.00001 0.00036
Sr3 0.00072 0.00070 -0.00049
Sr4 -0.00056 0.00037 -0.00065
Nb1 0.00239 -0.00673 0.00086
Nb2 0.00144 0.00065 -0.00098
Nb3 0.00013 -0.00727 0.00025
Nb4 0.01325 0.02008 -0.01002
Nb5 0.00001 -0.00682 -0.00080
Nb6 -0.00245 -0.00168 0.00111
Nb7 0.00319 0.00175 0.00100
Nb8 -0.00010 -0.00474 0.00059
Nb9 0.00007 -0.15487 -0.00090
Nb10 -0.01079 0.02202 0.01208
Nb11 -0.00024 0.00089 0.00061
Nb12 -0.00168 0.00309 0.00007
Nb13 -0.00026 0.00388 -0.00047
Nb14 -0.01180 0.01995 0.01246
Nb15 0.00087 0.00764 -0.00049
Nb16 -0.00006 0.00531 0.00036
Nb17 -0.00313 -0.00426 -0.00528
Nb18 0.00020 0.00746 -0.00004
Nb19 -0.00079 0.04434 -0.00122
Nb20 0.01051 0.02004 -0.01079
Pt1 -0.00121 -0.00053 -0.00090
Pt2 -0.00040 0.00151 0.00272
Pt3 0.01309 -0.00311 0.01147
Pt4 0.00138 0.00121 -0.00135
Pt5 0.00020 -0.00003 -0.00177
Pt6 -0.01453 0.01604 -0.00978
Pt7 -0.00054 0.00035 -0.00069
Pt8 0.00061 -0.00184 0.00170
Pt9 -0.01323 0.00393 -0.01482
Pt10 0.00049 -0.00083 -0.00086
Pt11 -0.00058 -0.00054 0.00239
Pt12 0.01399 0.01205 0.01345

Nb9 moved by 0.00000 -0.01500 0.00000
Sr1 -0.00038 -0.00038 0.00084
Sr2 0.00044 -0.00039 0.00066
Sr3 0.00070 0.00010 -0.00050
Sr4 -0.00082 -0.00024 -0.00096
Nb1 0.00240 0.00645 0.00081
Nb2 -0.00255 -0.00268 0.00138
Nb3 0.00020 0.00739 0.00022
Nb4 -0.01161 -0.02007 0.01200
Nb5 0.00013 0.00651 -0.00083
Nb6 -0.00245 0.00112 0.00092
Nb7 -0.00181 0.00417 -0.00459
Nb8 -0.00027 0.00519 0.00031
Nb9 0.00000 0.15506 -0.00068
Nb10 0.01040 -0.01997 -0.01090
Nb11 -0.00038 -0.00083 0.00056
Nb12 0.00228 -0.00031 -0.00220
Nb13 -0.00045 -0.00436 -0.00043
Nb14 0.01310 -0.02037 -0.00968
Nb15 0.00088 -0.00746 -0.00043
Nb16 0.00000 -0.00496 0.00021
Nb17 0.00205 -0.00162 0.00058
Nb18 0.00021 -0.00771 0.00004
Nb19 -0.00090 -0.04439 -0.00119
Nb20 -0.01079 -0.02217 0.01234
Pt1 -0.00124 0.00052 -0.00070
Pt2 0.00102 0.00181 0.00172
Pt3 -0.01301 -0.00378 -0.01590
Pt4 0.00122 -0.00034 -0.00121
Pt5 -0.00049 0.00015 0.00298
Pt6 0.01381 -0.01181 0.01358
Pt7 -0.00046 0.00058 -0.00096
Pt8 -0.00078 -0.00109 0.00274
Pt9 0.01314 0.00302 0.01251
Pt10 0.00060 -0.00096 -0.00104
Pt11 0.00017 -0.00043 -0.00219
Pt12 -0.01435 -0.01577 -0.00999

Nb9 moved by 0.00152 0.00159 0.01484
Sr1 -0.00045 -0.00013 -0.00012
Sr2 0.00005 -0.00002 0.00048
Sr3 0.00083 0.00033 -0.00057
Sr4 -0.00055 -0.00005 -0.00112
Nb1 0.00308 -0.00087 0.01140
Nb2 0.00025 -0.00165 0.00280
Nb3 -0.00564 -0.00072 0.00783
Nb4 -0.00976 -0.01018 0.02057
Nb5 0.01508 -0.00082 -0.01237
Nb6 -0.00877 -0.00042 0.02750
Nb7 0.00001 0.00321 0.00159
Nb8 -0.00285 -0.00022 0.02987
Nb9 -0.02145 -0.01636 -0.17306
Nb10 -0.01049 0.00968 0.01292
Nb11 0.01093 0.00007 -0.00285
Nb12 0.00067 0.00251 0.00161
Nb13 0.00622 0.00021 -0.00260
Nb14 -0.01248 0.01424 0.02333
Nb15 -0.00752 0.00084 -0.01055
Nb16 0.00352 0.00071 0.00617
Nb17 -0.00169 -0.00344 0.00038
Nb18 0.00291 0.00066 0.00668
Nb19 -0.00995 0.00463 -0.00585
Nb20 -0.00808 -0.00513 0.01072
Pt1 -0.00163 -0.00008 -0.00172
Pt2 -0.00177 -0.00011 0.00515
Pt3 0.02028 0.00665 0.01404
Pt4 0.00151 0.00047 -0.00290
Pt5 0.00179 -0.00195 0.00307
Pt6 0.00765 -0.01273 0.00478
Pt7 -0.00072 0.00051 -0.00168
Pt8 -0.00190 0.00018 0.00512
Pt9 0.01725 -0.00644 0.01200
Pt10 0.00132 -0.00089 -0.00235
Pt11 0.00174 0.00154 0.00298
Pt12 0.01063 0.01575 0.00677

Nb9 moved by -0.00152 -0.00159 -0.01484
Sr1 -0.00029 -0.00027 0.00187
Sr2 0.00061 -0.00035 0.00054
Sr3 0.00059 0.00048 -0.00044
Sr4 -0.00083 0.00018 -0.00045
Nb1 0.00172 0.00055 -0.00951
Nb2 -0.00129 -0.00034 -0.00239
Nb3 0.00638 0.00086 -0.00772
Nb4 0.01132 0.01012 -0.01833
Nb5 -0.01465 0.00052 0.01093
Nb6 0.00363 -0.00017 -0.02448
Nb7 0.00139 0.00269 -0.00511
Nb8 0.00219 0.00071 -0.02996
Nb9 0.01971 0.01666 0.16933
Nb10 0.00990 -0.00771 -0.01173
Nb11 -0.01138 0.00002 0.00377
Nb12 0.00001 0.00025 -0.00372
Nb13 -0.00687 -0.00069 0.00160
Nb14 0.01384 -0.01471 -0.02039
Nb15 0.00950 -0.00064 0.00957
Nb16 -0.00348 -0.00034 -0.00527
Nb17 0.00061 -0.00243 -0.00504
Nb18 -0.00258 -0.00095 -0.00680
Nb19 0.00817 -0.00466 0.00346
Nb20 0.00770 0.00319 -0.00923
Pt1 -0.00081 0.00006 0.00014
Pt2 0.00260 0.00349 -0.00078
Pt3 -0.01967 -0.01274 -0.01811
Pt4 0.00106 0.00041 0.00030
Pt5 -0.00219 0.00222 -0.00180
Pt6 -0.00808 0.01715 -0.00027
Pt7 -0.00028 0.00041 -0.00002
Pt8 0.00194 -0.00319 -0.00075
Pt9 -0.01709 0.01268 -0.01415
Pt10 -0.00021 -0.00090 0.00046
Pt11 -0.00226 -0.00265 -0.00274
Pt12 -0.01090 -0.01990 -0.00275

Nb10 moved by 0.01500 0.00000 0.00000
Sr1 -0.00010 -0.00021 0.00099
Sr2 0.00020 -0.00017 0.00036
Sr3 0.00121 0.00032 -0.00039
Sr4 -0.00106 0.00017 -0.00090
Nb1 0.02440 0.01446 -0.01497
Nb2 0.00388 -0.00100 0.00026
Nb3 0.00122 0.00033 0.00127
Nb4 0.00476 -0.00031 0.00114
Nb5 0.01399 0.01021 0.00953
Nb6 0.02015 -0.01525 0.01727
Nb7 -0.00216 0.00285 -0.00187
Nb8 0.00077 -0.00001 -0.00068
Nb9 0.01443 -0.01065 -0.01195
Nb10 -0.18867 0.00086 0.00021
Nb11 0.02302 -0.01635 -0.01519
Nb12 -0.00424 0.00137 -0.00139
Nb13 0.00032 0.00080 0.00026
Nb14 -0.00677 0.00005 0.00178
Nb15 0.01542 -0.01208 0.01132
Nb16 0.02423 0.01701 0.01658
Nb17 -0.00665 -0.00293 -0.00227
Nb18 0.00072 -0.00113 -0.00081
Nb19 0.01430 0.01262 -0.01338
Nb20 -0.00552 -0.00076 0.00053
Pt1 -0.00099 -0.00013 0.00075
Pt2 0.00039 0.00156 0.00230
Pt3 0.04651 -0.00365 -0.00235
Pt4 0.00148 0.00062 -0.00276
Pt5 -0.00072 0.00015 0.00051
Pt6 0.00324 0.00203 0.00238
Pt7 -0.00076 0.00092 -0.00039
Pt8 0.00074 -0.00147 0.00233
Pt9 0.00360 0.00353 -0.00130
Pt10 0.00017 -0.00139 -0.00131
Pt11 -0.00127 -0.00056 0.00015
Pt12 -0.00026 -0.00183 0.00201

Nb10 moved by -0.01500 0.00000 0.00000
Sr1 -0.00067 -0.00021 0.00070
Sr2 0.00046 -0.00023 0.00062
Sr3 0.00022 0.00049 -0.00059
Sr4 -0.00033 -0.00003 -0.00069
Nb1 -0.02033 -0.01522 0.01710
Nb2 -0.00494 -0.00101 0.00023
Nb3 -0.00078 -0.00018 -0.00099
Nb4 -0.00370 -0.00036 0.00118
Nb5 -0.01446 -0.01083 -0.01161
Nb6 -0.02446 0.01422 -0.01483
Nb7 0.00356 0.00307 -0.00180
Nb8 -0.00110 0.00050 0.00156
Nb9 -0.01407 0.01053 0.00932
Nb10 0.18858 0.00074 0.00017
Nb11 -0.02459 0.01695 0.01683
Nb12 0.00490 0.00141 -0.00110
Nb13 -0.00097 -0.00129 -0.00130
Nb14 0.00750 0.00013 0.00175
Nb15 -0.01422 0.01272 -0.01266
Nb16 -0.02326 -0.01615 -0.01546
Nb17 0.00557 -0.00295 -0.00239
Nb18 -0.00047 0.00086 0.00066
Nb19 -0.01547 -0.01221 0.01063
Nb20 0.00555 -0.00081 0.00063
Pt1 -0.00145 0.00010 -0.00233
Pt2 0.00030 0.00176 0.00205
Pt3 -0.04678 -0.00356 -0.00237
Pt4 0.00110 0.00023 0.00024
Pt5 0.00037 0.00008 0.00080
Pt6 -0.00325 0.00205 0.00236
Pt7 -0.00025 0.00001 -0.00122
Pt8 -0.00083 -0.00146 0.00214
Pt9 -0.00405 0.00345 -0.00135
Pt10 0.00094 -0.00039 -0.00056
Pt11 0.00080 -0.00052 0.00014
Pt12 0.00061 -0.00187 0.00217

Nb10 moved by 0.00000 0.01500 0.00000
Sr1 -0.00022 -0.00064 0.00062
Sr2 0.00014 -0.00053 0.00036
Sr3 0.00057 0.00070 -0.00032
Sr4 -0.00056 0.00020 -0.00063
Nb1 0.01203 0.02402 -0.01354
Nb2 -0.00058 -0.01294 -0.00048
Nb3 -0.00088 0.00011 0.00305
Nb4 0.00056 -0.00736 -0.00070
Nb5 0.01071 0.02046 0.00655
Nb6 -0.01202 0.02394 -0.01323
Nb7 0.00074 0.00246 -0.00069
Nb8 0.00097 0.00032 0.00328
Nb9 -0.01072 0.02079 0.00636
Nb10 0.00002 -0.20590 0.00070
Nb11 -0.00905 0.02655 0.01650
Nb12 0.00035 -0.00658 -0.00173
Nb13 -0.00091 -0.00021 0.00027
Nb14 0.00027 -0.00284 0.00009
Nb15 -0.00585 0.01797 -0.01115
Nb16 0.00859 0.02664 0.01608
Nb17 -0.00053 0.00116 -0.00248
Nb18 0.00071 -0.00007 0.00073
Nb19 0.00587 0.01795 -0.01181
Nb20 -0.00001 0.04858 -0.00020
Pt1 -0.00203 -0.00021 0.00004
Pt2 0.00036 0.00051 0.00232
Pt3 -0.00020 -0.00290 -0.00209
Pt4 0.00216 0.00022 -0.00044
Pt5 -0.00013 -0.00153 0.00025
Pt6 -0.00002 0.00172 0.00125
Pt7 0.00055 0.00010 -0.00090
Pt8 -0.00005 -0.00022 0.00270
Pt9 -0.00016 0.00875 0.00056
Pt10 -0.00058 -0.00134 -0.00114
Pt11 -0.00026 -0.00040 -0.00070
Pt12 0.00017 0.00048 0.00054

Nb10 moved by 0.00000 -0.01500 0.00000
Sr1 -0.00055 0.00024 0.00105
Sr2 0.00052 0.00014 0.00061
Sr3 0.00086 0.00011 -0.00069
Sr4 -0.00083 -0.00006 -0.00100
Nb1 -0.00771 -0.02524 0.01562
Nb2 -0.00048 0.01096 0.00086
Nb3 0.00134 0.00003 -0.00276
Nb4 0.00050 0.00671 0.00303
Nb5 -0.01090 -0.02136 -0.00857
Nb6 0.00745 -0.02542 0.01562
Nb7 0.00067 0.00344 -0.00294
Nb8 -0.00132 0.00017 -0.00239
Nb9 0.01081 -0.02119 -0.00894
Nb10 -0.00009 0.20752 -0.00028
Nb11 0.00794 -0.02563 -0.01503
Nb12 0.00031 0.00941 -0.00078
Nb13 0.00028 -0.00029 -0.00131
Nb14 0.00046 0.00307 0.00320
Nb15 0.00725 -0.01724 0.01001
Nb16 -0.00808 -0.02543 -0.01513
Nb17 -0.00054 -0.00700 -0.00212
Nb18 -0.00049 -0.00021 -0.00087
Nb19 -0.00725 -0.01743 0.00927
Nb20 0.00003 -0.05004 0.00157
Pt1 -0.00038 0.00020 -0.00157
Pt2 0.00033 0.00281 0.00201
Pt3 -0.00008 -0.00443 -0.00269
Pt4 0.00038 0.00065 -0.00202
Pt5 -0.00021 0.00174 0.00105
Pt6 0.00001 0.00250 0.00345
Pt7 -0.00154 0.00081 -0.00067
Pt8 -0.00004 -0.00274 0.00181
Pt9 -0.00029 -0.00160 -0.00326
Pt10 0.00167 -0.00047 -0.00070
Pt11 -0.00020 -0.00068 0.00094
Pt12 0.00018 -0.00406 0.00363

Nb10 moved by 0.00152 0.00159 0.01484
Sr1 -0.00046 -0.00024 0.00032
Sr2 0.00047 -0.00033 0.00035
Sr3 0.00082 0.00057 -0.00079
Sr4 -0.00075 0.00022 -0.00093
Nb1 -0.00457 -0.01030 0.02171
Nb2 -0.00012 -0.00135 0.00431
Nb3 -0.00081 -0.00090 0.00363
Nb4 0.00092 -0.00242 0.00517
Nb5 0.01151 0.01419 0.01274
Nb6 0.00915 -0.01324 0.02528
Nb7 0.00042 0.00309 0.01700
Nb8 0.00100 -0.00079 0.00377
Nb9 -0.00865 0.01236 0.01041
Nb10 -0.01921 -0.02086 -0.19663
Nb11 -0.00869 0.01369 0.02502
Nb12 -0.00013 0.00249 -0.00941
Nb13 -0.00164 0.00035 0.00086
Nb14 -0.00030 -0.00019 -0.00251
Nb15 0.00775 -0.00839 0.01168
Nb16 0.01335 0.01720 0.02805
Nb17 -0.00123 -0.00268 0.00025
Nb18 0.00147 0.00013 0.00107
Nb19 -0.00479 -0.00599 0.00853
Nb20 -0.00061 0.00544 -0.00550
Pt1 -0.00155 -0.00019 0.00074
Pt2 0.00037 0.00172 0.00175
Pt3 0.00457 -0.00321 0.00250
Pt4 0.00172 0.00037 0.00021
Pt5 -0.00028 0.00047 -0.00168
Pt6 0.00038 0.00164 0.02678
Pt7 -0.00004 0.00047 0.00051
Pt8 0.00009 -0.00112 0.00417
Pt9 0.00008 0.00266 -0.00293
Pt10 -0.00006 -0.00093 0.00034
Pt11 -0.00038 -0.00045 -0.00011
Pt12 0.00021 -0.00349 0.00336

Nb10 moved by -0.00152 -0.00159 -0.01484
Sr1 -0.00030 -0.00017 0.00136
Sr2 0.00019 -0.00007 0.00065
Sr3 0.00061 0.00024 -0.00019
Sr4 -0.00064 -0.00009 -0.00066
Nb1 0.00903 0.00954 -0.01914
Nb2 -0.00089 -0.00079 -0.00385
Nb3 0.00126 0.00107 -0.00336
Nb4 0.00011 0.00186 -0.00286
Nb5 -0.01192 -0.01504 -0.01501
Nb6 -0.01371 0.01210 -0.02225
Nb7 0.00094 0.00278 -0.01928
Nb8 -0.00138 0.00131 -0.00287
Nb9 0.00885 -0.01266 -0.01312
Nb10 0.01906 0.02190 0.19650
Nb11 0.00763 -0.01304 -0.02312
Nb12 0.00080 0.00034 0.00681
Nb13 0.00095 -0.00085 -0.00183
Nb14 0.00104 0.00040 0.00607
Nb15 -0.00651 0.00879 -0.01314
Nb16 -0.01268 -0.01615 -0.02649
Nb17 0.00014 -0.00314 -0.00485
Nb18 -0.00121 -0.00042 -0.00117
Nb19 0.00348 0.00614 -0.01133
Nb20 0.00061 -0.00678 0.00667
Pt1 -0.00092 0.00018 -0.00237
Pt2 0.00032 0.00160 0.00265
Pt3 -0.00486 -0.00378 -0.00726
Pt4 0.00088 0.00050 -0.00280
Pt5 -0.00007 -0.00026 0.00298
Pt6 -0.00040 0.00269 -0.02376
Pt7 -0.00099 0.00045 -0.00219
Pt8 -0.00017 -0.00185 0.00018
Pt9 -0.00053 0.00467 0.00014
Pt10 0.00120 -0.00085 -0.00233
Pt11 -0.00009 -0.00060 0.00035
Pt12 0.00016 -0.00002 0.00090

Nb11 moved by 0.01500 0.00000 0.00000
Sr1 -0.00045 -0.00036 0.00045
Sr2 0.00057 -0.00058 0.00081
Sr3 0.00074 0.00056 -0.00092
Sr4 -0.00052 0.00038 -0.00043
Nb1 -0.00425 0.00003 -0.00664
Nb2 0.01213 0.00542 -0.01114
Nb3 -0.00024 0.00000 0.00135
Nb4 0.00171 -0.00039 0.00035
Nb5 -0.00650 -0.00007 -0.00492
Nb6 0.00576 -0.00040 0.00838
Nb7 0.01526 -0.00420 0.00694
Nb8 0.00004 0.00017 0.00229
Nb9 -0.00084 0.00017 0.01047
Nb10 0.02411 -0.00815 -0.00977
Nb11 -0.17055 0.00017 0.00855
Nb12 0.01366 -0.00552 -0.01242
Nb13 -0.00219 -0.00022 -0.00044
Nb14 0.00155 0.00032 0.00072
Nb15 -0.00677 0.00001 0.00831
Nb16 0.05535 0.00020 -0.00757
Nb17 0.01468 0.00455 0.00657
Nb18 0.00011 -0.00014 0.00095
Nb19 0.00670 -0.00002 -0.00792
Nb20 0.02392 0.00785 -0.00941
Pt1 -0.00529 -0.00004 -0.00232
Pt2 0.00049 0.00181 0.00145
Pt3 0.00767 0.01014 0.00452
Pt4 0.00458 0.00046 0.00005
Pt5 0.00004 0.00005 0.00039
Pt6 -0.00016 0.00078 0.00148
Pt7 -0.00205 0.00057 0.00312
Pt8 0.00009 -0.00156 0.00191
Pt9 0.00744 -0.01013 0.00553
Pt10 0.00327 -0.00096 -0.00189
Pt11 -0.00002 -0.00040 -0.00016
Pt12 -0.00001 -0.00051 0.00138

Nb11 moved by -0.01500 0.00000 0.00000
Sr1 -0.00031 -0.00005 0.00122
Sr2 0.00010 0.00019 0.00016
Sr3 0.00069 0.00026 -0.00010
Sr4 -0.00085 -0.00024 -0.00121
Nb1 0.00914 -0.00030 0.00830
Nb2 -0.01370 -0.00773 0.01210
Nb3 0.00069 0.00012 -0.00101
Nb4 -0.00070 -0.00029 0.00197
Nb5 0.00654 -0.00024 0.00349
Nb6 -0.01068 -0.00016 -0.00645
Nb7 -0.01364 0.00966 -0.01005
Nb8 -0.00035 0.00028 -0.00140
Nb9 0.00054 0.00003 -0.01220
Nb10 -0.02350 0.00884 0.00981
Nb11 0.17004 -0.00014 -0.00766
Nb12 -0.01353 0.00861 0.01086
Nb13 0.00157 -0.00025 -0.00054
Nb14 -0.00087 -0.00006 0.00239
Nb15 0.00888 0.00017 -0.00867
Nb16 -0.05534 0.00014 0.00804
Nb17 -0.01554 -0.00995 -0.01079
Nb18 0.00015 -0.00012 -0.00093
Nb19 -0.00837 -0.00002 0.00562
Nb20 -0.02320 -0.00864 0.00984
Pt1 0.00290 0.00002 0.00074
Pt2 0.00018 0.00152 0.00292
Pt3 -0.00856 -0.01769 -0.00980
Pt4 -0.00200 0.00041 -0.00259
Pt5 -0.00038 0.00018 0.00088
Pt6 0.00005 0.00334 0.00301
Pt7 0.00106 0.00035 -0.00498
Pt8 -0.00020 -0.00138 0.00247
Pt9 -0.00850 0.01776 -0.00867
Pt10 -0.00212 -0.00083 0.00004
Pt11 -0.00043 -0.00067 0.00041
Pt12 0.00026 -0.00310 0.00278

Nb11 moved by 0.00000 0.01500 0.00000
Sr1 -0.00049 -0.00038 0.00034
Sr2 0.00037 -0.00029 -0.00003
Sr3 0.00075 0.00009 -0.00007
Sr4 -0.00070 -0.00003 -0.00040
Nb1 0.00241 0.05499 0.00097
Nb2 0.00646 0.01375 -0.01547
Nb3 0.00023 -0.00012 0.00019
Nb4 0.00206 0.00134 -0.00038
Nb5 0.00006 0.00496 -0.00074
Nb6 -0.00263 0.00665 0.00094
Nb7 -0.00467 0.01773 -0.00955
Nb8 -0.00013 0.00123 0.00038
Nb9 -0.00015 0.00095 -0.00103
Nb10 -0.01642 0.02637 0.01259
Nb11 -0.00037 -0.18180 -0.00058
Nb12 -0.00727 0.01694 0.01564
Nb13 -0.00026 -0.00252 -0.00053
Nb14 -0.00107 0.00180 0.00314
Nb15 0.00086 -0.00445 -0.00048
Nb16 0.00019 -0.01586 0.00026
Nb17 0.00558 0.01261 0.00609
Nb18 0.00010 0.00038 0.00009
Nb19 -0.00097 -0.00626 -0.00114
Nb20 0.01673 0.02556 -0.01189
Pt1 -0.00118 -0.00104 -0.00064
Pt2 0.00061 0.00165 0.00294
Pt3 0.00554 0.01026 0.00591
Pt4 0.00135 0.00255 -0.00121
Pt5 -0.00002 0.00020 0.00047
Pt6 -0.00023 0.00242 0.00227
Pt7 -0.00057 -0.00061 -0.00096
Pt8 -0.00036 -0.00162 0.00153
Pt9 -0.00630 0.01754 -0.01006
Pt10 0.00052 -0.00299 -0.00093
Pt11 -0.00035 -0.00053 0.00041
Pt12 0.00033 -0.00142 0.00199

Nb11 moved by 0.00000 -0.01500 0.00000
Sr1 -0.00029 -0.00002 0.00134
Sr2 0.00029 -0.00009 0.00102
Sr3 0.00066 0.00072 -0.00096
Sr4 -0.00069 0.00016 -0.00122
Nb1 0.00262 -0.05527 0.00065
Nb2 -0.00791 -0.01625 0.01662
Nb3 0.00019 0.00024 0.00014
Nb4 -0.00091 -0.00202 0.00271
Nb5 0.00010 -0.00528 -0.00080
Nb6 -0.00238 -0.00721 0.00096
Nb7 0.00640 -0.01230 0.00647
Nb8 -0.00022 -0.00078 0.00044
Nb9 -0.00022 -0.00077 -0.00089
Nb10 0.01688 -0.02581 -0.01227
Nb11 -0.00067 0.18186 0.00129
Nb12 0.00753 -0.01367 -0.01702
Nb13 -0.00036 0.00205 -0.00041
Nb14 0.00188 -0.00154 -0.00001
Nb15 0.00098 0.00463 -0.00022
Nb16 -0.00006 0.01621 0.00024
Nb17 -0.00632 -0.01799 -0.01030
Nb18 0.00013 -0.00063 -0.00013
Nb19 -0.00090 0.00622 -0.00107
Nb20 -0.01617 -0.02621 0.01260
Pt1 -0.00127 0.00103 -0.00091
Pt2 0.00009 0.00169 0.00147
Pt3 -0.00638 -0.01764 -0.01125
Pt4 0.00134 -0.00168 -0.00140
Pt5 -0.00031 0.00003 0.00084
Pt6 0.00021 0.00169 0.00226
Pt7 -0.00042 0.00154 -0.00086
Pt8 0.00027 -0.00132 0.00288
Pt9 0.00529 -0.01007 0.00684
Pt10 0.00071 0.00121 -0.00113
Pt11 -0.00011 -0.00054 -0.00012
Pt12 0.00001 -0.00217 0.00220

Nb11 moved by 0.00152 0.00159 0.01484
Sr1 -0.00126 -0.00062 0.00112
Sr2 0.00135 -0.00062 0.00077
Sr3 -0.00011 0.00078 0.00005
Sr4 0.00002 0.00044 -0.00039
Nb1 -0.00320 0.00551 -0.00880
Nb2 -0.00975 -0.01145 0.01459
Nb3 0.00023 -0.00013 -0.00099
Nb4 0.00231 0.00207 0.00378
Nb5 0.00574 0.00048 0.00508
Nb6 -0.00783 0.00045 -0.00535
Nb7 0.01532 -0.00840 0.01195
Nb8 -0.00191 0.00016 -0.00137
Nb9 0.01285 0.00020 -0.00441
Nb10 -0.01491 0.01789 0.02445
Nb11 -0.00974 -0.02019 -0.16843
Nb12 -0.01083 0.01564 0.01652
Nb13 0.00114 -0.00023 -0.00377
Nb14 0.00176 -0.00209 0.00442
Nb15 0.00158 -0.00046 0.03433
Nb16 0.01330 -0.00156 -0.01322
Nb17 0.01569 0.01225 0.01271
Nb18 -0.00098 0.00011 -0.00104
Nb19 -0.00969 -0.00075 0.00384
Nb20 -0.01150 -0.01244 0.02201
Pt1 -0.00160 -0.00012 -0.00320
Pt2 0.00085 0.00172 0.00282
Pt3 0.00884 0.01536 0.01001
Pt4 0.00208 0.00071 0.00216
Pt5 -0.00033 -0.00019 0.00035
Pt6 -0.00216 0.00429 0.00365
Pt7 -0.00310 0.00050 0.02183
Pt8 0.00032 -0.00153 0.00243
Pt9 0.00750 -0.01245 0.00928
Pt10 0.00050 -0.00125 -0.00059
Pt11 -0.00054 -0.00018 -0.00020
Pt12 -0.00194 -0.00394 0.00363

Nb11 moved by -0.00152 -0.00159 -0.01484
Sr1 0.00044 0.00016 0.00057
Sr2 -0.00063 0.00018 0.00021
Sr3 0.00150 0.00008 -0.00107
Sr4 -0.00136 -0.00027 -0.00123
Nb1 0.00793 -0.00581 0.01040
Nb2 0.00838 0.00925 -0.01394
Nb3 0.00020 0.00023 0.00129
Nb4 -0.00125 -0.00283 -0.00155
Nb5 -0.00565 -0.00083 -0.00669
Nb6 0.00258 -0.00103 0.00749
Nb7 -0.01362 0.01420 -0.01515
Nb8 0.00160 0.00028 0.00234
Nb9 -0.01301 -0.00004 0.00259
Nb10 0.01546 -0.01709 -0.02426
Nb11 0.00879 0.02012 0.16915
Nb12 0.01102 -0.01253 -0.01825
Nb13 -0.00178 -0.00025 0.00307
Nb14 -0.00106 0.00243 -0.00139
Nb15 0.00002 0.00071 -0.03637
Nb16 -0.01297 0.00190 0.01379
Nb17 -0.01631 -0.01784 -0.01689
Nb18 0.00125 -0.00037 0.00109
Nb19 0.00800 0.00073 -0.00623
Nb20 0.01206 0.01149 -0.02134
Pt1 -0.00090 0.00014 0.00167
Pt2 -0.00015 0.00163 0.00147
Pt3 -0.00966 -0.02284 -0.01521
Pt4 0.00054 0.00017 -0.00466
Pt5 -0.00003 0.00040 0.00092
Pt6 0.00223 -0.00031 0.00078
Pt7 0.00207 0.00041 -0.02193
Pt8 -0.00042 -0.00141 0.00192
Pt9 -0.00838 0.01988 -0.01220
Pt10 0.00070 -0.00055 -0.00126
Pt11 0.00006 -0.00087 0.00046
Pt12 0.00237 0.00048 0.00047

Nb12 moved by 0.01500 0.00000 0.00000
Sr1 -0.00351 -0.00018 0.00070
Sr2 0.00273 -0.00027 0.00032
Sr3 -0.00076 0.00037 -0.00061
Sr4 0.00084 0.00010 -0.00083
Nb1 0.01993 0.00999 -0.01222
Nb2 -0.01767 -0.00104 0.00038
Nb3 0.00063 0.00009 -0.00081
Nb4 -0.00059 -0.00031 0.00131
Nb5 0.00221 0.00178 -0.00086
Nb6 0.01429 -0.00974 0.01329
Nb7 0.01568 0.00296 -0.00202
Nb8 0.00064 0.00016 0.00106
Nb9 0.00211 -0.00191 -0.00071
Nb10 -0.00461 0.00073 0.00036
Nb11 0.01352 -0.00751 -0.01125
Nb12 -0.20284 0.00135 -0.00136
Nb13 0.00032 -0.00015 -0.00135
Nb14 -0.00174 0.00012 0.00161
Nb15 0.00135 -0.00061 -0.00328
Nb16 0.01337 0.00722 0.01166
Nb17 0.07425 -0.00295 -0.00226
Nb18 0.00087 -0.00010 0.00051
Nb19 -0.00046 0.00076 0.00167
Nb20 0.00459 -0.00073 0.00050
Pt1 0.01728 0.01949 0.01830
Pt2 0.00040 0.00160 0.00254
Pt3 -0.00772 -0.00362 -0.00244
Pt4 0.01946 -0.01794 -0.01969
Pt5 0.00002 -0.00006 0.00044
Pt6 -0.00150 0.00196 0.00243
Pt7 0.01746 -0.01924 0.01938
Pt8 0.00034 -0.00147 0.00268
Pt9 0.00268 0.00360 -0.00126
Pt10 0.01805 0.01772 -0.02026
Pt11 -0.00055 -0.00038 -0.00006
Pt12 -0.00105 -0.00179 0.00215

Nb12 moved by -0.01500 0.00000 0.00000
Sr1 0.00274 -0.00023 0.00093
Sr2 -0.00207 -0.00011 0.00044
Sr3 0.00219 0.00044 -0.00056
Sr4 -0.00222 0.00002 -0.00079
Nb1 -0.01461 -0.00988 0.01343
Nb2 0.01661 -0.00098 0.00013
Nb3 -0.00016 0.00001 0.00106
Nb4 0.00165 -0.00036 0.00109
Nb5 -0.00217 -0.00214 -0.00066
Nb6 -0.01987 0.00957 -0.01179
Nb7 -0.01426 0.00297 -0.00157
Nb8 -0.00101 0.00029 -0.00021
Nb9 -0.00225 0.00205 -0.00135
Nb10 0.00452 0.00068 0.00036
Nb11 -0.01367 0.00728 0.01204
Nb12 0.20350 0.00141 -0.00203
Nb13 -0.00093 -0.00033 0.00039
Nb14 0.00248 0.00011 0.00154
Nb15 0.00044 0.00088 0.00238
Nb16 -0.01383 -0.00717 -0.01138
Nb17 -0.07530 -0.00295 -0.00252
Nb18 -0.00067 -0.00016 -0.00057
Nb19 -0.00130 -0.00071 -0.00396
Nb20 -0.00456 -0.00075 0.00039
Pt1 -0.01917 -0.01846 -0.01905
Pt2 0.00030 0.00172 0.00187
Pt3 0.00744 -0.00356 -0.00235
Pt4 -0.01744 0.01985 0.01801
Pt5 -0.00037 0.00027 0.00086
Pt6 0.00148 0.00209 0.00215
Pt7 -0.01793 0.01914 -0.02019
Pt8 -0.00042 -0.00146 0.00170
Pt9 -0.00314 0.00347 -0.00133
Pt10 -0.01747 -0.02055 0.01917
Pt11 0.00007 -0.00067 0.00037
Pt12 0.00141 -0.00178 0.00201

Nb12 moved by 0.00000 0.01500 0.00000
Sr1 -0.00035 0.00189 0.00109
Sr2 0.00026 0.00242 0.00008
Sr3 0.00077 -0.00091 -0.00039
Sr4 -0.00073 -0.00308 -0.00115
Nb1 0.00984 0.01794 -0.01456
Nb2 -0.00049 0.05803 0.00096
Nb3 0.00049 -0.00019 0.00014
Nb4 0.00049 -0.00102 0.00098
Nb5 0.00131 0.00148 0.00018
Nb6 -0.00976 0.01756 -0.01409
Nb7 0.00066 0.02218 -0.00357
Nb8 -0.00039 0.00043 0.00060
Nb9 -0.00140 0.00176 0.00001
Nb10 -0.00006 -0.00729 0.00237
Nb11 -0.00729 0.01506 0.01376
Nb12 0.00031 -0.18092 0.00068
Nb13 -0.00062 0.00039 -0.00129
Nb14 0.00040 -0.00257 0.00205
Nb15 -0.00083 0.00231 0.00114
Nb16 0.00678 0.01525 0.01325
Nb17 -0.00051 -0.02246 -0.00352
Nb18 0.00048 0.00056 -0.00083
Nb19 0.00077 0.00216 0.00041
Nb20 0.00010 -0.01315 -0.00044
Pt1 0.01524 0.01896 0.01931
Pt2 0.00065 0.00160 0.00136
Pt3 -0.00015 -0.00588 -0.00525
Pt4 -0.01521 0.01960 0.01883
Pt5 -0.00026 0.00023 0.00085
Pt6 0.00002 0.00028 0.00363
Pt7 -0.01791 0.02024 -0.02030
Pt8 -0.00042 -0.00198 0.00250
Pt9 -0.00021 0.00263 -0.00060
Pt10 0.01796 0.01907 -0.02026
Pt11 -0.00006 -0.00073 0.00045
Pt12 0.00014 -0.00185 0.00160

Nb12 moved by 0.00000 -0.01500 0.00000
Sr1 -0.00042 -0.00228 0.00064
Sr2 0.00040 -0.00281 0.00077
Sr3 0.00065 0.00170 -0.00073
Sr4 -0.00064 0.00320 -0.00039
Nb1 -0.00479 -0.01770 0.01590
Nb2 -0.00057 -0.05995 -0.00095
Nb3 -0.00004 0.00032 0.00014
Nb4 0.00057 0.00033 0.00139
Nb5 -0.00126 -0.00185 -0.00181
Nb6 0.00445 -0.01761 0.01573
Nb7 0.00075 -0.01629 -0.00006
Nb8 0.00004 0.00005 0.00028
Nb9 0.00124 -0.00163 -0.00218
Nb10 -0.00002 0.00869 -0.00152
Nb11 0.00684 -0.01555 -0.01290
Nb12 0.00036 0.18371 -0.00462
Nb13 0.00000 -0.00087 0.00034
Nb14 0.00033 0.00278 0.00112
Nb15 0.00259 -0.00203 -0.00212
Nb16 -0.00694 -0.01545 -0.01291
Nb17 -0.00056 0.01665 -0.00133
Nb18 -0.00027 -0.00083 0.00078
Nb19 -0.00251 -0.00210 -0.00279
Nb20 -0.00007 0.01169 0.00170
Pt1 -0.01679 -0.01839 -0.01998
Pt2 0.00005 0.00172 0.00303
Pt3 -0.00013 -0.00110 0.00033
Pt4 0.01689 -0.01814 -0.02046
Pt5 -0.00008 -0.00003 0.00044
Pt6 -0.00004 0.00376 0.00097
Pt7 0.01788 -0.02002 0.01968
Pt8 0.00034 -0.00095 0.00188
Pt9 -0.00024 0.00454 -0.00200
Pt10 -0.01781 -0.02156 0.01935
Pt11 -0.00041 -0.00031 -0.00020
Pt12 0.00021 -0.00170 0.00254

Nb12 moved by 0.00152 0.00159 0.01484
Sr1 -0.00052 -0.00017 0.00458
Sr2 0.00019 0.00034 0.00654
Sr3 0.00074 0.00049 0.01411
Sr4 -0.00067 -0.00023 0.00204
Nb1 -0.00782 -0.01358 0.01500
Nb2 -0.00218 0.00423 -0.00955
Nb3 -0.00023 -0.00016 0.00027
Nb4 0.00048 -0.00036 0.00077
Nb5 0.00122 0.00131 0.00224
Nb6 0.01109 -0.01562 0.01770
Nb7 0.00216 0.00276 -0.02611
Nb8 0.00051 0.00012 0.00085
Nb9 -0.00098 0.00120 0.00176
Nb10 -0.00064 -0.00062 -0.00755
Nb11 -0.01107 0.01688 0.01752
Nb12 -0.02010 -0.01545 -0.13333
Nb13 -0.00078 0.00006 0.00017
Nb14 0.00019 0.00041 0.00051
Nb15 0.00201 -0.00123 0.00169
Nb16 0.01362 0.01853 0.01963
Nb17 0.00696 -0.00443 -0.01095
Nb18 0.00064 0.00017 0.00138
Nb19 -0.00183 -0.00126 0.00157
Nb20 0.00045 -0.00133 0.00468
Pt1 0.01831 0.02279 0.02070
Pt2 0.00059 0.00159 0.00180
Pt3 -0.00086 -0.00206 -0.00203
Pt4 -0.01446 0.01911 0.01623
Pt5 -0.00036 0.00006 0.00038
Pt6 -0.00020 0.00096 0.00358
Pt7 0.01471 -0.01924 0.01776
Pt8 0.00018 -0.00098 0.00071
Pt9 0.00003 0.00484 0.00205
Pt10 -0.01097 -0.01650 0.01363
Pt11 -0.00045 -0.00083 -0.00053
Pt12 0.00003 -0.00180 0.00024

Nb12 moved by -0.00152 -0.00159 -0.01484
Sr1 -0.00025 -0.00022 -0.00289
Sr2 0.00048 -0.00073 -0.00557
Sr3 0.00068 0.00030 -0.01455
Sr4 -0.00072 0.00035 -0.00367
Nb1 0.01278 0.01353 -0.01347
Nb2 0.00109 -0.00631 0.00998
Nb3 0.00066 0.00029 0.00001
Nb4 0.00058 -0.00031 0.00163
Nb5 -0.00111 -0.00163 -0.00376
Nb6 -0.01646 0.01540 -0.01597
Nb7 -0.00070 0.00314 0.02260
Nb8 -0.00085 0.00034 0.00003
Nb9 0.00075 -0.00101 -0.00382
Nb10 0.00058 0.00200 0.00811
Nb11 0.01069 -0.01716 -0.01661
Nb12 0.02053 0.01790 0.13201
Nb13 0.00016 -0.00054 -0.00109
Nb14 0.00055 -0.00022 0.00253
Nb15 -0.00022 0.00146 -0.00255
Nb16 -0.01398 -0.01863 -0.01938
Nb17 -0.00794 -0.00150 0.00630
Nb18 -0.00042 -0.00044 -0.00139
Nb19 0.00006 0.00126 -0.00386
Nb20 -0.00047 -0.00010 -0.00347
Pt1 -0.01997 -0.02187 -0.02179
Pt2 0.00011 0.00175 0.00258
Pt3 0.00063 -0.00499 -0.00285
Pt4 0.01649 -0.01763 -0.01849
Pt5 0.00001 0.00016 0.00090
Pt6 0.00018 0.00312 0.00093
Pt7 -0.01527 0.01953 -0.01924
Pt8 -0.00027 -0.00195 0.00366
Pt9 -0.00050 0.00237 -0.00591
Pt10 0.01182 0.01435 -0.01557
Pt11 -0.00002 -0.00023 0.00076
Pt12 0.00032 -0.00176 0.00391

Nb13 moved by 0.01500 0.00000 0.00000
Sr1 0.00136 -0.00020 -0.00226
Sr2 -0.00274 -0.00017 -0.00011
Sr3 0.00212 0.00044 -0.00136
Sr4 -0.00220 -0.00003 -0.00162
Nb1 0.00226 -0.00026 0.00073
Nb2 -0.00005 -0.00065 -0.00024
Nb3 -0.01096 0.00010 -0.00465
Nb4 0.01603 0.00683 -0.00653
Nb5 -0.00755 -0.00024 -0.00439
Nb6 -0.00227 -0.00032 0.00161
Nb7 0.00151 0.00272 -0.00220
Nb8 0.01610 0.00023 0.00430
Nb9 -0.00361 0.00018 0.00581
Nb10 0.00060 0.00012 -0.00095
Nb11 -0.00225 0.00008 0.00227
Nb12 0.00096 0.00108 -0.00159
Nb13 -0.19275 -0.00018 -0.01824
Nb14 0.01581 -0.00689 -0.00600
Nb15 -0.00624 0.00012 0.00497
Nb16 0.00012 0.00022 0.00144
Nb17 0.00005 -0.00268 -0.00266
Nb18 0.07874 -0.00017 -0.00807
Nb19 0.01033 -0.00007 -0.00170
Nb20 0.00065 -0.00022 -0.00067
Pt1 -0.00107 0.00038 0.00026
Pt2 0.01279 0.02177 0.01800
Pt3 -0.00115 -0.00365 -0.00299
Pt4 0.00068 0.00032 -0.00067
Pt5 0.01923 -0.02148 -0.01572
Pt6 0.01157 -0.00330 0.02205
Pt7 -0.00086 0.00016 -0.00017
Pt8 0.01248 -0.02164 0.01814
Pt9 -0.00125 0.00375 -0.00199
Pt10 0.00060 -0.00086 -0.00028
Pt11 0.01918 0.02101 -0.01628
Pt12 0.01178 0.00351 0.02178

Nb13 moved by -0.01500 0.00000 0.00000
Sr1 -0.00205 -0.00020 0.00409
Sr2 0.00338 -0.00022 0.00110
Sr3 -0.00064 0.00036 0.00035
Sr4 0.00073 0.00016 0.00017
Nb1 0.00244 -0.00003 0.00098
Nb2 -0.00099 -0.00138 0.00059
Nb3 0.01126 0.00001 0.00491
Nb4 -0.01543 -0.00814 0.00948
Nb5 0.00753 -0.00006 0.00274
Nb6 -0.00274 -0.00024 0.00038
Nb7 -0.00010 0.00315 -0.00142
Nb8 -0.01623 0.00022 -0.00319
Nb9 0.00370 0.00000 -0.00817
Nb10 -0.00070 0.00131 0.00168
Nb11 0.00150 -0.00002 -0.00105
Nb12 -0.00028 0.00170 -0.00057
Nb13 0.19083 -0.00030 0.01719
Nb14 -0.01553 0.00779 0.00974
Nb15 0.00811 0.00006 -0.00616
Nb16 0.00001 0.00012 -0.00083
Nb17 -0.00111 -0.00316 -0.00207
Nb18 -0.07833 -0.00008 0.00817
Nb19 -0.01215 0.00003 -0.00055
Nb20 -0.00064 -0.00130 0.00177
Pt1 -0.00140 -0.00039 -0.00186
Pt2 -0.01218 -0.01964 -0.01421
Pt3 0.00094 -0.00344 -0.00176
Pt4 0.00193 0.00055 -0.00186
Pt5 -0.01906 0.02066 0.01605
Pt6 -0.01118 0.00676 -0.01656
Pt7 -0.00017 0.00076 -0.00144
Pt8 -0.01266 0.01991 -0.01436
Pt9 0.00086 0.00343 -0.00063
Pt10 0.00052 -0.00093 -0.00161
Pt11 -0.01913 -0.02103 0.01559
Pt12 -0.01104 -0.00645 -0.01662

Nb13 moved by 0.00000 0.01500 0.00000
Sr1 -0.00034 0.00249 0.00081
Sr2 0.00032 0.00256 0.00043
Sr3 0.00072 -0.00291 -0.00056
Sr4 -0.00073 -0.00237 -0.00064
Nb1 0.00238 -0.00142 0.00064
Nb2 -0.00061 -0.00101 0.00000
Nb3 0.00019 0.05128 0.00044
Nb4 0.00501 0.01311 -0.00496
Nb5 0.00005 0.00751 -0.00068
Nb6 -0.00251 0.00081 0.00108
Nb7 0.00055 0.00325 -0.00181
Nb8 -0.00008 0.01992 0.00040
Nb9 -0.00003 0.00421 -0.00112
Nb10 0.00099 0.00071 0.00086
Nb11 -0.00032 -0.00225 0.00081
Nb12 0.00041 0.00203 -0.00084
Nb13 -0.00054 -0.15966 0.00037
Nb14 -0.00446 0.01414 0.00814
Nb15 0.00088 -0.00401 -0.00043
Nb16 0.00016 0.00069 0.00026
Nb17 -0.00047 -0.00221 -0.00256
Nb18 0.00025 -0.01911 -0.00008
Nb19 -0.00078 -0.00987 -0.00127
Nb20 -0.00110 -0.00068 0.00012
Pt1 -0.00105 0.00024 -0.00140
Pt2 0.01729 0.01802 0.02235
Pt3 0.00047 -0.00375 -0.00161
Pt4 0.00108 0.00027 -0.00086
Pt5 -0.01904 0.02121 0.01687
Pt6 -0.01310 0.00549 -0.01522
Pt7 -0.00069 0.00059 -0.00023
Pt8 -0.01815 0.01575 -0.01881
Pt9 -0.00083 0.00324 -0.00207
Pt10 0.00073 -0.00137 -0.00132
Pt11 0.01971 0.02129 -0.01716
Pt12 0.01364 0.00183 0.02002

Nb13 moved by 0.00000 -0.01500 0.00000
Sr1 -0.00041 -0.00289 0.00097
Sr2 0.00034 -0.00294 0.00051
Sr3 0.00075 0.00372 -0.00054
Sr4 -0.00072 0.00251 -0.00087
Nb1 0.00233 0.00113 0.00098
Nb2 -0.00047 -0.00103 0.00038
Nb3 0.00018 -0.05118 0.00033
Nb4 -0.00431 -0.01440 0.00779
Nb5 0.00003 -0.00781 -0.00081
Nb6 -0.00246 -0.00137 0.00092
Nb7 0.00086 0.00266 -0.00179
Nb8 -0.00022 -0.01947 0.00056
Nb9 -0.00008 -0.00402 -0.00115
Nb10 -0.00111 0.00063 -0.00013
Nb11 -0.00035 0.00232 0.00031
Nb12 0.00023 0.00077 -0.00130
Nb13 -0.00066 0.15918 -0.00029
Nb14 0.00484 -0.01326 -0.00452
Nb15 0.00089 0.00419 -0.00045
Nb16 -0.00007 -0.00034 0.00037
Nb17 -0.00060 -0.00367 -0.00215
Nb18 0.00031 0.01885 0.00001
Nb19 -0.00080 0.00984 -0.00117
Nb20 0.00109 -0.00075 0.00098
Pt1 -0.00141 -0.00025 -0.00019
Pt2 -0.01768 -0.01530 -0.01878
Pt3 -0.00073 -0.00326 -0.00312
Pt4 0.00152 0.00061 -0.00165
Pt5 0.01971 -0.02159 -0.01656
Pt6 0.01355 -0.00160 0.02032
Pt7 -0.00033 0.00034 -0.00137
Pt8 0.01696 -0.01807 0.02237
Pt9 0.00040 0.00385 -0.00053
Pt10 0.00041 -0.00043 -0.00059
Pt11 -0.01916 -0.02175 0.01645
Pt12 -0.01283 -0.00521 -0.01526

Nb13 moved by 0.00152 0.00159 0.01484
Sr1 -0.00007 0.00005 0.00507
Sr2 0.00053 0.00013 0.00347
Sr3 0.00050 0.00012 0.00143
Sr4 -0.00119 -0.00015 0.01819
Nb1 0.00374 -0.00029 -0.00095
Nb2 -0.00133 -0.00013 0.00094
Nb3 -0.00379 0.00538 -0.00621
Nb4 -0.00725 -0.00429 0.01371
Nb5 0.00522 0.00067 0.00633
Nb6 -0.00464 -0.00014 0.00061
Nb7 0.00030 0.00325 -0.00112
Nb8 -0.00451 0.00230 -0.02033
Nb9 0.00934 0.00052 -0.00347
Nb10 0.00092 0.00138 0.00147
Nb11 -0.00049 -0.00026 -0.00272
Nb12 -0.00046 0.00063 -0.00030
Nb13 -0.03810 -0.01668 -0.14435
Nb14 -0.00851 0.00708 0.01557
Nb15 -0.00791 -0.00030 0.02467
Nb16 -0.00082 0.00013 -0.00090
Nb17 -0.00106 -0.00307 -0.00125
Nb18 0.01641 -0.00214 -0.01059
Nb19 -0.00013 -0.00103 0.00887
Nb20 0.00069 -0.00145 0.00149
Pt1 -0.00047 -0.00016 -0.00091
Pt2 0.01210 0.02006 0.01799
Pt3 0.00053 -0.00454 -0.00058
Pt4 0.00099 0.00019 -0.00173
Pt5 -0.01408 0.01611 0.01566
Pt6 0.02092 -0.00969 0.01638
Pt7 -0.00044 0.00064 -0.00131
Pt8 0.00825 -0.01662 0.01388
Pt9 0.00030 0.00447 0.00035
Pt10 0.00070 -0.00071 -0.00128
Pt11 -0.01023 -0.01221 0.01165
Pt12 0.02406 0.01074 0.02027

Nb13 moved by -0.00152 -0.00159 -0.01484
Sr1 -0.00070 -0.00044 -0.00335
Sr2 0.00011 -0.00053 -0.00246
Sr3 0.00095 0.00068 -0.00241
Sr4 -0.00021 0.00030 -0.02041
Nb1 0.00099 0.00001 0.00260
Nb2 0.00028 -0.00192 -0.00057
Nb3 0.00420 -0.00524 0.00650
Nb4 0.00803 0.00321 -0.01086
Nb5 -0.00536 -0.00096 -0.00770
Nb6 -0.00040 -0.00041 0.00138
Nb7 0.00112 0.00263 -0.00249
Nb8 0.00426 -0.00185 0.02115
Nb9 -0.00938 -0.00033 0.00131
Nb10 -0.00098 -0.00008 -0.00072
Nb11 -0.00021 0.00033 0.00372
Nb12 0.00112 0.00218 -0.00185
Nb13 0.03590 0.01640 0.14084
Nb14 0.00886 -0.00627 -0.01179
Nb15 0.00952 0.00046 -0.02446
Nb16 0.00093 0.00021 0.00143
Nb17 0.00002 -0.00277 -0.00347
Nb18 -0.01575 0.00192 0.01051
Nb19 -0.00148 0.00095 -0.01101
Nb20 -0.00064 0.00004 -0.00038
Pt1 -0.00199 0.00015 -0.00068
Pt2 -0.01180 -0.01752 -0.01376
Pt3 -0.00083 -0.00254 -0.00415
Pt4 0.00161 0.00067 -0.00077
Pt5 0.01421 -0.01634 -0.01444
Pt6 -0.02021 0.01294 -0.01156
Pt7 -0.00057 0.00029 -0.00028
Pt8 -0.00847 0.01420 -0.00942
Pt9 -0.00078 0.00269 -0.00294
Pt10 0.00040 -0.00109 -0.00064
Pt11 0.00994 0.01136 -0.01128
Pt12 -0.02269 -0.01335 -0.01559

Nb14 moved by 0.01500 0.00000 0.00000
Sr1 -0.00057 -0.00006 0.00147
Sr2 0.00010 -0.00037 -0.00012
Sr3 0.00053 0.00025 -0.00032
Sr4 -0.00111 0.00019 -0.00093
Nb1 0.00282 0.00068 0.00152
Nb2 -0.00156 -0.00108 0.00018
Nb3 0.01918 0.00602 -0.01344
Nb4 -0.01039 -0.00023 0.00112
Nb5 0.02110 0.01255 0.01367
Nb6 -0.00200 -0.00112 0.00039
Nb7 0.00109 0.00295 -0.00165
Nb8 0.01802 -0.00514 0.01325
Nb9 0.02020 -0.01209 -0.01493
Nb10 -0.00718 0.00058 0.00012
Nb11 0.00088 -0.00143 0.00206
Nb12 -0.00178 0.00142 -0.00106
Nb13 0.01561 -0.00512 -0.01069
Nb14 -0.18932 0.00033 0.00155
Nb15 0.02089 -0.01268 0.01279
Nb16 0.00123 0.00176 -0.00116
Nb17 -0.00094 -0.00299 -0.00241
Nb18 0.01554 0.00425 0.00944
Nb19 0.01858 0.01232 -0.01377
Nb20 0.00415 -0.00073 0.00052
Pt1 -0.00078 0.00047 -0.00101
Pt2 -0.00086 0.00161 0.00231
Pt3 0.00257 -0.00365 -0.00241
Pt4 0.00186 -0.00001 -0.00112
Pt5 0.00517 0.00012 0.00086
Pt6 0.00007 0.00200 0.00235
Pt7 -0.00004 0.00037 -0.00062
Pt8 -0.00305 -0.00148 0.00244
Pt9 0.00232 0.00356 -0.00144
Pt10 0.00134 -0.00074 -0.00118
Pt11 0.00113 -0.00058 0.00005
Pt12 0.04519 -0.00191 0.00219

Nb14 moved by -0.01500 0.00000 0.00000
Sr1 -0.00019 -0.00032 0.00024
Sr2 0.00055 -0.00001 0.00114
Sr3 0.00091 0.00055 -0.00066
Sr4 -0.00029 -0.00006 -0.00066
Nb1 0.00193 -0.00095 0.00033
Nb2 0.00050 -0.00103 0.00015
Nb3 -0.01793 -0.00535 0.01305
Nb4 0.01145 -0.00027 0.00129
Nb5 -0.02030 -0.01233 -0.01480
Nb6 -0.00300 0.00058 0.00177
Nb7 0.00032 0.00295 -0.00192
Nb8 -0.01916 0.00614 -0.01304
Nb9 -0.02111 0.01281 0.01325
Nb10 0.00710 0.00077 -0.00001
Nb11 -0.00154 0.00152 -0.00085
Nb12 0.00244 0.00135 -0.00113
Nb13 -0.01572 0.00418 0.00909
Nb14 0.19003 0.00030 0.00122
Nb15 -0.01853 0.01238 -0.01307
Nb16 -0.00117 -0.00139 0.00186
Nb17 -0.00013 -0.00290 -0.00235
Nb18 -0.01585 -0.00497 -0.01013
Nb19 -0.02091 -0.01283 0.01209
Nb20 -0.00413 -0.00071 0.00064
Pt1 -0.00170 -0.00047 -0.00058
Pt2 0.00156 0.00164 0.00227
Pt3 -0.00285 -0.00360 -0.00234
Pt4 0.00075 0.00088 -0.00141
Pt5 -0.00552 0.00008 0.00085
Pt6 -0.00008 0.00197 0.00215
Pt7 -0.00098 0.00056 -0.00102
Pt8 0.00297 -0.00153 0.00242
Pt9 -0.00277 0.00354 -0.00141
Pt10 -0.00021 -0.00104 -0.00075
Pt11 -0.00160 -0.00051 0.00016
Pt12 -0.04484 -0.00193 0.00220

Nb14 moved by 0.00000 0.01500 0.00000
Sr1 -0.00022 -0.00044 0.00054
Sr2 0.00015 -0.00062 0.00022
Sr3 0.00035 -0.00016 -0.00020
Sr4 -0.00033 -0.00030 -0.00033
Nb1 0.00254 0.00128 0.00249
Nb2 -0.00057 -0.00178 0.00017
Nb3 0.00535 0.01396 -0.01060
Nb4 0.00058 0.06811 0.00156
Nb5 0.00627 0.02027 0.01250
Nb6 -0.00275 0.00116 0.00265
Nb7 0.00068 0.00110 -0.00212
Nb8 -0.00534 0.01409 -0.01034
Nb9 -0.00635 0.02063 0.01220
Nb10 -0.00008 -0.00226 0.00018
Nb11 -0.00021 0.00174 -0.00193
Nb12 0.00033 -0.00132 -0.00044
Nb13 -0.00752 0.01307 0.00528
Nb14 0.00038 -0.19668 0.00534
Nb15 -0.01349 0.01911 -0.01023
Nb16 -0.00004 0.00185 -0.00205
Nb17 -0.00052 -0.00336 -0.00259
Nb18 0.00739 0.01317 0.00573
Nb19 0.01353 0.01900 -0.01097
Nb20 0.00001 -0.00793 0.00206
Pt1 -0.00096 0.00037 -0.00062
Pt2 0.00028 0.00181 0.00223
Pt3 -0.00009 -0.00282 -0.00292
Pt4 0.00106 0.00074 -0.00108
Pt5 -0.00018 0.00390 0.00153
Pt6 0.00005 0.00349 0.00260
Pt7 -0.00060 0.00077 -0.00099
Pt8 -0.00001 -0.00685 0.00148
Pt9 -0.00024 0.00630 0.00002
Pt10 0.00065 -0.00051 -0.00102
Pt11 -0.00027 0.00009 -0.00080
Pt12 0.00013 -0.00096 0.00048

Nb14 moved by 0.00000 -0.01500 0.00000
Sr1 -0.00055 0.00004 0.00118
Sr2 0.00051 0.00023 0.00081
Sr3 0.00108 0.00097 -0.00080
Sr4 -0.00106 0.00044 -0.00127
Nb1 0.00219 -0.00154 -0.00075
Nb2 -0.00049 -0.00025 0.00016
Nb3 -0.00451 -0.01325 0.01052
Nb4 0.00048 -0.06871 0.00102
Nb5 -0.00577 -0.01985 -0.01374
Nb6 -0.00223 -0.00170 -0.00059
Nb7 0.00072 0.00477 -0.00142
Nb8 0.00460 -0.01304 0.01087
Nb9 0.00574 -0.01970 -0.01398
Nb10 -0.00001 0.00365 0.00013
Nb11 -0.00059 -0.00161 0.00303
Nb12 0.00032 0.00403 -0.00165
Nb13 0.00716 -0.01432 -0.00678
Nb14 0.00036 0.19734 -0.00249
Nb15 0.01552 -0.01964 0.00979
Nb16 0.00023 -0.00144 0.00264
Nb17 -0.00055 -0.00252 -0.00204
Nb18 -0.00744 -0.01421 -0.00633
Nb19 -0.01553 -0.01975 0.00914
Nb20 0.00001 0.00640 -0.00082
Pt1 -0.00148 -0.00040 -0.00096
Pt2 0.00042 0.00150 0.00206
Pt3 -0.00019 -0.00431 -0.00177
Pt4 0.00151 0.00011 -0.00147
Pt5 -0.00017 -0.00360 0.00000
Pt6 -0.00006 0.00047 0.00192
Pt7 -0.00043 0.00018 -0.00064
Pt8 -0.00008 0.00399 0.00324
Pt9 -0.00021 0.00112 -0.00289
Pt10 0.00048 -0.00126 -0.00089
Pt11 -0.00020 -0.00111 0.00114
Pt12 0.00021 -0.00305 0.00367

Nb14 moved by 0.00152 0.00159 0.01484
Sr1 0.00040 -0.00063 0.00091
Sr2 -0.00050 -0.00085 0.00045
Sr3 0.00160 0.00105 -0.00061
Sr4 -0.00163 0.00077 -0.00088
Nb1 0.00015 -0.00073 0.00186
Nb2 -0.00058 -0.00087 -0.00022
Nb3 -0.00516 -0.00634 0.01422
Nb4 -0.00056 0.00658 -0.00658
Nb5 0.01486 0.01441 0.02418
Nb6 -0.00024 -0.00107 0.00195
Nb7 0.00070 0.00246 -0.00328
Nb8 0.00889 -0.00733 0.01712
Nb9 -0.01061 0.01206 0.02103
Nb10 -0.00075 -0.00115 -0.00397
Nb11 -0.00101 0.00170 0.00324
Nb12 0.00015 0.00157 -0.00203
Nb13 -0.00706 0.00672 0.01260
Nb14 -0.01878 -0.01723 -0.20853
Nb15 0.01647 -0.01149 0.01896
Nb16 0.00099 0.00213 0.00258
Nb17 -0.00056 -0.00360 -0.00423
Nb18 0.01008 0.00781 0.01499
Nb19 -0.01240 -0.00891 0.01564
Nb20 0.00044 0.00022 0.00499
Pt1 -0.00124 0.00075 -0.00098
Pt2 0.00014 0.00126 0.00101
Pt3 0.00011 -0.00041 -0.00345
Pt4 0.00144 0.00103 -0.00137
Pt5 0.00034 0.00285 0.00586
Pt6 0.00004 0.00310 0.00112
Pt7 -0.00023 -0.00012 -0.00047
Pt8 -0.00046 -0.00624 0.04356
Pt9 -0.00001 0.00332 0.02357
Pt10 0.00036 -0.00140 -0.00034
Pt11 -0.00009 -0.00094 -0.00003
Pt12 0.00472 -0.00049 0.00714

Nb14 moved by -0.00152 -0.00159 -0.01484
Sr1 -0.00121 0.00024 0.00080
Sr2 0.00120 0.00048 0.00056
Sr3 -0.00019 -0.00026 -0.00039
Sr4 0.00026 -0.00066 -0.00072
Nb1 0.00461 0.00036 -0.00020
Nb2 -0.00049 -0.00118 0.00059
Nb3 0.00612 0.00694 -0.01446
Nb4 0.00162 -0.00718 0.00908
Nb5 -0.01418 -0.01431 -0.02513
Nb6 -0.00475 0.00043 0.00002
Nb7 0.00072 0.00346 -0.00027
Nb8 -0.00985 0.00828 -0.01680
Nb9 0.00998 -0.01157 -0.02266
Nb10 0.00068 0.00258 0.00426
Nb11 0.00035 -0.00148 -0.00218
Nb12 0.00051 0.00121 -0.00004
Nb13 0.00687 -0.00776 -0.01428
Nb14 0.01944 0.01672 0.21269
Nb15 -0.01429 0.01125 -0.01921
Nb16 -0.00092 -0.00162 -0.00203
Nb17 -0.00051 -0.00226 -0.00046
Nb18 -0.01038 -0.00869 -0.01585
Nb19 0.01033 0.00853 -0.01739
Nb20 -0.00037 -0.00179 -0.00374
Pt1 -0.00122 -0.00074 -0.00060
Pt2 0.00057 0.00201 0.00342
Pt3 -0.00041 -0.00658 -0.00127
Pt4 0.00115 -0.00014 -0.00117
Pt5 -0.00074 -0.00261 -0.00466
Pt6 -0.00007 0.00128 0.00322
Pt7 -0.00078 0.00103 -0.00116
Pt8 0.00043 0.00359 -0.04122
Pt9 -0.00043 0.00408 -0.02459
Pt10 0.00077 -0.00040 -0.00156
Pt11 -0.00041 -0.00013 0.00020
Pt12 -0.00440 -0.00310 -0.00275

Nb15 moved by 0.01500 0.00000 0.00000
Sr1 0.00002 -0.00026 0.00095
Sr2 0.00012 -0.00022 0.00031
Sr3 0.00109 0.00049 -0.00021
Sr4 -0.00073 0.00009 -0.00100
Nb1 -0.00327 -0.00017 0.00673
Nb2 -0.00014 0.00054 0.00142
Nb3 -0.00717 0.00006 0.00570
Nb4 0.02003 0.01383 0.01603
Nb5 -0.00639 -0.00017 0.00767
Nb6 0.00008 -0.00022 -0.00920
Nb7 -0.00002 0.00281 -0.00175
Nb8 -0.00305 0.00026 -0.01391
Nb9 0.01686 0.00009 -0.01151
Nb10 0.01504 -0.00611 0.00701
Nb11 -0.00820 -0.00003 0.00190
Nb12 0.00079 -0.00030 0.00020
Nb13 -0.00749 -0.00024 -0.00850
Nb14 0.01984 -0.01406 0.01638
Nb15 -0.17729 0.00007 0.00994
Nb16 0.00775 0.00022 0.01026
Nb17 -0.00128 -0.00273 -0.00241
Nb18 0.01135 -0.00021 0.00036
Nb19 0.05443 -0.00002 0.00813
Nb20 0.01519 0.00612 0.00725
Pt1 -0.00129 -0.00012 -0.00113
Pt2 -0.00063 0.00094 0.00194
Pt3 0.00493 0.01288 -0.00845
Pt4 0.00131 0.00047 -0.00151
Pt5 0.00088 -0.00039 0.00030
Pt6 0.02111 -0.01048 -0.01735
Pt7 -0.00045 0.00049 -0.00145
Pt8 -0.00109 -0.00074 0.00177
Pt9 0.00487 -0.01270 -0.00738
Pt10 0.00073 -0.00092 -0.00063
Pt11 0.00086 -0.00001 -0.00031
Pt12 0.02123 0.01074 -0.01752

Nb15 moved by -0.01500 0.00000 0.00000
Sr1 -0.00078 -0.00013 0.00075
Sr2 0.00053 -0.00017 0.00068
Sr3 0.00034 0.00031 -0.00080
Sr4 -0.00066 0.00004 -0.00062
Nb1 0.00807 -0.00011 -0.00497
Nb2 -0.00091 -0.00260 -0.00101
Nb3 0.00762 0.00005 -0.00559
Nb4 -0.01946 -0.01513 -0.01422
Nb5 0.00654 -0.00014 -0.00940
Nb6 -0.00523 -0.00033 0.01096
Nb7 0.00139 0.00307 -0.00185
Nb8 0.00299 0.00020 0.01487
Nb9 -0.01690 0.00010 0.00915
Nb10 -0.01461 0.00699 -0.00577
Nb11 0.00745 0.00009 -0.00128
Nb12 -0.00012 0.00312 -0.00233
Nb13 0.00686 -0.00023 0.00764
Nb14 -0.01960 0.01495 -0.01378
Nb15 0.17828 0.00011 -0.00897
Nb16 -0.00747 0.00013 -0.00941
Nb17 0.00018 -0.00311 -0.00231
Nb18 -0.01122 -0.00005 -0.00073
Nb19 -0.05643 -0.00002 -0.01014
Nb20 -0.01466 -0.00710 -0.00564
Pt1 -0.00116 0.00011 -0.00046
Pt2 0.00134 0.00239 0.00252
Pt3 -0.00547 -0.02026 0.00406
Pt4 0.00129 0.00040 -0.00105
Pt5 -0.00123 0.00064 0.00102
Pt6 -0.02059 0.01364 0.02099
Pt7 -0.00057 0.00043 -0.00021
Pt8 0.00102 -0.00221 0.00268
Pt9 -0.00559 0.02017 0.00510
Pt10 0.00041 -0.00087 -0.00127
Pt11 -0.00133 -0.00109 0.00061
Pt12 -0.02035 -0.01339 0.02083

Nb15 moved by 0.00000 0.01500 0.00000
Sr1 -0.00035 0.00028 0.00075
Sr2 0.00033 0.00044 0.00053
Sr3 0.00076 0.00047 -0.00045
Sr4 -0.00068 0.00019 -0.00085
Nb1 0.00235 0.00394 0.00075
Nb2 0.00016 0.00113 0.00176
Nb3 0.00016 0.00896 0.00014
Nb4 0.01278 0.01859 0.01320
Nb5 0.00008 0.04425 -0.00091
Nb6 -0.00254 0.00287 0.00097
Nb7 0.00221 0.00179 -0.00386
Nb8 -0.00021 0.00300 0.00045
Nb9 -0.00003 0.00765 -0.00118
Nb10 -0.01227 0.01799 -0.00874
Nb11 -0.00039 -0.00451 0.00040
Nb12 -0.00037 0.00353 -0.00258
Nb13 -0.00023 -0.00434 -0.00046
Nb14 -0.01242 0.01984 -0.01091
Nb15 0.00078 -0.15028 -0.00022
Nb16 -0.00009 -0.00607 0.00027
Nb17 -0.00198 -0.00430 -0.00027
Nb18 0.00009 -0.00998 -0.00003
Nb19 -0.00070 -0.00709 -0.00115
Nb20 0.01274 0.01730 0.01013
Pt1 -0.00119 -0.00001 -0.00058
Pt2 0.00058 0.00079 0.00150
Pt3 0.00943 0.00693 -0.01383
Pt4 0.00124 0.00033 -0.00129
Pt5 0.00007 0.00093 0.00135
Pt6 -0.01755 0.00822 0.01740
Pt7 -0.00052 0.00130 -0.00100
Pt8 -0.00013 -0.00238 0.00293
Pt9 -0.01032 0.01398 0.01081
Pt10 0.00058 -0.00045 -0.00097
Pt11 -0.00057 0.00020 -0.00058
Pt12 0.01825 0.00449 -0.01345

Nb15 moved by 0.00000 -0.01500 0.00000
Sr1 -0.00041 -0.00068 0.00093
Sr2 0.00033 -0.00082 0.00048
Sr3 0.00068 0.00034 -0.00055
Sr4 -0.00072 -0.00006 -0.00076
Nb1 0.00246 -0.00423 0.00087
Nb2 -0.00114 -0.00310 -0.00135
Nb3 0.00018 -0.00885 0.00028
Nb4 -0.01224 -0.01995 -0.01124
Nb5 0.00007 -0.04455 -0.00089
Nb6 -0.00258 -0.00343 0.00101
Nb7 -0.00079 0.00410 0.00025
Nb8 -0.00018 -0.00255 0.00041
Nb9 -0.00002 -0.00746 -0.00106
Nb10 0.01252 -0.01722 0.00986
Nb11 -0.00023 0.00457 0.00060
Nb12 0.00112 -0.00080 0.00045
Nb13 -0.00029 0.00387 -0.00056
Nb14 0.01265 -0.01891 0.01366
Nb15 0.00081 0.15045 -0.00050
Nb16 0.00000 0.00641 0.00029
Nb17 0.00093 -0.00154 -0.00446
Nb18 0.00011 0.00972 0.00001
Nb19 -0.00064 0.00706 -0.00126
Nb20 -0.01237 -0.01817 -0.00863
Pt1 -0.00125 0.00001 -0.00100
Pt2 0.00018 0.00256 0.00291
Pt3 -0.01030 -0.01398 0.00976
Pt4 0.00134 0.00054 -0.00128
Pt5 -0.00044 -0.00064 -0.00010
Pt6 0.01810 -0.00432 -0.01330
Pt7 -0.00050 -0.00038 -0.00063
Pt8 0.00010 -0.00057 0.00149
Pt9 0.00926 -0.00686 -0.01275
Pt10 0.00054 -0.00135 -0.00095
Pt11 0.00007 -0.00133 0.00082
Pt12 -0.01735 -0.00788 0.01721

Nb15 moved by 0.00152 0.00159 0.01484
Sr1 0.00011 -0.00027 0.00082
Sr2 0.00023 -0.00016 0.00033
Sr3 0.00113 0.00053 -0.00044
Sr4 -0.00076 0.00007 -0.00139
Nb1 -0.00235 0.00022 0.00664
Nb2 -0.00322 -0.00232 0.00276
Nb3 -0.00707 0.00100 0.00892
Nb4 0.01625 0.01272 0.02238
Nb5 0.00692 0.00450 -0.00393
Nb6 -0.01383 0.00018 0.00091
Nb7 0.00207 0.00174 0.00173
Nb8 -0.00572 0.00057 -0.00459
Nb9 0.01142 0.00086 -0.01322
Nb10 0.01224 -0.00883 0.01254
Nb11 0.00728 -0.00062 0.03573
Nb12 -0.00258 0.00310 0.00117
Nb13 0.00441 -0.00063 0.02229
Nb14 0.01354 -0.00890 0.02029
Nb15 -0.00831 -0.01566 -0.17229
Nb16 0.00764 -0.00047 0.00710
Nb17 0.00050 -0.00203 0.00169
Nb18 0.00180 -0.00118 0.00990
Nb19 -0.00421 -0.00079 -0.00719
Nb20 0.01511 0.01269 0.01478
Pt1 -0.00097 -0.00015 -0.00192
Pt2 -0.00104 0.00080 0.00266
Pt3 -0.00412 -0.01826 -0.00026
Pt4 0.00075 0.00035 -0.00165
Pt5 0.00006 0.00135 0.00108
Pt6 -0.02153 0.01525 0.01669
Pt7 -0.00150 0.00078 -0.00274
Pt8 -0.00132 -0.00077 0.00285
Pt9 -0.00623 0.02053 0.00344
Pt10 0.00121 -0.00079 -0.00104
Pt11 -0.00013 -0.00158 0.00061
Pt12 -0.01778 -0.01383 0.01336

Nb15 moved by -0.00152 -0.00159 -0.01484
Sr1 -0.00085 -0.00013 0.00090
Sr2 0.00041 -0.00022 0.00068
Sr3 0.00031 0.00026 -0.00056
Sr4 -0.00063 0.00006 -0.00020
Nb1 0.00720 -0.00048 -0.00482
Nb2 0.00202 0.00023 -0.00229
Nb3 0.00756 -0.00093 -0.00882
Nb4 -0.01594 -0.01418 -0.02089
Nb5 -0.00680 -0.00480 0.00212
Nb6 0.00867 -0.00070 0.00093
Nb7 -0.00063 0.00407 -0.00525
Nb8 0.00547 -0.00014 0.00566
Nb9 -0.01155 -0.00068 0.01102
Nb10 -0.01187 0.00970 -0.01142
Nb11 -0.00791 0.00061 -0.03357
Nb12 0.00309 -0.00024 -0.00324
Nb13 -0.00515 0.00022 -0.02408
Nb14 -0.01339 0.00975 -0.01785
Nb15 0.00911 0.01590 0.17251
Nb16 -0.00729 0.00079 -0.00627
Nb17 -0.00153 -0.00375 -0.00632
Nb18 -0.00173 0.00097 -0.01022
Nb19 0.00272 0.00074 0.00469
Nb20 -0.01452 -0.01356 -0.01322
Pt1 -0.00146 0.00014 0.00034
Pt2 0.00171 0.00251 0.00173
Pt3 0.00357 0.01102 -0.00442
Pt4 0.00183 0.00052 -0.00096
Pt5 -0.00040 -0.00113 0.00015
Pt6 0.02251 -0.01180 -0.01246
Pt7 0.00042 0.00016 0.00104
Pt8 0.00121 -0.00216 0.00153
Pt9 0.00539 -0.01309 -0.00587
Pt10 -0.00006 -0.00100 -0.00086
Pt11 -0.00034 0.00052 -0.00037
Pt12 0.01881 0.01079 -0.00932

Nb16 moved by 0.01500 0.00000 0.00000
Sr1 -0.00036 -0.00009 0.00127
Sr2 0.00055 0.00016 0.00012
Sr3 0.00077 0.00033 -0.00016
Sr4 -0.00043 -0.00026 -0.00115
Nb1 0.01062 -0.00004 -0.00647
Nb2 0.01276 -0.00773 0.01198
Nb3 0.00047 0.00002 -0.00174
Nb4 0.00171 -0.00031 0.00193
Nb5 -0.00054 -0.00023 -0.01187
Nb6 -0.00933 -0.00046 0.00840
Nb7 0.01517 0.00969 -0.00992
Nb8 -0.00078 0.00030 -0.00071
Nb9 -0.00664 0.00006 0.00323
Nb10 0.02336 0.00869 0.00984
Nb11 0.05504 0.00015 0.00808
Nb12 0.01419 0.00840 0.01103
Nb13 -0.00028 -0.00012 -0.00134
Nb14 0.00159 0.00000 0.00241
Nb15 0.00846 0.00005 0.00632
Nb16 -0.17034 -0.00003 -0.00783
Nb17 0.01434 -0.00986 -0.01081
Nb18 -0.00175 -0.00013 0.00001
Nb19 -0.00881 0.00009 -0.00924
Nb20 0.02311 -0.00854 0.00980
Pt1 0.00205 -0.00006 -0.00222
Pt2 0.00047 0.00159 0.00251
Pt3 0.00831 -0.01764 -0.00981
Pt4 -0.00292 0.00048 0.00027
Pt5 -0.00009 0.00015 0.00136
Pt6 -0.00003 0.00337 0.00304
Pt7 0.00208 0.00051 0.00022
Pt8 0.00018 -0.00153 0.00234
Pt9 0.00802 0.01771 -0.00875
Pt10 -0.00092 -0.00099 -0.00528
Pt11 -0.00012 -0.00061 0.00044
Pt12 0.00012 -0.00312 0.00274

Nb16 moved by -0.01500 0.00000 0.00000
Sr1 -0.00040 -0.00032 0.00041
Sr2 0.00010 -0.00055 0.00084
Sr3 0.00065 0.00049 -0.00087
Sr4 -0.00097 0.00040 -0.00049
Nb1 -0.00595 -0.00025 0.00810
Nb2 -0.01331 0.00542 -0.01102
Nb3 -0.00005 0.00009 0.00203
Nb4 -0.00060 -0.00037 0.00038
Nb5 0.00073 -0.00008 0.01069
Nb6 0.00420 -0.00009 -0.00644
Nb7 -0.01397 -0.00423 0.00682
Nb8 0.00043 0.00016 0.00166
Nb9 0.00648 0.00012 -0.00520
Nb10 -0.02413 -0.00799 -0.00980
Nb11 -0.05565 -0.00010 -0.00710
Nb12 -0.01300 -0.00532 -0.01260
Nb13 -0.00040 -0.00035 0.00047
Nb14 -0.00081 0.00027 0.00070
Nb15 -0.00675 0.00014 -0.00722
Nb16 0.17025 0.00037 0.00820
Nb17 -0.01561 0.00446 0.00659
Nb18 0.00197 -0.00013 -0.00009
Nb19 0.00673 -0.00013 0.00749
Nb20 -0.02378 0.00775 -0.00938
Pt1 -0.00450 0.00004 0.00061
Pt2 0.00026 0.00174 0.00187
Pt3 -0.00797 0.01008 0.00454
Pt4 0.00544 0.00038 -0.00278
Pt5 -0.00026 0.00007 -0.00009
Pt6 0.00011 0.00075 0.00145
Pt7 -0.00312 0.00041 -0.00177
Pt8 -0.00024 -0.00141 0.00203
Pt9 -0.00786 -0.01007 0.00561
Pt10 0.00202 -0.00081 0.00313
Pt11 -0.00036 -0.00046 -0.00018
Pt12 0.00033 -0.00049 0.00142

Nb16 moved by 0.00000 0.01500 0.00000
Sr1 -0.00032 -0.00045 0.00036
Sr2 0.00034 -0.00038 0.00001
Sr3 0.00065 0.00019 -0.00007
Sr4 -0.00072 -0.00017 -0.00036
Nb1 0.00242 0.00662 0.00083
Nb2 -0.00744 0.01379 -0.01557
Nb3 0.00018 0.00106 0.00022
Nb4 -0.00106 0.00141 -0.00047
Nb5 0.00016 0.00075 -0.00068
Nb6 -0.00261 0.05476 0.00111
Nb7 0.00617 0.01775 -0.00964
Nb8 -0.00027 0.00006 0.00046
Nb9 -0.00020 0.00523 -0.00105
Nb10 0.01626 0.02631 0.01253
Nb11 -0.00033 -0.01601 0.00047
Nb12 0.00772 0.01699 0.01572
Nb13 -0.00027 0.00028 -0.00057
Nb14 0.00190 0.00177 0.00312
Nb15 0.00100 -0.00615 -0.00039
Nb16 0.00002 -0.18160 -0.00069
Nb17 -0.00646 0.01264 0.00611
Nb18 0.00018 -0.00244 -0.00009
Nb19 -0.00085 -0.00450 -0.00120
Nb20 -0.01669 0.02550 -0.01179
Pt1 -0.00130 0.00223 -0.00073
Pt2 0.00005 0.00155 0.00290
Pt3 -0.00578 0.01027 0.00586
Pt4 0.00127 -0.00048 -0.00119
Pt5 -0.00033 0.00030 0.00041
Pt6 0.00019 0.00246 0.00237
Pt7 -0.00047 -0.00161 -0.00088
Pt8 0.00022 -0.00165 0.00149
Pt9 0.00583 0.01747 -0.01009
Pt10 0.00065 -0.00207 -0.00101
Pt11 -0.00005 -0.00045 0.00045
Pt12 -0.00006 -0.00143 0.00208

Nb16 moved by 0.00000 -0.01500 0.00000
Sr1 -0.00043 0.00005 0.00131
Sr2 0.00032 0.00000 0.00098
Sr3 0.00078 0.00062 -0.00096
Sr4 -0.00067 0.00029 -0.00126
Nb1 0.00234 -0.00690 0.00077
Nb2 0.00677 -0.01629 0.01673
Nb3 0.00027 -0.00095 0.00000
Nb4 0.00203 -0.00208 0.00279
Nb5 0.00011 -0.00105 -0.00070
Nb6 -0.00266 -0.05531 0.00081
Nb7 -0.00510 -0.01234 0.00656
Nb8 -0.00004 0.00039 0.00047
Nb9 -0.00007 -0.00504 -0.00103
Nb10 -0.01690 -0.02575 -0.01221
Nb11 -0.00039 0.01607 0.00054
Nb12 -0.00666 -0.01371 -0.01708
Nb13 -0.00037 -0.00075 -0.00036
Nb14 -0.00125 -0.00152 0.00000
Nb15 0.00091 0.00633 -0.00044
Nb16 0.00042 0.18196 0.00089
Nb17 0.00506 -0.01802 -0.01032
Nb18 0.00004 0.00218 0.00005
Nb19 -0.00096 0.00446 -0.00090
Nb20 0.01618 -0.02616 0.01249
Pt1 -0.00126 -0.00224 -0.00095
Pt2 0.00063 0.00179 0.00152
Pt3 0.00606 -0.01766 -0.01121
Pt4 0.00131 0.00135 -0.00130
Pt5 -0.00002 -0.00007 0.00088
Pt6 -0.00019 0.00165 0.00216
Pt7 -0.00066 0.00254 -0.00090
Pt8 -0.00031 -0.00130 0.00292
Pt9 -0.00574 -0.01001 0.00687
Pt10 0.00045 0.00028 -0.00110
Pt11 -0.00043 -0.00063 -0.00016
Pt12 0.00041 -0.00216 0.00213

Nb16 moved by 0.00152 0.00159 0.01484
Sr1 0.00020 -0.00054 0.00130
Sr2 -0.00036 -0.00049 0.00060
Sr3 0.00168 0.00068 0.00008
Sr4 -0.00145 0.00029 -0.00051
Nb1 0.00937 0.00060 -0.00696
Nb2 0.01134 -0.01272 0.01694
Nb3 0.00207 0.00008 -0.00207
Nb4 -0.00100 0.00204 0.00393
Nb5 -0.01302 -0.00002 -0.00630
Nb6 0.00170 0.00527 -0.00707
Nb7 -0.01087 -0.00683 0.00992
Nb8 -0.00049 0.00023 -0.00075
Nb9 -0.00710 0.00069 0.00569
Nb10 0.01957 0.01936 0.02630
Nb11 -0.00262 -0.00165 -0.01146
Nb12 0.01418 0.01685 0.01908
Nb13 0.00079 -0.00022 -0.00180
Nb14 -0.00082 -0.00198 0.00447
Nb15 0.01134 -0.00058 0.00586
Nb16 -0.02512 -0.01993 -0.17045
Nb17 -0.01344 0.01045 0.01097
Nb18 -0.00176 -0.00035 -0.00327
Nb19 -0.00312 -0.00045 0.03197
Nb20 0.01618 -0.01378 0.02399
Pt1 -0.00139 0.00026 0.00236
Pt2 -0.00009 0.00201 0.00264
Pt3 -0.00745 0.01254 0.00856
Pt4 0.00063 0.00030 -0.00331
Pt5 0.00005 -0.00022 0.00073
Pt6 0.00212 0.00444 0.00405
Pt7 0.00021 0.00031 -0.00065
Pt8 -0.00029 -0.00172 0.00262
Pt9 -0.00625 -0.00972 0.00795
Pt10 0.00292 -0.00089 0.02112
Pt11 0.00008 -0.00026 0.00003
Pt12 0.00219 -0.00408 0.00347

Nb16 moved by -0.00152 -0.00159 -0.01484
Sr1 -0.00092 0.00008 0.00037
Sr2 0.00097 0.00006 0.00039
Sr3 -0.00021 0.00018 -0.00109
Sr4 0.00002 -0.00011 -0.00112
Nb1 -0.00438 -0.00090 0.00882
Nb2 -0.01192 0.01045 -0.01622
Nb3 -0.00169 0.00001 0.00246
Nb4 0.00206 -0.00282 -0.00169
Nb5 0.01307 -0.00032 0.00498
Nb6 -0.00663 -0.00582 0.00895
Nb7 0.01210 0.01272 -0.01317
Nb8 0.00016 0.00022 0.00165
Nb9 0.00693 -0.00054 -0.00789
Nb10 -0.02048 -0.01871 -0.02630
Nb11 0.00157 0.00170 0.01243
Nb12 -0.01290 -0.01367 -0.02070
Nb13 -0.00148 -0.00025 0.00095
Nb14 0.00159 0.00234 -0.00144
Nb15 -0.00968 0.00078 -0.00689
Nb16 0.02538 0.02016 0.17075
Nb17 0.01206 -0.01615 -0.01522
Nb18 0.00199 0.00009 0.00344
Nb19 0.00170 0.00047 -0.03529
Nb20 -0.01686 0.01295 -0.02348
Pt1 -0.00107 -0.00025 -0.00387
Pt2 0.00079 0.00133 0.00173
Pt3 0.00763 -0.02000 -0.01363
Pt4 0.00191 0.00060 0.00085
Pt5 -0.00038 0.00043 0.00048
Pt6 -0.00220 -0.00045 0.00039
Pt7 -0.00122 0.00060 -0.00093
Pt8 0.00021 -0.00122 0.00174
Pt9 0.00615 0.01714 -0.01076
Pt10 -0.00182 -0.00092 -0.02155
Pt11 -0.00053 -0.00080 0.00022
Pt12 -0.00190 0.00061 0.00064

Nb17 moved by 0.01500 0.00000 0.00000
Sr1 0.00123 -0.00013 0.00079
Sr2 -0.00160 -0.00020 0.00061
Sr3 0.00213 0.00036 -0.00053
Sr4 -0.00247 0.00013 -0.00086
Nb1 0.02088 -0.00952 0.01543
Nb2 0.01447 -0.00097 0.00032
Nb3 0.00138 -0.00054 0.00017
Nb4 0.00090 -0.00047 0.00118
Nb5 -0.00193 0.00247 -0.00008
Nb6 0.01644 0.00934 -0.01388
Nb7 -0.01581 0.00296 -0.00195
Nb8 0.00062 0.00081 0.00062
Nb9 -0.00189 -0.00248 -0.00170
Nb10 -0.00615 0.00072 0.00039
Nb11 0.01461 0.00578 0.01434
Nb12 0.07510 0.00147 -0.00154
Nb13 0.00027 -0.00015 -0.00107
Nb14 -0.00004 0.00013 0.00157
Nb15 0.00016 -0.00135 0.00083
Nb16 0.01517 -0.00578 -0.01371
Nb17 -0.21064 -0.00307 -0.00316
Nb18 0.00050 -0.00024 0.00076
Nb19 -0.00144 0.00154 -0.00238
Nb20 -0.00307 -0.00075 0.00050
Pt1 0.01865 -0.01968 -0.02024
Pt2 0.00051 0.00155 0.00169
Pt3 -0.00229 -0.00348 -0.00245
Pt4 0.02184 0.02149 0.01922
Pt5 -0.00020 0.00029 0.00098
Pt6 -0.00044 0.00204 0.00203
Pt7 0.02012 0.01887 -0.02120
Pt8 -0.00006 -0.00136 0.00165
Pt9 0.00171 0.00348 -0.00130
Pt10 0.02204 -0.02075 0.02054
Pt11 -0.00027 -0.00073 0.00049
Pt12 -0.00043 -0.00177 0.00197

Nb17 moved by -0.01500 0.00000 0.00000
Sr1 -0.00200 -0.00026 0.00063
Sr2 0.00226 -0.00019 0.00036
Sr3 -0.00072 0.00044 -0.00050
Sr4 0.00109 0.00000 -0.00096
Nb1 -0.01645 0.00961 -0.01422
Nb2 -0.01554 -0.00095 0.00024
Nb3 -0.00093 0.00063 0.00013
Nb4 0.00016 -0.00023 0.00118
Nb5 0.00199 -0.00274 -0.00138
Nb6 -0.02111 -0.00952 0.01540
Nb7 0.01722 0.00300 -0.00172
Nb8 -0.00096 -0.00038 0.00030
Nb9 0.00173 0.00270 -0.00030
Nb10 0.00606 0.00071 0.00052
Nb11 -0.01561 -0.00611 -0.01363
Nb12 -0.07446 0.00141 -0.00125
Nb13 -0.00088 -0.00028 0.00016
Nb14 0.00077 0.00009 0.00155
Nb15 0.00163 0.00156 -0.00168
Nb16 -0.01477 0.00574 0.01390
Nb17 0.20955 -0.00305 -0.00263
Nb18 -0.00030 0.00002 -0.00078
Nb19 -0.00032 -0.00155 0.00014
Nb20 0.00310 -0.00072 0.00062
Pt1 -0.02163 0.02076 0.01953
Pt2 0.00019 0.00175 0.00269
Pt3 0.00202 -0.00350 -0.00242
Pt4 -0.01872 -0.01952 -0.02086
Pt5 -0.00014 -0.00007 0.00031
Pt6 0.00043 0.00204 0.00241
Pt7 -0.02171 -0.01907 0.02052
Pt8 -0.00003 -0.00157 0.00272
Pt9 -0.00216 0.00355 -0.00145
Pt10 -0.02033 0.01782 -0.02150
Pt11 -0.00019 -0.00032 -0.00024
Pt12 0.00078 -0.00180 0.00220

Nb17 moved by 0.00000 0.01500 0.00000
Sr1 -0.00040 0.00137 0.00071
Sr2 0.00032 0.00099 0.00028
Sr3 0.00066 -0.00179 -0.00051
Sr4 -0.00064 -0.00089 -0.00075
Nb1 -0.01062 0.01787 -0.01550
Nb2 -0.00054 0.01844 0.00240
Nb3 0.00002 0.00035 0.00024
Nb4 0.00054 -0.00222 0.00156
Nb5 0.00032 -0.00141 -0.00122
Nb6 0.01031 0.01784 -0.01505
Nb7 0.00075 0.05954 -0.00211
Nb8 0.00004 0.00021 0.00057
Nb9 -0.00039 -0.00124 -0.00141
Nb10 -0.00003 0.00478 0.00016
Nb11 0.00675 0.01508 0.01316
Nb12 0.00033 -0.01820 -0.00055
Nb13 -0.00008 0.00050 -0.00071
Nb14 0.00032 -0.00029 0.00095
Nb15 0.00107 -0.00129 0.00053
Nb16 -0.00696 0.01524 0.01262
Nb17 -0.00055 -0.20363 0.00402
Nb18 -0.00008 0.00055 -0.00031
Nb19 -0.00104 -0.00137 -0.00013
Nb20 0.00005 -0.00122 0.00041
Pt1 -0.02121 0.02105 0.02105
Pt2 0.00002 0.00169 0.00186
Pt3 -0.00012 -0.00628 -0.00235
Pt4 0.02148 0.02182 0.02060
Pt5 -0.00004 -0.00032 0.00037
Pt6 0.00001 0.00250 0.00303
Pt7 0.01991 0.02134 -0.02370
Pt8 0.00027 -0.00124 0.00284
Pt9 -0.00026 0.00138 -0.00205
Pt10 -0.02000 0.02017 -0.02372
Pt11 -0.00039 -0.00001 0.00093
Pt12 0.00018 -0.00131 0.00178

Nb17 moved by 0.00000 -0.01500 0.00000
Sr1 -0.00037 -0.00175 0.00085
Sr2 0.00035 -0.00138 0.00076
Sr3 0.00076 0.00260 -0.00043
Sr4 -0.00075 0.00102 -0.00098
Nb1 0.01508 -0.01760 0.01665
Nb2 -0.00052 -0.02042 -0.00219
Nb3 0.00042 -0.00024 0.00005
Nb4 0.00051 0.00152 0.00085
Nb5 -0.00028 0.00106 -0.00039
Nb6 -0.01501 -0.01784 0.01651
Nb7 0.00066 -0.05374 -0.00168
Nb8 -0.00036 0.00025 0.00032
Nb9 0.00023 0.00140 -0.00074
Nb10 -0.00005 -0.00338 0.00058
Nb11 -0.00774 -0.01552 -0.01250
Nb12 0.00033 0.02092 -0.00177
Nb13 -0.00056 -0.00096 -0.00021
Nb14 0.00041 0.00055 0.00221
Nb15 0.00069 0.00147 -0.00146
Nb16 0.00736 -0.01542 -0.01247
Nb17 -0.00053 0.19741 -0.00978
Nb18 0.00032 -0.00080 0.00027
Nb19 -0.00068 0.00132 -0.00220
Nb20 -0.00003 -0.00027 0.00079
Pt1 0.01775 -0.02042 -0.02171
Pt2 0.00067 0.00162 0.00253
Pt3 -0.00016 -0.00060 -0.00246
Pt4 -0.01788 -0.02031 -0.02220
Pt5 -0.00031 0.00055 0.00089
Pt6 -0.00002 0.00163 0.00152
Pt7 -0.02195 -0.02093 0.02297
Pt8 -0.00036 -0.00168 0.00156
Pt9 -0.00020 0.00578 -0.00055
Pt10 0.02216 -0.02250 0.02269
Pt11 -0.00008 -0.00106 -0.00066
Pt12 0.00016 -0.00230 0.00238

Nb17 moved by 0.00152 0.00159 0.01484
Sr1 0.00005 0.00001 0.00680
Sr2 0.00012 0.00023 0.00320
Sr3 0.00081 0.00015 0.00226
Sr4 -0.00090 -0.00045 0.01702
Nb1 0.01613 -0.00879 0.01645
Nb2 0.00090 0.00279 -0.02368
Nb3 -0.00060 -0.00021 0.00032
Nb4 0.00051 -0.00012 -0.00032
Nb5 0.00138 -0.00286 0.00220
Nb6 -0.01235 -0.00706 0.01370
Nb7 -0.00123 0.00925 -0.01097
Nb8 0.00077 0.00017 0.00036
Nb9 -0.00171 -0.00316 0.00204
Nb10 -0.00059 0.00096 0.00290
Nb11 0.01031 0.01013 0.01622
Nb12 0.00808 -0.00181 -0.00959
Nb13 -0.00052 -0.00034 0.00063
Nb14 0.00030 -0.00019 -0.00035
Nb15 0.00078 0.00186 0.00357
Nb16 -0.00765 0.00915 0.01323
Nb17 -0.02226 -0.01760 -0.14572
Nb18 0.00061 -0.00024 0.00067
Nb19 -0.00096 0.00208 0.00257
Nb20 -0.00038 -0.00182 0.01885
Pt1 -0.01658 0.01803 0.01704
Pt2 0.00015 0.00158 0.00131
Pt3 -0.00041 -0.00769 -0.00642
Pt4 0.02098 0.02277 0.02081
Pt5 -0.00006 0.00011 0.00114
Pt6 -0.00009 0.00260 0.00089
Pt7 -0.01333 -0.01323 0.01132
Pt8 -0.00024 -0.00096 0.00171
Pt9 -0.00005 0.00482 0.00055
Pt10 0.01796 -0.01839 0.01547
Pt11 -0.00012 0.00000 -0.00044
Pt12 0.00019 -0.00177 0.00427

Nb17 moved by -0.00152 -0.00159 -0.01484
Sr1 -0.00082 -0.00039 -0.00520
Sr2 0.00054 -0.00060 -0.00225
Sr3 0.00062 0.00063 -0.00334
Sr4 -0.00049 0.00055 -0.01801
Nb1 -0.01162 0.00872 -0.01509
Nb2 -0.00192 -0.00466 0.02423
Nb3 0.00105 0.00030 -0.00002
Nb4 0.00055 -0.00057 0.00272
Nb5 -0.00131 0.00264 -0.00369
Nb6 0.00743 0.00660 -0.01195
Nb7 0.00261 -0.00306 0.00743
Nb8 -0.00112 0.00027 0.00054
Nb9 0.00153 0.00345 -0.00407
Nb10 0.00053 0.00045 -0.00216
Nb11 -0.01148 -0.01053 -0.01544
Nb12 -0.00736 0.00449 0.00735
Nb13 -0.00011 -0.00010 -0.00151
Nb14 0.00044 0.00043 0.00348
Nb15 0.00099 -0.00169 -0.00447
Nb16 0.00804 -0.00918 -0.01283
Nb17 0.02095 0.01120 0.14201
Nb18 -0.00039 0.00001 -0.00067
Nb19 -0.00078 -0.00214 -0.00487
Nb20 0.00042 0.00042 -0.01916
Pt1 0.01355 -0.01758 -0.01838
Pt2 0.00056 0.00176 0.00307
Pt3 0.00012 0.00072 0.00167
Pt4 -0.01760 -0.02111 -0.02288
Pt5 -0.00030 0.00013 0.00009
Pt6 0.00008 0.00149 0.00363
Pt7 0.01202 0.01390 -0.01290
Pt8 0.00016 -0.00201 0.00265
Pt9 -0.00043 0.00230 -0.00336
Pt10 -0.01630 0.01604 -0.01717
Pt11 -0.00035 -0.00106 0.00072
Pt12 0.00015 -0.00184 -0.00015

Nb18 moved by 0.01500 0.00000 0.00000
Sr1 -0.00345 -0.00020 0.00152
Sr2 0.00209 -0.00026 0.00362
Sr3 -0.00066 0.00037 0.00059
Sr4 0.00072 0.00016 -0.00007
Nb1 0.00263 -0.00022 0.00015
Nb2 0.00039 -0.00141 0.00058
Nb3 0.01625 0.00004 -0.00327
Nb4 0.01645 -0.00797 0.00930
Nb5 -0.00361 -0.00019 -0.00782
Nb6 -0.00257 -0.00020 0.00107
Nb7 0.00085 0.00314 -0.00148
Nb8 -0.01125 0.00019 0.00521
Nb9 -0.00744 0.00009 0.00244
Nb10 0.00056 0.00131 0.00159
Nb11 -0.00038 0.00002 -0.00056
Nb12 0.00108 0.00177 -0.00067
Nb13 0.07813 -0.00027 0.00780
Nb14 0.01630 0.00786 0.00981
Nb15 0.01220 0.00008 0.00020
Nb16 -0.00178 0.00024 -0.00136
Nb17 -0.00013 -0.00311 -0.00188
Nb18 -0.19085 -0.00007 0.01750
Nb19 -0.00798 0.00005 -0.00686
Nb20 0.00067 -0.00136 0.00188
Pt1 -0.00196 -0.00036 -0.00146
Pt2 0.01289 -0.01959 -0.01419
Pt3 -0.00142 -0.00346 -0.00169
Pt4 0.00150 0.00053 -0.00217
Pt5 0.01866 0.02060 0.01591
Pt6 0.01122 0.00666 -0.01652
Pt7 -0.00044 0.00072 -0.00150
Pt8 0.01237 0.01965 -0.01422
Pt9 -0.00147 0.00345 -0.00068
Pt10 0.00032 -0.00096 -0.00154
Pt11 0.01865 -0.02087 0.01547
Pt12 0.01144 -0.00645 -0.01669

Nb18 moved by -0.01500 0.00000 0.00000
Sr1 0.00270 -0.00020 0.00016
Sr2 -0.00150 -0.00012 -0.00248
Sr3 0.00217 0.00043 -0.00143
Sr4 -0.00216 -0.00003 -0.00154
Nb1 0.00212 -0.00007 0.00154
Nb2 -0.00148 -0.00061 -0.00023
Nb3 -0.01600 0.00008 0.00376
Nb4 -0.01493 0.00666 -0.00635
Nb5 0.00341 -0.00012 0.00600
Nb6 -0.00238 -0.00035 0.00094
Nb7 0.00056 0.00274 -0.00213
Nb8 0.01105 0.00026 -0.00435
Nb9 0.00735 0.00010 -0.00463
Nb10 -0.00063 0.00012 -0.00086
Nb11 -0.00035 0.00005 0.00169
Nb12 -0.00045 0.00101 -0.00150
Nb13 -0.07894 -0.00021 -0.00860
Nb14 -0.01510 -0.00697 -0.00607
Nb15 -0.01036 0.00010 -0.00105
Nb16 0.00193 0.00010 0.00207
Nb17 -0.00094 -0.00272 -0.00284
Nb18 0.19232 -0.00019 -0.01767
Nb19 0.00613 -0.00009 0.00428
Nb20 -0.00063 -0.00016 -0.00078
Pt1 -0.00053 0.00035 -0.00013
Pt2 -0.01208 0.02172 0.01799
Pt3 0.00108 -0.00363 -0.00306
Pt4 0.00109 0.00034 -0.00038
Pt5 -0.01953 -0.02141 -0.01558
Pt6 -0.01163 -0.00321 0.02201
Pt7 -0.00057 0.00020 -0.00010
Pt8 -0.01236 -0.02139 0.01799
Pt9 0.00095 0.00372 -0.00195
Pt10 0.00081 -0.00084 -0.00035
Pt11 -0.01965 0.02085 -0.01617
Pt12 -0.01148 0.00350 0.02184

Nb18 moved by 0.00000 0.01500 0.00000
Sr1 -0.00043 0.00248 0.00082
Sr2 0.00034 0.00246 0.00048
Sr3 0.00080 -0.00201 -0.00044
Sr4 -0.00070 -0.00324 -0.00076
Nb1 0.00238 0.00098 0.00078
Nb2 -0.00055 -0.00085 -0.00006
Nb3 0.00019 0.01993 0.00018
Nb4 -0.00393 0.01306 -0.00494
Nb5 0.00006 0.00398 -0.00079
Nb6 -0.00250 -0.00157 0.00104
Nb7 0.00086 0.00312 -0.00178
Nb8 -0.00014 0.05129 0.00074
Nb9 -0.00007 0.00768 -0.00101
Nb10 -0.00102 0.00074 0.00073
Nb11 -0.00036 0.00054 0.00076
Nb12 0.00036 0.00210 -0.00084
Nb13 -0.00053 -0.01922 -0.00050
Nb14 0.00516 0.01413 0.00822
Nb15 0.00072 -0.00976 -0.00055
Nb16 0.00003 -0.00213 0.00033
Nb17 -0.00065 -0.00227 -0.00254
Nb18 0.00045 -0.15887 0.00031
Nb19 -0.00090 -0.00419 -0.00114
Nb20 0.00103 -0.00060 0.00009
Pt1 -0.00151 0.00004 -0.00136
Pt2 -0.01658 0.01810 0.02221
Pt3 -0.00077 -0.00373 -0.00161
Pt4 0.00142 0.00043 -0.00092
Pt5 0.01860 0.02108 0.01701
Pt6 0.01302 0.00539 -0.01517
Pt7 -0.00024 0.00039 -0.00028
Pt8 0.01794 0.01526 -0.01861
Pt9 0.00036 0.00329 -0.00209
Pt10 0.00044 -0.00101 -0.00129
Pt11 -0.01997 0.02115 -0.01709
Pt12 -0.01329 0.00183 0.02007

Nb18 moved by 0.00000 -0.01500 0.00000
Sr1 -0.00033 -0.00288 0.00081
Sr2 0.00031 -0.00285 0.00061
Sr3 0.00068 0.00281 -0.00046
Sr4 -0.00073 0.00337 -0.00094
Nb1 0.00235 -0.00126 0.00091
Nb2 -0.00050 -0.00119 0.00044
Nb3 0.00022 -0.01982 0.00017
Nb4 0.00534 -0.01437 0.00777
Nb5 -0.00006 -0.00428 -0.00093
Nb6 -0.00245 0.00101 0.00089
Nb7 0.00055 0.00279 -0.00183
Nb8 -0.00012 -0.05084 0.00064
Nb9 -0.00012 -0.00749 -0.00102
Nb10 0.00097 0.00060 0.00000
Nb11 -0.00034 -0.00047 0.00038
Nb12 0.00031 0.00070 -0.00130
Nb13 -0.00044 0.01874 -0.00047
Nb14 -0.00407 -0.01326 -0.00459
Nb15 0.00089 0.00995 -0.00050
Nb16 0.00003 0.00248 0.00028
Nb17 -0.00040 -0.00361 -0.00217
Nb18 0.00034 0.15864 0.00065
Nb19 -0.00084 0.00416 -0.00114
Nb20 -0.00098 -0.00083 0.00101
Pt1 -0.00094 -0.00005 -0.00021
Pt2 0.01839 -0.01538 -0.01864
Pt3 0.00047 -0.00328 -0.00312
Pt4 0.00116 0.00044 -0.00161
Pt5 -0.01997 -0.02146 -0.01669
Pt6 -0.01348 -0.00150 0.02027
Pt7 -0.00078 0.00054 -0.00133
Pt8 -0.01694 -0.01759 0.02218
Pt9 -0.00084 0.00380 -0.00051
Pt10 0.00069 -0.00079 -0.00060
Pt11 0.01848 -0.02162 0.01639
Pt12 0.01318 -0.00521 -0.01531

Nb18 moved by 0.00152 0.00159 0.01484
Sr1 -0.00128 0.00001 0.00394
Sr2 0.00046 0.00015 0.00536
Sr3 0.00087 0.00016 0.01891
Sr4 -0.00022 -0.00031 0.00124
Nb1 0.00459 -0.00006 0.00029
Nb2 0.00005 -0.00031 0.00109
Nb3 0.00792 0.00215 -0.02139
Nb4 0.01165 -0.00582 0.01546
Nb5 -0.01022 0.00023 -0.00473
Nb6 -0.00378 -0.00036 -0.00075
Nb7 0.00162 0.00331 -0.00133
Nb8 0.00160 0.00559 -0.00495
Nb9 -0.00686 0.00087 0.00678
Nb10 -0.00082 0.00151 0.00166
Nb11 0.00057 0.00019 -0.00074
Nb12 0.00095 0.00073 0.00041
Nb13 -0.00059 -0.00228 -0.00939
Nb14 0.01241 0.00863 0.01724
Nb15 0.00255 -0.00099 0.00971
Nb16 -0.00008 -0.00013 -0.00329
Nb17 0.00025 -0.00316 -0.00171
Nb18 -0.00119 -0.01698 -0.13984
Nb19 0.00630 -0.00044 0.02267
Nb20 -0.00064 -0.00155 0.00193
Pt1 -0.00131 -0.00018 -0.00153
Pt2 -0.00888 0.01597 0.01473
Pt3 -0.00097 -0.00456 -0.00047
Pt4 0.00080 0.00015 -0.00153
Pt5 0.01746 0.02019 0.01870
Pt6 -0.01855 -0.00847 0.01259
Pt7 -0.00077 0.00070 -0.00112
Pt8 -0.00569 -0.01220 0.01044
Pt9 -0.00095 0.00450 0.00041
Pt10 0.00052 -0.00071 -0.00170
Pt11 0.01344 -0.01611 0.01480
Pt12 -0.02119 0.00956 0.01616

Nb18 moved by -0.00152 -0.00159 -0.01484
Sr1 0.00053 -0.00042 -0.00226
Sr2 0.00021 -0.00054 -0.00435
Sr3 0.00059 0.00066 -0.02055
Sr4 -0.00118 0.00045 -0.00283
Nb1 0.00021 -0.00021 0.00138
Nb2 -0.00112 -0.00175 -0.00071
Nb3 -0.00755 -0.00204 0.02157
Nb4 -0.01016 0.00463 -0.01250
Nb5 0.01009 -0.00053 0.00301
Nb6 -0.00121 -0.00019 0.00269
Nb7 -0.00021 0.00257 -0.00226
Nb8 -0.00186 -0.00511 0.00587
Nb9 0.00681 -0.00066 -0.00868
Nb10 0.00072 -0.00021 -0.00089
Nb11 -0.00128 -0.00013 0.00179
Nb12 -0.00029 0.00209 -0.00255
Nb13 -0.00048 0.00184 0.00839
Nb14 -0.01112 -0.00770 -0.01332
Nb15 -0.00079 0.00113 -0.01043
Nb16 0.00019 0.00048 0.00376
Nb17 -0.00132 -0.00269 -0.00301
Nb18 0.00292 0.01695 0.13787
Nb19 -0.00794 0.00039 -0.02394
Nb20 0.00064 0.00013 -0.00080
Pt1 -0.00116 0.00017 -0.00002
Pt2 0.00983 -0.01313 -0.01034
Pt3 0.00070 -0.00251 -0.00424
Pt4 0.00180 0.00072 -0.00102
Pt5 -0.01858 -0.02078 -0.01768
Pt6 0.01802 0.01203 -0.00801
Pt7 -0.00022 0.00022 -0.00048
Pt8 0.00564 0.00953 -0.00587
Pt9 0.00050 0.00264 -0.00299
Pt10 0.00061 -0.00108 -0.00019
Pt11 -0.01430 0.01555 -0.01456
Pt12 0.02077 -0.01250 -0.01180

Nb19 moved by 0.01500 0.00000 0.00000
Sr1 -0.00050 -0.00012 0.00090
Sr2 0.00068 -0.00016 0.00048
Sr3 0.00069 0.00031 -0.00047
Sr4 -0.00039 0.00000 -0.00098
Nb1 0.00508 -0.00016 0.01085
Nb2 -0.00020 -0.00261 -0.00099
Nb3 -0.00310 0.00006 0.01457
Nb4 0.02042 -0.01516 -0.01423
Nb5 0.01691 -0.00017 0.00932
Nb6 -0.00832 -0.00025 -0.00479
Nb7 0.00012 0.00312 -0.00188
Nb8 -0.00738 0.00024 -0.00538
Nb9 -0.00662 0.00015 -0.00964
Nb10 0.01459 0.00700 -0.00579
Nb11 0.00709 -0.00001 -0.00903
Nb12 0.00074 0.00305 -0.00224
Nb13 0.01097 -0.00022 -0.00111
Nb14 0.02036 0.01497 -0.01377
Nb15 0.05645 0.00006 -0.00950
Nb16 -0.00770 0.00022 -0.00158
Nb17 -0.00108 -0.00310 -0.00237
Nb18 -0.00694 -0.00016 0.00794
Nb19 -0.17834 0.00005 -0.00974
Nb20 0.01470 -0.00713 -0.00554
Pt1 -0.00118 0.00010 -0.00020
Pt2 -0.00080 0.00237 0.00270
Pt3 0.00524 -0.02027 0.00405
Pt4 0.00114 0.00040 -0.00125
Pt5 0.00102 0.00070 0.00099
Pt6 0.02054 0.01369 0.02107
Pt7 -0.00031 0.00040 -0.00074
Pt8 -0.00109 -0.00218 0.00263
Pt9 0.00515 0.02013 0.00511
Pt10 0.00047 -0.00084 -0.00080
Pt11 0.00089 -0.00107 0.00055
Pt12 0.02069 -0.01345 0.02088

Nb19 moved by -0.01500 0.00000 0.00000
Sr1 -0.00026 -0.00027 0.00079
Sr2 -0.00003 -0.00023 0.00052
Sr3 0.00074 0.00049 -0.00055
Sr4 -0.00099 0.00013 -0.00064
Nb1 -0.00017 -0.00013 -0.00940
Nb2 -0.00088 0.00055 0.00140
Nb3 0.00326 0.00006 -0.01422
Nb4 -0.01887 0.01385 0.01604
Nb5 -0.01699 -0.00014 -0.01115
Nb6 0.00328 -0.00031 0.00685
Nb7 0.00132 0.00275 -0.00172
Nb8 0.00703 0.00021 0.00608
Nb9 0.00635 0.00004 0.00736
Nb10 -0.01519 -0.00612 0.00703
Nb11 -0.00797 0.00007 0.01039
Nb12 -0.00010 -0.00023 0.00011
Nb13 -0.01151 -0.00025 -0.00016
Nb14 -0.01914 -0.01409 0.01638
Nb15 -0.05441 0.00012 0.00888
Nb16 0.00784 0.00011 0.00169
Nb17 0.00005 -0.00274 -0.00235
Nb18 0.00717 -0.00010 -0.00790
Nb19 0.17738 -0.00009 0.00932
Nb20 -0.01519 0.00616 0.00715
Pt1 -0.00130 -0.00011 -0.00141
Pt2 0.00148 0.00097 0.00175
Pt3 -0.00525 0.01288 -0.00845
Pt4 0.00145 0.00047 -0.00128
Pt5 -0.00137 -0.00044 0.00033
Pt6 -0.02109 -0.01053 -0.01742
Pt7 -0.00073 0.00052 -0.00088
Pt8 0.00100 -0.00077 0.00182
Pt9 -0.00533 -0.01266 -0.00738
Pt10 0.00066 -0.00095 -0.00115
Pt11 -0.00137 -0.00004 -0.00025
Pt12 -0.02088 0.01080 -0.01757

Nb19 moved by 0.00000 0.01500 0.00000
Sr1 -0.00036 0.00042 0.00077
Sr2 0.00038 0.00037 0.00055
Sr3 0.00067 0.00049 -0.00045
Sr4 -0.00072 0.00024 -0.00088
Nb1 0.00242 0.00302 0.00086
Nb2 -0.00130 0.00118 0.00177
Nb3 0.00015 0.00282 0.00013
Nb4 -0.01178 0.01857 0.01329
Nb5 -0.00005 0.00738 -0.00084
Nb6 -0.00250 0.00383 0.00088
Nb7 -0.00078 0.00170 -0.00389
Nb8 -0.00014 0.00916 0.00050
Nb9 -0.00011 0.04446 -0.00123
Nb10 0.01220 0.01808 -0.00874
Nb11 -0.00025 -0.00621 0.00046
Nb12 0.00102 0.00349 -0.00264
Nb13 -0.00036 -0.01008 -0.00040
Nb14 0.01320 0.01984 -0.01081
Nb15 0.00069 -0.00698 -0.00052
Nb16 0.00011 -0.00431 0.00025
Nb17 0.00100 -0.00427 -0.00025
Nb18 0.00012 -0.00430 -0.00004
Nb19 -0.00071 -0.15049 -0.00112
Nb20 -0.01273 0.01740 0.01014
Pt1 -0.00120 -0.00007 -0.00061
Pt2 0.00015 0.00081 0.00146
Pt3 -0.00975 0.00693 -0.01384
Pt4 0.00129 0.00041 -0.00126
Pt5 -0.00048 0.00095 0.00129
Pt6 0.01748 0.00826 0.01739
Pt7 -0.00051 0.00079 -0.00097
Pt8 0.00013 -0.00249 0.00288
Pt9 0.00987 0.01394 0.01086
Pt10 0.00053 -0.00009 -0.00098
Pt11 0.00012 0.00025 -0.00058
Pt12 -0.01784 0.00448 -0.01344

Nb19 moved by 0.00000 -0.01500 0.00000
Sr1 -0.00041 -0.00082 0.00092
Sr2 0.00028 -0.00075 0.00046
Sr3 0.00076 0.00032 -0.00057
Sr4 -0.00068 -0.00011 -0.00072
Nb1 0.00246 -0.00331 0.00082
Nb2 0.00015 -0.00315 -0.00136
Nb3 0.00036 -0.00271 0.00013
Nb4 0.01335 -0.01992 -0.01134
Nb5 0.00000 -0.00769 -0.00085
Nb6 -0.00255 -0.00439 0.00106
Nb7 0.00217 0.00418 0.00027
Nb8 -0.00010 -0.00871 0.00053
Nb9 -0.00015 -0.04427 -0.00112
Nb10 -0.01263 -0.01731 0.00986
Nb11 -0.00025 0.00627 0.00062
Nb12 -0.00045 -0.00076 0.00051
Nb13 -0.00025 0.00962 -0.00052
Nb14 -0.01196 -0.01891 0.01356
Nb15 0.00069 0.00716 -0.00049
Nb16 -0.00010 0.00466 0.00024
Nb17 -0.00209 -0.00158 -0.00449
Nb18 -0.00002 0.00405 -0.00008
Nb19 -0.00085 0.15044 -0.00100
Nb20 0.01241 -0.01827 -0.00865
Pt1 -0.00125 0.00007 -0.00102
Pt2 0.00050 0.00252 0.00295
Pt3 0.01007 -0.01397 0.00977
Pt4 0.00129 0.00046 -0.00128
Pt5 0.00016 -0.00066 -0.00004
Pt6 -0.01805 -0.00436 -0.01330
Pt7 -0.00050 0.00013 -0.00066
Pt8 -0.00027 -0.00046 0.00153
Pt9 -0.00973 -0.00681 -0.01280
Pt10 0.00060 -0.00170 -0.00095
Pt11 -0.00056 -0.00139 0.00082
Pt12 0.01763 -0.00787 0.01720

Nb19 moved by 0.00152 0.00159 0.01484
Sr1 -0.00049 -0.00022 0.00064
Sr2 0.00007 -0.00016 0.00050
Sr3 0.00067 0.00053 -0.00112
Sr4 -0.00090 0.00013 -0.00073
Nb1 0.01414 0.00021 0.00268
Nb2 0.00228 -0.00259 0.00252
Nb3 0.00509 0.00035 -0.00197
Nb4 -0.01124 0.00989 0.01941
Nb5 -0.00821 0.00065 -0.01085
Nb6 0.00097 0.00020 0.00556
Nb7 -0.00080 0.00178 0.00177
Nb8 0.00577 0.00111 0.00812
Nb9 -0.00834 0.00479 -0.00595
Nb10 -0.00926 -0.00741 0.01114
Nb11 -0.00636 -0.00068 0.00537
Nb12 0.00330 0.00340 0.00095
Nb13 0.00026 -0.00130 0.00935
Nb14 -0.00888 -0.00607 0.01739
Nb15 0.01542 -0.00062 -0.00843
Nb16 -0.00911 -0.00048 0.03515
Nb17 -0.00169 -0.00202 0.00166
Nb18 -0.00603 -0.00055 0.02418
Nb19 -0.02748 -0.01596 -0.17455
Nb20 -0.01188 0.01132 0.01335
Pt1 -0.00085 -0.00017 -0.00130
Pt2 0.00140 0.00085 0.00273
Pt3 0.00492 -0.02172 0.00114
Pt4 0.00108 0.00032 -0.00219
Pt5 -0.00019 0.00147 0.00108
Pt6 0.02564 0.01764 0.02050
Pt7 -0.00125 0.00065 -0.00110
Pt8 0.00112 -0.00083 0.00309
Pt9 0.00698 0.02396 0.00479
Pt10 0.00176 -0.00065 -0.00251
Pt11 -0.00014 -0.00174 0.00056
Pt12 0.02222 -0.01610 0.01709

Nb19 moved by -0.00152 -0.00159 -0.01484
Sr1 -0.00028 -0.00018 0.00106
Sr2 0.00057 -0.00023 0.00051
Sr3 0.00075 0.00027 0.00012
Sr4 -0.00049 0.00000 -0.00088
Nb1 -0.00921 -0.00045 -0.00110
Nb2 -0.00322 0.00050 -0.00205
Nb3 -0.00476 -0.00026 0.00235
Nb4 0.01286 -0.01118 -0.01770
Nb5 0.00823 -0.00096 0.00919
Nb6 -0.00612 -0.00073 -0.00344
Nb7 0.00217 0.00402 -0.00527
Nb8 -0.00606 -0.00069 -0.00734
Nb9 0.00806 -0.00459 0.00355
Nb10 0.00883 0.00836 -0.01012
Nb11 0.00551 0.00072 -0.00410
Nb12 -0.00252 -0.00055 -0.00301
Nb13 -0.00088 0.00088 -0.01058
Nb14 0.01003 0.00677 -0.01477
Nb15 -0.01391 0.00078 0.00719
Nb16 0.00899 0.00075 -0.03351
Nb17 0.00059 -0.00375 -0.00627
Nb18 0.00642 0.00034 -0.02519
Nb19 0.02749 0.01600 0.17393
Nb20 0.01148 -0.01230 -0.01192
Pt1 -0.00159 0.00017 -0.00037
Pt2 -0.00068 0.00246 0.00165
Pt3 -0.00490 0.01441 -0.00575
Pt4 0.00149 0.00055 -0.00032
Pt5 -0.00017 -0.00123 0.00015
Pt6 -0.02697 -0.01457 -0.01659
Pt7 0.00021 0.00027 -0.00051
Pt8 -0.00118 -0.00210 0.00129
Pt9 -0.00698 -0.01642 -0.00711
Pt10 -0.00057 -0.00113 0.00053
Pt11 -0.00033 0.00066 -0.00033
Pt12 -0.02284 0.01341 -0.01330

Nb20 moved by 0.01500 0.00000 0.00000
Sr1 0.00011 -0.00019 0.00100
Sr2 -0.00008 -0.00020 0.00036
Sr3 0.00100 0.00045 -0.00041
Sr4 -0.00080 -0.00002 -0.00094
Nb1 0.02408 -0.01467 -0.01495
Nb2 -0.00478 -0.00100 -0.00003
Nb3 0.00121 -0.00019 0.00126
Nb4 -0.00666 -0.00026 0.00129
Nb5 0.01416 -0.01062 0.00952
Nb6 0.02000 0.01457 0.01722
Nb7 -0.00523 0.00295 -0.00168
Nb8 0.00071 0.00046 -0.00061
Nb9 0.01457 0.01090 -0.01191
Nb10 -0.00558 0.00073 0.00035
Nb11 0.02277 0.01621 -0.01527
Nb12 0.00490 0.00148 -0.00104
Nb13 0.00031 -0.00132 0.00020
Nb14 0.00451 0.00013 0.00153
Nb15 0.01552 0.01241 0.01143
Nb16 0.02392 -0.01653 0.01661
Nb17 -0.00362 -0.00290 -0.00249
Nb18 0.00077 0.00089 -0.00090
Nb19 0.01436 -0.01282 -0.01337
Nb20 -0.18836 -0.00084 0.00041
Pt1 -0.00098 0.00018 0.00085
Pt2 0.00116 0.00173 0.00233
Pt3 0.00364 -0.00345 -0.00242
Pt4 0.00147 0.00022 -0.00284
Pt5 -0.00121 0.00006 0.00056
Pt6 -0.00044 0.00209 0.00227
Pt7 -0.00065 0.00000 -0.00035
Pt8 -0.00001 -0.00142 0.00227
Pt9 0.04617 0.00368 -0.00131
Pt10 0.00041 -0.00040 -0.00137
Pt11 -0.00081 -0.00055 0.00014
Pt12 0.00344 -0.00178 0.00229

Nb20 moved by -0.01500 0.00000 0.00000
Sr1 -0.00088 -0.00022 0.00072
Sr2 0.00073 -0.00019 0.00066
Sr3 0.00043 0.00036 -0.00060
Sr4 -0.00059 0.00016 -0.00069
Nb1 -0.02001 0.01487 0.01708
Nb2 0.00372 -0.00102 0.00008
Nb3 -0.00077 0.00026 -0.00098
Nb4 0.00772 -0.00035 0.00146
Nb5 -0.01463 0.01064 -0.01161
Nb6 -0.02430 -0.01465 -0.01479
Nb7 0.00663 0.00296 -0.00187
Nb8 -0.00104 -0.00004 0.00148
Nb9 -0.01420 -0.01040 0.00928
Nb10 0.00549 0.00076 0.00044
Nb11 -0.02434 -0.01669 0.01690
Nb12 -0.00424 0.00130 -0.00101
Nb13 -0.00098 0.00087 -0.00125
Nb14 -0.00377 0.00013 0.00157
Nb15 -0.01432 -0.01269 -0.01277
Nb16 -0.02296 0.01634 -0.01549
Nb17 0.00255 -0.00298 -0.00230
Nb18 -0.00052 -0.00112 0.00075
Nb19 -0.01552 0.01232 0.01063
Nb20 0.18838 -0.00086 0.00036
Pt1 -0.00147 -0.00017 -0.00243
Pt2 -0.00046 0.00158 0.00214
Pt3 -0.00392 -0.00346 -0.00237
Pt4 0.00111 0.00067 0.00033
Pt5 0.00086 0.00017 0.00074
Pt6 0.00042 0.00211 0.00224
Pt7 -0.00036 0.00091 -0.00126
Pt8 -0.00008 -0.00150 0.00208
Pt9 -0.04663 0.00361 -0.00127
Pt10 0.00070 -0.00140 -0.00051
Pt11 0.00034 -0.00052 0.00016
Pt12 -0.00310 -0.00179 0.00212

Nb20 moved by 0.00000 0.01500 0.00000
Sr1 -0.00061 0.00021 0.00098
Sr2 0.00054 0.00000 0.00063
Sr3 0.00087 -0.00011 -0.00064
Sr4 -0.00084 -0.00039 -0.00102
Nb1 -0.00755 0.02494 0.01564
Nb2 -0.00057 -0.00897 0.00052
Nb3 0.00142 0.00018 -0.00279
Nb4 0.00058 -0.00340 0.00280
Nb5 -0.01095 0.02119 -0.00859
Nb6 0.00741 0.02469 0.01548
Nb7 0.00068 0.00690 -0.00162
Nb8 -0.00131 0.00028 -0.00245
Nb9 0.01082 0.02150 -0.00886
Nb10 -0.00002 0.04999 0.00140
Nb11 0.00769 0.02548 -0.01497
Nb12 0.00034 -0.01105 -0.00037
Nb13 0.00022 -0.00019 -0.00133
Nb14 0.00036 -0.00705 0.00334
Nb15 0.00731 0.01755 0.01011
Nb16 -0.00789 0.02557 -0.01496
Nb17 -0.00055 -0.00340 -0.00346
Nb18 -0.00049 0.00000 -0.00088
Nb19 -0.00733 0.01754 0.00943
Nb20 0.00002 -0.20678 -0.00027
Pt1 -0.00041 -0.00010 -0.00157
Pt2 0.00035 0.00283 0.00210
Pt3 -0.00012 0.00146 -0.00445
Pt4 0.00041 0.00025 -0.00192
Pt5 -0.00022 0.00025 0.00162
Pt6 0.00002 0.00437 0.00385
Pt7 -0.00153 0.00013 -0.00073
Pt8 -0.00003 -0.00265 0.00181
Pt9 -0.00020 0.00444 -0.00163
Pt10 0.00163 -0.00128 -0.00086
Pt11 -0.00021 -0.00220 0.00043
Pt12 0.00017 -0.00218 0.00325

Nb20 moved by 0.00000 -0.01500 0.00000
Sr1 -0.00016 -0.00061 0.00070
Sr2 0.00012 -0.00039 0.00035
Sr3 0.00056 0.00091 -0.00038
Sr4 -0.00055 0.00052 -0.00061
Nb1 0.01186 -0.02430 -0.01356
Nb2 -0.00049 0.00691 -0.00050
Nb3 -0.00096 -0.00010 0.00308
Nb4 0.00048 0.00275 -0.00031
Nb5 0.01075 -0.02091 0.00656
Nb6 -0.01197 -0.02433 -0.01309
Nb7 0.00072 -0.00102 -0.00187
Nb8 0.00096 0.00013 0.00334
Nb9 -0.01072 -0.02072 0.00628
Nb10 -0.00007 -0.04863 -0.00040
Nb11 -0.00880 -0.02629 0.01644
Nb12 0.00032 0.01379 -0.00178
Nb13 -0.00085 -0.00025 0.00029
Nb14 0.00037 0.00728 -0.00023
Nb15 -0.00591 -0.01792 -0.01126
Nb16 0.00840 -0.02609 0.01592
Nb17 -0.00052 -0.00246 -0.00131
Nb18 0.00071 -0.00023 0.00073
Nb19 0.00596 -0.01813 -0.01198
Nb20 0.00000 0.20507 0.00110
Pt1 -0.00200 0.00009 0.00005
Pt2 0.00034 0.00052 0.00241
Pt3 -0.00015 -0.00853 -0.00039
Pt4 0.00214 0.00063 -0.00054
Pt5 -0.00013 -0.00002 -0.00036
Pt6 -0.00004 -0.00028 0.00066
Pt7 0.00054 0.00080 -0.00084
Pt8 -0.00005 -0.00028 0.00253
Pt9 -0.00025 0.00297 -0.00102
Pt10 -0.00054 -0.00050 -0.00099
Pt11 -0.00026 0.00114 -0.00014
Pt12 0.00018 -0.00154 0.00113

Nb20 moved by 0.00152 0.00159 0.01484
Sr1 -0.00050 -0.00023 0.00062
Sr2 0.00045 -0.00026 0.00037
Sr3 0.00079 0.00029 -0.00094
Sr4 -0.00071 0.00006 -0.00088
Nb1 -0.00655 0.01505 0.02493
Nb2 -0.00080 -0.00371 -0.00824
Nb3 -0.00053 0.00095 0.00309
Nb4 -0.00023 -0.00064 -0.00261
Nb5 0.00916 -0.01022 0.01123
Nb6 0.01100 0.01785 0.02833
Nb7 -0.00003 0.00367 0.00054
Nb8 0.00081 0.00118 0.00306
Nb9 -0.00635 -0.00785 0.00894
Nb10 -0.00066 0.00495 -0.00553
Nb11 -0.00674 -0.00788 0.02152
Nb12 0.00088 -0.00096 0.00323
Nb13 -0.00141 -0.00075 0.00061
Nb14 0.00071 0.00079 0.00596
Nb15 0.00917 0.01235 0.01393
Nb16 0.01128 -0.01102 0.02473
Nb17 -0.00093 -0.00319 0.01721
Nb18 0.00144 -0.00046 0.00106
Nb19 -0.00609 0.00975 0.01076
Nb20 -0.01913 -0.02311 -0.19762
Pt1 -0.00142 0.00031 0.00089
Pt2 0.00038 0.00148 0.00408
Pt3 0.00022 -0.00159 -0.00440
Pt4 0.00155 0.00058 0.00023
Pt5 -0.00025 -0.00006 0.00060
Pt6 -0.00010 0.00417 0.00368
Pt7 -0.00027 0.00017 0.00030
Pt8 -0.00002 -0.00157 0.00168
Pt9 0.00451 0.00340 0.00358
Pt10 0.00024 -0.00102 0.00025
Pt11 -0.00033 -0.00113 -0.00206
Pt12 0.00050 -0.00139 0.02689

Nb20 moved by -0.00152 -0.00159 -0.01484
Sr1 -0.00026 -0.00016 0.00109
Sr2 0.00020 -0.00011 0.00064
Sr3 0.00064 0.00051 -0.00006
Sr4 -0.00067 0.00006 -0.00073
Nb1 0.01089 -0.01471 -0.02219
Nb2 -0.00025 0.00165 0.00816
Nb3 0.00100 -0.00091 -0.00281
Nb4 0.00130 -0.00002 0.00537
Nb5 -0.00947 0.01032 -0.01338
Nb6 -0.01541 -0.01763 -0.02510
Nb7 0.00142 0.00224 -0.00401
Nb8 -0.00119 -0.00080 -0.00216
Nb9 0.00648 0.00840 -0.01155
Nb10 0.00056 -0.00372 0.00626
Nb11 0.00576 0.00753 -0.01978
Nb12 -0.00016 0.00377 -0.00529
Nb13 0.00075 0.00031 -0.00158
Nb14 -0.00002 -0.00054 -0.00285
Nb15 -0.00801 -0.01250 -0.01549
Nb16 -0.01073 0.01087 -0.02335
Nb17 -0.00018 -0.00271 -0.02061
Nb18 -0.00120 0.00022 -0.00116
Nb19 0.00483 -0.01006 -0.01364
Nb20 0.01908 0.02184 0.19794
Pt1 -0.00104 -0.00034 -0.00253
Pt2 0.00032 0.00186 0.00027
Pt3 -0.00049 -0.00564 -0.00052
Pt4 0.00105 0.00028 -0.00284
Pt5 -0.00010 0.00027 0.00066
Pt6 0.00011 -0.00018 0.00089
Pt7 -0.00077 0.00076 -0.00198
Pt8 -0.00007 -0.00136 0.00272
Pt9 -0.00497 0.00364 -0.00621
Pt10 0.00090 -0.00077 -0.00222
Pt11 -0.00014 0.00006 0.00234
Pt12 -0.00016 -0.00245 -0.02430

Pt1 moved by 0.01500 0.00000 0.00000
Sr1 0.00329 -0.00360 -0.00441
Sr2 0.00396 0.00375 0.00580
Sr3 0.00473 0.00422 -0.00612
Sr4 0.00325 -0.00428 0.00472
Nb1 0.00085 -0.00009 -0.00091
Nb2 0.01719 -0.01677 0.01515
Nb3 -0.00004 -0.00020 0.00058
Nb4 0.00094 -0.00057 0.00104
Nb5 -0.00043 -0.00017 -0.00093
Nb6 -0.00008 -0.00029 -0.00051
Nb7 0.02098 0.02271 -0.01666
Nb8 -0.00002 0.00057 0.00056
Nb9 -0.00010 0.00011 -0.00146
Nb10 0.00019 -0.00012 0.00011
Nb11 -0.00443 0.00007 0.00059
Nb12 0.01825 0.01709 0.01442
Nb13 -0.00015 -0.00005 0.00029
Nb14 0.00082 0.00039 0.00148
Nb15 0.00082 0.00012 -0.00021
Nb16 0.00334 0.00015 -0.00017
Nb17 0.01993 -0.02280 -0.01780
Nb18 -0.00061 -0.00042 0.00004
Nb19 -0.00080 0.00000 -0.00081
Nb20 0.00026 0.00005 0.00024
Pt1 -0.08648 0.00008 0.00134
Pt2 -0.00061 0.00169 0.00187
Pt3 -0.00012 -0.00365 -0.00188
Pt4 0.00267 0.00050 -0.00075
Pt5 0.00163 0.00006 0.00066
Pt6 0.00005 0.00204 0.00229
Pt7 -0.00865 0.00043 -0.00137
Pt8 -0.00160 -0.00151 0.00205
Pt9 -0.00019 0.00368 -0.00082
Pt10 0.00052 -0.00088 -0.00058
Pt11 0.00030 -0.00049 0.00018
Pt12 0.00034 -0.00181 0.00202

Pt1 moved by -0.01500 0.00000 0.00000
Sr1 -0.00419 0.00334 0.00615
Sr2 -0.00315 -0.00398 -0.00472
Sr3 -0.00343 -0.00355 0.00517
Sr4 -0.00450 0.00426 -0.00626
Nb1 0.00393 -0.00019 0.00285
Nb2 -0.01888 0.01539 -0.01530
Nb3 0.00047 0.00032 -0.00026
Nb4 0.00010 -0.00010 0.00131
Nb5 0.00051 -0.00014 -0.00065
Nb6 -0.00487 -0.00026 0.00231
Nb7 -0.01893 -0.01604 0.01260
Nb8 -0.00032 -0.00010 0.00035
Nb9 -0.00013 0.00008 -0.00062
Nb10 -0.00026 0.00153 0.00062
Nb11 0.00376 -0.00001 0.00046
Nb12 -0.01821 -0.01494 -0.01711
Nb13 -0.00047 -0.00042 -0.00118
Nb14 -0.00010 -0.00014 0.00165
Nb15 0.00095 0.00007 -0.00071
Nb16 -0.00321 0.00019 0.00082
Nb17 -0.02036 0.01617 0.01263
Nb18 0.00081 0.00016 -0.00001
Nb19 -0.00091 -0.00004 -0.00155
Nb20 -0.00023 -0.00155 0.00085
Pt1 0.08406 -0.00007 -0.00084
Pt2 0.00132 0.00163 0.00256
Pt3 -0.00016 -0.00342 -0.00291
Pt4 -0.00026 0.00037 -0.00191
Pt5 -0.00197 0.00016 0.00064
Pt6 -0.00006 0.00206 0.00221
Pt7 0.00765 0.00048 -0.00039
Pt8 0.00152 -0.00145 0.00221
Pt9 -0.00027 0.00347 -0.00185
Pt10 0.00058 -0.00093 -0.00134
Pt11 -0.00078 -0.00057 0.00008
Pt12 0.00001 -0.00178 0.00214

Pt1 moved by 0.00000 0.01500 0.00000
Sr1 -0.00454 0.00358 0.00614
Sr2 0.00441 0.00325 0.00562
Sr3 0.00482 0.00436 -0.00577
Sr4 -0.00472 0.00369 -0.00588
Nb1 0.00239 -0.00286 0.00089
Nb2 -0.01989 0.01811 -0.01860
Nb3 0.00000 -0.00001 0.00037
Nb4 0.00009 -0.00003 0.00069
Nb5 0.00003 0.00077 -0.00090
Nb6 -0.00253 -0.00067 0.00094
Nb7 0.02124 0.02422 -0.01968
Nb8 0.00005 0.00016 0.00063
Nb9 -0.00011 -0.00043 -0.00106
Nb10 -0.00014 0.00051 0.00020
Nb11 -0.00038 -0.00100 0.00055
Nb12 0.01902 0.01971 0.01724
Nb13 0.00008 0.00001 -0.00067
Nb14 0.00083 0.00051 0.00224
Nb15 0.00076 0.00008 -0.00062
Nb16 0.00002 0.00241 0.00031
Nb17 -0.02040 0.01744 0.01522
Nb18 -0.00025 -0.00009 -0.00015
Nb19 -0.00076 -0.00009 -0.00136
Nb20 0.00020 -0.00086 0.00085
Pt1 -0.00123 -0.07619 -0.00019
Pt2 0.00033 0.00226 0.00226
Pt3 0.00020 -0.00401 -0.00215
Pt4 0.00119 -0.01195 -0.00135
Pt5 -0.00013 0.00229 0.00045
Pt6 0.00038 0.00182 0.00189
Pt7 -0.00054 -0.00145 -0.00082
Pt8 -0.00002 -0.00354 0.00247
Pt9 -0.00052 0.00314 -0.00149
Pt10 0.00066 -0.00188 -0.00093
Pt11 -0.00027 -0.00146 0.00008
Pt12 -0.00025 -0.00180 0.00258

Pt1 moved by 0.00000 -0.01500 0.00000
Sr1 0.00363 -0.00381 -0.00435
Sr2 -0.00361 -0.00348 -0.00454
Sr3 -0.00354 -0.00372 0.00487
Sr4 0.00347 -0.00371 0.00436
Nb1 0.00235 0.00258 0.00110
Nb2 0.01822 -0.01941 0.01835
Nb3 0.00044 0.00014 -0.00008
Nb4 0.00095 -0.00064 0.00168
Nb5 0.00005 -0.00108 -0.00068
Nb6 -0.00251 0.00012 0.00100
Nb7 -0.01909 -0.01758 0.01548
Nb8 -0.00038 0.00031 0.00026
Nb9 -0.00007 0.00062 -0.00103
Nb10 0.00009 0.00092 0.00050
Nb11 -0.00032 0.00107 0.00060
Nb12 -0.01893 -0.01765 -0.02001
Nb13 -0.00069 -0.00049 -0.00022
Nb14 -0.00011 -0.00026 0.00092
Nb15 0.00099 0.00010 -0.00035
Nb16 0.00012 -0.00207 0.00027
Nb17 0.02004 -0.02404 -0.02051
Nb18 0.00046 -0.00018 0.00014
Nb19 -0.00097 0.00005 -0.00101
Nb20 -0.00015 -0.00067 0.00021
Pt1 -0.00138 0.07625 0.00076
Pt2 0.00036 0.00108 0.00214
Pt3 -0.00050 -0.00299 -0.00263
Pt4 0.00137 0.01284 -0.00128
Pt5 -0.00022 -0.00208 0.00086
Pt6 -0.00039 0.00228 0.00262
Pt7 -0.00050 0.00230 -0.00083
Pt8 -0.00006 0.00056 0.00179
Pt9 0.00005 0.00394 -0.00117
Pt10 0.00043 0.00007 -0.00098
Pt11 -0.00021 0.00041 0.00020
Pt12 0.00060 -0.00179 0.00159

Pt1 moved by 0.00152 0.00159 0.01484
Sr1 -0.00282 0.00155 0.00440
Sr2 0.00305 0.00208 0.00493
Sr3 -0.00145 -0.00097 0.00224
Sr4 0.00175 -0.00194 0.00283
Nb1 0.00368 -0.00043 0.03040
Nb2 0.01692 -0.01947 0.01594
Nb3 0.00046 0.00035 -0.00008
Nb4 0.00039 -0.00047 0.00105
Nb5 -0.00116 -0.00019 -0.00281
Nb6 -0.00123 -0.00036 -0.00031
Nb7 -0.01394 -0.01327 0.01179
Nb8 -0.00036 0.00056 0.00028
Nb9 0.00031 -0.00006 -0.00208
Nb10 0.00147 0.00139 0.00162
Nb11 -0.00224 0.00006 -0.00176
Nb12 0.02211 0.02384 0.01936
Nb13 0.00080 -0.00080 -0.00056
Nb14 0.00025 0.00036 0.00142
Nb15 0.00053 0.00030 -0.00159
Nb16 -0.00096 0.00050 0.00355
Nb17 -0.01992 0.01804 0.01523
Nb18 -0.00067 -0.00073 -0.00065
Nb19 -0.00029 0.00018 -0.00165
Nb20 0.00166 -0.00148 0.00217
Pt1 -0.00856 -0.00830 -0.11488
Pt2 0.00033 0.00179 0.00278
Pt3 0.00027 -0.00335 -0.00071
Pt4 0.00080 -0.00081 -0.00978
Pt5 -0.00003 0.00046 0.00235
Pt6 -0.00017 0.00152 0.00265
Pt7 -0.00036 0.00023 -0.00592
Pt8 -0.00014 -0.00052 0.01145
Pt9 0.00015 0.00311 0.00057
Pt10 -0.00025 -0.00106 0.00283
Pt11 -0.00026 -0.00062 0.00035
Pt12 -0.00011 -0.00150 0.00260

Pt1 moved by -0.00152 -0.00159 -0.01484
Sr1 0.00182 -0.00171 -0.00258
Sr2 -0.00211 -0.00217 -0.00373
Sr3 0.00270 0.00158 -0.00317
Sr4 -0.00292 0.00184 -0.00431
Nb1 0.00112 0.00020 -0.03033
Nb2 -0.01875 0.01830 -0.01604
Nb3 -0.00001 -0.00022 0.00035
Nb4 0.00067 -0.00021 0.00130
Nb5 0.00129 -0.00012 0.00136
Nb6 -0.00383 -0.00018 0.00223
Nb7 0.01582 0.01967 -0.01564
Nb8 0.00001 -0.00008 0.00063
Nb9 -0.00048 0.00024 -0.00008
Nb10 -0.00160 0.00001 -0.00093
Nb11 0.00163 0.00000 0.00282
Nb12 -0.02256 -0.02225 -0.02231
Nb13 -0.00141 0.00030 -0.00035
Nb14 0.00049 -0.00011 0.00167
Nb15 0.00123 -0.00012 0.00062
Nb16 0.00118 -0.00019 -0.00284
Nb17 0.01962 -0.02469 -0.02040
Nb18 0.00085 0.00044 0.00063
Nb19 -0.00152 -0.00022 -0.00060
Nb20 -0.00168 -0.00002 -0.00110
Pt1 0.00659 0.00877 0.11698
Pt2 0.00037 0.00155 0.00162
Pt3 -0.00055 -0.00366 -0.00409
Pt4 0.00178 0.00172 0.00702
Pt5 -0.00032 -0.00023 -0.00102
Pt6 0.00016 0.00261 0.00189
Pt7 -0.00065 0.00067 0.00409
Pt8 0.00005 -0.00242 -0.00713
Pt9 -0.00061 0.00400 -0.00325
Pt10 0.00137 -0.00074 -0.00478
Pt11 -0.00021 -0.00046 -0.00011
Pt12 0.00048 -0.00212 0.00160

Pt2 moved by 0.01500 0.00000 0.00000
Sr1 0.00504 0.00543 0.00877
Sr2 0.00581 -0.00588 -0.00756
Sr3 0.00420 -0.00340 0.00431
Sr4 0.00292 0.00393 -0.00570
Nb1 0.00232 -0.00022 0.00134
Nb2 -0.00017 -0.00125 0.00048
Nb3 0.02122 -0.01742 0.01351
Nb4 -0.00251 -0.00032 0.00113
Nb5 -0.00152 0.00056 0.00121
Nb6 -0.00246 -0.00015 0.00038
Nb7 0.00069 0.00317 -0.00202
Nb8 0.02037 0.01719 -0.01257
Nb9 -0.00153 -0.00062 -0.00304
Nb10 0.00000 0.00069 0.00039
Nb11 -0.00020 0.00030 0.00105
Nb12 0.00037 0.00170 -0.00087
Nb13 0.01236 0.01761 0.00856
Nb14 -0.00084 0.00013 0.00164
Nb15 -0.00010 0.00030 -0.00181
Nb16 0.00016 -0.00011 -0.00010
Nb17 -0.00037 -0.00326 -0.00257
Nb18 0.01240 -0.01724 -0.00878
Nb19 -0.00201 -0.00018 -0.00001
Nb20 0.00082 -0.00074 0.00049
Pt1 -0.00219 -0.00002 -0.00076
Pt2 -0.07392 0.00158 0.00137
Pt3 -0.00052 -0.00354 -0.00234
Pt4 0.00237 0.00047 -0.00135
Pt5 0.00456 0.00005 0.00064
Pt6 -0.00391 0.00198 0.00235
Pt7 -0.00209 0.00045 -0.00065
Pt8 -0.00723 -0.00154 0.00229
Pt9 -0.00001 0.00360 -0.00131
Pt10 0.00096 -0.00091 -0.00094
Pt11 0.00055 -0.00056 0.00017
Pt12 0.00443 -0.00180 0.00231

Pt2 moved by -0.01500 0.00000 0.00000
Sr1 -0.00587 -0.00602 -0.00719
Sr2 -0.00508 0.00531 0.00846
Sr3 -0.00283 0.00435 -0.00536
Sr4 -0.00425 -0.00365 0.00406
Nb1 0.00240 -0.00007 0.00033
Nb2 -0.00091 -0.00077 -0.00011
Nb3 -0.02034 0.01691 -0.01298
Nb4 0.00358 -0.00037 0.00105
Nb5 0.00152 -0.00087 -0.00279
Nb6 -0.00251 -0.00040 0.00161
Nb7 0.00073 0.00270 -0.00156
Nb8 -0.02115 -0.01737 0.01371
Nb9 0.00142 0.00080 0.00091
Nb10 -0.00009 0.00066 0.00035
Nb11 -0.00050 -0.00022 0.00012
Nb12 0.00027 0.00109 -0.00127
Nb13 -0.01261 -0.01735 -0.00929
Nb14 0.00158 0.00027 0.00181
Nb15 0.00187 -0.00010 0.00080
Nb16 -0.00005 0.00047 0.00075
Nb17 -0.00069 -0.00261 -0.00218
Nb18 -0.01257 0.01773 0.00896
Nb19 0.00027 0.00017 -0.00239
Nb20 -0.00080 -0.00075 0.00060
Pt1 -0.00026 0.00001 -0.00091
Pt2 0.07466 0.00200 0.00189
Pt3 0.00024 -0.00353 -0.00240
Pt4 0.00021 0.00039 -0.00123
Pt5 -0.00492 0.00010 0.00063
Pt6 0.00389 0.00190 0.00218
Pt7 0.00107 0.00047 -0.00090
Pt8 0.00713 -0.00171 0.00240
Pt9 -0.00044 0.00358 -0.00127
Pt10 0.00016 -0.00088 -0.00096
Pt11 -0.00102 -0.00050 0.00022
Pt12 -0.00408 -0.00175 0.00196

Pt2 moved by 0.00000 0.01500 0.00000
Sr1 0.00442 0.00501 0.00652
Sr2 -0.00451 0.00494 0.00619
Sr3 -0.00388 0.00419 -0.00714
Sr4 0.00392 0.00400 -0.00743
Nb1 0.00232 0.00002 0.00049
Nb2 -0.00064 -0.00118 0.00036
Nb3 -0.01680 0.01381 -0.00933
Nb4 0.00052 -0.00578 0.00531
Nb5 0.00020 -0.00052 -0.00246
Nb6 -0.00237 -0.00004 0.00074
Nb7 0.00088 0.00317 -0.00139
Nb8 0.01702 0.01428 -0.00898
Nb9 -0.00035 -0.00009 -0.00280
Nb10 -0.00015 -0.00047 0.00056
Nb11 -0.00021 0.00002 0.00061
Nb12 0.00027 0.00135 -0.00113
Nb13 0.02074 0.01677 0.01486
Nb14 0.00035 0.00030 0.00123
Nb15 0.00014 -0.00078 -0.00117
Nb16 -0.00002 0.00005 0.00066
Nb17 -0.00063 -0.00289 -0.00245
Nb18 -0.02089 0.01696 0.01526
Nb19 -0.00015 -0.00086 -0.00196
Nb20 0.00008 0.00042 0.00023
Pt1 -0.00120 0.00059 -0.00072
Pt2 0.00014 -0.07696 -0.00528
Pt3 -0.00007 -0.00299 -0.00216
Pt4 0.00131 0.00258 -0.00111
Pt5 -0.00018 -0.00805 0.00123
Pt6 0.00000 0.00632 0.00353
Pt7 -0.00059 -0.00169 -0.00171
Pt8 0.00005 0.00386 0.00093
Pt9 -0.00026 0.00415 -0.00161
Pt10 0.00069 -0.00203 -0.00055
Pt11 -0.00033 -0.00038 -0.00113
Pt12 0.00020 0.00192 0.00182

Pt2 moved by 0.00000 -0.01500 0.00000
Sr1 -0.00537 -0.00554 -0.00494
Sr2 0.00535 -0.00545 -0.00530
Sr3 0.00511 -0.00318 0.00600
Sr4 -0.00511 -0.00368 0.00569
Nb1 0.00239 -0.00031 0.00115
Nb2 -0.00043 -0.00086 0.00000
Nb3 0.01788 -0.01408 0.00988
Nb4 0.00055 0.00512 -0.00321
Nb5 -0.00014 0.00016 0.00096
Nb6 -0.00260 -0.00052 0.00121
Nb7 0.00053 0.00269 -0.00221
Nb8 -0.01801 -0.01422 0.01014
Nb9 0.00020 0.00022 0.00075
Nb10 0.00006 0.00183 0.00018
Nb11 -0.00050 0.00005 0.00054
Nb12 0.00039 0.00147 -0.00099
Nb13 -0.02067 -0.01655 -0.01531
Nb14 0.00038 -0.00001 0.00202
Nb15 0.00160 0.00099 0.00023
Nb16 0.00012 0.00029 -0.00006
Nb17 -0.00043 -0.00296 -0.00229
Nb18 0.02041 -0.01652 -0.01482
Nb19 -0.00156 0.00085 -0.00037
Nb20 -0.00006 -0.00190 0.00088
Pt1 -0.00125 -0.00060 -0.00083
Pt2 0.00056 0.08082 0.00815
Pt3 -0.00021 -0.00408 -0.00260
Pt4 0.00128 -0.00168 -0.00143
Pt5 -0.00017 0.00806 0.00025
Pt6 -0.00001 -0.00241 0.00092
Pt7 -0.00042 0.00259 0.00025
Pt8 -0.00013 -0.00788 0.00364
Pt9 -0.00020 0.00299 -0.00099
Pt10 0.00043 0.00024 -0.00139
Pt11 -0.00014 -0.00066 0.00153
Pt12 0.00015 -0.00529 0.00241

Pt2 moved by 0.00152 0.00159 0.01484
Sr1 0.00473 0.00414 0.00702
Sr2 -0.00383 0.00315 0.00507
Sr3 0.00255 -0.00096 0.00192
Sr4 -0.00190 -0.00061 0.00045
Nb1 0.00253 -0.00041 0.00142
Nb2 -0.00018 -0.00067 -0.00145
Nb3 0.01745 -0.02054 0.01486
Nb4 0.00007 -0.00002 0.04513
Nb5 -0.00034 0.00038 0.00224
Nb6 -0.00281 -0.00056 0.00150
Nb7 0.00020 0.00338 -0.00223
Nb8 -0.01312 -0.01682 0.01240
Nb9 0.00022 0.00053 0.00139
Nb10 0.00008 0.00071 -0.00006
Nb11 -0.00105 0.00078 0.00132
Nb12 0.00065 0.00060 -0.00141
Nb13 0.01949 0.02416 0.01433
Nb14 0.00025 0.00027 0.00039
Nb15 0.00040 -0.00070 -0.00015
Nb16 0.00037 0.00081 0.00065
Nb17 -0.00101 -0.00327 -0.00319
Nb18 -0.01702 0.02044 0.01282
Nb19 -0.00042 -0.00089 -0.00059
Nb20 0.00020 -0.00077 0.00246
Pt1 -0.00166 0.00012 -0.00016
Pt2 -0.00758 -0.01356 -0.11768
Pt3 -0.00013 -0.00348 -0.00376
Pt4 0.00173 0.00064 0.00162
Pt5 0.00030 0.00112 -0.00498
Pt6 -0.00041 -0.00046 -0.00044
Pt7 -0.00008 0.00001 0.00785
Pt8 -0.00079 0.00064 -0.00318
Pt9 -0.00023 0.00290 -0.00174
Pt10 0.00085 -0.00096 -0.00060
Pt11 -0.00014 -0.00006 0.00234
Pt12 0.00064 -0.00004 0.00447

Pt2 moved by -0.00152 -0.00159 -0.01484
Sr1 -0.00586 -0.00491 -0.00559
Sr2 0.00476 -0.00382 -0.00424
Sr3 -0.00131 0.00200 -0.00303
Sr4 0.00065 0.00093 -0.00211
Nb1 0.00220 0.00013 0.00024
Nb2 -0.00090 -0.00138 0.00178
Nb3 -0.01620 0.01984 -0.01422
Nb4 0.00091 -0.00059 -0.04047
Nb5 0.00032 -0.00063 -0.00388
Nb6 -0.00217 0.00002 0.00045
Nb7 0.00122 0.00245 -0.00136
Nb8 0.01221 0.01671 -0.01135
Nb9 -0.00031 -0.00028 -0.00356
Nb10 -0.00016 0.00065 0.00085
Nb11 0.00034 -0.00071 -0.00013
Nb12 -0.00001 0.00220 -0.00076
Nb13 -0.01930 -0.02361 -0.01480
Nb14 0.00046 0.00008 0.00292
Nb15 0.00132 0.00084 -0.00088
Nb16 -0.00026 -0.00047 -0.00005
Nb17 -0.00004 -0.00255 -0.00154
Nb18 0.01665 -0.01995 -0.01257
Nb19 -0.00127 0.00080 -0.00181
Nb20 -0.00016 -0.00071 -0.00128
Pt1 -0.00079 -0.00012 -0.00142
Pt2 0.00807 0.01648 0.11897
Pt3 -0.00016 -0.00361 -0.00096
Pt4 0.00086 0.00024 -0.00418
Pt5 -0.00064 -0.00093 0.00623
Pt6 0.00038 0.00454 0.00488
Pt7 -0.00093 0.00092 -0.00937
Pt8 0.00066 -0.00343 0.00780
Pt9 -0.00022 0.00423 -0.00085
Pt10 0.00026 -0.00084 -0.00129
Pt11 -0.00033 -0.00100 -0.00192
Pt12 -0.00027 -0.00352 -0.00049

Pt3 moved by 0.01500 0.00000 0.00000
Sr1 -0.00074 -0.00029 0.00082
Sr2 0.00048 -0.00010 0.00054
Sr3 0.00061 0.00050 -0.00044
Sr4 -0.00087 -0.00002 -0.00083
Nb1 0.02680 -0.02122 0.02592
Nb2 0.00229 -0.00099 0.00025
Nb3 -0.00122 -0.00103 -0.00246
Nb4 0.00310 -0.00035 0.00118
Nb5 0.01488 -0.01345 -0.01835
Nb6 0.02122 0.02011 -0.02321
Nb7 0.00259 0.00290 -0.00188
Nb8 -0.00168 0.00129 0.00307
Nb9 0.01434 0.01296 0.01598
Nb10 0.04660 0.00076 0.00043
Nb11 0.00810 0.00612 0.00862
Nb12 -0.00725 0.00137 -0.00105
Nb13 -0.00136 0.00037 0.00027
Nb14 0.00308 0.00018 0.00156
Nb15 0.00631 0.01008 -0.00611
Nb16 0.00785 -0.00562 -0.00734
Nb17 -0.00269 -0.00290 -0.00246
Nb18 -0.00114 -0.00074 -0.00066
Nb19 0.00415 -0.00980 0.00416
Nb20 0.00379 -0.00075 0.00054
Pt1 -0.00121 0.00034 -0.00039
Pt2 -0.00003 0.00173 0.00223
Pt3 -0.14300 -0.00278 -0.00282
Pt4 0.00129 0.00006 -0.00162
Pt5 0.00016 0.00006 0.00062
Pt6 -0.00201 0.00204 0.00222
Pt7 -0.00005 -0.00004 -0.00020
Pt8 0.00009 -0.00151 0.00209
Pt9 -0.00557 0.00333 -0.00132
Pt10 0.00098 -0.00036 -0.00160
Pt11 -0.00096 -0.00051 0.00023
Pt12 0.00107 -0.00172 0.00204

Pt3 moved by -0.01500 0.00000 0.00000
Sr1 -0.00003 -0.00011 0.00087
Sr2 0.00019 -0.00029 0.00047
Sr3 0.00081 0.00031 -0.00056
Sr4 -0.00051 0.00015 -0.00077
Nb1 -0.02138 0.02025 -0.02344
Nb2 -0.00335 -0.00099 0.00017
Nb3 0.00170 0.00117 0.00278
Nb4 -0.00204 -0.00031 0.00117
Nb5 -0.01445 0.01277 0.01627
Nb6 -0.02689 -0.02134 0.02600
Nb7 -0.00119 0.00299 -0.00179
Nb8 0.00132 -0.00081 -0.00214
Nb9 -0.01489 -0.01315 -0.01860
Nb10 -0.04669 0.00088 0.00046
Nb11 -0.00812 -0.00580 -0.00714
Nb12 0.00791 0.00139 -0.00111
Nb13 0.00073 -0.00083 -0.00119
Nb14 -0.00235 0.00008 0.00161
Nb15 -0.00409 -0.00965 0.00485
Nb16 -0.00844 0.00622 0.00831
Nb17 0.00162 -0.00294 -0.00236
Nb18 0.00136 0.00049 0.00064
Nb19 -0.00633 0.01001 -0.00682
Nb20 -0.00377 -0.00078 0.00060
Pt1 -0.00124 -0.00036 -0.00114
Pt2 0.00073 0.00160 0.00214
Pt3 0.14273 -0.00295 -0.00284
Pt4 0.00130 0.00081 -0.00086
Pt5 -0.00050 0.00014 0.00065
Pt6 0.00200 0.00200 0.00233
Pt7 -0.00098 0.00098 -0.00140
Pt8 -0.00018 -0.00144 0.00229
Pt9 0.00512 0.00332 -0.00132
Pt10 0.00016 -0.00143 -0.00029
Pt11 0.00048 -0.00055 0.00001
Pt12 -0.00072 -0.00181 0.00212

Pt3 moved by 0.00000 0.01500 0.00000
Sr1 -0.00049 -0.00061 0.00069
Sr2 0.00043 -0.00053 0.00067
Sr3 0.00068 0.00061 -0.00091
Sr4 -0.00066 0.00004 -0.00106
Nb1 -0.01235 0.01368 -0.02163
Nb2 -0.00065 -0.00194 -0.00090
Nb3 0.00109 0.00018 0.00276
Nb4 0.00055 0.00229 0.00193
Nb5 -0.00841 0.00001 0.00798
Nb6 0.01218 0.01360 -0.02136
Nb7 0.00082 0.00074 -0.00336
Nb8 -0.00103 0.00036 0.00305
Nb9 0.00826 0.00022 0.00767
Nb10 -0.00009 0.00151 0.00052
Nb11 0.01395 0.01415 0.01737
Nb12 0.00030 -0.00111 0.00073
Nb13 -0.00041 -0.00047 -0.00145
Nb14 0.00034 0.00081 0.00463
Nb15 0.01792 0.01053 -0.01862
Nb16 -0.01420 0.01430 0.01711
Nb17 -0.00052 -0.00578 -0.00631
Nb18 0.00018 -0.00034 -0.00105
Nb19 -0.01791 0.01041 -0.01937
Nb20 0.00002 0.00417 0.00207
Pt1 -0.00135 -0.00053 -0.00059
Pt2 0.00034 0.00219 0.00223
Pt3 -0.00005 -0.13532 0.01851
Pt4 0.00138 0.00001 -0.00114
Pt5 -0.00015 0.00060 0.00022
Pt6 0.00004 0.00678 0.00430
Pt7 -0.00131 0.00082 -0.00089
Pt8 -0.00006 -0.00094 0.00279
Pt9 -0.00018 0.05164 0.00206
Pt10 0.00140 -0.00044 -0.00118
Pt11 -0.00024 -0.00162 -0.00063
Pt12 0.00019 -0.00004 0.00316

Pt3 moved by 0.00000 -0.01500 0.00000
Sr1 -0.00027 0.00022 0.00101
Sr2 0.00022 0.00016 0.00035
Sr3 0.00073 0.00019 -0.00011
Sr4 -0.00070 0.00007 -0.00052
Nb1 0.01760 -0.01463 0.02372
Nb2 -0.00042 0.00009 0.00156
Nb3 -0.00050 -0.00009 -0.00244
Nb4 0.00051 -0.00282 0.00045
Nb5 0.00871 -0.00075 -0.00989
Nb6 -0.01768 -0.01483 0.02377
Nb7 0.00058 0.00518 -0.00018
Nb8 0.00055 0.00007 -0.00211
Nb9 -0.00868 -0.00046 -0.01012
Nb10 0.00000 -0.00003 0.00010
Nb11 -0.01389 -0.01375 -0.01542
Nb12 0.00036 0.00367 -0.00274
Nb13 -0.00020 0.00002 0.00050
Nb14 0.00039 -0.00068 -0.00146
Nb15 -0.01524 -0.01038 0.01665
Nb16 0.01354 -0.01363 -0.01566
Nb17 -0.00054 -0.00008 0.00159
Nb18 0.00001 0.00010 0.00100
Nb19 0.01526 -0.01048 0.01601
Nb20 0.00001 -0.00583 -0.00095
Pt1 -0.00112 0.00050 -0.00103
Pt2 0.00036 0.00110 0.00221
Pt3 -0.00022 0.13357 -0.02380
Pt4 0.00122 0.00084 -0.00143
Pt5 -0.00020 -0.00035 0.00103
Pt6 -0.00005 -0.00267 0.00022
Pt7 0.00035 0.00010 -0.00074
Pt8 -0.00002 -0.00198 0.00158
Pt9 -0.00028 -0.04804 -0.00440
Pt10 -0.00033 -0.00136 -0.00073
Pt11 -0.00023 0.00055 0.00090
Pt12 0.00016 -0.00361 0.00110

Pt3 moved by 0.00152 0.00159 0.01484
Sr1 -0.00045 -0.00016 0.00108
Sr2 0.00040 -0.00020 0.00013
Sr3 0.00051 0.00045 -0.00098
Sr4 -0.00054 0.00007 -0.00087
Nb1 0.02581 -0.01909 0.02638
Nb2 -0.00039 -0.00175 0.00323
Nb3 0.00110 -0.00062 0.00300
Nb4 0.00078 -0.00141 0.02424
Nb5 -0.01581 0.01190 0.01104
Nb6 -0.02088 -0.01492 0.02147
Nb7 0.00108 0.00338 -0.00022
Nb8 -0.00134 -0.00022 0.00381
Nb9 0.01857 0.01469 0.01419
Nb10 0.00470 0.00111 0.00524
Nb11 0.00934 0.01084 0.01442
Nb12 -0.00050 -0.00163 -0.00017
Nb13 -0.00107 0.00053 0.00131
Nb14 0.00061 -0.00038 0.00089
Nb15 -0.00288 -0.00938 0.00089
Nb16 -0.00793 0.00966 0.01244
Nb17 -0.00077 -0.00324 -0.00680
Nb18 0.00071 0.00052 0.00158
Nb19 0.00392 -0.01143 0.00136
Nb20 0.00037 -0.00215 -0.00107
Pt1 -0.00073 0.00021 0.00090
Pt2 0.00034 0.00194 0.00075
Pt3 -0.01471 0.00368 -0.14345
Pt4 0.00083 0.00061 0.00014
Pt5 -0.00018 0.00017 0.00056
Pt6 -0.00020 0.00620 0.00050
Pt7 0.00015 0.00072 0.00136
Pt8 -0.00003 -0.00119 0.00179
Pt9 -0.00079 0.00541 -0.00710
Pt10 0.00005 -0.00061 0.00069
Pt11 -0.00036 -0.00061 0.00054
Pt12 0.00031 -0.00309 0.00673

Pt3 moved by -0.00152 -0.00159 -0.01484
Sr1 -0.00032 -0.00022 0.00059
Sr2 0.00027 -0.00019 0.00088
Sr3 0.00091 0.00034 -0.00002
Sr4 -0.00084 0.00007 -0.00075
Nb1 -0.02022 0.01819 -0.02414
Nb2 -0.00068 -0.00023 -0.00155
Nb3 -0.00062 0.00080 -0.00268
Nb4 0.00029 0.00091 -0.02363
Nb5 0.01638 -0.01262 -0.01311
Nb6 0.01534 0.01401 -0.01919
Nb7 0.00034 0.00250 -0.00334
Nb8 0.00098 0.00073 -0.00289
Nb9 -0.01948 -0.01512 -0.01704
Nb10 -0.00479 0.00037 -0.00449
Nb11 -0.00942 -0.01030 -0.01261
Nb12 0.00113 0.00440 -0.00196
Nb13 0.00038 -0.00103 -0.00216
Nb14 0.00013 0.00059 0.00230
Nb15 0.00493 0.00973 -0.00219
Nb16 0.00754 -0.00898 -0.01129
Nb17 -0.00029 -0.00276 0.00214
Nb18 -0.00041 -0.00081 -0.00154
Nb19 -0.00600 0.01172 -0.00412
Nb20 -0.00035 0.00081 0.00205
Pt1 -0.00173 -0.00022 -0.00245
Pt2 0.00036 0.00137 0.00359
Pt3 0.01427 -0.00971 0.13896
Pt4 0.00176 0.00025 -0.00264
Pt5 -0.00017 0.00003 0.00070
Pt6 0.00020 -0.00221 0.00411
Pt7 -0.00113 0.00023 -0.00294
Pt8 -0.00006 -0.00178 0.00258
Pt9 0.00032 0.00116 0.00443
Pt10 0.00104 -0.00115 -0.00257
Pt11 -0.00011 -0.00042 -0.00029
Pt12 0.00004 -0.00045 -0.00271

Pt4 moved by 0.01500 0.00000 0.00000
Sr1 0.00380 0.00375 0.00640
Sr2 0.00392 -0.00446 -0.00496
Sr3 0.00516 -0.00368 0.00526
Sr4 0.00319 0.00440 -0.00640
Nb1 0.00466 -0.00017 0.00216
Nb2 0.01773 0.01516 -0.01502
Nb3 0.00034 0.00040 -0.00021
Nb4 0.00125 -0.00007 0.00128
Nb5 0.00003 -0.00018 -0.00056
Nb6 -0.00393 -0.00030 0.00315
Nb7 0.02001 -0.01582 0.01222
Nb8 -0.00042 -0.00006 0.00041
Nb9 -0.00064 0.00017 -0.00078
Nb10 0.00014 0.00159 0.00068
Nb11 0.00292 0.00004 0.00101
Nb12 0.01909 -0.01498 -0.01717
Nb13 -0.00093 -0.00045 -0.00067
Nb14 0.00093 -0.00010 0.00167
Nb15 0.00088 0.00004 -0.00102
Nb16 -0.00415 0.00015 0.00006
Nb17 0.01944 0.01636 0.01273
Nb18 0.00032 0.00000 -0.00054
Nb19 -0.00103 -0.00002 -0.00135
Nb20 0.00019 -0.00162 0.00087
Pt1 0.00033 -0.00010 -0.00149
Pt2 0.00142 0.00168 0.00253
Pt3 -0.00014 -0.00345 -0.00287
Pt4 -0.08458 0.00029 -0.00120
Pt5 -0.00111 0.00018 0.00047
Pt6 0.00020 0.00206 0.00239
Pt7 -0.00050 0.00039 -0.00122
Pt8 0.00038 -0.00147 0.00255
Pt9 -0.00023 0.00348 -0.00183
Pt10 -0.00760 -0.00082 -0.00052
Pt11 -0.00163 -0.00056 -0.00022
Pt12 0.00057 -0.00180 0.00218

Pt4 moved by -0.01500 0.00000 0.00000
Sr1 -0.00445 -0.00402 -0.00466
Sr2 -0.00338 0.00422 0.00604
Sr3 -0.00361 0.00435 -0.00621
Sr4 -0.00471 -0.00441 0.00487
Nb1 0.00005 -0.00010 -0.00066
Nb2 -0.01817 -0.01654 0.01487
Nb3 0.00010 -0.00028 0.00052
Nb4 -0.00017 -0.00060 0.00105
Nb5 0.00009 -0.00013 -0.00098
Nb6 -0.00108 -0.00025 -0.00090
Nb7 -0.01924 0.02248 -0.01626
Nb8 0.00010 0.00053 0.00053
Nb9 0.00045 0.00002 -0.00133
Nb10 -0.00023 -0.00019 0.00005
Nb11 -0.00366 0.00002 0.00013
Nb12 -0.01783 0.01712 0.01448
Nb13 0.00031 -0.00001 -0.00022
Nb14 -0.00018 0.00035 0.00145
Nb15 0.00086 0.00014 0.00006
Nb16 0.00421 0.00019 0.00048
Nb17 -0.02113 -0.02300 -0.01789
Nb18 -0.00010 -0.00026 0.00054
Nb19 -0.00072 -0.00002 -0.00097
Nb20 -0.00018 0.00012 0.00022
Pt1 -0.00260 0.00009 -0.00022
Pt2 -0.00074 0.00165 0.00188
Pt3 -0.00013 -0.00361 -0.00192
Pt4 0.08713 0.00064 0.00069
Pt5 0.00076 0.00003 0.00083
Pt6 -0.00022 0.00204 0.00212
Pt7 -0.00048 0.00052 -0.00042
Pt8 -0.00047 -0.00149 0.00183
Pt9 -0.00022 0.00367 -0.00083
Pt10 0.00872 -0.00099 -0.00152
Pt11 0.00116 -0.00050 0.00040
Pt12 -0.00023 -0.00179 0.00196

Pt4 moved by 0.00000 0.01500 0.00000
Sr1 0.00425 0.00439 0.00677
Sr2 -0.00424 0.00402 0.00621
Sr3 -0.00370 0.00466 -0.00581
Sr4 0.00366 0.00393 -0.00592
Nb1 0.00231 -0.00067 0.00087
Nb2 0.01864 0.01807 -0.01832
Nb3 0.00034 -0.00026 0.00030
Nb4 0.00091 -0.00001 0.00066
Nb5 0.00006 -0.00070 -0.00079
Nb6 -0.00250 -0.00307 0.00080
Nb7 -0.01969 0.02412 -0.01944
Nb8 -0.00032 0.00002 0.00065
Nb9 -0.00002 0.00087 -0.00112
Nb10 0.00014 0.00050 0.00028
Nb11 -0.00034 0.00215 0.00058
Nb12 -0.01829 0.01990 0.01712
Nb13 -0.00043 -0.00041 -0.00066
Nb14 -0.00007 0.00043 0.00219
Nb15 0.00092 -0.00002 -0.00055
Nb16 0.00010 -0.00074 0.00026
Nb17 0.01961 0.01777 0.01518
Nb18 0.00021 -0.00014 -0.00029
Nb19 -0.00089 -0.00005 -0.00129
Nb20 -0.00023 -0.00095 0.00072
Pt1 -0.00115 -0.01241 -0.00078
Pt2 0.00039 0.00379 0.00218
Pt3 -0.00050 -0.00392 -0.00212
Pt4 0.00120 -0.07743 -0.00187
Pt5 -0.00023 0.00072 0.00060
Pt6 -0.00041 0.00210 0.00177
Pt7 -0.00060 -0.00057 -0.00082
Pt8 -0.00006 -0.00268 0.00229
Pt9 0.00002 0.00332 -0.00151
Pt10 0.00054 -0.00277 -0.00091
Pt11 -0.00021 -0.00244 -0.00005
Pt12 0.00061 -0.00154 0.00284

Pt4 moved by 0.00000 -0.01500 0.00000
Sr1 -0.00487 -0.00462 -0.00496
Sr2 0.00475 -0.00425 -0.00511
Sr3 0.00527 -0.00402 0.00490
Sr4 -0.00518 -0.00394 0.00440
Nb1 0.00248 0.00040 0.00076
Nb2 -0.01910 -0.01937 0.01808
Nb3 0.00009 0.00038 -0.00001
Nb4 0.00016 -0.00066 0.00171
Nb5 0.00000 0.00039 -0.00077
Nb6 -0.00249 0.00252 0.00151
Nb7 0.02038 -0.01749 0.01526
Nb8 0.00000 0.00045 0.00026
Nb9 -0.00017 -0.00068 -0.00100
Nb10 -0.00025 0.00093 0.00040
Nb11 -0.00039 -0.00209 0.00050
Nb12 0.01951 -0.01784 -0.01987
Nb13 -0.00019 -0.00006 -0.00024
Nb14 0.00082 -0.00019 0.00098
Nb15 0.00084 0.00020 -0.00040
Nb16 0.00000 0.00109 0.00038
Nb17 -0.02139 -0.02437 -0.02046
Nb18 0.00001 -0.00013 0.00030
Nb19 -0.00083 0.00001 -0.00107
Nb20 0.00022 -0.00057 0.00033
Pt1 -0.00128 0.01238 -0.00087
Pt2 0.00030 -0.00047 0.00224
Pt3 0.00025 -0.00308 -0.00265
Pt4 0.00155 0.07845 0.00138
Pt5 -0.00010 -0.00050 0.00067
Pt6 0.00038 0.00200 0.00272
Pt7 -0.00038 0.00148 -0.00083
Pt8 -0.00003 -0.00028 0.00214
Pt9 -0.00045 0.00377 -0.00114
Pt10 0.00061 0.00084 -0.00103
Pt11 -0.00026 0.00139 0.00021
Pt12 -0.00026 -0.00206 0.00130

Pt4 moved by 0.00152 0.00159 0.01484
Sr1 0.00256 0.00261 0.00593
Sr2 -0.00136 0.00151 0.00423
Sr3 0.00308 -0.00143 0.00367
Sr4 -0.00168 -0.00072 0.00190
Nb1 0.00158 -0.00025 0.00009
Nb2 -0.01415 -0.01583 0.01271
Nb3 0.00060 -0.00020 -0.00032
Nb4 0.00076 -0.00051 0.00136
Nb5 0.00002 -0.00030 -0.00141
Nb6 -0.00407 -0.00067 0.03110
Nb7 0.01897 -0.01661 0.01402
Nb8 -0.00070 -0.00011 -0.00010
Nb9 0.00079 0.00011 -0.00266
Nb10 -0.00147 0.00155 0.00195
Nb11 0.00119 0.00033 0.00393
Nb12 -0.01804 0.02075 0.01620
Nb13 0.00020 0.00012 -0.00109
Nb14 0.00052 0.00033 0.00151
Nb15 0.00070 0.00007 -0.00081
Nb16 0.00110 0.00012 -0.00199
Nb17 0.02300 0.02191 0.01827
Nb18 -0.00073 0.00023 -0.00029
Nb19 -0.00087 -0.00002 -0.00215
Nb20 -0.00154 -0.00154 0.00235
Pt1 -0.00050 -0.00134 -0.00939
Pt2 0.00041 0.00206 0.00514
Pt3 -0.00055 -0.00340 -0.00101
Pt4 -0.00821 -0.00921 -0.11751
Pt5 -0.00023 0.00023 0.00150
Pt6 0.00011 0.00170 0.00252
Pt7 0.00022 0.00028 0.00287
Pt8 0.00002 -0.00194 0.00244
Pt9 -0.00057 0.00329 0.00013
Pt10 -0.00122 -0.00119 -0.00612
Pt11 -0.00036 -0.00023 0.00622
Pt12 0.00042 -0.00169 0.00486

Pt4 moved by -0.00152 -0.00159 -0.01484
Sr1 -0.00305 -0.00271 -0.00403
Sr2 0.00181 -0.00166 -0.00309
Sr3 -0.00144 0.00200 -0.00454
Sr4 0.00014 0.00068 -0.00343
Nb1 0.00319 -0.00002 0.00154
Nb2 0.01361 0.01442 -0.01263
Nb3 -0.00017 0.00032 0.00063
Nb4 0.00030 -0.00018 0.00100
Nb5 0.00006 -0.00002 -0.00020
Nb6 -0.00093 0.00018 -0.03073
Nb7 -0.01824 0.02327 -0.01806
Nb8 0.00038 0.00058 0.00098
Nb9 -0.00104 0.00007 0.00068
Nb10 0.00142 -0.00015 -0.00125
Nb11 -0.00209 -0.00030 -0.00270
Nb12 0.01951 -0.01886 -0.01889
Nb13 -0.00082 -0.00059 0.00017
Nb14 0.00021 -0.00008 0.00163
Nb15 0.00114 0.00012 -0.00005
Nb16 -0.00108 0.00022 0.00254
Nb17 -0.02512 -0.02889 -0.02370
Nb18 0.00097 -0.00049 0.00028
Nb19 -0.00086 -0.00003 -0.00022
Nb20 0.00160 0.00005 -0.00129
Pt1 -0.00195 0.00137 0.00765
Pt2 0.00030 0.00128 -0.00070
Pt3 0.00028 -0.00361 -0.00379
Pt4 0.01114 0.01055 0.11847
Pt5 -0.00012 -0.00001 -0.00020
Pt6 -0.00014 0.00243 0.00201
Pt7 -0.00124 0.00064 -0.00452
Pt8 -0.00010 -0.00102 0.00193
Pt9 0.00012 0.00383 -0.00280
Pt10 0.00242 -0.00061 0.00400
Pt11 -0.00013 -0.00083 -0.00601
Pt12 -0.00009 -0.00194 -0.00066

Pt5 moved by 0.01500 0.00000 0.00000
Sr1 0.00327 -0.00372 -0.00367
Sr2 0.00384 0.00308 0.00496
Sr3 0.00449 0.00380 -0.00520
Sr4 0.00291 -0.00310 0.00387
Nb1 0.00251 0.00000 0.00041
Nb2 -0.00086 -0.00091 0.00001
Nb3 0.01395 0.01527 -0.01254
Nb4 0.00186 -0.00035 0.00123
Nb5 0.00121 -0.00051 -0.00270
Nb6 -0.00242 -0.00040 0.00156
Nb7 0.00061 0.00283 -0.00168
Nb8 0.01411 -0.01551 0.01358
Nb9 0.00104 0.00042 0.00082
Nb10 -0.00059 0.00073 0.00035
Nb11 -0.00012 0.00017 0.00038
Nb12 0.00052 0.00129 -0.00130
Nb13 0.01853 -0.01918 -0.01437
Nb14 0.00572 0.00015 0.00166
Nb15 0.00192 0.00038 -0.00038
Nb16 0.00012 0.00002 0.00054
Nb17 -0.00056 -0.00280 -0.00226
Nb18 0.01950 0.01959 0.01447
Nb19 0.00035 -0.00030 -0.00127
Nb20 -0.00102 -0.00078 0.00060
Pt1 0.00058 0.00005 -0.00085
Pt2 0.00509 0.00164 0.00229
Pt3 0.00019 -0.00350 -0.00241
Pt4 0.00036 0.00037 -0.00122
Pt5 -0.08904 -0.00015 -0.00032
Pt6 -0.00189 0.00207 0.00213
Pt7 -0.00001 0.00050 -0.00079
Pt8 0.00079 -0.00153 0.00221
Pt9 -0.00095 0.00353 -0.00131
Pt10 -0.00099 -0.00090 -0.00094
Pt11 -0.00749 -0.00048 0.00013
Pt12 0.00247 -0.00178 0.00203

Pt5 moved by -0.01500 0.00000 0.00000
Sr1 -0.00386 0.00312 0.00525
Sr2 -0.00336 -0.00366 -0.00407
Sr3 -0.00290 -0.00280 0.00410
Sr4 -0.00446 0.00342 -0.00557
Nb1 0.00220 -0.00030 0.00126
Nb2 -0.00020 -0.00110 0.00035
Nb3 -0.01403 -0.01575 0.01333
Nb4 -0.00080 -0.00037 0.00123
Nb5 -0.00119 0.00015 0.00117
Nb6 -0.00253 -0.00017 0.00039
Nb7 0.00079 0.00307 -0.00196
Nb8 -0.01392 0.01537 -0.01218
Nb9 -0.00118 -0.00028 -0.00290
Nb10 0.00050 0.00065 0.00046
Nb11 -0.00055 -0.00012 0.00075
Nb12 0.00014 0.00147 -0.00090
Nb13 -0.01975 0.01957 0.01402
Nb14 -0.00498 0.00015 0.00166
Nb15 -0.00019 -0.00013 -0.00057
Nb16 -0.00005 0.00033 0.00009
Nb17 -0.00050 -0.00307 -0.00248
Nb18 -0.01869 -0.01898 -0.01392
Nb19 -0.00205 0.00033 -0.00107
Nb20 0.00105 -0.00069 0.00053
Pt1 -0.00302 -0.00005 -0.00076
Pt2 -0.00439 0.00165 0.00231
Pt3 -0.00047 -0.00355 -0.00233
Pt4 0.00223 0.00050 -0.00132
Pt5 0.08868 -0.00013 -0.00081
Pt6 0.00188 0.00205 0.00227
Pt7 -0.00102 0.00042 -0.00080
Pt8 -0.00087 -0.00145 0.00220
Pt9 0.00050 0.00361 -0.00131
Pt10 0.00211 -0.00090 -0.00077
Pt11 0.00703 -0.00052 0.00025
Pt12 -0.00212 -0.00186 0.00213

Pt5 moved by 0.00000 0.01500 0.00000
Sr1 -0.00421 0.00367 0.00583
Sr2 0.00423 0.00366 0.00561
Sr3 0.00455 0.00369 -0.00545
Sr4 -0.00458 0.00346 -0.00572
Nb1 0.00220 -0.00014 0.00065
Nb2 -0.00042 -0.00117 0.00102
Nb3 0.01929 0.01990 -0.01491
Nb4 0.00052 0.00033 0.00164
Nb5 -0.00085 -0.00011 -0.00301
Nb6 -0.00234 -0.00033 0.00087
Nb7 0.00063 0.00338 -0.00192
Nb8 -0.01919 0.02013 -0.01456
Nb9 0.00076 0.00000 -0.00321
Nb10 -0.00001 -0.00094 0.00093
Nb11 -0.00041 0.00012 0.00026
Nb12 0.00017 0.00152 -0.00113
Nb13 -0.02183 0.02149 0.01613
Nb14 0.00038 0.00389 0.00403
Nb15 0.00034 0.00089 0.00076
Nb16 0.00008 0.00036 -0.00004
Nb17 -0.00036 -0.00336 -0.00236
Nb18 0.02156 0.02146 0.01658
Nb19 -0.00027 0.00080 0.00006
Nb20 -0.00004 -0.00061 0.00038
Pt1 -0.00128 0.00219 -0.00069
Pt2 0.00032 -0.00632 0.00421
Pt3 -0.00018 -0.00306 -0.00234
Pt4 0.00137 0.00105 -0.00120
Pt5 -0.00018 -0.08571 -0.00487
Pt6 0.00004 -0.00110 0.00227
Pt7 -0.00057 -0.00045 -0.00093
Pt8 -0.00001 -0.00132 0.00170
Pt9 -0.00016 0.00244 -0.00139
Pt10 0.00059 -0.00298 -0.00140
Pt11 -0.00025 -0.00134 0.00104
Pt12 0.00012 -0.00548 0.00117

Pt5 moved by 0.00000 -0.01500 0.00000
Sr1 0.00363 -0.00424 -0.00426
Sr2 -0.00376 -0.00421 -0.00473
Sr3 -0.00294 -0.00270 0.00435
Sr4 0.00301 -0.00315 0.00401
Nb1 0.00253 -0.00015 0.00100
Nb2 -0.00064 -0.00083 -0.00065
Nb3 -0.01954 -0.02039 0.01568
Nb4 0.00054 -0.00100 0.00078
Nb5 0.00089 -0.00021 0.00149
Nb6 -0.00263 -0.00022 0.00109
Nb7 0.00077 0.00251 -0.00170
Nb8 0.01956 -0.02027 0.01594
Nb9 -0.00091 0.00018 0.00116
Nb10 -0.00007 0.00233 -0.00014
Nb11 -0.00028 -0.00005 0.00086
Nb12 0.00050 0.00126 -0.00103
Nb13 0.02031 -0.02131 -0.01643
Nb14 0.00035 -0.00361 -0.00068
Nb15 0.00137 -0.00068 -0.00168
Nb16 0.00000 -0.00001 0.00067
Nb17 -0.00072 -0.00249 -0.00240
Nb18 -0.02045 -0.02108 -0.01598
Nb19 -0.00142 -0.00081 -0.00238
Nb20 0.00007 -0.00088 0.00073
Pt1 -0.00117 -0.00219 -0.00093
Pt2 0.00037 0.00979 0.00040
Pt3 -0.00010 -0.00400 -0.00239
Pt4 0.00122 -0.00017 -0.00130
Pt5 -0.00017 0.08543 0.00385
Pt6 -0.00005 0.00531 0.00213
Pt7 -0.00046 0.00136 -0.00070
Pt8 -0.00008 -0.00162 0.00272
Pt9 -0.00029 0.00467 -0.00118
Pt10 0.00054 0.00118 -0.00033
Pt11 -0.00022 0.00034 -0.00079
Pt12 0.00023 0.00191 0.00289

Pt5 moved by 0.00152 0.00159 0.01484
Sr1 -0.00392 0.00333 0.00607
Sr2 0.00472 0.00397 0.00669
Sr3 -0.00212 -0.00210 0.00307
Sr4 0.00296 -0.00307 0.00371
Nb1 0.00208 0.00007 0.00048
Nb2 -0.00078 -0.00082 -0.00050
Nb3 -0.01399 -0.01297 0.01245
Nb4 0.00075 0.00066 0.00136
Nb5 -0.00192 -0.00254 0.00119
Nb6 -0.00207 -0.00009 0.00093
Nb7 0.00107 0.00303 -0.00242
Nb8 0.01696 -0.01608 0.01526
Nb9 0.00189 -0.00224 0.00145
Nb10 -0.00023 0.00013 -0.00184
Nb11 -0.00055 -0.00013 0.00026
Nb12 0.00013 0.00160 -0.00137
Nb13 -0.01667 0.01693 0.01491
Nb14 0.00093 0.00134 0.00693
Nb15 0.00056 0.00090 0.00010
Nb16 0.00075 -0.00007 0.00038
Nb17 -0.00020 -0.00320 -0.00184
Nb18 0.02038 0.02127 0.01827
Nb19 -0.00034 0.00068 -0.00069
Nb20 -0.00019 0.00026 0.00045
Pt1 -0.00104 0.00004 0.00091
Pt2 0.00084 0.00128 -0.00306
Pt3 -0.00013 -0.00389 -0.00240
Pt4 0.00103 0.00046 -0.00039
Pt5 -0.00921 -0.01363 -0.10231
Pt6 -0.00027 0.00068 0.01821
Pt7 -0.00025 0.00031 -0.00058
Pt8 0.00003 -0.00011 0.00445
Pt9 -0.00032 0.00412 -0.00086
Pt10 -0.00037 -0.00099 0.00476
Pt11 -0.00096 -0.00158 -0.00381
Pt12 0.00046 0.00245 -0.00018

Pt5 moved by -0.00152 -0.00159 -0.01484
Sr1 0.00338 -0.00394 -0.00451
Sr2 -0.00435 -0.00464 -0.00589
Sr3 0.00371 0.00306 -0.00409
Sr4 -0.00456 0.00341 -0.00540
Nb1 0.00267 -0.00036 0.00119
Nb2 -0.00026 -0.00121 0.00088
Nb3 0.01404 0.01280 -0.01190
Nb4 0.00033 -0.00143 0.00118
Nb5 0.00192 0.00220 -0.00270
Nb6 -0.00291 -0.00046 0.00103
Nb7 0.00030 0.00282 -0.00117
Nb8 -0.01669 0.01601 -0.01393
Nb9 -0.00199 0.00241 -0.00348
Nb10 0.00015 0.00126 0.00260
Nb11 -0.00011 0.00018 0.00084
Nb12 0.00055 0.00118 -0.00081
Nb13 0.01532 -0.01674 -0.01545
Nb14 -0.00016 -0.00096 -0.00393
Nb15 0.00117 -0.00075 -0.00104
Nb16 -0.00070 0.00040 0.00026
Nb17 -0.00090 -0.00263 -0.00289
Nb18 -0.01911 -0.02050 -0.01768
Nb19 -0.00136 -0.00075 -0.00165
Nb20 0.00021 -0.00172 0.00074
Pt1 -0.00141 -0.00004 -0.00253
Pt2 -0.00013 0.00201 0.00786
Pt3 -0.00015 -0.00319 -0.00235
Pt4 0.00156 0.00041 -0.00215
Pt5 0.00836 0.01311 0.10028
Pt6 0.00025 0.00339 -0.01270
Pt7 -0.00076 0.00061 -0.00101
Pt8 -0.00013 -0.00283 0.00007
Pt9 -0.00014 0.00304 -0.00180
Pt10 0.00151 -0.00080 -0.00662
Pt11 0.00048 0.00051 0.00430
Pt12 -0.00009 -0.00590 0.00446

Pt6 moved by 0.01500 0.00000 0.00000
Sr1 -0.00026 -0.00038 0.00028
Sr2 0.00028 -0.00006 0.00111
Sr3 0.00067 0.00070 -0.00134
Sr4 -0.00083 -0.00019 0.00002
Nb1 0.00141 -0.00153 0.00037
Nb2 -0.00172 -0.00102 0.00009
Nb3 0.00222 0.00472 0.00447
Nb4 0.04553 -0.00054 0.00120
Nb5 0.00991 0.01382 -0.00890
Nb6 -0.00322 0.00118 0.00146
Nb7 0.00005 0.00289 -0.00171
Nb8 0.00226 -0.00439 -0.00407
Nb9 0.01039 -0.01428 0.00755
Nb10 0.00320 0.00061 0.00044
Nb11 -0.00050 -0.00019 -0.00161
Nb12 -0.00116 0.00145 -0.00118
Nb13 0.01082 -0.01338 0.02026
Nb14 0.00044 0.00027 0.00168
Nb15 0.02147 -0.01743 -0.02260
Nb16 0.00002 0.00036 0.00248
Nb17 -0.00097 -0.00288 -0.00242
Nb18 0.01177 0.01331 -0.02142
Nb19 0.02021 0.01806 0.02176
Nb20 -0.00041 -0.00073 0.00046
Pt1 -0.00118 0.00038 -0.00101
Pt2 -0.00355 0.00168 0.00222
Pt3 -0.00214 -0.00341 -0.00242
Pt4 0.00151 0.00004 -0.00111
Pt5 -0.00206 0.00014 0.00063
Pt6 -0.13171 0.00140 0.00177
Pt7 -0.00044 0.00006 -0.00081
Pt8 0.00419 -0.00146 0.00227
Pt9 0.00058 0.00348 -0.00127
Pt10 0.00087 -0.00051 -0.00084
Pt11 0.00210 -0.00048 0.00003
Pt12 0.00029 -0.00168 0.00217

Pt6 moved by -0.01500 0.00000 0.00000
Sr1 -0.00048 -0.00004 0.00142
Sr2 0.00036 -0.00035 -0.00010
Sr3 0.00078 0.00014 0.00032
Sr4 -0.00058 0.00036 -0.00163
Nb1 0.00317 0.00123 0.00133
Nb2 0.00067 -0.00101 0.00021
Nb3 -0.00219 -0.00468 -0.00444
Nb4 -0.04447 -0.00044 0.00129
Nb5 -0.01031 -0.01454 0.00772
Nb6 -0.00161 -0.00175 0.00055
Nb7 0.00135 0.00303 -0.00187
Nb8 -0.00218 0.00476 0.00470
Nb9 -0.01010 0.01405 -0.00928
Nb10 -0.00328 0.00064 0.00031
Nb11 -0.00029 0.00024 0.00275
Nb12 0.00182 0.00139 -0.00109
Nb13 -0.01192 0.01328 -0.02183
Nb14 0.00029 0.00015 0.00159
Nb15 -0.02023 0.01823 0.02239
Nb16 0.00016 -0.00003 -0.00185
Nb17 -0.00010 -0.00291 -0.00233
Nb18 -0.01108 -0.01320 0.02074
Nb19 -0.02141 -0.01748 -0.02335
Nb20 0.00044 -0.00078 0.00058
Pt1 -0.00128 -0.00039 -0.00058
Pt2 0.00425 0.00167 0.00221
Pt3 0.00186 -0.00350 -0.00242
Pt4 0.00109 0.00083 -0.00141
Pt5 0.00171 0.00005 0.00079
Pt6 0.13172 0.00144 0.00219
Pt7 -0.00058 0.00086 -0.00080
Pt8 -0.00428 -0.00151 0.00203
Pt9 -0.00103 0.00357 -0.00135
Pt10 0.00026 -0.00129 -0.00101
Pt11 -0.00257 -0.00044 0.00012
Pt12 0.00006 -0.00157 0.00210

Pt6 moved by 0.00000 0.01500 0.00000
Sr1 -0.00020 -0.00066 0.00127
Sr2 0.00015 -0.00060 0.00095
Sr3 0.00108 0.00076 -0.00125
Sr4 -0.00106 0.00027 -0.00146
Nb1 0.00180 -0.00039 -0.00047
Nb2 -0.00055 -0.00112 0.00025
Nb3 0.00742 0.00661 0.01313
Nb4 0.00053 0.00045 0.00006
Nb5 0.01537 0.01370 -0.01534
Nb6 -0.00190 -0.00056 -0.00039
Nb7 0.00074 0.00328 -0.00158
Nb8 -0.00729 0.00677 0.01352
Nb9 -0.01544 0.01398 -0.01570
Nb10 -0.00005 0.00019 -0.00001
Nb11 -0.00164 0.00040 0.00296
Nb12 0.00027 -0.00035 -0.00199
Nb13 -0.00547 0.00358 -0.01193
Nb14 0.00038 0.00173 0.00239
Nb15 -0.01127 0.00662 0.01388
Nb16 0.00137 0.00057 0.00258
Nb17 -0.00054 -0.00249 -0.00181
Nb18 0.00517 0.00358 -0.01142
Nb19 0.01133 0.00655 0.01330
Nb20 0.00000 0.00162 0.00259
Pt1 -0.00124 -0.00022 -0.00132
Pt2 0.00039 0.00605 -0.00079
Pt3 -0.00012 0.00134 0.00138
Pt4 0.00131 0.00050 -0.00165
Pt5 -0.00016 -0.00311 -0.00040
Pt6 -0.00002 -0.13659 0.00338
Pt7 -0.00085 0.00049 -0.00085
Pt8 -0.00004 0.00222 0.00084
Pt9 -0.00022 0.00532 0.00027
Pt10 0.00092 -0.00068 -0.00076
Pt11 -0.00028 -0.00413 -0.00454
Pt12 0.00012 0.06433 0.00093

Pt6 moved by 0.00000 -0.01500 0.00000
Sr1 -0.00055 0.00026 0.00042
Sr2 0.00050 0.00021 0.00005
Sr3 0.00035 0.00005 0.00025
Sr4 -0.00033 -0.00013 -0.00015
Nb1 0.00292 0.00006 0.00214
Nb2 -0.00051 -0.00090 0.00015
Nb3 -0.00739 -0.00659 -0.01341
Nb4 0.00053 -0.00147 0.00238
Nb5 -0.01602 -0.01408 0.01447
Nb6 -0.00306 -0.00005 0.00237
Nb7 0.00067 0.00261 -0.00200
Nb8 0.00736 -0.00640 -0.01318
Nb9 0.01597 -0.01386 0.01427
Nb10 -0.00003 0.00097 0.00095
Nb11 0.00092 -0.00033 -0.00187
Nb12 0.00039 0.00313 -0.00019
Nb13 0.00459 -0.00352 0.01067
Nb14 0.00036 -0.00130 0.00086
Nb15 0.01285 -0.00592 -0.01459
Nb16 -0.00125 -0.00023 -0.00200
Nb17 -0.00053 -0.00335 -0.00284
Nb18 -0.00470 -0.00331 0.01105
Nb19 -0.01288 -0.00607 -0.01541
Nb20 0.00002 -0.00303 -0.00131
Pt1 -0.00122 0.00024 -0.00027
Pt2 0.00031 -0.00268 0.00520
Pt3 -0.00016 -0.00811 -0.00611
Pt4 0.00129 0.00040 -0.00090
Pt5 -0.00019 0.00330 0.00165
Pt6 0.00002 0.13592 0.00051
Pt7 -0.00018 0.00042 -0.00079
Pt8 -0.00005 -0.00522 0.00360
Pt9 -0.00024 0.00174 -0.00289
Pt10 0.00021 -0.00113 -0.00115
Pt11 -0.00019 0.00325 0.00473
Pt12 0.00023 -0.06489 0.00334

Pt6 moved by 0.00152 0.00159 0.01484
Sr1 0.00044 -0.00115 0.00080
Sr2 -0.00052 -0.00117 0.00054
Sr3 0.00161 0.00147 -0.00039
Sr4 -0.00158 0.00113 -0.00052
Nb1 0.00044 -0.00155 0.00101
Nb2 -0.00051 -0.00073 -0.00156
Nb3 0.00750 0.01066 0.00233
Nb4 0.00504 0.00136 0.00606
Nb5 -0.00482 -0.00875 -0.00014
Nb6 -0.00077 -0.00138 0.00093
Nb7 0.00049 0.00300 0.00055
Nb8 -0.00687 0.00988 0.00184
Nb9 0.00692 -0.01160 0.00139
Nb10 0.00028 -0.00059 0.02660
Nb11 -0.00125 0.00004 0.00209
Nb12 0.00031 0.00256 -0.00006
Nb13 0.01910 -0.01861 0.01417
Nb14 0.00048 0.00064 0.00062
Nb15 -0.01756 0.01435 0.01380
Nb16 0.00095 0.00033 0.00249
Nb17 -0.00076 -0.00211 -0.00373
Nb18 -0.01704 -0.01587 0.01072
Nb19 0.02205 0.01803 0.01794
Nb20 -0.00003 0.00112 0.00200
Pt1 -0.00119 -0.00033 -0.00044
Pt2 0.00005 0.00345 -0.00096
Pt3 -0.00040 -0.00098 -0.00405
Pt4 0.00145 -0.00006 -0.00099
Pt5 -0.00043 -0.00018 0.01555
Pt6 -0.01367 -0.01177 -0.11501
Pt7 -0.00037 0.00083 -0.00049
Pt8 0.00036 -0.00062 0.00450
Pt9 -0.00018 0.00291 0.00347
Pt10 0.00035 -0.00074 0.00152
Pt11 -0.00002 0.00003 -0.00262
Pt12 0.00016 0.00638 0.00005

Pt6 moved by -0.00152 -0.00159 -0.01484
Sr1 -0.00117 0.00071 0.00087
Sr2 0.00115 0.00073 0.00045
Sr3 -0.00016 -0.00063 -0.00063
Sr4 0.00017 -0.00095 -0.00109
Nb1 0.00427 0.00125 0.00065
Nb2 -0.00055 -0.00126 0.00193
Nb3 -0.00714 -0.01068 -0.00233
Nb4 -0.00402 -0.00198 -0.00386
Nb5 0.00463 0.00832 -0.00113
Nb6 -0.00419 0.00083 0.00102
Nb7 0.00092 0.00289 -0.00414
Nb8 0.00661 -0.00942 -0.00116
Nb9 -0.00676 0.01145 -0.00314
Nb10 -0.00040 0.00168 -0.02408
Nb11 0.00055 0.00000 -0.00100
Nb12 0.00036 0.00029 -0.00220
Nb13 -0.02034 0.01849 -0.01549
Nb14 0.00026 -0.00036 0.00262
Nb15 0.01869 -0.01372 -0.01445
Nb16 -0.00087 -0.00001 -0.00191
Nb17 -0.00030 -0.00370 -0.00097
Nb18 0.01769 0.01577 -0.01089
Nb19 -0.02282 -0.01729 -0.01961
Nb20 0.00004 -0.00253 -0.00085
Pt1 -0.00127 0.00036 -0.00111
Pt2 0.00067 -0.00005 0.00529
Pt3 0.00011 -0.00603 -0.00081
Pt4 0.00114 0.00096 -0.00153
Pt5 0.00009 0.00035 -0.01514
Pt6 0.01351 0.01423 0.11842
Pt7 -0.00061 0.00006 -0.00110
Pt8 -0.00046 -0.00232 -0.00024
Pt9 -0.00028 0.00419 -0.00604
Pt10 0.00074 -0.00108 -0.00342
Pt11 -0.00045 -0.00109 0.00287
Pt12 0.00020 -0.00944 0.00422

Pt7 moved by 0.01500 0.00000 0.00000
Sr1 0.00334 0.00323 -0.00380
Sr2 0.00349 -0.00347 0.00540
Sr3 0.00477 -0.00339 -0.00538
Sr4 0.00294 0.00378 0.00442
Nb1 -0.00032 -0.00015 0.00071
Nb2 0.01679 0.01662 0.01482
Nb3 0.00026 0.00029 0.00065
Nb4 0.00101 -0.00024 0.00148
Nb5 -0.00035 -0.00015 -0.00150
Nb6 0.00093 -0.00025 0.00015
Nb7 0.02172 -0.01833 -0.01878
Nb8 -0.00067 -0.00008 0.00031
Nb9 -0.00009 0.00005 -0.00129
Nb10 -0.00029 0.00173 0.00077
Nb11 -0.00186 -0.00005 -0.00180
Nb12 0.01773 -0.01619 0.01392
Nb13 -0.00066 -0.00041 -0.00032
Nb14 0.00084 0.00005 0.00180
Nb15 0.00093 0.00008 -0.00145
Nb16 0.00264 0.00026 0.00065
Nb17 0.02073 0.01841 -0.01987
Nb18 0.00018 0.00014 -0.00031
Nb19 -0.00066 -0.00002 -0.00191
Nb20 -0.00013 -0.00177 0.00094
Pt1 -0.00938 -0.00002 0.00013
Pt2 -0.00123 0.00158 0.00273
Pt3 0.00032 -0.00439 -0.00171
Pt4 0.00127 0.00033 -0.00051
Pt5 0.00033 0.00005 0.00084
Pt6 0.00006 0.00171 0.00241
Pt7 -0.09178 0.00037 0.00187
Pt8 -0.00106 -0.00143 0.00199
Pt9 0.00027 0.00443 -0.00058
Pt10 0.00636 -0.00086 0.00059
Pt11 0.00146 -0.00050 0.00036
Pt12 0.00014 -0.00146 0.00227

Pt7 moved by -0.01500 0.00000 0.00000
Sr1 -0.00423 -0.00378 0.00555
Sr2 -0.00267 0.00294 -0.00432
Sr3 -0.00345 0.00434 0.00444
Sr4 -0.00417 -0.00350 -0.00594
Nb1 0.00518 -0.00013 0.00086
Nb2 -0.01846 -0.01928 -0.01495
Nb3 0.00017 -0.00018 -0.00035
Nb4 0.00005 -0.00045 0.00084
Nb5 0.00043 -0.00016 -0.00004
Nb6 -0.00586 -0.00031 0.00186
Nb7 -0.01963 0.02340 0.01457
Nb8 0.00034 0.00053 0.00063
Nb9 -0.00007 0.00014 -0.00085
Nb10 0.00021 -0.00036 -0.00003
Nb11 0.00125 0.00011 0.00309
Nb12 -0.01767 0.01960 -0.01658
Nb13 0.00003 -0.00006 -0.00056
Nb14 -0.00010 0.00022 0.00132
Nb15 0.00081 0.00011 0.00050
Nb16 -0.00256 0.00007 -0.00024
Nb17 -0.02112 -0.02346 0.01454
Nb18 0.00005 -0.00040 0.00033
Nb19 -0.00109 -0.00002 -0.00039
Nb20 0.00016 0.00031 0.00018
Pt1 0.00692 0.00003 -0.00185
Pt2 0.00193 0.00175 0.00153
Pt3 -0.00061 -0.00272 -0.00308
Pt4 0.00129 0.00056 -0.00202
Pt5 -0.00068 0.00017 0.00042
Pt6 -0.00008 0.00238 0.00210
Pt7 0.09112 0.00052 -0.00119
Pt8 0.00099 -0.00149 0.00243
Pt9 -0.00074 0.00274 -0.00208
Pt10 -0.00599 -0.00095 -0.00256
Pt11 -0.00193 -0.00057 -0.00008
Pt12 0.00020 -0.00213 0.00192

Pt7 moved by 0.00000 0.01500 0.00000
Sr1 0.00381 0.00330 -0.00446
Sr2 -0.00281 0.00254 -0.00373
Sr3 -0.00375 0.00446 0.00496
Sr4 0.00264 0.00333 0.00354
Nb1 0.00243 0.00135 0.00082
Nb2 0.01840 0.01884 0.01950
Nb3 0.00051 0.00021 -0.00002
Nb4 0.00062 0.00006 0.00165
Nb5 -0.00002 0.00002 -0.00081
Nb6 -0.00247 -0.00013 0.00093
Nb7 -0.01797 0.02369 0.01563
Nb8 -0.00033 0.00005 0.00023
Nb9 -0.00014 -0.00002 -0.00096
Nb10 0.00043 0.00033 0.00035
Nb11 -0.00018 -0.00105 0.00081
Nb12 -0.01916 0.02188 -0.02116
Nb13 -0.00060 -0.00011 -0.00026
Nb14 0.00027 0.00042 0.00097
Nb15 0.00092 0.00093 -0.00023
Nb16 0.00005 -0.00191 0.00034
Nb17 0.01878 0.01856 -0.02060
Nb18 0.00037 -0.00020 0.00022
Nb19 -0.00095 0.00032 -0.00100
Nb20 -0.00043 -0.00107 0.00032
Pt1 -0.00127 -0.00184 -0.00085
Pt2 0.00034 -0.00046 0.00191
Pt3 -0.00066 -0.00320 -0.00215
Pt4 0.00123 -0.00057 -0.00135
Pt5 -0.00014 -0.00079 0.00059
Pt6 -0.00041 0.00208 0.00269
Pt7 -0.00056 -0.07867 0.00081
Pt8 -0.00006 -0.00088 0.00202
Pt9 0.00031 0.00391 -0.00165
Pt10 0.00055 -0.01490 -0.00091
Pt11 -0.00023 0.00157 0.00037
Pt12 0.00050 -0.00206 0.00152

Pt7 moved by 0.00000 -0.01500 0.00000
Sr1 -0.00472 -0.00387 0.00624
Sr2 0.00361 -0.00310 0.00482
Sr3 0.00504 -0.00349 -0.00586
Sr4 -0.00389 -0.00303 -0.00507
Nb1 0.00236 -0.00163 0.00086
Nb2 -0.02010 -0.02157 -0.01975
Nb3 -0.00008 -0.00011 0.00031
Nb4 0.00043 -0.00075 0.00070
Nb5 0.00011 -0.00033 -0.00078
Nb6 -0.00256 -0.00043 0.00105
Nb7 0.02008 -0.01850 -0.01987
Nb8 -0.00002 0.00039 0.00065
Nb9 0.00000 0.00021 -0.00111
Nb10 -0.00048 0.00104 0.00034
Nb11 -0.00040 0.00110 0.00051
Nb12 0.01922 -0.01838 0.01841
Nb13 -0.00001 -0.00035 -0.00065
Nb14 0.00046 -0.00016 0.00218
Nb15 0.00085 -0.00075 -0.00067
Nb16 -0.00005 0.00224 0.00020
Nb17 -0.01916 -0.02372 0.01526
Nb18 -0.00015 -0.00005 -0.00023
Nb19 -0.00083 -0.00035 -0.00132
Nb20 0.00048 -0.00040 0.00075
Pt1 -0.00123 0.00191 -0.00082
Pt2 0.00036 0.00382 0.00237
Pt3 0.00036 -0.00392 -0.00267
Pt4 0.00136 0.00148 -0.00122
Pt5 -0.00021 0.00102 0.00071
Pt6 0.00039 0.00202 0.00184
Pt7 -0.00041 0.07951 -0.00003
Pt8 -0.00002 -0.00207 0.00237
Pt9 -0.00078 0.00329 -0.00103
Pt10 0.00041 0.01308 -0.00108
Pt11 -0.00023 -0.00263 -0.00007
Pt12 -0.00016 -0.00153 0.00269

Pt7 moved by 0.00152 0.00159 0.01484
Sr1 -0.00222 -0.00144 0.00404
Sr2 0.00225 -0.00133 0.00352
Sr3 -0.00254 0.00297 0.00422
Sr4 0.00248 0.00235 0.00356
Nb1 -0.00037 0.00004 -0.00113
Nb2 0.02189 0.02185 0.02152
Nb3 0.00040 -0.00012 -0.00011
Nb4 0.00080 -0.00019 0.00144
Nb5 -0.00039 0.00001 -0.00251
Nb6 -0.00170 -0.00024 0.00346
Nb7 -0.01897 0.02531 0.01440
Nb8 -0.00084 -0.00014 0.00004
Nb9 0.00040 0.00021 -0.00191
Nb10 0.00039 0.00064 0.00170
Nb11 0.00348 -0.00013 0.02116
Nb12 0.01929 -0.01764 0.01679
Nb13 0.00027 0.00034 -0.00107
Nb14 0.00061 -0.00002 0.00187
Nb15 0.00031 -0.00001 -0.00226
Nb16 0.00127 -0.00002 0.00034
Nb17 -0.01682 -0.02140 0.01058
Nb18 -0.00056 0.00043 -0.00032
Nb19 -0.00079 -0.00014 -0.00152
Nb20 0.00040 -0.00081 0.00163
Pt1 -0.00252 -0.00021 -0.00576
Pt2 0.00031 0.00046 0.01089
Pt3 0.00044 -0.00367 -0.00022
Pt4 0.00089 0.00033 0.00252
Pt5 -0.00012 -0.00010 0.00087
Pt6 -0.00005 0.00199 0.00265
Pt7 -0.00805 -0.00727 -0.10961
Pt8 -0.00025 -0.00159 0.00279
Pt9 0.00047 0.00393 0.00058
Pt10 -0.00024 -0.00242 -0.00836
Pt11 -0.00012 -0.00035 0.00184
Pt12 0.00019 -0.00163 0.00237

Pt7 moved by -0.00152 -0.00159 -0.01484
Sr1 0.00128 0.00085 -0.00230
Sr2 -0.00139 0.00074 -0.00240
Sr3 0.00373 -0.00192 -0.00509
Sr4 -0.00360 -0.00194 -0.00497
Nb1 0.00519 -0.00034 0.00272
Nb2 -0.02402 -0.02509 -0.02183
Nb3 0.00004 0.00022 0.00043
Nb4 0.00027 -0.00049 0.00085
Nb5 0.00043 -0.00032 0.00091
Nb6 -0.00313 -0.00034 -0.00137
Nb7 0.02108 -0.02017 -0.01843
Nb8 0.00049 0.00057 0.00083
Nb9 -0.00062 -0.00002 -0.00009
Nb10 -0.00048 0.00073 -0.00102
Nb11 -0.00425 0.00022 -0.02132
Nb12 -0.01940 0.02129 -0.01933
Nb13 -0.00086 -0.00078 0.00014
Nb14 0.00013 0.00027 0.00127
Nb15 0.00151 0.00018 0.00150
Nb16 -0.00124 0.00038 0.00016
Nb17 0.01619 0.01604 -0.01553
Nb18 0.00075 -0.00065 0.00030
Nb19 -0.00095 0.00009 -0.00083
Nb20 -0.00037 -0.00064 -0.00058
Pt1 0.00011 0.00018 0.00395
Pt2 0.00039 0.00286 -0.00658
Pt3 -0.00073 -0.00343 -0.00461
Pt4 0.00170 0.00056 -0.00508
Pt5 -0.00023 0.00033 0.00040
Pt6 0.00004 0.00211 0.00191
Pt7 0.00751 0.00867 0.11111
Pt8 0.00016 -0.00136 0.00159
Pt9 -0.00094 0.00324 -0.00327
Pt10 0.00137 0.00064 0.00624
Pt11 -0.00034 -0.00071 -0.00152
Pt12 0.00016 -0.00197 0.00185

Pt8 moved by 0.01500 0.00000 0.00000
Sr1 0.00495 -0.00566 0.00872
Sr2 0.00570 0.00548 -0.00744
Sr3 0.00426 0.00402 0.00426
Sr4 0.00278 -0.00371 -0.00552
Nb1 0.00238 -0.00005 0.00151
Nb2 -0.00047 -0.00068 0.00049
Nb3 0.02114 0.01747 0.01347
Nb4 -0.00057 -0.00051 0.00135
Nb5 -0.00150 -0.00091 0.00103
Nb6 -0.00247 -0.00037 0.00038
Nb7 0.00086 0.00274 -0.00216
Nb8 0.02022 -0.01664 -0.01270
Nb9 -0.00160 0.00079 -0.00292
Nb10 0.00074 0.00070 0.00040
Nb11 -0.00021 -0.00030 0.00097
Nb12 0.00070 0.00100 -0.00085
Nb13 0.01245 -0.01816 0.00868
Nb14 -0.00264 0.00017 0.00135
Nb15 -0.00017 -0.00004 -0.00166
Nb16 0.00025 0.00042 0.00003
Nb17 -0.00054 -0.00260 -0.00258
Nb18 0.01228 0.01695 -0.00878
Nb19 -0.00191 0.00017 0.00005
Nb20 0.00004 -0.00072 0.00059
Pt1 -0.00279 0.00002 -0.00069
Pt2 -0.00682 0.00191 0.00235
Pt3 0.00000 -0.00356 -0.00235
Pt4 0.00172 0.00042 -0.00124
Pt5 0.00065 0.00014 0.00069
Pt6 0.00423 0.00203 0.00229
Pt7 -0.00154 0.00044 -0.00094
Pt8 -0.07401 -0.00160 0.00117
Pt9 -0.00062 0.00364 -0.00134
Pt10 0.00166 -0.00090 -0.00093
Pt11 0.00455 -0.00041 0.00018
Pt12 -0.00371 -0.00167 0.00214

Pt8 moved by -0.01500 0.00000 0.00000
Sr1 -0.00579 0.00545 -0.00714
Sr2 -0.00496 -0.00568 0.00834
Sr3 -0.00289 -0.00336 -0.00531
Sr4 -0.00411 0.00371 0.00387
Nb1 0.00234 -0.00023 0.00017
Nb2 -0.00060 -0.00134 -0.00011
Nb3 -0.02025 -0.01672 -0.01294
Nb4 0.00163 -0.00030 0.00130
Nb5 0.00150 0.00061 -0.00262
Nb6 -0.00250 -0.00018 0.00160
Nb7 0.00056 0.00316 -0.00148
Nb8 -0.02100 0.01772 0.01382
Nb9 0.00148 -0.00060 0.00079
Nb10 -0.00083 0.00071 0.00031
Nb11 -0.00049 0.00034 0.00019
Nb12 -0.00005 0.00177 -0.00131
Nb13 -0.01270 0.01695 -0.00940
Nb14 0.00338 0.00010 0.00163
Nb15 0.00194 0.00020 0.00065
Nb16 -0.00016 -0.00010 0.00063
Nb17 -0.00052 -0.00324 -0.00212
Nb18 -0.01245 -0.01793 0.00895
Nb19 0.00018 -0.00023 -0.00245
Nb20 -0.00002 -0.00074 0.00054
Pt1 0.00033 -0.00002 -0.00082
Pt2 0.00754 0.00172 0.00236
Pt3 -0.00027 -0.00353 -0.00236
Pt4 0.00087 0.00045 -0.00129
Pt5 -0.00100 0.00007 0.00071
Pt6 -0.00425 0.00202 0.00233
Pt7 0.00052 0.00048 -0.00075
Pt8 0.07387 -0.00159 0.00206
Pt9 0.00016 0.00351 -0.00128
Pt10 -0.00053 -0.00089 -0.00101
Pt11 -0.00498 -0.00059 0.00007
Pt12 0.00407 -0.00171 0.00206

Pt8 moved by 0.00000 0.01500 0.00000
Sr1 -0.00535 0.00496 -0.00485
Sr2 0.00522 0.00511 -0.00525
Sr3 0.00504 0.00416 0.00591
Sr4 -0.00497 0.00369 0.00556
Nb1 0.00238 0.00014 0.00109
Nb2 -0.00025 -0.00093 -0.00047
Nb3 0.01800 0.01446 0.01003
Nb4 0.00050 -0.00022 0.00172
Nb5 -0.00019 -0.00044 0.00088
Nb6 -0.00257 0.00005 0.00105
Nb7 0.00055 0.00332 -0.00254
Nb8 -0.01774 0.01443 0.01001
Nb9 0.00010 -0.00025 0.00070
Nb10 -0.00004 0.00196 0.00060
Nb11 -0.00044 -0.00012 0.00054
Nb12 0.00032 0.00087 -0.00054
Nb13 -0.02073 0.01633 -0.01548
Nb14 0.00039 -0.00530 -0.00294
Nb15 0.00160 -0.00082 0.00026
Nb16 -0.00002 0.00000 0.00009
Nb17 -0.00043 -0.00272 -0.00187
Nb18 0.02028 0.01595 -0.01463
Nb19 -0.00156 -0.00105 -0.00034
Nb20 0.00005 -0.00191 0.00057
Pt1 -0.00125 -0.00204 0.00048
Pt2 0.00043 0.00807 0.00371
Pt3 -0.00018 -0.00301 -0.00211
Pt4 0.00131 -0.00077 -0.00162
Pt5 -0.00022 0.00025 0.00207
Pt6 0.00002 0.00566 0.00274
Pt7 -0.00048 0.00106 -0.00097
Pt8 -0.00006 -0.08033 0.00806
Pt9 -0.00017 0.00408 -0.00154
Pt10 0.00049 0.00112 -0.00127
Pt11 -0.00018 -0.00855 -0.00024
Pt12 0.00014 0.00282 0.00064

Pt8 moved by 0.00000 -0.01500 0.00000
Sr1 0.00440 -0.00522 0.00643
Sr2 -0.00438 -0.00535 0.00614
Sr3 -0.00381 -0.00355 -0.00706
Sr4 0.00377 -0.00376 -0.00730
Nb1 0.00234 -0.00043 0.00057
Nb2 -0.00082 -0.00110 0.00088
Nb3 -0.01691 -0.01396 -0.00947
Nb4 0.00056 -0.00049 0.00073
Nb5 0.00025 0.00019 -0.00239
Nb6 -0.00239 -0.00060 0.00088
Nb7 0.00087 0.00261 -0.00108
Nb8 0.01675 -0.01358 -0.00884
Nb9 -0.00026 0.00049 -0.00275
Nb10 -0.00003 -0.00057 0.00014
Nb11 -0.00027 0.00018 0.00061
Nb12 0.00033 0.00190 -0.00164
Nb13 0.02081 -0.01749 0.01503
Nb14 0.00034 0.00554 0.00584
Nb15 0.00014 0.00098 -0.00119
Nb16 0.00010 0.00034 0.00053
Nb17 -0.00064 -0.00315 -0.00286
Nb18 -0.02076 -0.01690 0.01507
Nb19 -0.00015 0.00098 -0.00198
Nb20 -0.00003 0.00047 0.00053
Pt1 -0.00119 0.00206 -0.00189
Pt2 0.00026 -0.00367 0.00087
Pt3 -0.00010 -0.00405 -0.00261
Pt4 0.00128 0.00163 -0.00094
Pt5 -0.00013 -0.00005 -0.00066
Pt6 -0.00003 -0.00178 0.00182
Pt7 -0.00054 -0.00013 -0.00061
Pt8 -0.00004 0.07684 -0.00520
Pt9 -0.00029 0.00308 -0.00109
Pt10 0.00063 -0.00294 -0.00064
Pt11 -0.00028 0.00769 0.00071
Pt12 0.00021 -0.00622 0.00347

Pt8 moved by 0.00152 0.00159 0.01484
Sr1 0.00378 -0.00361 0.00586
Sr2 -0.00277 -0.00243 0.00389
Sr3 0.00350 0.00268 0.00311
Sr4 -0.00271 0.00145 0.00190
Nb1 0.00245 0.00019 0.00134
Nb2 -0.00009 -0.00088 -0.00034
Nb3 0.02148 0.02392 0.01703
Nb4 0.00041 -0.00036 0.00012
Nb5 -0.00040 -0.00082 0.00241
Nb6 -0.00264 0.00003 0.00144
Nb7 0.00021 0.00233 -0.00293
Nb8 -0.01680 0.02021 0.01430
Nb9 0.00012 -0.00042 0.00187
Nb10 0.00014 0.00128 0.00237
Nb11 -0.00063 -0.00068 0.00096
Nb12 0.00084 0.00159 -0.00258
Nb13 0.01509 -0.02094 0.01113
Nb14 0.00003 -0.00142 0.04470
Nb15 0.00038 0.00072 0.00008
Nb16 0.00021 -0.00053 0.00075
Nb17 -0.00104 -0.00225 -0.00280
Nb18 -0.01257 -0.01704 0.00952
Nb19 -0.00062 0.00059 -0.00018
Nb20 0.00012 -0.00121 0.00010
Pt1 -0.00146 0.00012 0.00865
Pt2 -0.00044 0.00089 -0.00287
Pt3 -0.00023 -0.00287 -0.00278
Pt4 0.00169 0.00038 -0.00108
Pt5 -0.00009 -0.00039 0.00312
Pt6 0.00056 0.00107 0.00469
Pt7 -0.00083 0.00034 -0.00019
Pt8 -0.00811 -0.00335 -0.11600
Pt9 -0.00040 0.00376 -0.00286
Pt10 0.00083 -0.00083 0.00183
Pt11 0.00021 -0.00328 -0.00550
Pt12 -0.00020 0.00176 -0.00102

Pt8 moved by -0.00152 -0.00159 -0.01484
Sr1 -0.00482 0.00350 -0.00434
Sr2 0.00363 0.00225 -0.00297
Sr3 -0.00232 -0.00217 -0.00428
Sr4 0.00151 -0.00156 -0.00361
Nb1 0.00227 -0.00048 0.00038
Nb2 -0.00099 -0.00109 0.00071
Nb3 -0.01990 -0.02272 -0.01622
Nb4 0.00062 -0.00040 0.00240
Nb5 0.00038 0.00044 -0.00405
Nb6 -0.00233 -0.00059 0.00049
Nb7 0.00123 0.00362 -0.00068
Nb8 0.01564 -0.01899 -0.01313
Nb9 -0.00022 0.00055 -0.00404
Nb10 -0.00021 0.00013 -0.00156
Nb11 -0.00009 0.00075 0.00018
Nb12 -0.00021 0.00116 0.00038
Nb13 -0.01521 0.01977 -0.01183
Nb14 0.00062 0.00146 -0.03931
Nb15 0.00134 -0.00049 -0.00109
Nb16 -0.00012 0.00087 -0.00015
Nb17 0.00000 -0.00363 -0.00189
Nb18 0.01244 0.01629 -0.00942
Nb19 -0.00106 -0.00057 -0.00219
Nb20 -0.00008 -0.00025 0.00107
Pt1 -0.00098 -0.00012 -0.01014
Pt2 0.00111 0.00232 0.00751
Pt3 -0.00005 -0.00418 -0.00193
Pt4 0.00089 0.00049 -0.00143
Pt5 -0.00026 0.00058 -0.00165
Pt6 -0.00054 0.00302 -0.00040
Pt7 -0.00019 0.00057 -0.00142
Pt8 0.00779 0.00017 0.11730
Pt9 -0.00005 0.00340 0.00026
Pt10 0.00029 -0.00098 -0.00377
Pt11 -0.00067 0.00218 0.00574
Pt12 0.00054 -0.00533 0.00511

Pt9 moved by 0.01500 0.00000 0.00000
Sr1 -0.00060 -0.00010 0.00082
Sr2 0.00012 -0.00029 0.00052
Sr3 0.00046 0.00029 -0.00048
Sr4 -0.00052 0.00015 -0.00082
Nb1 0.02652 0.02069 0.02600
Nb2 -0.00796 -0.00100 0.00015
Nb3 -0.00117 0.00113 -0.00248
Nb4 0.00330 -0.00033 0.00119
Nb5 0.01495 0.01315 -0.01831
Nb6 0.02102 -0.02044 -0.02322
Nb7 -0.00135 0.00292 -0.00193
Nb8 -0.00178 -0.00082 0.00316
Nb9 0.01444 -0.01290 0.01594
Nb10 0.00378 0.00078 0.00029
Nb11 0.00796 -0.00589 0.00857
Nb12 0.00324 0.00139 -0.00109
Nb13 -0.00137 -0.00085 0.00026
Nb14 0.00291 0.00010 0.00154
Nb15 0.00634 -0.00982 -0.00599
Nb16 0.00765 0.00583 -0.00722
Nb17 0.00140 -0.00296 -0.00239
Nb18 -0.00110 0.00046 -0.00068
Nb19 0.00415 0.00966 0.00414
Nb20 0.04641 -0.00084 0.00066
Pt1 -0.00118 -0.00029 -0.00036
Pt2 0.00057 0.00164 0.00217
Pt3 -0.00548 -0.00323 -0.00240
Pt4 0.00129 0.00067 -0.00162
Pt5 -0.00090 0.00017 0.00061
Pt6 0.00080 0.00203 0.00222
Pt7 -0.00001 0.00100 -0.00020
Pt8 -0.00043 -0.00141 0.00204
Pt9 -0.14274 0.00288 -0.00183
Pt10 0.00103 -0.00138 -0.00152
Pt11 0.00006 -0.00062 0.00022
Pt12 -0.00179 -0.00176 0.00206

Pt9 moved by -0.01500 0.00000 0.00000
Sr1 -0.00017 -0.00030 0.00088
Sr2 0.00054 -0.00010 0.00049
Sr3 0.00096 0.00053 -0.00054
Sr4 -0.00086 -0.00001 -0.00079
Nb1 -0.02109 -0.02030 -0.02353
Nb2 0.00691 -0.00100 0.00022
Nb3 0.00164 -0.00104 0.00280
Nb4 -0.00224 -0.00035 0.00119
Nb5 -0.01451 -0.01308 0.01624
Nb6 -0.02669 0.02055 0.02600
Nb7 0.00275 0.00296 -0.00176
Nb8 0.00142 0.00125 -0.00222
Nb9 -0.01499 0.01347 -0.01856
Nb10 -0.00386 0.00065 0.00047
Nb11 -0.00799 0.00570 -0.00709
Nb12 -0.00258 0.00136 -0.00102
Nb13 0.00074 0.00037 -0.00118
Nb14 -0.00217 0.00014 0.00162
Nb15 -0.00412 0.00976 0.00474
Nb16 -0.00823 -0.00574 0.00818
Nb17 -0.00247 -0.00289 -0.00239
Nb18 0.00131 -0.00073 0.00066
Nb19 -0.00633 -0.00994 -0.00680
Nb20 -0.04639 -0.00089 0.00061
Pt1 -0.00127 0.00029 -0.00118
Pt2 0.00013 0.00170 0.00222
Pt3 0.00521 -0.00333 -0.00236
Pt4 0.00130 0.00021 -0.00087
Pt5 0.00055 0.00004 0.00065
Pt6 -0.00081 0.00201 0.00228
Pt7 -0.00102 -0.00009 -0.00140
Pt8 0.00035 -0.00153 0.00233
Pt9 0.14228 0.00294 -0.00168
Pt10 0.00011 -0.00042 -0.00037
Pt11 -0.00053 -0.00042 0.00003
Pt12 0.00214 -0.00176 0.00215

Pt9 moved by 0.00000 0.01500 0.00000
Sr1 -0.00029 -0.00029 0.00114
Sr2 0.00020 -0.00042 0.00072
Sr3 0.00074 0.00018 -0.00026
Sr4 -0.00073 -0.00004 -0.00087
Nb1 0.01763 0.01442 0.02378
Nb2 -0.00051 -0.00338 -0.00159
Nb3 -0.00040 0.00026 -0.00241
Nb4 0.00054 0.00054 -0.00192
Nb5 0.00868 0.00044 -0.00990
Nb6 -0.01770 0.01429 0.02381
Nb7 0.00067 0.00002 0.00215
Nb8 0.00049 0.00044 -0.00206
Nb9 -0.00872 0.00077 -0.01006
Nb10 0.00000 0.00595 -0.00119
Nb11 -0.01393 0.01367 -0.01542
Nb12 0.00038 0.00035 0.00040
Nb13 -0.00014 -0.00056 0.00044
Nb14 0.00038 0.00265 0.00093
Nb15 -0.01511 0.01053 0.01660
Nb16 0.01357 0.01374 -0.01576
Nb17 -0.00057 -0.00515 -0.00081
Nb18 -0.00004 -0.00039 0.00096
Nb19 0.01508 0.01037 0.01595
Nb20 0.00004 -0.00005 0.00029
Pt1 -0.00113 -0.00039 -0.00122
Pt2 0.00036 0.00224 0.00145
Pt3 -0.00013 0.04807 -0.00543
Pt4 0.00120 0.00022 -0.00152
Pt5 -0.00021 -0.00100 0.00132
Pt6 -0.00006 0.00386 0.00146
Pt7 0.00037 0.00077 -0.00058
Pt8 0.00002 -0.00096 0.00233
Pt9 -0.00025 -0.13333 -0.02254
Pt10 -0.00036 -0.00050 -0.00065
Pt11 -0.00023 -0.00019 0.00070
Pt12 0.00017 0.00287 -0.00021

Pt9 moved by 0.00000 -0.01500 0.00000
Sr1 -0.00046 -0.00011 0.00055
Sr2 0.00045 0.00006 0.00031
Sr3 0.00066 0.00062 -0.00075
Sr4 -0.00064 0.00016 -0.00073
Nb1 -0.01239 -0.01403 -0.02168
Nb2 -0.00055 0.00158 0.00210
Nb3 0.00100 -0.00012 0.00272
Nb4 0.00052 -0.00109 0.00429
Nb5 -0.00838 -0.00033 0.00799
Nb6 0.01221 -0.01417 -0.02139
Nb7 0.00074 0.00587 -0.00576
Nb8 -0.00098 0.00004 0.00299
Nb9 0.00831 -0.00016 0.00760
Nb10 -0.00009 -0.00439 0.00195
Nb11 0.01398 -0.01394 0.01737
Nb12 0.00026 0.00225 -0.00228
Nb13 -0.00046 0.00006 -0.00139
Nb14 0.00035 -0.00254 0.00226
Nb15 0.01779 -0.01031 -0.01856
Nb16 -0.01422 -0.01374 0.01721
Nb17 -0.00050 -0.00074 -0.00384
Nb18 0.00023 0.00011 -0.00100
Nb19 -0.01773 -0.01037 -0.01931
Nb20 -0.00002 -0.00152 0.00069
Pt1 -0.00134 0.00041 -0.00039
Pt2 0.00034 0.00108 0.00293
Pt3 -0.00014 -0.05161 0.00095
Pt4 0.00140 0.00068 -0.00104
Pt5 -0.00014 0.00124 -0.00002
Pt6 0.00004 0.00029 0.00313
Pt7 -0.00132 0.00015 -0.00105
Pt8 -0.00010 -0.00195 0.00209
Pt9 -0.00020 0.13518 0.01939
Pt10 0.00143 -0.00128 -0.00126
Pt11 -0.00024 -0.00090 -0.00047
Pt12 0.00018 -0.00646 0.00441

Pt9 moved by 0.00152 0.00159 0.01484
Sr1 -0.00042 -0.00016 0.00051
Sr2 0.00029 -0.00021 0.00057
Sr3 0.00050 0.00025 -0.00030
Sr4 -0.00050 0.00001 -0.00129
Nb1 0.02885 0.02177 0.03139
Nb2 -0.00133 0.00131 0.00042
Nb3 0.00105 0.00077 0.00248
Nb4 0.00079 0.00031 -0.00018
Nb5 -0.01394 -0.01215 0.00911
Nb6 -0.02396 0.01739 0.02624
Nb7 0.00058 0.00276 -0.00549
Nb8 -0.00121 0.00075 0.00324
Nb9 0.01683 -0.01446 0.01231
Nb10 0.00038 0.00307 -0.00161
Nb11 0.00626 -0.00760 0.01079
Nb12 0.00066 0.00195 0.00361
Nb13 -0.00111 -0.00107 0.00154
Nb14 0.00061 0.00178 0.02451
Nb15 -0.00628 0.01169 0.00467
Nb16 -0.00498 -0.00626 0.00897
Nb17 -0.00026 -0.00391 -0.00015
Nb18 0.00064 -0.00086 0.00178
Nb19 0.00733 0.01352 0.00505
Nb20 0.00469 -0.00102 0.00546
Pt1 -0.00071 -0.00023 0.00109
Pt2 0.00035 0.00143 0.00169
Pt3 -0.00069 0.00518 -0.00883
Pt4 0.00079 0.00026 0.00023
Pt5 -0.00025 -0.00012 0.00118
Pt6 0.00011 0.00376 0.00668
Pt7 0.00039 0.00023 0.00118
Pt8 -0.00011 -0.00163 0.00064
Pt9 -0.01489 -0.03200 -0.14833
Pt10 -0.00025 -0.00117 0.00075
Pt11 -0.00024 -0.00039 0.00012
Pt12 0.00000 -0.00496 -0.00001

Pt9 moved by -0.00152 -0.00159 -0.01484
Sr1 -0.00035 -0.00024 0.00119
Sr2 0.00037 -0.00018 0.00043
Sr3 0.00092 0.00055 -0.00074
Sr4 -0.00088 0.00014 -0.00031
Nb1 -0.02287 -0.02113 -0.02880
Nb2 0.00025 -0.00330 -0.00002
Nb3 -0.00058 -0.00071 -0.00215
Nb4 0.00028 -0.00096 0.00258
Nb5 0.01429 0.01216 -0.01101
Nb6 0.01810 -0.01733 -0.02368
Nb7 0.00083 0.00325 0.00196
Nb8 0.00086 -0.00035 -0.00232
Nb9 -0.01749 0.01516 -0.01495
Nb10 -0.00046 -0.00182 0.00220
Nb11 -0.00646 0.00737 -0.00915
Nb12 -0.00001 0.00077 -0.00447
Nb13 0.00041 0.00064 -0.00239
Nb14 0.00013 -0.00165 -0.02319
Nb15 0.00848 -0.01183 -0.00605
Nb16 0.00468 0.00644 -0.00795
Nb17 -0.00079 -0.00195 -0.00453
Nb18 -0.00034 0.00063 -0.00173
Nb19 -0.00957 -0.01408 -0.00792
Nb20 -0.00469 -0.00058 -0.00436
Pt1 -0.00176 0.00023 -0.00265
Pt2 0.00034 0.00193 0.00267
Pt3 0.00040 -0.01177 0.00406
Pt4 0.00180 0.00062 -0.00272
Pt5 -0.00010 0.00031 0.00008
Pt6 -0.00012 0.00025 -0.00232
Pt7 -0.00138 0.00067 -0.00276
Pt8 0.00002 -0.00131 0.00371
Pt9 0.01422 0.03790 0.14549
Pt10 0.00135 -0.00064 -0.00262
Pt11 -0.00024 -0.00066 0.00012
Pt12 0.00036 0.00148 0.00429

Pt10 moved by 0.01500 0.00000 0.00000
Sr1 0.00367 -0.00418 0.00574
Sr2 0.00360 0.00338 -0.00454
Sr3 0.00508 0.00447 0.00455
Sr4 0.00291 -0.00360 -0.00608
Nb1 0.00583 -0.00011 0.00168
Nb2 0.01717 -0.01895 -0.01461
Nb3 -0.00032 -0.00023 0.00009
Nb4 0.00115 -0.00045 0.00085
Nb5 0.00001 -0.00009 -0.00068
Nb6 -0.00538 -0.00036 0.00103
Nb7 0.02082 0.02327 0.01427
Nb8 -0.00016 0.00045 0.00024
Nb9 -0.00059 0.00004 -0.00022
Nb10 -0.00043 -0.00044 -0.00011
Nb11 0.00235 -0.00007 0.00010
Nb12 0.01839 0.01959 -0.01658
Nb13 -0.00028 -0.00008 -0.00031
Nb14 0.00114 0.00022 0.00126
Nb15 0.00106 0.00011 0.00018
Nb16 -0.00146 0.00027 0.00292
Nb17 0.02032 -0.02360 0.01474
Nb18 -0.00013 -0.00026 0.00000
Nb19 -0.00095 -0.00005 0.00002
Nb20 -0.00013 0.00036 0.00012
Pt1 -0.00124 0.00012 -0.00162
Pt2 0.00075 0.00180 0.00243
Pt3 0.00028 -0.00268 -0.00303
Pt4 -0.00687 0.00042 -0.00233
Pt5 -0.00172 0.00013 -0.00020
Pt6 0.00030 0.00240 0.00198
Pt7 0.00604 0.00053 -0.00229
Pt8 0.00104 -0.00154 0.00236
Pt9 0.00024 0.00269 -0.00208
Pt10 -0.09161 -0.00085 -0.00174
Pt11 -0.00125 -0.00060 -0.00006
Pt12 0.00037 -0.00211 0.00192

Pt10 moved by -0.01500 0.00000 0.00000
Sr1 -0.00434 0.00364 -0.00398
Sr2 -0.00308 -0.00390 0.00563
Sr3 -0.00354 -0.00353 -0.00549
Sr4 -0.00444 0.00388 0.00456
Nb1 -0.00114 -0.00017 0.00003
Nb2 -0.01763 0.01631 0.01449
Nb3 0.00074 0.00034 0.00025
Nb4 -0.00009 -0.00025 0.00147
Nb5 0.00003 -0.00022 -0.00091
Nb6 0.00028 -0.00019 0.00084
Nb7 -0.02010 -0.01820 -0.01846
Nb8 -0.00016 0.00000 0.00067
Nb9 0.00039 0.00015 -0.00187
Nb10 0.00034 0.00181 0.00084
Nb11 -0.00304 0.00012 0.00084
Nb12 -0.01715 -0.01617 0.01393
Nb13 -0.00036 -0.00040 -0.00058
Nb14 -0.00041 0.00005 0.00185
Nb15 0.00073 0.00007 -0.00107
Nb16 0.00147 0.00007 -0.00215
Nb17 -0.02206 0.01856 -0.02006
Nb18 0.00036 0.00000 0.00001
Nb19 -0.00076 0.00001 -0.00236
Nb20 0.00015 -0.00181 0.00100
Pt1 -0.00118 -0.00012 0.00003
Pt2 -0.00005 0.00154 0.00195
Pt3 -0.00054 -0.00442 -0.00176
Pt4 0.00945 0.00048 -0.00033
Pt5 0.00138 0.00009 0.00138
Pt6 -0.00031 0.00170 0.00251
Pt7 -0.00631 0.00039 0.00061
Pt8 -0.00114 -0.00140 0.00203
Pt9 -0.00068 0.00449 -0.00057
Pt10 0.09240 -0.00101 0.00207
Pt11 0.00078 -0.00046 0.00034
Pt12 -0.00001 -0.00148 0.00227

Pt10 moved by 0.00000 0.01500 0.00000
Sr1 -0.00503 0.00413 -0.00501
Sr2 0.00396 0.00337 -0.00425
Sr3 0.00546 0.00477 0.00499
Sr4 -0.00434 0.00366 0.00363
Nb1 0.00241 -0.00008 0.00071
Nb2 -0.01928 0.01877 0.01940
Nb3 0.00001 -0.00037 0.00001
Nb4 0.00046 0.00006 0.00159
Nb5 0.00008 -0.00034 -0.00069
Nb6 -0.00261 0.00123 0.00104
Nb7 0.01937 0.02373 0.01538
Nb8 -0.00005 0.00016 0.00033
Nb9 -0.00012 0.00016 -0.00107
Nb10 -0.00056 0.00025 0.00040
Nb11 -0.00037 -0.00208 0.00040
Nb12 0.01976 0.02207 -0.02110
Nb13 -0.00029 -0.00071 -0.00021
Nb14 0.00052 0.00051 0.00101
Nb15 0.00088 0.00054 -0.00040
Nb16 -0.00010 -0.00101 0.00055
Nb17 -0.02017 0.01876 -0.02037
Nb18 0.00005 -0.00023 0.00020
Nb19 -0.00081 0.00079 -0.00100
Nb20 0.00049 -0.00112 0.00039
Pt1 -0.00120 -0.00097 -0.00087
Pt2 0.00034 0.00054 0.00228
Pt3 0.00040 -0.00310 -0.00223
Pt4 0.00140 -0.00130 -0.00142
Pt5 -0.00018 -0.00196 0.00072
Pt6 0.00038 0.00228 0.00235
Pt7 -0.00038 -0.01352 -0.00089
Pt8 -0.00005 0.00056 0.00207
Pt9 -0.00070 0.00398 -0.00160
Pt10 0.00062 -0.08185 0.00176
Pt11 -0.00023 0.00002 0.00018
Pt12 -0.00014 -0.00170 0.00174

Pt10 moved by 0.00000 -0.01500 0.00000
Sr1 0.00442 -0.00470 0.00682
Sr2 -0.00345 -0.00393 0.00535
Sr3 -0.00389 -0.00380 -0.00590
Sr4 0.00281 -0.00336 -0.00515
Nb1 0.00238 -0.00021 0.00096
Nb2 0.01886 -0.02150 -0.01962
Nb3 0.00043 0.00048 0.00028
Nb4 0.00060 -0.00075 0.00076
Nb5 -0.00005 0.00003 -0.00084
Nb6 -0.00240 -0.00179 0.00093
Nb7 -0.01867 -0.01854 -0.01961
Nb8 -0.00026 0.00028 0.00057
Nb9 -0.00008 0.00004 -0.00107
Nb10 0.00044 0.00112 0.00028
Nb11 -0.00024 0.00212 0.00064
Nb12 -0.01850 -0.01857 0.01837
Nb13 -0.00036 0.00024 -0.00069
Nb14 0.00022 -0.00025 0.00214
Nb15 0.00093 -0.00035 -0.00052
Nb16 0.00008 0.00134 0.00025
Nb17 0.01840 -0.02392 0.01505
Nb18 0.00017 -0.00002 -0.00021
Nb19 -0.00091 -0.00082 -0.00130
Nb20 -0.00051 -0.00034 0.00067
Pt1 -0.00125 0.00098 -0.00075
Pt2 0.00036 0.00281 0.00215
Pt3 -0.00066 -0.00402 -0.00257
Pt4 0.00123 0.00232 -0.00120
Pt5 -0.00017 0.00219 0.00046
Pt6 -0.00039 0.00182 0.00214
Pt7 -0.00047 0.01446 -0.00078
Pt8 -0.00004 -0.00350 0.00235
Pt9 0.00027 0.00321 -0.00108
Pt10 0.00047 0.07989 -0.00138
Pt11 -0.00024 -0.00109 0.00007
Pt12 0.00050 -0.00189 0.00245

Pt10 moved by 0.00152 0.00159 0.01484
Sr1 0.00188 -0.00237 0.00533
Sr2 -0.00049 -0.00077 0.00277
Sr3 0.00443 0.00353 0.00544
Sr4 -0.00267 0.00138 0.00269
Nb1 0.00225 -0.00015 0.00357
Nb2 -0.01907 0.01773 0.01814
Nb3 0.00097 0.00022 -0.00054
Nb4 0.00039 -0.00021 0.00143
Nb5 -0.00022 -0.00008 -0.00131
Nb6 -0.00040 -0.00020 -0.00080
Nb7 0.02411 0.02885 0.01713
Nb8 -0.00041 0.00056 -0.00009
Nb9 -0.00011 0.00019 -0.00241
Nb10 -0.00050 0.00031 0.00169
Nb11 -0.00103 -0.00010 0.00089
Nb12 -0.01508 -0.01394 0.01388
Nb13 0.00035 -0.00063 -0.00077
Nb14 0.00025 0.00011 0.00212
Nb15 0.00122 0.00013 -0.00053
Nb16 -0.00421 0.00011 0.02167
Nb17 0.02002 -0.02538 0.01395
Nb18 -0.00051 -0.00049 -0.00065
Nb19 -0.00073 0.00004 -0.00248
Nb20 -0.00037 -0.00060 0.00174
Pt1 -0.00086 -0.00007 0.00287
Pt2 0.00040 0.00198 0.00252
Pt3 -0.00069 -0.00364 -0.00073
Pt4 0.00098 0.00029 -0.00661
Pt5 -0.00043 -0.00065 0.00631
Pt6 0.00014 0.00231 0.00471
Pt7 0.00166 -0.00091 -0.00852
Pt8 0.00011 -0.00157 0.00503
Pt9 -0.00080 0.00383 0.00027
Pt10 -0.01044 -0.00768 -0.11183
Pt11 -0.00037 -0.00040 0.00083
Pt12 0.00026 -0.00177 0.00230

Pt10 moved by -0.00152 -0.00159 -0.01484
Sr1 -0.00244 0.00173 -0.00351
Sr2 0.00101 0.00022 -0.00168
Sr3 -0.00272 -0.00242 -0.00622
Sr4 0.00109 -0.00104 -0.00415
Nb1 0.00228 -0.00016 -0.00178
Nb2 0.01877 -0.02061 -0.01820
Nb3 -0.00054 -0.00012 0.00081
Nb4 0.00067 -0.00047 0.00092
Nb5 0.00034 -0.00022 -0.00016
Nb6 -0.00466 -0.00037 0.00270
Nb7 -0.02370 -0.02404 -0.02143
Nb8 0.00010 -0.00011 0.00100
Nb9 -0.00004 0.00000 0.00025
Nb10 0.00042 0.00107 -0.00101
Nb11 0.00035 0.00017 0.00015
Nb12 0.01627 0.01731 -0.01624
Nb13 -0.00098 0.00016 -0.00016
Nb14 0.00048 0.00015 0.00102
Nb15 0.00055 0.00005 -0.00043
Nb16 0.00443 0.00025 -0.02238
Nb17 -0.02179 0.02030 -0.01912
Nb18 0.00073 0.00024 0.00062
Nb19 -0.00107 -0.00009 0.00032
Nb20 0.00040 -0.00086 -0.00068
Pt1 -0.00161 0.00007 -0.00447
Pt2 0.00030 0.00136 0.00186
Pt3 0.00042 -0.00346 -0.00408
Pt4 0.00162 0.00056 0.00385
Pt5 0.00006 0.00085 -0.00507
Pt6 -0.00016 0.00180 -0.00015
Pt7 -0.00271 0.00188 0.00673
Pt8 -0.00019 -0.00136 -0.00062
Pt9 0.00035 0.00334 -0.00295
Pt10 0.01200 0.00632 0.11290
Pt11 -0.00011 -0.00067 -0.00055
Pt12 0.00009 -0.00183 0.00192

Pt11 moved by 0.01500 0.00000 0.00000
Sr1 0.00326 0.00319 -0.00363
Sr2 0.00375 -0.00341 0.00487
Sr3 0.00441 -0.00285 -0.00516
Sr4 0.00279 0.00309 0.00369
Nb1 0.00250 -0.00032 0.00059
Nb2 -0.00038 -0.00118 -0.00003
Nb3 0.01397 -0.01511 -0.01253
Nb4 0.00584 -0.00035 0.00132
Nb5 0.00115 0.00027 -0.00269
Nb6 -0.00242 -0.00014 0.00141
Nb7 0.00065 0.00309 -0.00167
Nb8 0.01403 0.01597 0.01352
Nb9 0.00106 -0.00026 0.00091
Nb10 -0.00108 0.00066 0.00034
Nb11 -0.00013 -0.00010 0.00026
Nb12 0.00001 0.00156 -0.00129
Nb13 0.01854 0.01876 -0.01442
Nb14 0.00173 0.00012 0.00166
Nb15 0.00196 -0.00026 -0.00044
Nb16 0.00015 0.00036 0.00058
Nb17 -0.00058 -0.00308 -0.00224
Nb18 0.01956 -0.01979 0.01439
Nb19 0.00028 0.00028 -0.00122
Nb20 -0.00056 -0.00072 0.00056
Pt1 -0.00068 -0.00004 -0.00085
Pt2 0.00114 0.00159 0.00223
Pt3 -0.00086 -0.00353 -0.00243
Pt4 -0.00010 0.00046 -0.00114
Pt5 -0.00744 0.00006 0.00072
Pt6 0.00232 0.00202 0.00223
Pt7 0.00118 0.00046 -0.00089
Pt8 0.00470 -0.00140 0.00225
Pt9 0.00007 0.00357 -0.00134
Pt10 -0.00045 -0.00089 -0.00098
Pt11 -0.08861 -0.00030 -0.00062
Pt12 -0.00177 -0.00182 0.00208

Pt11 moved by -0.01500 0.00000 0.00000
Sr1 -0.00385 -0.00339 0.00521
Sr2 -0.00327 0.00321 -0.00397
Sr3 -0.00282 0.00347 0.00405
Sr4 -0.00434 -0.00315 -0.00540
Nb1 0.00220 0.00004 0.00108
Nb2 -0.00068 -0.00082 0.00035
Nb3 -0.01404 0.01582 0.01332
Nb4 -0.00478 -0.00036 0.00121
Nb5 -0.00112 -0.00052 0.00116
Nb6 -0.00253 -0.00041 0.00057
Nb7 0.00075 0.00281 -0.00196
Nb8 -0.01385 -0.01492 -0.01212
Nb9 -0.00119 0.00050 -0.00299
Nb10 0.00099 0.00072 0.00041
Nb11 -0.00053 0.00015 0.00088
Nb12 0.00064 0.00121 -0.00088
Nb13 -0.01976 -0.02011 0.01407
Nb14 -0.00099 0.00018 0.00160
Nb15 -0.00023 0.00037 -0.00050
Nb16 -0.00009 -0.00002 0.00003
Nb17 -0.00049 -0.00277 -0.00252
Nb18 -0.01874 0.01867 -0.01384
Nb19 -0.00198 -0.00039 -0.00111
Nb20 0.00058 -0.00077 0.00064
Pt1 -0.00177 0.00002 -0.00070
Pt2 -0.00043 0.00178 0.00218
Pt3 0.00058 -0.00352 -0.00232
Pt4 0.00269 0.00041 -0.00118
Pt5 0.00708 0.00009 0.00068
Pt6 -0.00234 0.00211 0.00227
Pt7 -0.00221 0.00046 -0.00076
Pt8 -0.00483 -0.00150 0.00234
Pt9 -0.00052 0.00356 -0.00128
Pt10 0.00159 -0.00090 -0.00093
Pt11 0.08818 -0.00026 -0.00153
Pt12 0.00211 -0.00179 0.00198

Pt11 moved by 0.00000 0.01500 0.00000
Sr1 0.00361 0.00367 -0.00427
Sr2 -0.00360 0.00382 -0.00461
Sr3 -0.00284 0.00354 0.00435
Sr4 0.00277 0.00327 0.00387
Nb1 0.00248 -0.00004 0.00094
Nb2 -0.00063 -0.00095 -0.00027
Nb3 -0.01954 0.02070 0.01577
Nb4 0.00050 0.00342 -0.00109
Nb5 0.00089 -0.00020 0.00146
Nb6 -0.00263 -0.00027 0.00114
Nb7 0.00086 0.00258 -0.00231
Nb8 0.01951 0.02068 0.01594
Nb9 -0.00089 0.00004 0.00118
Nb10 -0.00006 0.00084 0.00043
Nb11 -0.00020 0.00003 0.00090
Nb12 0.00048 0.00117 -0.00138
Nb13 0.02026 0.02097 -0.01652
Nb14 0.00033 0.00072 0.00114
Nb15 0.00140 0.00085 -0.00166
Nb16 -0.00004 0.00026 0.00058
Nb17 -0.00074 -0.00240 -0.00188
Nb18 -0.02030 0.02094 -0.01585
Nb19 -0.00136 0.00079 -0.00240
Nb20 0.00000 -0.00241 0.00016
Pt1 -0.00119 -0.00094 -0.00080
Pt2 0.00032 0.00180 0.00267
Pt3 -0.00012 -0.00460 -0.00233
Pt4 0.00127 -0.00148 -0.00066
Pt5 -0.00015 -0.00077 -0.00034
Pt6 -0.00003 -0.00165 0.00316
Pt7 -0.00048 0.00256 -0.00086
Pt8 0.00004 -0.00966 0.00041
Pt9 -0.00033 0.00393 -0.00119
Pt10 0.00050 -0.00035 -0.00085
Pt11 -0.00025 -0.08581 0.00334
Pt12 0.00018 -0.00509 0.00184

Pt11 moved by 0.00000 -0.01500 0.00000
Sr1 -0.00419 -0.00390 0.00584
Sr2 0.00408 -0.00403 0.00549
Sr3 0.00446 -0.00291 -0.00546
Sr4 -0.00435 -0.00332 -0.00558
Nb1 0.00224 -0.00025 0.00069
Nb2 -0.00042 -0.00105 0.00064
Nb3 0.01928 -0.01999 -0.01499
Nb4 0.00055 -0.00412 0.00363
Nb5 -0.00085 -0.00011 -0.00297
Nb6 -0.00233 -0.00029 0.00082
Nb7 0.00054 0.00332 -0.00133
Nb8 -0.01914 -0.01963 -0.01456
Nb9 0.00073 0.00015 -0.00324
Nb10 -0.00002 0.00055 0.00030
Nb11 -0.00047 0.00002 0.00023
Nb12 0.00018 0.00159 -0.00078
Nb13 -0.02178 -0.02208 0.01623
Nb14 0.00040 -0.00047 0.00208
Nb15 0.00032 -0.00069 0.00074
Nb16 0.00012 0.00008 0.00004
Nb17 -0.00034 -0.00345 -0.00287
Nb18 0.02141 -0.02184 0.01645
Nb19 -0.00033 -0.00086 0.00009
Nb20 0.00002 0.00093 0.00100
Pt1 -0.00127 0.00093 -0.00082
Pt2 0.00038 0.00152 0.00175
Pt3 -0.00016 -0.00243 -0.00237
Pt4 0.00132 0.00235 -0.00168
Pt5 -0.00020 0.00092 0.00160
Pt6 0.00001 0.00572 0.00123
Pt7 -0.00055 -0.00165 -0.00078
Pt8 -0.00013 0.00658 0.00420
Pt9 -0.00013 0.00322 -0.00142
Pt10 0.00064 -0.00145 -0.00102
Pt11 -0.00021 0.08524 -0.00538
Pt12 0.00017 0.00139 0.00223

Pt11 moved by 0.00152 0.00159 0.01484
Sr1 -0.00314 -0.00306 0.00494
Sr2 0.00378 -0.00362 0.00557
Sr3 -0.00288 0.00370 0.00407
Sr4 0.00355 0.00393 0.00476
Nb1 0.00198 -0.00037 0.00058
Nb2 -0.00085 -0.00178 -0.00017
Nb3 -0.01830 0.01759 0.01569
Nb4 0.00101 -0.00065 0.00609
Nb5 -0.00157 0.00217 0.00176
Nb6 -0.00212 -0.00047 0.00080
Nb7 0.00115 0.00227 -0.00151
Nb8 0.02126 0.02087 0.01866
Nb9 0.00165 0.00233 0.00186
Nb10 -0.00015 -0.00012 0.00027
Nb11 -0.00057 0.00029 0.00023
Nb12 0.00011 0.00170 -0.00178
Nb13 -0.01212 -0.01279 0.01132
Nb14 0.00046 -0.00075 0.00161
Nb15 0.00058 -0.00053 0.00002
Nb16 0.00033 0.00051 0.00019
Nb17 -0.00022 -0.00211 -0.00299
Nb18 0.01584 -0.01670 0.01473
Nb19 -0.00039 -0.00057 -0.00082
Nb20 -0.00005 -0.00065 -0.00171
Pt1 -0.00111 -0.00016 -0.00056
Pt2 0.00040 0.00034 0.00459
Pt3 -0.00011 -0.00442 -0.00191
Pt4 0.00085 0.00011 0.00498
Pt5 -0.00097 0.00095 -0.00350
Pt6 0.00019 -0.00302 0.00016
Pt7 -0.00012 0.00088 0.00080
Pt8 0.00050 -0.00280 -0.00339
Pt9 -0.00012 0.00419 -0.00138
Pt10 0.00025 -0.00079 -0.00024
Pt11 -0.00901 -0.00540 -0.10161
Pt12 -0.00007 -0.00110 0.01792

Pt11 moved by -0.00152 -0.00159 -0.01484
Sr1 0.00255 0.00284 -0.00331
Sr2 -0.00334 0.00346 -0.00468
Sr3 0.00455 -0.00312 -0.00517
Sr4 -0.00522 -0.00408 -0.00653
Nb1 0.00275 0.00009 0.00107
Nb2 -0.00018 -0.00020 0.00053
Nb3 0.01804 -0.01692 -0.01496
Nb4 0.00008 -0.00007 -0.00392
Nb5 0.00158 -0.00244 -0.00327
Nb6 -0.00285 -0.00008 0.00122
Nb7 0.00021 0.00365 -0.00211
Nb8 -0.02063 -0.01956 -0.01709
Nb9 -0.00175 -0.00210 -0.00389
Nb10 0.00006 0.00149 0.00055
Nb11 -0.00008 -0.00021 0.00088
Nb12 0.00058 0.00106 -0.00036
Nb13 0.01106 0.01195 -0.01205
Nb14 0.00030 0.00105 0.00171
Nb15 0.00115 0.00076 -0.00095
Nb16 -0.00028 -0.00015 0.00039
Nb17 -0.00089 -0.00377 -0.00172
Nb18 -0.01493 0.01579 -0.01442
Nb19 -0.00131 0.00058 -0.00150
Nb20 0.00008 -0.00086 0.00285
Pt1 -0.00133 0.00016 -0.00101
Pt2 0.00029 0.00297 -0.00005
Pt3 -0.00018 -0.00268 -0.00288
Pt4 0.00175 0.00076 -0.00745
Pt5 0.00061 -0.00068 0.00500
Pt6 -0.00019 0.00695 0.00447
Pt7 -0.00090 0.00001 -0.00245
Pt8 -0.00058 -0.00015 0.00817
Pt9 -0.00035 0.00296 -0.00125
Pt10 0.00088 -0.00101 -0.00166
Pt11 0.00806 0.00410 0.09862
Pt12 0.00042 -0.00252 -0.01276

Pt12 moved by 0.01500 0.00000 0.00000
Sr1 -0.00033 -0.00001 0.00026
Sr2 0.00025 -0.00033 0.00109
Sr3 0.00069 0.00009 -0.00132
Sr4 -0.00082 0.00034 0.00000
Nb1 0.00145 0.00136 0.00028
Nb2 -0.00208 -0.00103 0.00009
Nb3 0.00218 -0.00443 0.00443
Nb4 0.00062 -0.00041 0.00116
Nb5 0.01005 -0.01407 -0.00892
Nb6 -0.00321 -0.00177 0.00140
Nb7 0.00030 0.00296 -0.00170
Nb8 0.00212 0.00486 -0.00401
Nb9 0.01036 0.01447 0.00745
Nb10 -0.00047 0.00071 0.00040
Nb11 -0.00053 0.00020 -0.00161
Nb12 -0.00090 0.00136 -0.00114
Nb13 0.01086 0.01282 0.02025
Nb14 0.04538 0.00024 0.00164
Nb15 0.02140 0.01758 -0.02264
Nb16 -0.00001 -0.00006 0.00242
Nb17 -0.00114 -0.00294 -0.00227
Nb18 0.01180 -0.01355 -0.02131
Nb19 0.02019 -0.01807 0.02174
Nb20 0.00328 -0.00068 0.00057
Pt1 -0.00106 -0.00042 -0.00106
Pt2 0.00461 0.00170 0.00218
Pt3 0.00076 -0.00347 -0.00234
Pt4 0.00170 0.00087 -0.00107
Pt5 0.00212 -0.00002 0.00064
Pt6 0.00011 0.00182 0.00227
Pt7 -0.00054 0.00079 -0.00082
Pt8 -0.00393 -0.00152 0.00224
Pt9 -0.00220 0.00349 -0.00134
Pt10 0.00076 -0.00121 -0.00084
Pt11 -0.00218 -0.00051 0.00015
Pt12 -0.13155 -0.00117 0.00174

Pt12 moved by -0.01500 0.00000 0.00000
Sr1 -0.00041 -0.00036 0.00143
Sr2 0.00039 -0.00004 -0.00007
Sr3 0.00077 0.00067 0.00031
Sr4 -0.00059 -0.00024 -0.00161
Nb1 0.00314 -0.00163 0.00143
Nb2 0.00103 -0.00104 0.00017
Nb3 -0.00215 0.00463 -0.00441
Nb4 0.00044 -0.00043 0.00132
Nb5 -0.01045 0.01418 0.00774
Nb6 -0.00162 0.00122 0.00062
Nb7 0.00110 0.00288 -0.00193
Nb8 -0.00205 -0.00432 0.00464
Nb9 -0.01007 -0.01386 -0.00918
Nb10 0.00039 0.00071 0.00027
Nb11 -0.00026 -0.00012 0.00275
Nb12 0.00156 0.00143 -0.00110
Nb13 -0.01196 -0.01366 -0.02183
Nb14 -0.04465 0.00032 0.00165
Nb15 -0.02017 -0.01801 0.02243
Nb16 0.00019 0.00041 -0.00179
Nb17 0.00007 -0.00295 -0.00243
Nb18 -0.01111 0.01292 0.02063
Nb19 -0.02138 0.01741 -0.02334
Nb20 -0.00325 -0.00067 0.00057
Pt1 -0.00140 0.00043 -0.00052
Pt2 -0.00391 0.00166 0.00214
Pt3 -0.00104 -0.00350 -0.00242
Pt4 0.00090 0.00001 -0.00141
Pt5 -0.00248 0.00010 0.00054
Pt6 -0.00012 0.00193 0.00233
Pt7 -0.00048 0.00013 -0.00079
Pt8 0.00385 -0.00144 0.00219
Pt9 0.00174 0.00350 -0.00138
Pt10 0.00037 -0.00058 -0.00104
Pt11 0.00170 -0.00052 0.00025
Pt12 0.13190 -0.00117 0.00188

Pt12 moved by 0.00000 0.01500 0.00000
Sr1 -0.00055 -0.00061 0.00055
Sr2 0.00052 -0.00069 0.00003
Sr3 0.00035 0.00063 0.00015
Sr4 -0.00033 0.00042 -0.00017
Nb1 0.00298 -0.00034 0.00214
Nb2 -0.00047 -0.00280 0.00099
Nb3 -0.00739 0.00663 -0.01345
Nb4 0.00058 0.00118 0.00049
Nb5 -0.01597 0.01372 0.01445
Nb6 -0.00309 -0.00051 0.00236
Nb7 0.00062 0.00322 -0.00235
Nb8 0.00739 0.00678 -0.01317
Nb9 0.01592 0.01403 0.01421
Nb10 -0.00002 0.00293 -0.00155
Nb11 0.00094 0.00041 -0.00186
Nb12 0.00033 0.00132 -0.00107
Nb13 0.00453 0.00302 0.01066
Nb14 0.00038 0.00134 0.00283
Nb15 0.01285 0.00602 -0.01470
Nb16 -0.00126 0.00054 -0.00198
Nb17 -0.00052 -0.00244 -0.00237
Nb18 -0.00474 0.00313 0.01111
Nb19 -0.01290 0.00590 -0.01538
Nb20 0.00002 -0.00094 0.00123
Pt1 -0.00125 -0.00001 -0.00049
Pt2 0.00033 0.00530 0.00359
Pt3 -0.00010 -0.00170 -0.00389
Pt4 0.00129 0.00069 -0.00117
Pt5 -0.00014 -0.00367 0.00522
Pt6 -0.00006 0.06514 0.00340
Pt7 -0.00018 0.00020 -0.00065
Pt8 -0.00003 0.00302 0.00530
Pt9 -0.00023 0.00809 -0.00505
Pt10 0.00026 -0.00080 -0.00091
Pt11 -0.00025 -0.00376 0.00118
Pt12 0.00018 -0.13539 0.00034

Pt12 moved by 0.00000 -0.01500 0.00000
Sr1 -0.00020 0.00022 0.00113
Sr2 0.00012 0.00030 0.00096
Sr3 0.00108 0.00017 -0.00115
Sr4 -0.00106 -0.00030 -0.00143
Nb1 0.00174 0.00010 -0.00047
Nb2 -0.00059 0.00077 -0.00065
Nb3 0.00742 -0.00643 0.01318
Nb4 0.00048 -0.00203 0.00196
Nb5 0.01533 -0.01397 -0.01533
Nb6 -0.00187 0.00000 -0.00038
Nb7 0.00078 0.00265 -0.00119
Nb8 -0.00732 -0.00624 0.01351
Nb9 -0.01539 -0.01378 -0.01564
Nb10 -0.00006 -0.00161 0.00245
Nb11 -0.00166 -0.00035 0.00295
Nb12 0.00033 0.00147 -0.00105
Nb13 -0.00542 -0.00402 -0.01192
Nb14 0.00036 -0.00075 0.00042
Nb15 -0.01128 -0.00635 0.01399
Nb16 0.00138 -0.00020 0.00256
Nb17 -0.00055 -0.00342 -0.00233
Nb18 0.00521 -0.00391 -0.01147
Nb19 0.01135 -0.00646 0.01328
Nb20 0.00001 -0.00031 0.00009
Pt1 -0.00121 -0.00001 -0.00112
Pt2 0.00038 -0.00191 0.00085
Pt3 -0.00018 -0.00528 -0.00084
Pt4 0.00130 0.00017 -0.00136
Pt5 -0.00021 0.00371 -0.00400
Pt6 0.00005 -0.06407 0.00120
Pt7 -0.00085 0.00073 -0.00098
Pt8 -0.00006 -0.00601 -0.00090
Pt9 -0.00023 -0.00124 0.00245
Pt10 0.00088 -0.00099 -0.00101
Pt11 -0.00022 0.00272 -0.00095
Pt12 0.00018 0.13660 0.00322

Pt12 moved by 0.00152 0.00159 0.01484
Sr1 0.00045 0.00073 0.00067
Sr2 -0.00048 0.00044 0.00046
Sr3 0.00154 -0.00068 -0.00019
Sr4 -0.00148 -0.00073 -0.00035
Nb1 0.00068 0.00125 0.00115
Nb2 -0.00055 -0.00233 0.00145
Nb3 0.00577 -0.00906 -0.00034
Nb4 0.00049 -0.00058 -0.00001
Nb5 -0.00807 0.01151 0.00300
Nb6 -0.00094 0.00080 0.00152
Nb7 0.00045 0.00245 -0.00335
Nb8 -0.00549 -0.00803 -0.00083
Nb9 0.01031 0.01488 0.00438
Nb10 -0.00017 -0.00062 0.00157
Nb11 -0.00093 -0.00001 0.00175
Nb12 0.00028 0.00090 -0.00288
Nb13 0.01995 0.01870 0.01668
Nb14 0.00492 -0.00136 0.00675
Nb15 -0.01486 -0.01276 0.01068
Nb16 0.00056 0.00017 0.00161
Nb17 -0.00071 -0.00318 -0.00009
Nb18 -0.01799 0.01629 0.01295
Nb19 0.01928 -0.01662 0.01466
Nb20 0.00041 0.00039 0.02704
Pt1 -0.00128 0.00044 -0.00032
Pt2 0.00095 0.00172 0.00475
Pt3 -0.00009 -0.00228 0.00211
Pt4 0.00144 0.00125 0.00144
Pt5 0.00002 -0.00113 -0.00111
Pt6 0.00004 0.00741 0.00045
Pt7 -0.00028 -0.00011 -0.00048
Pt8 -0.00039 -0.00242 -0.00044
Pt9 -0.00048 0.00174 -0.00368
Pt10 0.00035 -0.00126 -0.00068
Pt11 -0.00038 -0.00102 0.01514
Pt12 -0.01332 -0.01692 -0.11544

Pt12 moved by -0.00152 -0.00159 -0.01484
Sr1 -0.00118 -0.00109 0.00100
Sr2 0.00110 -0.00080 0.00053
Sr3 -0.00007 0.00143 -0.00082
Sr4 0.00006 0.00082 -0.00125
Nb1 0.00403 -0.00154 0.00050
Nb2 -0.00050 0.00026 -0.00117
Nb3 -0.00533 0.00916 0.00038
Nb4 0.00057 -0.00011 0.00248
Nb5 0.00771 -0.01151 -0.00417
Nb6 -0.00402 -0.00136 0.00045
Nb7 0.00095 0.00341 -0.00026
Nb8 0.00516 0.00837 0.00153
Nb9 -0.00997 -0.01413 -0.00598
Nb10 0.00008 0.00196 -0.00083
Nb11 0.00020 0.00009 -0.00063
Nb12 0.00039 0.00185 0.00071
Nb13 -0.02141 -0.01963 -0.01822
Nb14 -0.00421 0.00158 -0.00374
Nb15 0.01630 0.01265 -0.01153
Nb16 -0.00045 0.00019 -0.00103
Nb17 -0.00036 -0.00269 -0.00460
Nb18 0.01884 -0.01677 -0.01331
Nb19 -0.02041 0.01599 -0.01662
Nb20 -0.00042 -0.00164 -0.02403
Pt1 -0.00119 -0.00045 -0.00124
Pt2 -0.00025 0.00154 -0.00054
Pt3 -0.00020 -0.00471 -0.00680
Pt4 0.00115 -0.00041 -0.00394
Pt5 -0.00036 0.00136 0.00235
Pt6 -0.00004 -0.00388 0.00415
Pt7 -0.00069 0.00104 -0.00112
Pt8 0.00032 -0.00058 0.00474
Pt9 0.00001 0.00533 0.00091
Pt10 0.00073 -0.00051 -0.00121
Pt11 -0.00009 0.00005 -0.01579
Pt12 0.01358 0.01471 0.11913
```

### The stretched cell

Its vectors, as rows in Å, are:

```
 6.4445  -0.0001   0.0000
-0.0001   6.7134   0.0000
 1.6116   1.6783  15.6749
```

It returned this stress in GPa, positive in tension:

```
 1.7594   0.0004   0.0000
 0.0004   1.7596  -0.0001
 0.0000  -0.0001   1.7533
```

So its pressure is -1.7554 GPa from the relaxed cell's -0.0020, at a volume +1.20% from it. The largest force left on an atom is 4.0 meV/Å. Its displaced cells returned these forces in eV/Å, with the shifts in Å:

```
at rest
Sr1 -0.00031 -0.00014 0.00094
Sr2 0.00026 -0.00016 0.00061
Sr3 0.00073 0.00035 -0.00041
Sr4 -0.00072 0.00003 -0.00069
Nb1 0.00254 -0.00016 0.00093
Nb2 -0.00053 -0.00092 0.00006
Nb3 0.00008 0.00006 0.00042
Nb4 0.00053 -0.00043 0.00112
Nb5 0.00014 -0.00015 -0.00073
Nb6 -0.00270 -0.00029 0.00112
Nb7 0.00073 0.00292 -0.00212
Nb8 -0.00004 0.00023 0.00073
Nb9 -0.00020 0.00009 -0.00100
Nb10 -0.00003 0.00069 0.00036
Nb11 -0.00025 0.00002 0.00064
Nb12 0.00035 0.00134 -0.00128
Nb13 -0.00051 -0.00025 -0.00031
Nb14 0.00037 0.00022 0.00154
Nb15 0.00088 0.00008 -0.00044
Nb16 -0.00005 0.00018 0.00036
Nb17 -0.00055 -0.00290 -0.00271
Nb18 0.00030 -0.00013 0.00013
Nb19 -0.00089 -0.00002 -0.00113
Nb20 0.00003 -0.00073 0.00052
Pt1 -0.00120 0.00000 -0.00040
Pt2 0.00034 0.00163 0.00184
Pt3 -0.00015 -0.00316 -0.00252
Pt4 0.00127 0.00048 -0.00091
Pt5 -0.00017 0.00015 0.00027
Pt6 0.00001 0.00164 0.00217
Pt7 -0.00056 0.00045 -0.00055
Pt8 -0.00006 -0.00143 0.00183
Pt9 -0.00024 0.00322 -0.00145
Pt10 0.00060 -0.00094 -0.00074
Pt11 -0.00022 -0.00056 -0.00024
Pt12 0.00020 -0.00139 0.00202

Sr1 moved by 0.01500 0.00000 0.00000
Sr1 -0.08280 -0.00016 -0.00405
Sr2 0.05851 -0.00015 0.00045
Sr3 -0.00479 0.00036 -0.00029
Sr4 0.00174 0.00002 -0.00052
Nb1 0.00263 0.00017 0.00017
Nb2 -0.00172 -0.00092 0.00023
Nb3 0.00178 0.00007 0.00079
Nb4 0.00034 -0.00064 0.00191
Nb5 0.00030 -0.00018 -0.00021
Nb6 -0.00268 -0.00052 0.00172
Nb7 0.00171 0.00290 -0.00210
Nb8 -0.00112 0.00026 0.00157
Nb9 -0.00022 0.00009 -0.00106
Nb10 0.00025 0.00083 0.00026
Nb11 -0.00033 -0.00007 -0.00018
Nb12 -0.00233 0.00138 -0.00112
Nb13 0.00124 -0.00023 -0.00026
Nb14 0.00017 0.00040 0.00236
Nb15 0.00126 0.00011 -0.00005
Nb16 -0.00003 0.00022 0.00091
Nb17 0.00099 -0.00293 -0.00245
Nb18 -0.00242 -0.00017 -0.00052
Nb19 -0.00103 0.00001 -0.00126
Nb20 0.00047 -0.00093 0.00041
Pt1 0.00202 -0.00311 -0.00154
Pt2 0.00508 0.00546 0.00477
Pt3 -0.00049 -0.00326 -0.00253
Pt4 0.00476 0.00388 -0.00021
Pt5 0.00278 -0.00267 -0.00203
Pt6 0.00011 0.00176 0.00293
Pt7 0.00271 0.00371 -0.00196
Pt8 0.00457 -0.00523 0.00480
Pt9 -0.00043 0.00329 -0.00148
Pt10 0.00400 -0.00448 0.00029
Pt11 0.00270 0.00224 -0.00256
Pt12 0.00024 -0.00152 0.00284

Sr1 moved by -0.01500 0.00000 0.00000
Sr1 0.08230 -0.00012 0.00582
Sr2 -0.05814 -0.00016 0.00077
Sr3 0.00626 0.00034 -0.00054
Sr4 -0.00317 0.00004 -0.00087
Nb1 0.00244 -0.00049 0.00169
Nb2 0.00064 -0.00092 -0.00003
Nb3 -0.00161 0.00005 0.00004
Nb4 0.00072 -0.00022 0.00034
Nb5 -0.00001 -0.00013 -0.00126
Nb6 -0.00272 -0.00006 0.00052
Nb7 -0.00025 0.00295 -0.00208
Nb8 0.00103 0.00019 -0.00016
Nb9 -0.00019 0.00010 -0.00094
Nb10 -0.00032 0.00055 0.00045
Nb11 -0.00017 0.00011 0.00145
Nb12 0.00301 0.00129 -0.00146
Nb13 -0.00226 -0.00027 -0.00037
Nb14 0.00057 0.00003 0.00072
Nb15 0.00050 0.00005 -0.00082
Nb16 -0.00006 0.00013 -0.00018
Nb17 -0.00208 -0.00288 -0.00294
Nb18 0.00303 -0.00008 0.00081
Nb19 -0.00075 -0.00005 -0.00101
Nb20 -0.00040 -0.00053 0.00064
Pt1 -0.00434 0.00300 0.00066
Pt2 -0.00430 -0.00206 -0.00096
Pt3 0.00020 -0.00307 -0.00250
Pt4 -0.00230 -0.00303 -0.00169
Pt5 -0.00322 0.00306 0.00264
Pt6 -0.00008 0.00152 0.00142
Pt7 -0.00375 -0.00271 0.00079
Pt8 -0.00460 0.00224 -0.00101
Pt9 -0.00004 0.00314 -0.00143
Pt10 -0.00287 0.00271 -0.00185
Pt11 -0.00324 -0.00346 0.00215
Pt12 0.00016 -0.00126 0.00121

Sr1 moved by 0.00000 0.01500 0.00000
Sr1 -0.00033 -0.07011 0.00123
Sr2 0.00027 -0.00880 0.00065
Sr3 0.00073 0.04864 -0.00041
Sr4 -0.00073 0.00276 -0.00070
Nb1 0.00247 -0.00029 0.00167
Nb2 -0.00060 -0.00231 -0.00009
Nb3 0.00008 -0.00374 0.00048
Nb4 0.00042 -0.00100 0.00165
Nb5 0.00000 -0.00015 -0.00063
Nb6 -0.00262 -0.00057 0.00176
Nb7 0.00072 0.00118 -0.00230
Nb8 -0.00008 -0.00098 0.00082
Nb9 -0.00006 0.00027 -0.00096
Nb10 -0.00003 0.00025 0.00036
Nb11 -0.00039 -0.00013 0.00028
Nb12 0.00037 0.00322 -0.00146
Nb13 -0.00049 0.00245 -0.00038
Nb14 0.00048 -0.00002 0.00113
Nb15 0.00080 0.00051 -0.00053
Nb16 0.00007 -0.00007 0.00006
Nb17 -0.00050 -0.00126 -0.00264
Nb18 0.00029 0.00234 0.00005
Nb19 -0.00081 0.00056 -0.00121
Nb20 0.00005 -0.00033 0.00044
Pt1 -0.00367 0.00302 -0.00006
Pt2 0.00503 0.00622 0.00391
Pt3 -0.00022 -0.00354 -0.00245
Pt4 0.00410 0.00421 -0.00043
Pt5 -0.00265 0.00344 0.00258
Pt6 -0.00016 0.00119 0.00135
Pt7 0.00205 0.00346 -0.00123
Pt8 -0.00445 0.00287 -0.00024
Pt9 -0.00015 0.00317 -0.00142
Pt10 -0.00239 0.00282 -0.00164
Pt11 0.00202 0.00250 -0.00253
Pt12 0.00038 -0.00179 0.00291

Sr1 moved by 0.00000 -0.01500 0.00000
Sr1 -0.00029 0.06982 0.00064
Sr2 0.00025 0.00849 0.00058
Sr3 0.00074 -0.04795 -0.00043
Sr4 -0.00071 -0.00270 -0.00068
Nb1 0.00260 -0.00002 0.00020
Nb2 -0.00047 0.00047 0.00026
Nb3 0.00008 0.00386 0.00039
Nb4 0.00065 0.00013 0.00060
Nb5 0.00028 -0.00016 -0.00084
Nb6 -0.00278 0.00000 0.00048
Nb7 0.00073 0.00467 -0.00196
Nb8 0.00000 0.00143 0.00059
Nb9 -0.00034 -0.00008 -0.00105
Nb10 -0.00004 0.00112 0.00035
Nb11 -0.00010 0.00016 0.00099
Nb12 0.00032 -0.00054 -0.00109
Nb13 -0.00051 -0.00295 -0.00027
Nb14 0.00027 0.00047 0.00195
Nb15 0.00096 -0.00035 -0.00034
Nb16 -0.00016 0.00041 0.00066
Nb17 -0.00060 -0.00455 -0.00276
Nb18 0.00030 -0.00260 0.00020
Nb19 -0.00097 -0.00060 -0.00105
Nb20 0.00002 -0.00113 0.00061
Pt1 0.00137 -0.00312 -0.00082
Pt2 -0.00422 -0.00286 -0.00011
Pt3 -0.00007 -0.00278 -0.00258
Pt4 -0.00169 -0.00336 -0.00149
Pt5 0.00219 -0.00305 -0.00195
Pt6 0.00019 0.00207 0.00299
Pt7 -0.00307 -0.00247 0.00006
Pt8 0.00445 -0.00582 0.00402
Pt9 -0.00032 0.00326 -0.00148
Pt10 0.00348 -0.00459 0.00006
Pt11 -0.00258 -0.00372 0.00214
Pt12 0.00001 -0.00098 0.00114

Sr1 moved by 0.00153 0.00159 0.01484
Sr1 -0.01367 -0.00728 -0.05595
Sr2 0.00632 -0.00108 -0.00999
Sr3 0.00034 0.00548 -0.00785
Sr4 -0.00063 0.00033 -0.00104
Nb1 0.00200 0.00029 0.00124
Nb2 -0.00072 -0.00134 0.01335
Nb3 0.00110 -0.00034 0.00374
Nb4 0.00114 -0.00010 0.00106
Nb5 0.00001 -0.00014 -0.00057
Nb6 -0.00222 0.00002 0.00140
Nb7 0.00076 0.00272 -0.00018
Nb8 -0.00069 0.00008 0.01459
Nb9 -0.00044 0.00011 -0.00187
Nb10 0.00012 0.00048 -0.00010
Nb11 -0.00069 -0.00049 0.00089
Nb12 -0.00003 0.00174 0.00195
Nb13 -0.00335 -0.00003 0.00418
Nb14 0.00098 -0.00013 0.00153
Nb15 0.00103 0.00005 -0.00040
Nb16 0.00042 -0.00032 0.00086
Nb17 -0.00033 -0.00281 0.00301
Nb18 0.00074 0.00014 0.00272
Nb19 -0.00089 -0.00002 -0.00130
Nb20 0.00019 -0.00060 0.00032
Pt1 -0.00503 0.00377 0.00191
Pt2 0.00792 0.00705 0.00618
Pt3 -0.00020 -0.00332 -0.00230
Pt4 0.00601 0.00542 0.00182
Pt5 -0.00344 0.00400 0.00439
Pt6 -0.00054 0.00197 0.00218
Pt7 -0.00327 -0.00274 0.00232
Pt8 0.00643 -0.00577 0.00567
Pt9 -0.00025 0.00345 -0.00181
Pt10 0.00411 -0.00515 0.00260
Pt11 -0.00291 -0.00372 0.00327
Pt12 -0.00033 -0.00169 0.00217

Sr1 moved by -0.00153 -0.00159 -0.01484
Sr1 0.01289 0.00697 0.05774
Sr2 -0.00578 0.00077 0.01122
Sr3 0.00112 -0.00479 0.00702
Sr4 -0.00080 -0.00027 -0.00033
Nb1 0.00307 -0.00061 0.00063
Nb2 -0.00034 -0.00047 -0.01375
Nb3 -0.00090 0.00044 -0.00282
Nb4 -0.00007 -0.00076 0.00118
Nb5 0.00029 -0.00017 -0.00092
Nb6 -0.00318 -0.00059 0.00084
Nb7 0.00069 0.00315 -0.00408
Nb8 0.00057 0.00036 -0.01265
Nb9 0.00002 0.00008 -0.00021
Nb10 -0.00018 0.00089 0.00084
Nb11 0.00020 0.00053 0.00038
Nb12 0.00073 0.00091 -0.00458
Nb13 0.00230 -0.00046 -0.00476
Nb14 -0.00023 0.00057 0.00153
Nb15 0.00073 0.00011 -0.00049
Nb16 -0.00052 0.00067 -0.00014
Nb17 -0.00077 -0.00301 -0.00849
Nb18 -0.00016 -0.00038 -0.00239
Nb19 -0.00089 -0.00001 -0.00098
Nb20 -0.00012 -0.00086 0.00074
Pt1 0.00290 -0.00401 -0.00285
Pt2 -0.00682 -0.00340 -0.00222
Pt3 -0.00009 -0.00299 -0.00272
Pt4 -0.00381 -0.00481 -0.00387
Pt5 0.00285 -0.00346 -0.00367
Pt6 0.00057 0.00132 0.00220
Pt7 0.00233 0.00383 -0.00352
Pt8 -0.00625 0.00261 -0.00182
Pt9 -0.00022 0.00297 -0.00108
Pt10 -0.00313 0.00356 -0.00427
Pt11 0.00229 0.00242 -0.00364
Pt12 0.00072 -0.00111 0.00192

Sr2 moved by 0.01500 0.00000 0.00000
Sr1 0.05809 -0.00013 0.00106
Sr2 -0.08084 -0.00013 0.00549
Sr3 0.00317 0.00035 -0.00058
Sr4 -0.00631 0.00003 -0.00083
Nb1 0.00223 -0.00037 0.00157
Nb2 0.00061 -0.00092 -0.00012
Nb3 -0.00101 0.00003 -0.00044
Nb4 0.00022 -0.00022 0.00033
Nb5 0.00011 -0.00012 -0.00088
Nb6 -0.00290 -0.00011 0.00055
Nb7 -0.00066 0.00293 -0.00199
Nb8 0.00178 0.00021 0.00032
Nb9 -0.00003 0.00000 -0.00133
Nb10 -0.00019 0.00052 0.00050
Nb11 -0.00004 0.00008 0.00156
Nb12 0.00264 0.00125 -0.00163
Nb13 -0.00322 -0.00027 0.00031
Nb14 0.00013 0.00001 0.00072
Nb15 0.00066 0.00008 -0.00048
Nb16 0.00015 0.00017 -0.00030
Nb17 -0.00213 -0.00290 -0.00273
Nb18 0.00212 -0.00011 0.00016
Nb19 -0.00055 0.00002 -0.00137
Nb20 -0.00035 -0.00054 0.00064
Pt1 0.00175 0.00294 0.00025
Pt2 0.00496 -0.00211 -0.00106
Pt3 0.00000 -0.00307 -0.00248
Pt4 0.00439 -0.00299 -0.00132
Pt5 0.00291 0.00316 0.00279
Pt6 -0.00002 0.00151 0.00137
Pt7 0.00195 -0.00176 0.00013
Pt8 0.00446 0.00221 -0.00101
Pt9 -0.00043 0.00312 -0.00145
Pt10 0.00343 0.00179 -0.00115
Pt11 0.00280 -0.00344 0.00216
Pt12 0.00013 -0.00124 0.00124

Sr2 moved by -0.01500 0.00000 0.00000
Sr1 -0.05856 -0.00015 0.00082
Sr2 0.08122 -0.00017 -0.00440
Sr3 -0.00171 0.00035 -0.00025
Sr4 0.00488 0.00002 -0.00056
Nb1 0.00285 0.00004 0.00029
Nb2 -0.00168 -0.00092 0.00027
Nb3 0.00117 0.00010 0.00123
Nb4 0.00085 -0.00064 0.00191
Nb5 0.00018 -0.00019 -0.00059
Nb6 -0.00250 -0.00047 0.00168
Nb7 0.00212 0.00292 -0.00214
Nb8 -0.00187 0.00024 0.00114
Nb9 -0.00037 0.00019 -0.00068
Nb10 0.00012 0.00086 0.00022
Nb11 -0.00045 -0.00004 -0.00029
Nb12 -0.00195 0.00142 -0.00090
Nb13 0.00219 -0.00023 -0.00090
Nb14 0.00062 0.00042 0.00236
Nb15 0.00111 0.00008 -0.00039
Nb16 -0.00025 0.00018 0.00103
Nb17 0.00104 -0.00290 -0.00272
Nb18 -0.00152 -0.00015 0.00009
Nb19 -0.00123 -0.00006 -0.00089
Nb20 0.00042 -0.00091 0.00040
Pt1 -0.00424 -0.00305 -0.00113
Pt2 -0.00437 0.00551 0.00487
Pt3 -0.00029 -0.00327 -0.00256
Pt4 -0.00177 0.00383 -0.00058
Pt5 -0.00315 -0.00277 -0.00218
Pt6 0.00004 0.00177 0.00298
Pt7 -0.00316 0.00276 -0.00129
Pt8 -0.00468 -0.00520 0.00479
Pt9 -0.00004 0.00332 -0.00145
Pt10 -0.00214 -0.00357 -0.00041
Pt11 -0.00314 0.00222 -0.00257
Pt12 0.00025 -0.00154 0.00281

Sr2 moved by 0.00000 0.01500 0.00000
Sr1 -0.00031 -0.00878 0.00093
Sr2 0.00028 -0.06855 -0.00077
Sr3 0.00072 0.00306 -0.00040
Sr4 -0.00071 0.04857 -0.00080
Nb1 0.00237 -0.00032 0.00127
Nb2 -0.00048 -0.00356 0.00008
Nb3 0.00005 -0.00119 0.00037
Nb4 0.00065 -0.00084 0.00164
Nb5 0.00018 0.00010 -0.00053
Nb6 -0.00246 -0.00039 0.00145
Nb7 0.00072 0.00187 -0.00185
Nb8 -0.00002 -0.00363 0.00077
Nb9 -0.00025 0.00027 -0.00083
Nb10 0.00000 0.00039 0.00026
Nb11 -0.00061 -0.00010 0.00029
Nb12 0.00028 0.00398 -0.00102
Nb13 -0.00048 0.00227 -0.00029
Nb14 0.00021 -0.00017 0.00094
Nb15 0.00087 0.00068 -0.00048
Nb16 0.00029 0.00001 0.00008
Nb17 -0.00054 -0.00188 -0.00242
Nb18 0.00024 0.00255 0.00017
Nb19 -0.00086 0.00048 -0.00118
Nb20 0.00003 -0.00053 0.00043
Pt1 0.00166 0.00274 -0.00022
Pt2 -0.00423 0.00615 0.00404
Pt3 -0.00007 -0.00351 -0.00250
Pt4 -0.00202 0.00390 -0.00058
Pt5 0.00228 0.00346 0.00259
Pt6 0.00017 0.00123 0.00131
Pt7 -0.00288 0.00278 -0.00045
Pt8 0.00440 0.00302 -0.00021
Pt9 -0.00031 0.00303 -0.00143
Pt10 0.00332 0.00210 -0.00085
Pt11 -0.00251 0.00265 -0.00252
Pt12 0.00004 -0.00185 0.00269

Sr2 moved by 0.00000 -0.01500 0.00000
Sr1 -0.00032 0.00850 0.00096
Sr2 0.00024 0.06824 0.00190
Sr3 0.00074 -0.00237 -0.00042
Sr4 -0.00073 -0.04849 -0.00060
Nb1 0.00270 0.00001 0.00060
Nb2 -0.00058 0.00172 0.00000
Nb3 0.00011 0.00131 0.00042
Nb4 0.00040 -0.00003 0.00061
Nb5 0.00012 -0.00041 -0.00094
Nb6 -0.00294 -0.00018 0.00079
Nb7 0.00074 0.00398 -0.00232
Nb8 -0.00006 0.00408 0.00071
Nb9 -0.00015 -0.00008 -0.00118
Nb10 -0.00007 0.00098 0.00046
Nb11 0.00012 0.00013 0.00099
Nb12 0.00040 -0.00131 -0.00151
Nb13 -0.00053 -0.00277 -0.00034
Nb14 0.00053 0.00061 0.00214
Nb15 0.00090 -0.00052 -0.00039
Nb16 -0.00038 0.00033 0.00066
Nb17 -0.00055 -0.00393 -0.00299
Nb18 0.00035 -0.00281 0.00006
Nb19 -0.00092 -0.00052 -0.00108
Nb20 0.00004 -0.00092 0.00060
Pt1 -0.00417 -0.00284 -0.00066
Pt2 0.00480 -0.00280 -0.00023
Pt3 -0.00022 -0.00282 -0.00254
Pt4 0.00467 -0.00304 -0.00134
Pt5 -0.00250 -0.00307 -0.00196
Pt6 -0.00014 0.00203 0.00304
Pt7 0.00167 -0.00180 -0.00071
Pt8 -0.00464 -0.00597 0.00399
Pt9 -0.00016 0.00340 -0.00147
Pt10 -0.00200 -0.00389 -0.00072
Pt11 0.00219 -0.00387 0.00213
Pt12 0.00035 -0.00092 0.00135

Sr2 moved by 0.00153 0.00159 0.01484
Sr1 0.00545 -0.00102 -0.00964
Sr2 -0.00304 -0.00871 -0.05439
Sr3 0.00115 0.00062 -0.00081
Sr4 -0.00146 0.00522 -0.00842
Nb1 0.00273 0.00019 0.00106
Nb2 -0.00038 -0.00098 0.00227
Nb3 0.00054 -0.00002 0.01414
Nb4 -0.00012 -0.00021 0.00098
Nb5 0.00039 -0.00021 -0.00166
Nb6 -0.00285 0.00012 0.00122
Nb7 0.00070 0.00275 0.01382
Nb8 -0.00074 -0.00016 0.00403
Nb9 -0.00008 -0.00002 -0.00099
Nb10 -0.00016 0.00054 0.00032
Nb11 0.00005 -0.00048 0.00097
Nb12 0.00052 0.00132 0.00458
Nb13 -0.00146 -0.00002 0.00243
Nb14 -0.00030 -0.00017 0.00133
Nb15 0.00075 0.00017 -0.00054
Nb16 -0.00034 -0.00030 0.00044
Nb17 -0.00058 -0.00298 -0.00037
Nb18 0.00341 0.00009 0.00465
Nb19 -0.00090 0.00007 -0.00112
Nb20 -0.00013 -0.00058 0.00042
Pt1 0.00320 0.00417 0.00186
Pt2 -0.00628 0.00625 0.00553
Pt3 -0.00010 -0.00304 -0.00291
Pt4 -0.00281 0.00457 0.00158
Pt5 0.00383 0.00479 0.00497
Pt6 0.00059 0.00198 0.00201
Pt7 0.00296 -0.00240 0.00141
Pt8 -0.00560 -0.00503 0.00502
Pt9 -0.00026 0.00336 -0.00142
Pt10 -0.00255 -0.00366 0.00135
Pt11 0.00316 -0.00437 0.00387
Pt12 0.00072 -0.00183 0.00200

Sr2 moved by -0.00153 -0.00159 -0.01484
Sr1 -0.00609 0.00074 0.01153
Sr2 0.00365 0.00841 0.05555
Sr3 0.00030 0.00007 -0.00001
Sr4 0.00003 -0.00517 0.00704
Nb1 0.00234 -0.00050 0.00080
Nb2 -0.00069 -0.00085 -0.00219
Nb3 -0.00037 0.00013 -0.01282
Nb4 0.00118 -0.00064 0.00125
Nb5 -0.00009 -0.00009 0.00013
Nb6 -0.00254 -0.00069 0.00102
Nb7 0.00077 0.00313 -0.01862
Nb8 0.00064 0.00059 -0.00250
Nb9 -0.00032 0.00021 -0.00103
Nb10 0.00008 0.00083 0.00043
Nb11 -0.00054 0.00052 0.00030
Nb12 0.00016 0.00136 -0.00720
Nb13 0.00043 -0.00046 -0.00297
Nb14 0.00104 0.00060 0.00173
Nb15 0.00102 -0.00001 -0.00034
Nb16 0.00024 0.00065 0.00028
Nb17 -0.00050 -0.00285 -0.00511
Nb18 -0.00277 -0.00034 -0.00435
Nb19 -0.00087 -0.00011 -0.00115
Nb20 0.00019 -0.00087 0.00064
Pt1 -0.00591 -0.00449 -0.00286
Pt2 0.00664 -0.00270 -0.00166
Pt3 -0.00020 -0.00328 -0.00211
Pt4 0.00561 -0.00386 -0.00356
Pt5 -0.00385 -0.00417 -0.00420
Pt6 -0.00056 0.00131 0.00237
Pt7 -0.00430 0.00353 -0.00263
Pt8 0.00525 0.00196 -0.00124
Pt9 -0.00021 0.00306 -0.00147
Pt10 0.00394 0.00197 -0.00293
Pt11 -0.00337 0.00299 -0.00420
Pt12 -0.00033 -0.00097 0.00209

Sr3 moved by 0.01500 0.00000 0.00000
Sr1 -0.00583 -0.00015 0.00112
Sr2 0.00270 -0.00017 0.00079
Sr3 -0.07898 0.00037 0.00037
Sr4 0.05772 0.00003 -0.00042
Nb1 0.00250 -0.00044 0.00035
Nb2 -0.00325 -0.00100 0.00013
Nb3 0.00213 0.00006 -0.00036
Nb4 0.00024 -0.00009 0.00201
Nb5 0.00027 -0.00015 -0.00065
Nb6 -0.00270 0.00001 0.00170
Nb7 0.00202 0.00293 -0.00201
Nb8 -0.00331 0.00018 0.00019
Nb9 -0.00007 0.00011 -0.00091
Nb10 0.00043 0.00056 0.00044
Nb11 -0.00023 0.00007 -0.00014
Nb12 -0.00089 0.00140 -0.00109
Nb13 0.00067 -0.00027 -0.00079
Nb14 0.00015 -0.00011 0.00247
Nb15 0.00125 0.00012 -0.00008
Nb16 -0.00003 0.00012 0.00127
Nb17 0.00060 -0.00294 -0.00273
Nb18 -0.00093 -0.00007 0.00021
Nb19 -0.00094 -0.00006 -0.00120
Nb20 0.00035 -0.00060 0.00054
Pt1 0.00231 0.00322 -0.00210
Pt2 0.00339 -0.00188 0.00289
Pt3 -0.00025 -0.00317 -0.00268
Pt4 0.00500 -0.00292 0.00010
Pt5 0.00291 0.00275 -0.00209
Pt6 -0.00002 0.00195 0.00298
Pt7 0.00301 -0.00296 -0.00240
Pt8 0.00303 0.00202 0.00291
Pt9 -0.00048 0.00324 -0.00162
Pt10 0.00428 0.00263 0.00061
Pt11 0.00279 -0.00309 -0.00262
Pt12 0.00017 -0.00171 0.00283

Sr3 moved by -0.01500 0.00000 0.00000
Sr1 0.00522 -0.00013 0.00077
Sr2 -0.00219 -0.00014 0.00043
Sr3 0.08047 0.00033 -0.00113
Sr4 -0.05915 0.00003 -0.00097
Nb1 0.00256 0.00012 0.00152
Nb2 0.00219 -0.00083 -0.00004
Nb3 -0.00197 0.00006 0.00119
Nb4 0.00082 -0.00077 0.00023
Nb5 0.00002 -0.00016 -0.00082
Nb6 -0.00269 -0.00059 0.00054
Nb7 -0.00056 0.00291 -0.00219
Nb8 0.00323 0.00027 0.00129
Nb9 -0.00033 0.00008 -0.00110
Nb10 -0.00050 0.00081 0.00028
Nb11 -0.00027 -0.00003 0.00140
Nb12 0.00158 0.00127 -0.00139
Nb13 -0.00168 -0.00023 0.00015
Nb14 0.00059 0.00055 0.00061
Nb15 0.00052 0.00004 -0.00079
Nb16 -0.00006 0.00023 -0.00055
Nb17 -0.00169 -0.00286 -0.00265
Nb18 0.00153 -0.00018 -0.00004
Nb19 -0.00084 0.00002 -0.00106
Nb20 -0.00028 -0.00086 0.00049
Pt1 -0.00464 -0.00311 0.00121
Pt2 -0.00262 0.00504 0.00087
Pt3 -0.00004 -0.00316 -0.00236
Pt4 -0.00255 0.00398 -0.00201
Pt5 -0.00334 -0.00256 0.00272
Pt6 0.00005 0.00131 0.00136
Pt7 -0.00405 0.00375 0.00122
Pt8 -0.00307 -0.00477 0.00082
Pt9 0.00001 0.00320 -0.00129
Pt10 -0.00315 -0.00461 -0.00218
Pt11 -0.00332 0.00207 0.00222
Pt12 0.00023 -0.00107 0.00122

Sr3 moved by 0.00000 0.01500 0.00000
Sr1 -0.00030 0.04816 0.00096
Sr2 0.00026 0.00256 0.00060
Sr3 0.00076 -0.06725 -0.00074
Sr4 -0.00072 -0.00860 -0.00069
Nb1 0.00259 -0.00042 0.00021
Nb2 -0.00049 0.00104 0.00018
Nb3 0.00005 0.00286 0.00033
Nb4 0.00067 -0.00064 0.00032
Nb5 0.00031 0.00007 -0.00081
Nb6 -0.00278 -0.00056 0.00048
Nb7 0.00071 0.00459 -0.00199
Nb8 0.00001 0.00265 0.00063
Nb9 -0.00032 0.00036 -0.00111
Nb10 -0.00011 0.00098 0.00052
Nb11 -0.00010 -0.00027 0.00100
Nb12 0.00032 0.00012 -0.00107
Nb13 -0.00049 -0.00318 -0.00021
Nb14 0.00022 -0.00029 0.00223
Nb15 0.00097 0.00011 -0.00034
Nb16 -0.00013 -0.00001 0.00064
Nb17 -0.00057 -0.00487 -0.00277
Nb18 0.00028 -0.00225 0.00013
Nb19 -0.00098 0.00003 -0.00102
Nb20 0.00007 -0.00122 0.00046
Pt1 0.00176 0.00345 -0.00126
Pt2 -0.00255 0.00454 0.00161
Pt3 -0.00006 -0.00295 -0.00249
Pt4 -0.00183 0.00422 -0.00148
Pt5 0.00208 0.00269 -0.00171
Pt6 0.00028 0.00197 0.00310
Pt7 -0.00340 0.00372 0.00053
Pt8 0.00277 0.00177 0.00229
Pt9 -0.00034 0.00301 -0.00154
Pt10 0.00358 0.00265 0.00007
Pt11 -0.00245 0.00209 0.00193
Pt12 -0.00008 -0.00114 0.00103

Sr3 moved by 0.00000 -0.01500 0.00000
Sr1 -0.00032 -0.04843 0.00092
Sr2 0.00025 -0.00287 0.00062
Sr3 0.00072 0.06794 -0.00004
Sr4 -0.00071 0.00866 -0.00069
Nb1 0.00248 0.00008 0.00167
Nb2 -0.00058 -0.00288 -0.00006
Nb3 0.00014 -0.00274 0.00050
Nb4 0.00039 -0.00021 0.00193
Nb5 -0.00003 -0.00038 -0.00065
Nb6 -0.00262 -0.00004 0.00176
Nb7 0.00076 0.00125 -0.00222
Nb8 -0.00011 -0.00220 0.00083
Nb9 -0.00008 -0.00016 -0.00090
Nb10 0.00004 0.00039 0.00021
Nb11 -0.00039 0.00032 0.00026
Nb12 0.00037 0.00256 -0.00144
Nb13 -0.00054 0.00268 -0.00037
Nb14 0.00053 0.00072 0.00086
Nb15 0.00079 0.00005 -0.00054
Nb16 0.00004 0.00037 0.00008
Nb17 -0.00052 -0.00094 -0.00269
Nb18 0.00032 0.00200 0.00007
Nb19 -0.00080 -0.00007 -0.00124
Nb20 0.00000 -0.00023 0.00058
Pt1 -0.00406 -0.00336 0.00038
Pt2 0.00335 -0.00138 0.00215
Pt3 -0.00024 -0.00338 -0.00254
Pt4 0.00425 -0.00318 -0.00043
Pt5 -0.00253 -0.00249 0.00235
Pt6 -0.00026 0.00129 0.00123
Pt7 0.00239 -0.00293 -0.00171
Pt8 -0.00278 -0.00452 0.00145
Pt9 -0.00013 0.00342 -0.00137
Pt10 -0.00249 -0.00462 -0.00165
Pt11 0.00190 -0.00311 -0.00231
Pt12 0.00047 -0.00164 0.00301

Sr3 moved by 0.00153 0.00159 0.01484
Sr1 -0.00075 0.00499 -0.00649
Sr2 0.00034 0.00014 0.00025
Sr3 -0.00660 -0.00714 -0.05610
Sr4 0.00496 -0.00089 -0.01131
Nb1 0.00188 -0.00056 0.00110
Nb2 -0.00077 -0.00084 0.00315
Nb3 -0.00024 0.00044 0.00534
Nb4 0.00072 -0.00076 0.00095
Nb5 0.00016 -0.00014 -0.00096
Nb6 -0.00228 -0.00064 0.00144
Nb7 0.00082 0.00315 0.00348
Nb8 -0.00048 0.00049 0.00314
Nb9 0.00001 0.00014 -0.00106
Nb10 0.00007 0.00088 0.00014
Nb11 -0.00066 0.00045 0.00113
Nb12 0.00020 0.00143 0.01159
Nb13 -0.00130 -0.00057 0.00135
Nb14 0.00055 0.00041 0.00145
Nb15 0.00124 0.00014 -0.00033
Nb16 0.00035 0.00061 0.00097
Nb17 -0.00044 -0.00311 -0.00044
Nb18 0.00121 -0.00035 0.01811
Nb19 -0.00090 0.00004 -0.00160
Nb20 0.00013 -0.00090 0.00012
Pt1 -0.00481 -0.00321 0.00203
Pt2 0.00408 -0.00369 0.00371
Pt3 -0.00010 -0.00348 -0.00296
Pt4 0.00567 -0.00341 0.00206
Pt5 -0.00304 -0.00286 0.00337
Pt6 -0.00075 0.00097 0.00267
Pt7 -0.00402 0.00435 0.00273
Pt8 0.00429 0.00450 0.00367
Pt9 -0.00025 0.00339 -0.00135
Pt10 0.00490 0.00374 0.00295
Pt11 -0.00356 0.00304 0.00332
Pt12 -0.00061 -0.00076 0.00236

Sr3 moved by -0.00153 -0.00159 -0.01484
Sr1 0.00013 -0.00527 0.00838
Sr2 0.00018 -0.00045 0.00099
Sr3 0.00814 0.00787 0.05532
Sr4 -0.00639 0.00095 0.00994
Nb1 0.00318 0.00024 0.00078
Nb2 -0.00028 -0.00101 -0.00311
Nb3 0.00042 -0.00031 -0.00447
Nb4 0.00034 -0.00010 0.00129
Nb5 0.00013 -0.00017 -0.00053
Nb6 -0.00312 0.00005 0.00081
Nb7 0.00063 0.00269 -0.00777
Nb8 0.00037 -0.00003 -0.00164
Nb9 -0.00042 0.00005 -0.00097
Nb10 -0.00013 0.00050 0.00060
Nb11 0.00017 -0.00041 0.00014
Nb12 0.00051 0.00126 -0.01466
Nb13 0.00029 0.00005 -0.00193
Nb14 0.00018 0.00002 0.00163
Nb15 0.00053 0.00002 -0.00055
Nb16 -0.00045 -0.00025 -0.00026
Nb17 -0.00065 -0.00268 -0.00503
Nb18 -0.00060 0.00007 -0.01726
Nb19 -0.00087 -0.00008 -0.00070
Nb20 -0.00006 -0.00056 0.00095
Pt1 0.00261 0.00340 -0.00292
Pt2 -0.00318 0.00670 0.00011
Pt3 -0.00020 -0.00285 -0.00206
Pt4 -0.00339 0.00463 -0.00405
Pt5 0.00252 0.00296 -0.00273
Pt6 0.00076 0.00230 0.00171
Pt7 0.00316 -0.00372 -0.00400
Pt8 -0.00412 -0.00702 0.00018
Pt9 -0.00022 0.00304 -0.00155
Pt10 -0.00401 -0.00597 -0.00470
Pt11 0.00287 -0.00391 -0.00364
Pt12 0.00099 -0.00202 0.00174

Sr4 moved by 0.01500 0.00000 0.00000
Sr1 0.00214 -0.00015 0.00078
Sr2 -0.00534 -0.00014 0.00044
Sr3 0.05917 0.00034 -0.00069
Sr4 -0.07892 0.00005 -0.00142
Nb1 0.00220 -0.00001 0.00172
Nb2 0.00150 -0.00086 -0.00016
Nb3 -0.00316 0.00010 0.00095
Nb4 0.00025 -0.00076 0.00023
Nb5 0.00031 -0.00022 -0.00097
Nb6 -0.00299 -0.00045 0.00031
Nb7 -0.00093 0.00291 -0.00207
Nb8 0.00209 0.00021 0.00142
Nb9 -0.00001 0.00020 -0.00092
Nb10 -0.00037 0.00080 0.00032
Nb11 -0.00013 -0.00001 0.00130
Nb12 0.00162 0.00129 -0.00138
Nb13 -0.00178 -0.00024 -0.00057
Nb14 -0.00004 0.00055 0.00063
Nb15 0.00083 0.00010 -0.00047
Nb16 0.00019 0.00017 -0.00040
Nb17 -0.00203 -0.00285 -0.00267
Nb18 0.00155 -0.00012 0.00057
Nb19 -0.00059 -0.00003 -0.00135
Nb20 -0.00007 -0.00085 0.00052
Pt1 0.00205 -0.00306 0.00075
Pt2 0.00336 0.00507 0.00081
Pt3 -0.00031 -0.00317 -0.00238
Pt4 0.00465 0.00393 -0.00160
Pt5 0.00302 -0.00264 0.00283
Pt6 -0.00010 0.00131 0.00137
Pt7 0.00238 0.00273 0.00054
Pt8 0.00284 -0.00473 0.00088
Pt9 -0.00007 0.00320 -0.00131
Pt10 0.00374 -0.00360 -0.00148
Pt11 0.00285 0.00201 0.00220
Pt12 0.00011 -0.00107 0.00126

Sr4 moved by -0.01500 0.00000 0.00000
Sr1 -0.00276 -0.00013 0.00111
Sr2 0.00585 -0.00017 0.00079
Sr3 -0.05770 0.00036 -0.00015
Sr4 0.07746 0.00000 0.00008
Nb1 0.00286 -0.00030 0.00015
Nb2 -0.00256 -0.00098 0.00030
Nb3 0.00333 0.00002 -0.00008
Nb4 0.00081 -0.00009 0.00202
Nb5 -0.00002 -0.00009 -0.00051
Nb6 -0.00241 -0.00013 0.00193
Nb7 0.00238 0.00293 -0.00218
Nb8 -0.00217 0.00024 0.00002
Nb9 -0.00039 -0.00001 -0.00109
Nb10 0.00030 0.00057 0.00039
Nb11 -0.00035 0.00005 -0.00003
Nb12 -0.00094 0.00139 -0.00114
Nb13 0.00077 -0.00026 -0.00014
Nb14 0.00079 -0.00011 0.00245
Nb15 0.00094 0.00006 -0.00039
Nb16 -0.00029 0.00018 0.00113
Nb17 0.00093 -0.00296 -0.00266
Nb18 -0.00096 -0.00013 -0.00034
Nb19 -0.00119 -0.00001 -0.00091
Nb20 0.00014 -0.00061 0.00052
Pt1 -0.00454 0.00316 -0.00164
Pt2 -0.00275 -0.00192 0.00296
Pt3 0.00002 -0.00317 -0.00266
Pt4 -0.00203 -0.00287 -0.00032
Pt5 -0.00326 0.00283 -0.00220
Pt6 0.00012 0.00195 0.00296
Pt7 -0.00359 -0.00194 -0.00172
Pt8 -0.00304 0.00199 0.00286
Pt9 -0.00041 0.00324 -0.00161
Pt10 -0.00244 0.00163 -0.00010
Pt11 -0.00319 -0.00303 -0.00259
Pt12 0.00028 -0.00171 0.00278

Sr4 moved by 0.00000 0.01500 0.00000
Sr1 -0.00032 0.00259 0.00095
Sr2 0.00026 0.04837 0.00067
Sr3 0.00073 -0.00828 -0.00042
Sr4 -0.00070 -0.06589 0.00072
Nb1 0.00271 -0.00031 0.00058
Nb2 -0.00058 0.00171 -0.00022
Nb3 0.00014 0.00251 0.00038
Nb4 0.00041 -0.00076 0.00046
Nb5 0.00008 0.00018 -0.00087
Nb6 -0.00294 -0.00053 0.00083
Nb7 0.00071 0.00403 -0.00220
Nb8 -0.00008 0.00297 0.00066
Nb9 -0.00009 0.00038 -0.00118
Nb10 0.00005 0.00083 0.00048
Nb11 0.00005 -0.00006 0.00098
Nb12 0.00037 -0.00153 -0.00127
Nb13 -0.00060 -0.00242 -0.00030
Nb14 0.00050 -0.00012 0.00225
Nb15 0.00090 0.00017 -0.00042
Nb16 -0.00036 -0.00005 0.00062
Nb17 -0.00050 -0.00377 -0.00308
Nb18 0.00039 -0.00309 0.00011
Nb19 -0.00094 0.00011 -0.00106
Nb20 -0.00005 -0.00113 0.00058
Pt1 -0.00454 0.00315 -0.00107
Pt2 0.00317 0.00470 0.00154
Pt3 -0.00022 -0.00315 -0.00251
Pt4 0.00475 0.00386 -0.00132
Pt5 -0.00240 0.00280 -0.00174
Pt6 -0.00026 0.00185 0.00316
Pt7 0.00207 0.00303 -0.00033
Pt8 -0.00293 0.00165 0.00216
Pt9 -0.00017 0.00309 -0.00151
Pt10 -0.00213 0.00195 -0.00073
Pt11 0.00200 0.00218 0.00192
Pt12 0.00048 -0.00104 0.00121

Sr4 moved by 0.00000 -0.01500 0.00000
Sr1 -0.00030 -0.00287 0.00093
Sr2 0.00025 -0.04869 0.00056
Sr3 0.00073 0.00898 -0.00041
Sr4 -0.00076 0.06595 -0.00215
Nb1 0.00236 -0.00002 0.00130
Nb2 -0.00049 -0.00355 0.00037
Nb3 0.00005 -0.00238 0.00047
Nb4 0.00065 -0.00008 0.00179
Nb5 0.00020 -0.00049 -0.00060
Nb6 -0.00246 -0.00006 0.00141
Nb7 0.00074 0.00182 -0.00201
Nb8 -0.00003 -0.00253 0.00078
Nb9 -0.00031 -0.00019 -0.00083
Nb10 -0.00012 0.00055 0.00023
Nb11 -0.00055 0.00011 0.00029
Nb12 0.00032 0.00420 -0.00132
Nb13 -0.00043 0.00192 -0.00038
Nb14 0.00024 0.00055 0.00083
Nb15 0.00087 -0.00001 -0.00044
Nb16 0.00026 0.00042 0.00010
Nb17 -0.00060 -0.00204 -0.00228
Nb18 0.00022 0.00283 0.00018
Nb19 -0.00084 -0.00015 -0.00120
Nb20 0.00011 -0.00033 0.00047
Pt1 0.00203 -0.00306 0.00020
Pt2 -0.00259 -0.00153 0.00223
Pt3 -0.00008 -0.00318 -0.00252
Pt4 -0.00210 -0.00283 -0.00059
Pt5 0.00217 -0.00260 0.00238
Pt6 0.00029 0.00142 0.00117
Pt7 -0.00329 -0.00222 -0.00084
Pt8 0.00270 -0.00440 0.00159
Pt9 -0.00030 0.00334 -0.00140
Pt10 0.00344 -0.00392 -0.00084
Pt11 -0.00234 -0.00320 -0.00230
Pt12 -0.00009 -0.00174 0.00283

Sr4 moved by 0.00153 0.00159 0.01484
Sr1 0.00011 0.00014 0.00056
Sr2 -0.00045 0.00489 -0.00710
Sr3 0.00695 -0.00057 -0.01109
Sr4 -0.00943 -0.00555 -0.05516
Nb1 0.00281 -0.00050 0.00117
Nb2 -0.00027 -0.00032 0.00580
Nb3 -0.00013 0.00026 0.00307
Nb4 0.00028 -0.00086 0.00079
Nb5 -0.00008 0.00003 -0.00092
Nb6 -0.00282 -0.00068 0.00106
Nb7 0.00058 0.00315 0.00006
Nb8 0.00064 0.00045 0.00589
Nb9 -0.00019 0.00026 -0.00129
Nb10 -0.00012 0.00090 0.00024
Nb11 0.00016 0.00042 0.00106
Nb12 0.00045 0.00076 0.00118
Nb13 -0.00160 -0.00038 0.01750
Nb14 0.00015 0.00066 0.00133
Nb15 0.00075 0.00004 -0.00086
Nb16 -0.00037 0.00060 0.00058
Nb17 -0.00062 -0.00289 0.01287
Nb18 0.00126 -0.00037 0.00183
Nb19 -0.00107 -0.00008 -0.00104
Nb20 -0.00006 -0.00097 0.00055
Pt1 0.00284 -0.00367 0.00211
Pt2 -0.00283 -0.00295 0.00329
Pt3 -0.00019 -0.00341 -0.00254
Pt4 -0.00225 -0.00262 0.00167
Pt5 0.00347 -0.00344 0.00391
Pt6 0.00076 0.00099 0.00250
Pt7 0.00379 0.00389 0.00172
Pt8 -0.00373 0.00373 0.00346
Pt9 -0.00022 0.00313 -0.00192
Pt10 -0.00330 0.00216 0.00156
Pt11 0.00377 0.00349 0.00396
Pt12 0.00099 -0.00070 0.00223

Sr4 moved by -0.00153 -0.00159 -0.01484
Sr1 -0.00073 -0.00042 0.00133
Sr2 0.00096 -0.00519 0.00833
Sr3 -0.00548 0.00126 0.01027
Sr4 0.00795 0.00557 0.05377
Nb1 0.00226 0.00018 0.00070
Nb2 -0.00081 -0.00154 -0.00575
Nb3 0.00027 -0.00012 -0.00217
Nb4 0.00079 0.00000 0.00144
Nb5 0.00037 -0.00034 -0.00056
Nb6 -0.00256 0.00009 0.00118
Nb7 0.00089 0.00268 -0.00435
Nb8 -0.00072 0.00001 -0.00439
Nb9 -0.00022 -0.00008 -0.00073
Nb10 0.00005 0.00048 0.00049
Nb11 -0.00064 -0.00038 0.00021
Nb12 0.00023 0.00194 -0.00378
Nb13 0.00054 -0.00014 -0.01753
Nb14 0.00060 -0.00023 0.00174
Nb15 0.00101 0.00011 -0.00004
Nb16 0.00028 -0.00024 0.00014
Nb17 -0.00046 -0.00291 -0.01885
Nb18 -0.00065 0.00009 -0.00153
Nb19 -0.00070 0.00004 -0.00124
Nb20 0.00013 -0.00049 0.00052
Pt1 -0.00548 0.00394 -0.00305
Pt2 0.00336 0.00603 0.00048
Pt3 -0.00010 -0.00292 -0.00248
Pt4 0.00498 0.00377 -0.00360
Pt5 -0.00357 0.00347 -0.00322
Pt6 -0.00072 0.00228 0.00189
Pt7 -0.00522 -0.00329 -0.00301
Pt8 0.00337 -0.00634 0.00033
Pt9 -0.00025 0.00330 -0.00097
Pt10 0.00477 -0.00426 -0.00321
Pt11 -0.00390 -0.00428 -0.00422
Pt12 -0.00058 -0.00208 0.00187

Nb1 moved by 0.01500 0.00000 0.00000
Sr1 -0.00022 -0.00020 0.00039
Sr2 -0.00004 -0.00031 0.00085
Sr3 0.00070 0.00040 -0.00109
Sr4 -0.00104 0.00020 -0.00041
Nb1 -0.21527 -0.00020 -0.02088
Nb2 0.01446 -0.00613 -0.01081
Nb3 -0.00092 0.00010 0.00172
Nb4 0.00085 -0.00069 -0.00097
Nb5 -0.00558 -0.00017 0.00494
Nb6 0.05756 -0.00032 -0.00726
Nb7 0.01817 0.01420 0.01035
Nb8 0.00053 0.00022 0.00074
Nb9 0.01159 0.00008 -0.00163
Nb10 0.02141 0.00928 -0.00895
Nb11 -0.00656 -0.00007 -0.00431
Nb12 0.01584 0.00686 -0.01234
Nb13 -0.00051 -0.00023 0.00097
Nb14 0.00069 0.00044 -0.00061
Nb15 -0.00490 0.00005 -0.00471
Nb16 0.00775 0.00021 0.00622
Nb17 0.01711 -0.01445 0.00973
Nb18 0.00057 -0.00011 0.00220
Nb19 0.00216 -0.00004 0.00989
Nb20 0.02121 -0.00920 -0.00864
Pt1 -0.00270 0.00003 0.00101
Pt2 0.00032 0.00160 0.00194
Pt3 0.02180 -0.01580 0.01716
Pt4 0.00345 0.00040 -0.00201
Pt5 0.00000 0.00006 0.00004
Pt6 -0.00085 0.00126 0.00053
Pt7 -0.00313 0.00046 -0.00314
Pt8 -0.00002 -0.00141 0.00185
Pt9 0.02150 0.01588 0.01798
Pt10 0.00477 -0.00093 -0.00062
Pt11 -0.00005 -0.00052 -0.00061
Pt12 -0.00063 -0.00096 0.00047

Nb1 moved by -0.01500 0.00000 0.00000
Sr1 -0.00041 -0.00007 0.00147
Sr2 0.00057 0.00001 0.00035
Sr3 0.00075 0.00029 0.00024
Sr4 -0.00038 -0.00015 -0.00100
Nb1 0.22183 -0.00010 0.02357
Nb2 -0.01617 0.00477 0.01165
Nb3 0.00108 0.00002 -0.00086
Nb4 0.00020 -0.00009 0.00315
Nb5 0.00591 -0.00014 -0.00604
Nb6 -0.06296 -0.00026 0.00961
Nb7 -0.01640 -0.00784 -0.01401
Nb8 -0.00066 0.00023 0.00078
Nb9 -0.01198 0.00011 -0.00052
Nb10 -0.02082 -0.00730 0.00907
Nb11 0.00626 0.00010 0.00564
Nb12 -0.01581 -0.00467 0.01051
Nb13 -0.00049 -0.00027 -0.00152
Nb14 0.00004 -0.00008 0.00361
Nb15 0.00658 0.00011 0.00393
Nb16 -0.00790 0.00014 -0.00537
Nb17 -0.01789 0.00812 -0.01459
Nb18 0.00002 -0.00015 -0.00188
Nb19 -0.00415 0.00000 -0.01217
Nb20 -0.02049 0.00714 0.00909
Pt1 0.00026 -0.00003 -0.00217
Pt2 0.00036 0.00168 0.00172
Pt3 -0.02299 0.01083 -0.02316
Pt4 -0.00087 0.00055 0.00019
Pt5 -0.00032 0.00020 0.00047
Pt6 0.00080 0.00198 0.00375
Pt7 0.00200 0.00043 0.00190
Pt8 -0.00010 -0.00145 0.00178
Pt9 -0.02286 -0.01079 -0.02185
Pt10 -0.00359 -0.00095 -0.00093
Pt11 -0.00038 -0.00056 0.00009
Pt12 0.00095 -0.00180 0.00352

Nb1 moved by 0.00000 0.01500 0.00000
Sr1 0.00001 -0.00027 0.00136
Sr2 0.00005 -0.00032 0.00099
Sr3 0.00045 0.00010 -0.00078
Sr4 -0.00057 -0.00011 -0.00104
Nb1 0.00276 -0.17605 0.00175
Nb2 -0.00876 0.01558 0.01490
Nb3 0.00010 -0.00158 0.00043
Nb4 -0.00009 0.00099 0.00205
Nb5 0.00011 -0.00195 -0.00058
Nb6 -0.00285 -0.01874 0.00120
Nb7 0.00867 0.01968 0.00638
Nb8 -0.00003 0.00128 0.00068
Nb9 -0.00027 -0.00677 -0.00098
Nb10 0.01337 0.02451 -0.01274
Nb11 0.00002 0.05011 0.00051
Nb12 0.00850 0.01762 -0.01586
Nb13 -0.00060 -0.00146 -0.00032
Nb14 0.00112 0.00159 0.00058
Nb15 0.00090 0.00428 -0.00056
Nb16 0.00002 0.00700 0.00035
Nb17 -0.00838 0.01341 -0.01076
Nb18 0.00024 0.00088 0.00006
Nb19 -0.00097 0.00318 -0.00098
Nb20 -0.01287 0.02226 0.01310
Pt1 -0.00115 -0.00306 -0.00055
Pt2 0.00026 0.00185 0.00157
Pt3 -0.01888 0.00993 -0.01905
Pt4 0.00125 0.00004 -0.00101
Pt5 -0.00005 0.00012 0.00052
Pt6 -0.00135 0.00143 0.00104
Pt7 -0.00058 0.00174 -0.00047
Pt8 0.00003 -0.00110 0.00211
Pt9 0.01761 0.01578 0.01420
Pt10 0.00064 0.00007 -0.00081
Pt11 -0.00036 -0.00049 -0.00049
Pt12 0.00165 -0.00154 0.00320

Nb1 moved by 0.00000 -0.01500 0.00000
Sr1 -0.00065 0.00000 0.00050
Sr2 0.00046 0.00000 0.00022
Sr3 0.00100 0.00060 -0.00008
Sr4 -0.00086 0.00018 -0.00036
Nb1 0.00286 0.17574 0.00026
Nb2 0.00727 -0.01686 -0.01417
Nb3 0.00002 0.00170 0.00040
Nb4 0.00123 -0.00186 0.00015
Nb5 0.00006 0.00164 -0.00077
Nb6 -0.00274 0.01816 0.00086
Nb7 -0.00680 -0.01326 -0.00998
Nb8 -0.00007 -0.00084 0.00076
Nb9 -0.00015 0.00696 -0.00101
Nb10 -0.01299 -0.02231 0.01312
Nb11 -0.00025 -0.05006 0.00080
Nb12 -0.00823 -0.01552 0.01393
Nb13 -0.00041 0.00096 -0.00032
Nb14 -0.00030 -0.00115 0.00245
Nb15 0.00092 -0.00412 -0.00043
Nb16 -0.00010 -0.00665 0.00030
Nb17 0.00770 -0.01979 0.00596
Nb18 0.00034 -0.00112 0.00012
Nb19 -0.00094 -0.00322 -0.00098
Nb20 0.01338 -0.02453 -0.01239
Pt1 -0.00124 0.00306 -0.00049
Pt2 0.00043 0.00142 0.00211
Pt3 0.01786 -0.01566 0.01327
Pt4 0.00131 0.00091 -0.00092
Pt5 -0.00028 0.00016 0.00004
Pt6 0.00139 0.00180 0.00332
Pt7 -0.00055 -0.00085 -0.00051
Pt8 -0.00015 -0.00175 0.00156
Pt9 -0.01880 -0.00996 -0.01786
Pt10 0.00059 -0.00194 -0.00073
Pt11 -0.00008 -0.00062 0.00004
Pt12 -0.00124 -0.00120 0.00087

Nb1 moved by 0.00153 0.00159 0.01484
Sr1 -0.00104 0.00059 0.00123
Sr2 0.00085 0.00016 0.00070
Sr3 0.00010 -0.00042 -0.00023
Sr4 0.00006 -0.00034 -0.00052
Nb1 -0.04093 -0.01802 -0.19422
Nb2 -0.01106 0.01359 0.01651
Nb3 0.00020 -0.00002 -0.00276
Nb4 0.00131 -0.00180 0.00176
Nb5 -0.00465 -0.00023 0.02448
Nb6 0.01153 -0.00226 -0.01450
Nb7 0.01661 0.02001 0.01510
Nb8 0.00010 0.00043 -0.00021
Nb9 -0.00215 -0.00058 0.00948
Nb10 -0.01064 -0.00876 0.02019
Nb11 -0.00808 0.00541 -0.00838
Nb12 -0.00866 -0.01008 0.01207
Nb13 -0.00088 -0.00053 -0.00197
Nb14 0.00118 0.00198 0.00187
Nb15 0.00589 0.00045 0.00426
Nb16 -0.00622 0.00092 -0.00607
Nb17 0.01378 -0.01684 0.01269
Nb18 -0.00040 -0.00010 -0.00020
Nb19 0.00862 0.00034 0.00117
Nb20 -0.01333 0.01365 0.02307
Pt1 -0.00314 -0.00040 0.03094
Pt2 0.00093 0.00140 0.00237
Pt3 0.02191 -0.02287 0.02111
Pt4 0.00278 0.00050 -0.00153
Pt5 -0.00061 -0.00001 0.00002
Pt6 -0.00058 0.00040 0.00224
Pt7 -0.00084 0.00059 -0.00217
Pt8 0.00070 -0.00119 0.00227
Pt9 0.02561 0.02560 0.02545
Pt10 0.00178 -0.00095 0.00206
Pt11 -0.00055 -0.00044 -0.00052
Pt12 -0.00018 -0.00019 0.00225

Nb1 moved by -0.00153 -0.00159 -0.01484
Sr1 0.00038 -0.00083 0.00064
Sr2 -0.00031 -0.00044 0.00050
Sr3 0.00132 0.00107 -0.00062
Sr4 -0.00146 0.00037 -0.00090
Nb1 0.04751 0.01777 0.19652
Nb2 0.00961 -0.01496 -0.01601
Nb3 0.00001 0.00014 0.00371
Nb4 -0.00031 0.00097 0.00051
Nb5 0.00519 -0.00004 -0.02707
Nb6 -0.01727 0.00163 0.01655
Nb7 -0.01472 -0.01363 -0.01876
Nb8 -0.00022 0.00002 0.00174
Nb9 0.00184 0.00082 -0.01158
Nb10 0.01102 0.01070 -0.02021
Nb11 0.00765 -0.00541 0.00987
Nb12 0.00907 0.01237 -0.01432
Nb13 -0.00016 0.00002 0.00137
Nb14 -0.00050 -0.00155 0.00122
Nb15 -0.00390 -0.00033 -0.00525
Nb16 0.00589 -0.00056 0.00698
Nb17 -0.01457 0.01065 -0.01767
Nb18 0.00109 -0.00016 0.00055
Nb19 -0.01087 -0.00039 -0.00318
Nb20 0.01394 -0.01576 -0.02289
Pt1 0.00069 0.00037 -0.03006
Pt2 -0.00025 0.00188 0.00128
Pt3 -0.02310 0.01770 -0.02675
Pt4 -0.00015 0.00042 -0.00021
Pt5 0.00028 0.00029 0.00050
Pt6 0.00058 0.00285 0.00206
Pt7 -0.00033 0.00035 0.00110
Pt8 -0.00083 -0.00168 0.00128
Pt9 -0.02723 -0.02050 -0.02922
Pt10 -0.00052 -0.00092 -0.00349
Pt11 0.00010 -0.00067 0.00003
Pt12 0.00055 -0.00256 0.00179

Nb2 moved by 0.01500 0.00000 0.00000
Sr1 -0.00149 -0.00020 0.00080
Sr2 0.00140 -0.00010 0.00064
Sr3 -0.00199 0.00040 -0.00041
Sr4 0.00131 -0.00002 -0.00073
Nb1 0.01814 -0.00835 -0.01045
Nb2 -0.18667 -0.00097 -0.00104
Nb3 0.00070 0.00008 -0.00042
Nb4 -0.00127 -0.00042 0.00110
Nb5 0.00224 -0.00193 -0.00089
Nb6 0.01246 0.00760 0.01197
Nb7 0.07013 0.00292 -0.00226
Nb8 0.00042 0.00023 0.00134
Nb9 0.00195 0.00200 -0.00063
Nb10 0.00412 0.00065 0.00020
Nb11 0.01199 0.00594 -0.00947
Nb12 -0.01647 0.00137 -0.00111
Nb13 0.00002 -0.00031 -0.00111
Nb14 -0.00067 0.00017 0.00161
Nb15 0.00127 0.00063 -0.00313
Nb16 0.01179 -0.00539 0.01009
Nb17 0.01416 -0.00294 -0.00283
Nb18 0.00124 -0.00016 0.00058
Nb19 -0.00056 -0.00071 0.00168
Nb20 -0.00347 -0.00077 0.00067
Pt1 0.01596 -0.01763 0.01698
Pt2 0.00069 0.00155 0.00213
Pt3 0.00243 -0.00324 -0.00261
Pt4 0.01779 0.01692 -0.01720
Pt5 -0.00052 0.00022 0.00006
Pt6 -0.00112 0.00160 0.00229
Pt7 0.01616 0.01813 0.01795
Pt8 -0.00005 -0.00119 0.00219
Pt9 -0.00726 0.00329 -0.00152
Pt10 0.01654 -0.01744 -0.01806
Pt11 -0.00007 -0.00063 -0.00055
Pt12 -0.00132 -0.00131 0.00217

Nb2 moved by -0.01500 0.00000 0.00000
Sr1 0.00087 -0.00008 0.00092
Sr2 -0.00089 -0.00020 0.00057
Sr3 0.00345 0.00030 -0.00047
Sr4 -0.00274 0.00008 -0.00087
Nb1 -0.01250 0.00768 0.01187
Nb2 0.18560 -0.00087 0.00014
Nb3 -0.00049 0.00005 0.00119
Nb4 0.00233 -0.00040 0.00114
Nb5 -0.00197 0.00167 -0.00049
Nb6 -0.01843 -0.00853 -0.01018
Nb7 -0.06867 0.00296 -0.00200
Nb8 -0.00054 0.00022 0.00004
Nb9 -0.00233 -0.00176 -0.00129
Nb10 -0.00419 0.00073 0.00031
Nb11 -0.01198 -0.00563 0.01043
Nb12 0.01715 0.00131 -0.00127
Nb13 -0.00100 -0.00018 0.00045
Nb14 0.00141 0.00025 0.00150
Nb15 0.00051 -0.00055 0.00233
Nb16 -0.01240 0.00601 -0.00967
Nb17 -0.01525 -0.00291 -0.00258
Nb18 -0.00067 -0.00009 -0.00037
Nb19 -0.00123 0.00059 -0.00387
Nb20 0.00355 -0.00071 0.00034
Pt1 -0.01781 0.01663 -0.01701
Pt2 0.00000 0.00171 0.00153
Pt3 -0.00273 -0.00301 -0.00238
Pt4 -0.01581 -0.01696 0.01612
Pt5 0.00018 0.00006 0.00051
Pt6 0.00115 0.00163 0.00202
Pt7 -0.01672 -0.01625 -0.01830
Pt8 -0.00006 -0.00167 0.00147
Pt9 0.00679 0.00324 -0.00144
Pt10 -0.01589 0.01654 0.01728
Pt11 -0.00038 -0.00048 0.00007
Pt12 0.00172 -0.00142 0.00192

Nb2 moved by 0.00000 0.01500 0.00000
Sr1 -0.00031 -0.00152 0.00060
Sr2 0.00026 -0.00279 0.00087
Sr3 0.00064 0.00230 -0.00051
Sr4 -0.00065 0.00266 -0.00043
Nb1 -0.00277 0.01581 0.01404
Nb2 -0.00060 -0.17041 -0.00326
Nb3 -0.00019 0.00044 0.00044
Nb4 0.00060 -0.00319 0.00059
Nb5 -0.00106 0.00145 -0.00171
Nb6 0.00262 0.01565 0.01405
Nb7 0.00069 -0.01623 -0.00098
Nb8 0.00020 0.00051 0.00072
Nb9 0.00104 0.00177 -0.00199
Nb10 -0.00003 -0.01097 0.00144
Nb11 0.00505 0.01414 -0.01088
Nb12 0.00032 0.05679 -0.00275
Nb13 -0.00021 -0.00025 0.00060
Nb14 0.00034 -0.00047 0.00181
Nb15 0.00236 0.00204 -0.00216
Nb16 -0.00534 0.01433 -0.01106
Nb17 -0.00053 0.01614 -0.00108
Nb18 -0.00002 0.00005 0.00094
Nb19 -0.00238 0.00199 -0.00281
Nb20 0.00005 -0.00779 -0.00125
Pt1 -0.01490 0.01712 -0.01823
Pt2 0.00014 0.00148 0.00212
Pt3 -0.00014 -0.00411 -0.00306
Pt4 0.01475 0.01752 -0.01822
Pt5 -0.00009 0.00002 0.00034
Pt6 0.00001 0.00137 0.00241
Pt7 0.01616 0.01973 0.01866
Pt8 0.00022 -0.00130 0.00184
Pt9 -0.00025 0.00095 0.00114
Pt10 -0.01580 0.01824 0.01775
Pt11 -0.00038 -0.00052 -0.00089
Pt12 0.00019 -0.00297 0.00091

Nb2 moved by 0.00000 -0.01500 0.00000
Sr1 -0.00031 0.00126 0.00119
Sr2 0.00025 0.00249 0.00043
Sr3 0.00081 -0.00161 -0.00028
Sr4 -0.00077 -0.00260 -0.00108
Nb1 0.00813 -0.01663 -0.01247
Nb2 -0.00049 0.16854 0.00177
Nb3 0.00039 -0.00034 0.00037
Nb4 0.00046 0.00238 0.00167
Nb5 0.00134 -0.00170 0.00022
Nb6 -0.00832 -0.01673 -0.01212
Nb7 0.00078 0.02204 -0.00338
Nb8 -0.00030 -0.00008 0.00071
Nb9 -0.00143 -0.00152 -0.00004
Nb10 -0.00004 0.01232 -0.00059
Nb11 -0.00534 -0.01357 0.01190
Nb12 0.00037 -0.05421 -0.00017
Nb13 -0.00080 -0.00024 -0.00125
Nb14 0.00040 0.00091 0.00128
Nb15 -0.00060 -0.00198 0.00127
Nb16 0.00504 -0.01345 0.01153
Nb17 -0.00056 -0.02195 -0.00436
Nb18 0.00060 -0.00029 -0.00071
Nb19 0.00061 -0.00211 0.00052
Nb20 0.00002 0.00631 0.00241
Pt1 0.01336 -0.01769 0.01827
Pt2 0.00056 0.00182 0.00155
Pt3 -0.00016 -0.00224 -0.00194
Pt4 -0.01306 -0.01714 0.01721
Pt5 -0.00025 0.00028 0.00018
Pt6 0.00001 0.00184 0.00189
Pt7 -0.01631 -0.01814 -0.01883
Pt8 -0.00034 -0.00159 0.00180
Pt9 -0.00022 0.00540 -0.00422
Pt10 0.01606 -0.01943 -0.01832
Pt11 -0.00007 -0.00061 0.00039
Pt12 0.00020 0.00027 0.00321

Nb2 moved by 0.00153 0.00159 0.01484
Sr1 -0.00031 -0.00046 0.01470
Sr2 0.00018 -0.00039 0.00287
Sr3 0.00053 0.00068 0.00268
Sr4 -0.00073 0.00001 0.00514
Nb1 -0.00746 0.01493 0.01691
Nb2 -0.02017 -0.02157 -0.11914
Nb3 -0.00023 0.00016 0.00045
Nb4 0.00034 -0.00125 -0.00010
Nb5 0.00124 -0.00142 0.00209
Nb6 0.01031 0.01649 0.01921
Nb7 0.00797 0.00047 -0.00928
Nb8 0.00033 0.00042 0.00131
Nb9 -0.00083 -0.00081 0.00186
Nb10 0.00038 -0.00110 0.00490
Nb11 -0.00845 -0.01227 0.01419
Nb12 -0.00128 0.00854 -0.01075
Nb13 -0.00077 -0.00042 0.00042
Nb14 0.00028 0.00009 0.00139
Nb15 0.00231 0.00179 0.00151
Nb16 0.01045 -0.01337 0.01586
Nb17 0.00103 0.00117 -0.02584
Nb18 0.00069 -0.00032 0.00103
Nb19 -0.00223 0.00159 0.00139
Nb20 -0.00035 -0.00093 -0.00792
Pt1 0.01273 -0.01662 0.01512
Pt2 0.00061 0.00175 0.00031
Pt3 0.00014 -0.00473 -0.00115
Pt4 -0.00896 -0.01236 0.01091
Pt5 -0.00033 0.00088 -0.00044
Pt6 -0.00015 0.00176 0.00055
Pt7 0.01644 0.02226 0.02063
Pt8 0.00022 -0.00205 0.00143
Pt9 -0.00096 0.00158 -0.00069
Pt10 -0.01263 0.01713 0.01615
Pt11 -0.00036 -0.00094 -0.00065
Pt12 0.00001 -0.00072 0.00294

Nb2 moved by -0.00153 -0.00159 -0.01484
Sr1 -0.00032 0.00019 -0.01232
Sr2 0.00033 0.00008 -0.00168
Sr3 0.00093 0.00002 -0.00351
Sr4 -0.00070 0.00005 -0.00660
Nb1 0.01280 -0.01563 -0.01535
Nb2 0.01888 0.01933 0.11998
Nb3 0.00040 -0.00004 0.00036
Nb4 0.00073 0.00045 0.00224
Nb5 -0.00091 0.00114 -0.00349
Nb6 -0.01616 -0.01758 -0.01741
Nb7 -0.00642 0.00541 0.00516
Nb8 -0.00043 0.00002 0.00012
Nb9 0.00039 0.00100 -0.00380
Nb10 -0.00049 0.00261 -0.00414
Nb11 0.00810 0.01244 -0.01298
Nb12 0.00194 -0.00568 0.00827
Nb13 -0.00024 -0.00007 -0.00105
Nb14 0.00047 0.00033 0.00168
Nb15 -0.00054 -0.00174 -0.00230
Nb16 -0.01079 0.01393 -0.01529
Nb17 -0.00208 -0.00691 0.02044
Nb18 -0.00010 0.00009 -0.00077
Nb19 0.00045 -0.00172 -0.00359
Nb20 0.00043 -0.00045 0.00886
Pt1 -0.01472 0.01609 -0.01570
Pt2 0.00007 0.00153 0.00336
Pt3 -0.00046 -0.00165 -0.00497
Pt4 0.01128 0.01302 -0.01268
Pt5 0.00000 -0.00060 0.00094
Pt6 0.00018 0.00148 0.00378
Pt7 -0.01680 -0.02050 -0.02122
Pt8 -0.00034 -0.00083 0.00218
Pt9 0.00053 0.00486 -0.00238
Pt10 0.01330 -0.01844 -0.01735
Pt11 -0.00007 -0.00017 0.00014
Pt12 0.00037 -0.00203 0.00110

Nb3 moved by 0.01500 0.00000 0.00000
Sr1 0.00139 -0.00014 0.00177
Sr2 -0.00086 -0.00019 0.00120
Sr3 0.00279 0.00030 -0.00088
Sr4 -0.00396 0.00008 -0.00058
Nb1 0.00152 -0.00012 0.00116
Nb2 0.00007 -0.00122 -0.00027
Nb3 -0.14994 0.00002 0.01253
Nb4 0.01740 -0.00383 -0.00555
Nb5 -0.00643 -0.00010 0.00041
Nb6 -0.00210 -0.00036 0.00110
Nb7 0.00165 0.00310 -0.00289
Nb8 0.05376 0.00020 -0.00536
Nb9 0.00563 0.00006 -0.00746
Nb10 0.00092 -0.00045 -0.00054
Nb11 -0.00059 0.00005 0.00072
Nb12 0.00073 0.00166 -0.00168
Nb13 -0.01136 -0.00024 -0.00332
Nb14 0.01717 0.00360 -0.00514
Nb15 -0.00636 0.00008 -0.00680
Nb16 0.00024 0.00015 0.00210
Nb17 0.00054 -0.00313 -0.00362
Nb18 0.01642 -0.00014 0.00629
Nb19 -0.00340 -0.00012 0.00374
Nb20 0.00095 0.00046 -0.00035
Pt1 -0.00146 -0.00019 -0.00020
Pt2 0.01976 -0.01399 0.01740
Pt3 -0.00153 -0.00242 -0.00157
Pt4 0.00138 0.00056 -0.00055
Pt5 0.01289 0.01831 -0.01617
Pt6 0.00127 0.00743 0.00739
Pt7 -0.00056 0.00071 -0.00039
Pt8 0.01930 0.01429 0.01758
Pt9 -0.00157 0.00255 -0.00041
Pt10 0.00007 -0.00110 0.00000
Pt11 0.01285 -0.01872 -0.01672
Pt12 0.00142 -0.00717 0.00705

Nb3 moved by -0.01500 0.00000 0.00000
Sr1 -0.00200 -0.00013 0.00009
Sr2 0.00133 -0.00013 0.00005
Sr3 -0.00131 0.00039 0.00019
Sr4 0.00252 -0.00001 -0.00083
Nb1 0.00352 -0.00020 0.00077
Nb2 -0.00112 -0.00064 0.00043
Nb3 0.15223 0.00010 -0.01028
Nb4 -0.01698 0.00363 0.00846
Nb5 0.00666 -0.00021 -0.00219
Nb6 -0.00331 -0.00022 0.00114
Nb7 -0.00019 0.00275 -0.00135
Nb8 -0.05443 0.00024 0.00721
Nb9 -0.00628 0.00013 0.00551
Nb10 -0.00095 0.00176 0.00125
Nb11 0.00013 -0.00001 0.00056
Nb12 -0.00003 0.00103 -0.00083
Nb13 0.01027 -0.00027 0.00257
Nb14 -0.01707 -0.00381 0.00886
Nb15 0.00817 0.00008 0.00575
Nb16 -0.00031 0.00020 -0.00139
Nb17 -0.00163 -0.00269 -0.00181
Nb18 -0.01584 -0.00011 -0.00604
Nb19 0.00176 0.00008 -0.00607
Nb20 -0.00084 -0.00186 0.00139
Pt1 -0.00096 0.00018 -0.00061
Pt2 -0.01953 0.01829 -0.01449
Pt3 0.00128 -0.00391 -0.00350
Pt4 0.00116 0.00039 -0.00126
Pt5 -0.01290 -0.01723 0.01589
Pt6 -0.00121 -0.00397 -0.00277
Pt7 -0.00057 0.00019 -0.00070
Pt8 -0.01989 -0.01817 -0.01468
Pt9 0.00115 0.00388 -0.00253
Pt10 0.00114 -0.00078 -0.00148
Pt11 -0.01297 0.01681 0.01543
Pt12 -0.00099 0.00420 -0.00274

Nb3 moved by 0.00000 0.01500 0.00000
Sr1 -0.00029 -0.00394 0.00091
Sr2 0.00020 -0.00141 0.00068
Sr3 0.00073 0.00314 -0.00032
Sr4 -0.00069 0.00248 -0.00079
Nb1 0.00260 -0.00180 0.00104
Nb2 -0.00052 -0.00052 0.00012
Nb3 -0.00008 -0.15048 0.00082
Nb4 -0.00360 0.01230 0.00851
Nb5 0.00007 -0.00522 -0.00094
Nb6 -0.00273 0.00081 0.00123
Nb7 0.00134 0.00340 -0.00183
Nb8 -0.00022 -0.01728 0.00065
Nb9 -0.00014 -0.00738 -0.00104
Nb10 0.00010 0.00076 -0.00064
Nb11 -0.00025 -0.00009 0.00050
Nb12 0.00038 0.00110 -0.00141
Nb13 -0.00057 0.04776 -0.00040
Nb14 0.00425 0.01242 -0.00547
Nb15 0.00088 0.00875 -0.00033
Nb16 -0.00009 0.00120 0.00032
Nb17 -0.00116 -0.00258 -0.00299
Nb18 0.00031 0.01948 0.00012
Nb19 -0.00089 0.00295 -0.00106
Nb20 -0.00012 -0.00060 0.00145
Pt1 -0.00143 -0.00014 -0.00009
Pt2 -0.01575 0.01467 -0.01750
Pt3 -0.00127 -0.00285 -0.00336
Pt4 0.00154 0.00020 -0.00113
Pt5 0.01432 0.01937 -0.01510
Pt6 0.00363 0.00699 0.01018
Pt7 -0.00037 0.00061 -0.00072
Pt8 0.01516 0.01157 0.02076
Pt9 0.00089 0.00359 -0.00060
Pt10 0.00037 -0.00137 -0.00051
Pt11 -0.01380 0.01827 0.01432
Pt12 -0.00282 0.00383 -0.00537

Nb3 moved by 0.00000 -0.01500 0.00000
Sr1 -0.00030 0.00366 0.00090
Sr2 0.00027 0.00110 0.00056
Sr3 0.00073 -0.00245 -0.00047
Sr4 -0.00077 -0.00242 -0.00064
Nb1 0.00252 0.00148 0.00087
Nb2 -0.00055 -0.00130 0.00000
Nb3 0.00000 0.15060 0.00138
Nb4 0.00438 -0.01266 -0.00595
Nb5 0.00014 0.00491 -0.00071
Nb6 -0.00272 -0.00139 0.00102
Nb7 0.00011 0.00244 -0.00243
Nb8 0.00004 0.01773 0.00061
Nb9 -0.00014 0.00757 -0.00101
Nb10 -0.00021 0.00065 0.00134
Nb11 -0.00018 0.00013 0.00077
Nb12 0.00031 0.00155 -0.00114
Nb13 -0.00063 -0.04825 -0.00022
Nb14 -0.00379 -0.01248 0.00884
Nb15 0.00088 -0.00860 -0.00037
Nb16 0.00000 -0.00085 0.00045
Nb17 0.00006 -0.00322 -0.00245
Nb18 0.00038 -0.01974 0.00011
Nb19 -0.00088 -0.00299 -0.00107
Nb20 0.00014 -0.00090 -0.00042
Pt1 -0.00097 0.00014 -0.00069
Pt2 0.01560 -0.01112 0.02065
Pt3 0.00100 -0.00349 -0.00167
Pt4 0.00100 0.00076 -0.00065
Pt5 -0.01377 -0.01852 0.01478
Pt6 -0.00316 -0.00366 -0.00538
Pt7 -0.00077 0.00027 -0.00033
Pt8 -0.01612 -0.01471 -0.01764
Pt9 -0.00134 0.00285 -0.00230
Pt10 0.00083 -0.00051 -0.00095
Pt11 0.01425 -0.01994 -0.01567
Pt12 0.00365 -0.00666 0.00988

Nb3 moved by 0.00153 0.00159 0.01484
Sr1 0.00023 -0.00049 0.00426
Sr2 -0.00067 -0.00031 0.01399
Sr3 0.00016 0.00055 0.00454
Sr4 -0.00053 0.00024 0.00188
Nb1 0.00375 -0.00031 -0.00247
Nb2 -0.00126 -0.00087 0.00019
Nb3 -0.00337 -0.01603 -0.11794
Nb4 -0.01003 0.00977 0.01657
Nb5 -0.00063 -0.00067 0.02737
Nb6 -0.00261 -0.00020 0.00018
Nb7 0.00089 0.00275 -0.00158
Nb8 0.01156 -0.00153 -0.00653
Nb9 -0.00798 -0.00070 0.00688
Nb10 0.00113 0.00343 0.00316
Nb11 0.00074 0.00001 -0.00065
Nb12 -0.00045 0.00128 -0.00128
Nb13 -0.00596 0.00486 -0.00601
Nb14 -0.00926 -0.00725 0.01537
Nb15 0.00606 0.00096 0.00686
Nb16 -0.00195 0.00038 -0.00152
Nb17 -0.00046 -0.00276 -0.00268
Nb18 -0.00187 0.00193 -0.01947
Nb19 0.01264 0.00030 -0.00433
Nb20 0.00114 -0.00346 0.00358
Pt1 -0.00081 0.00013 -0.00048
Pt2 0.01180 -0.00600 0.01403
Pt3 -0.00289 -0.00058 0.00025
Pt4 0.00093 0.00059 -0.00129
Pt5 -0.00843 -0.00903 0.01060
Pt6 0.00397 0.01473 0.00382
Pt7 -0.00012 0.00039 -0.00088
Pt8 0.01451 0.00898 0.01799
Pt9 -0.00276 0.00074 0.00149
Pt10 0.00048 -0.00112 -0.00110
Pt11 -0.01130 0.01263 0.01310
Pt12 0.00335 -0.01336 0.00211

Nb3 moved by -0.00153 -0.00159 -0.01484
Sr1 -0.00086 0.00022 -0.00238
Sr2 0.00121 0.00001 -0.01327
Sr3 0.00128 0.00014 -0.00536
Sr4 -0.00089 -0.00019 -0.00327
Nb1 0.00139 -0.00001 0.00421
Nb2 0.00021 -0.00097 -0.00001
Nb3 0.00481 0.01643 0.11820
Nb4 0.01060 -0.01006 -0.01381
Nb5 0.00100 0.00034 -0.02798
Nb6 -0.00278 -0.00037 0.00197
Nb7 0.00055 0.00310 -0.00265
Nb8 -0.01187 0.00198 0.00769
Nb9 0.00750 0.00088 -0.00878
Nb10 -0.00112 -0.00193 -0.00230
Nb11 -0.00121 0.00003 0.00190
Nb12 0.00115 0.00140 -0.00122
Nb13 0.00477 -0.00539 0.00518
Nb14 0.00965 0.00722 -0.01193
Nb15 -0.00452 -0.00077 -0.00767
Nb16 0.00183 -0.00003 0.00216
Nb17 -0.00065 -0.00307 -0.00271
Nb18 0.00258 -0.00222 0.01951
Nb19 -0.01441 -0.00033 0.00223
Nb20 -0.00099 0.00188 -0.00242
Pt1 -0.00160 -0.00013 -0.00030
Pt2 -0.01169 0.00970 -0.01035
Pt3 0.00251 -0.00566 -0.00522
Pt4 0.00161 0.00037 -0.00054
Pt5 0.00842 0.00954 -0.01007
Pt6 -0.00361 -0.01126 0.00055
Pt7 -0.00098 0.00049 -0.00017
Pt8 -0.01554 -0.01247 -0.01460
Pt9 0.00222 0.00560 -0.00435
Pt10 0.00071 -0.00076 -0.00038
Pt11 0.01145 -0.01418 -0.01375
Pt12 -0.00273 0.01046 0.00189

Nb4 moved by 0.01500 0.00000 0.00000
Sr1 -0.00049 -0.00025 0.00160
Sr2 -0.00007 -0.00004 -0.00001
Sr3 0.00044 0.00048 -0.00020
Sr4 -0.00100 -0.00009 -0.00090
Nb1 0.00287 -0.00083 0.00188
Nb2 -0.00233 -0.00086 0.00002
Nb3 0.01767 -0.00419 -0.01170
Nb4 -0.17402 -0.00057 0.00106
Nb5 0.01968 -0.01142 0.01229
Nb6 -0.00244 0.00040 0.00046
Nb7 0.00021 0.00288 -0.00216
Nb8 0.01674 0.00393 0.01204
Nb9 0.01865 0.01082 -0.01353
Nb10 0.00436 0.00069 0.00032
Nb11 0.00097 0.00131 0.00199
Nb12 -0.00077 0.00135 -0.00124
Nb13 0.01402 0.00320 -0.00865
Nb14 -0.00996 0.00018 0.00158
Nb15 0.01969 0.01144 0.01147
Nb16 0.00110 -0.00118 -0.00088
Nb17 0.00005 -0.00288 -0.00273
Nb18 0.01430 -0.00312 0.00789
Nb19 0.01724 -0.01097 -0.01235
Nb20 -0.00667 -0.00067 0.00020
Pt1 -0.00080 -0.00043 -0.00049
Pt2 -0.00325 0.00165 0.00197
Pt3 0.00228 -0.00312 -0.00265
Pt4 0.00195 0.00083 -0.00084
Pt5 0.00159 0.00015 0.00030
Pt6 0.03994 0.00174 0.00226
Pt7 -0.00006 0.00054 -0.00043
Pt8 -0.00167 -0.00142 0.00195
Pt9 0.00233 0.00330 -0.00148
Pt10 0.00123 -0.00101 -0.00086
Pt11 0.00577 -0.00058 -0.00012
Pt12 0.00043 -0.00128 0.00196

Nb4 moved by -0.01500 0.00000 0.00000
Sr1 -0.00011 -0.00003 0.00032
Sr2 0.00056 -0.00029 0.00126
Sr3 0.00103 0.00021 -0.00061
Sr4 -0.00044 0.00015 -0.00047
Nb1 0.00223 0.00050 0.00017
Nb2 0.00126 -0.00099 0.00007
Nb3 -0.01669 0.00379 0.01185
Nb4 0.17508 -0.00066 0.00081
Nb5 -0.01866 0.01062 -0.01333
Nb6 -0.00300 -0.00099 0.00197
Nb7 0.00124 0.00299 -0.00211
Nb8 -0.01764 -0.00400 -0.01127
Nb9 -0.01977 -0.01113 0.01195
Nb10 -0.00444 0.00065 0.00043
Nb11 -0.00143 -0.00129 -0.00064
Nb12 0.00146 0.00142 -0.00134
Nb13 -0.01452 -0.00326 0.00737
Nb14 0.01070 0.00009 0.00156
Nb15 -0.01734 -0.01083 -0.01168
Nb16 -0.00122 0.00151 0.00168
Nb17 -0.00115 -0.00293 -0.00266
Nb18 -0.01422 0.00331 -0.00828
Nb19 -0.01960 0.01140 0.01074
Nb20 0.00674 -0.00075 0.00024
Pt1 -0.00163 0.00041 -0.00033
Pt2 0.00394 0.00168 0.00220
Pt3 -0.00258 -0.00316 -0.00263
Pt4 0.00061 0.00010 -0.00100
Pt5 -0.00193 0.00018 0.00017
Pt6 -0.03992 0.00174 0.00231
Pt7 -0.00106 0.00035 -0.00066
Pt8 0.00156 -0.00136 0.00190
Pt9 -0.00280 0.00331 -0.00145
Pt10 -0.00002 -0.00086 -0.00064
Pt11 -0.00621 -0.00053 0.00004
Pt12 -0.00004 -0.00137 0.00205

Nb4 moved by 0.00000 0.01500 0.00000
Sr1 -0.00051 -0.00070 0.00137
Sr2 0.00046 -0.00056 0.00087
Sr3 0.00107 0.00013 -0.00075
Sr4 -0.00105 -0.00031 -0.00105
Nb1 0.00224 0.00126 -0.00055
Nb2 -0.00054 -0.00367 -0.00046
Nb3 -0.00346 0.01225 0.00931
Nb4 0.00057 -0.18300 -0.00230
Nb5 -0.00438 0.01837 -0.01235
Nb6 -0.00235 0.00115 -0.00043
Nb7 0.00072 0.00245 -0.00182
Nb8 0.00341 0.01239 0.00949
Nb9 0.00433 0.01858 -0.01258
Nb10 -0.00001 -0.00656 -0.00090
Nb11 -0.00030 0.00165 0.00284
Nb12 0.00037 0.00072 -0.00119
Nb13 0.00551 0.01281 -0.00540
Nb14 0.00038 0.06385 0.00108
Nb15 0.01395 0.01873 0.00857
Nb16 -0.00002 0.00184 0.00252
Nb17 -0.00066 -0.00483 -0.00221
Nb18 -0.00557 0.01290 -0.00492
Nb19 -0.01398 0.01861 0.00790
Nb20 0.00008 -0.00368 0.00029
Pt1 -0.00148 0.00029 -0.00056
Pt2 0.00037 -0.00425 0.00311
Pt3 -0.00016 -0.00112 -0.00432
Pt4 0.00155 0.00079 -0.00113
Pt5 -0.00016 0.00045 0.00119
Pt6 -0.00003 0.00218 0.00384
Pt7 -0.00040 0.00083 -0.00049
Pt8 -0.00016 -0.00097 0.00167
Pt9 -0.00022 0.00415 -0.00096
Pt10 0.00045 -0.00055 -0.00072
Pt11 -0.00022 0.00388 -0.00080
Pt12 0.00020 -0.00007 0.00183

Nb4 moved by 0.00000 -0.01500 0.00000
Sr1 -0.00010 0.00043 0.00054
Sr2 0.00004 0.00025 0.00039
Sr3 0.00039 0.00056 -0.00007
Sr4 -0.00038 0.00037 -0.00032
Nb1 0.00284 -0.00160 0.00249
Nb2 -0.00052 0.00190 0.00066
Nb3 0.00399 -0.01270 -0.00883
Nb4 0.00048 0.18169 0.00425
Nb5 0.00509 -0.01940 0.01121
Nb6 -0.00306 -0.00175 0.00273
Nb7 0.00074 0.00342 -0.00233
Nb8 -0.00386 -0.01252 -0.00840
Nb9 -0.00514 -0.01911 0.01090
Nb10 -0.00007 0.00799 0.00173
Nb11 -0.00030 -0.00167 -0.00160
Nb12 0.00032 0.00197 -0.00139
Nb13 -0.00626 -0.01255 0.00422
Nb14 0.00037 -0.06348 0.00220
Nb15 -0.01191 -0.01787 -0.00894
Nb16 0.00003 -0.00156 -0.00182
Nb17 -0.00043 -0.00095 -0.00314
Nb18 0.00590 -0.01240 0.00462
Nb19 0.01194 -0.01794 -0.00967
Nb20 -0.00001 0.00223 0.00034
Pt1 -0.00092 -0.00027 -0.00025
Pt2 0.00032 0.00748 0.00091
Pt3 -0.00013 -0.00546 -0.00099
Pt4 0.00097 0.00017 -0.00070
Pt5 -0.00018 -0.00020 -0.00058
Pt6 0.00006 0.00149 0.00047
Pt7 -0.00073 0.00004 -0.00060
Pt8 0.00004 -0.00189 0.00187
Pt9 -0.00025 0.00234 -0.00189
Pt10 0.00076 -0.00136 -0.00078
Pt11 -0.00022 -0.00509 0.00052
Pt12 0.00019 -0.00256 0.00221

Nb4 moved by 0.00153 0.00159 0.01484
Sr1 0.00041 0.00030 0.00086
Sr2 -0.00052 0.00031 0.00047
Sr3 0.00160 -0.00045 -0.00061
Sr4 -0.00165 -0.00066 -0.00092
Nb1 0.00052 0.00092 0.00160
Nb2 -0.00074 -0.00176 -0.00108
Nb3 -0.00521 0.00784 0.01499
Nb4 -0.01714 -0.02267 -0.20124
Nb5 0.01249 -0.00906 0.02024
Nb6 -0.00059 0.00096 0.00147
Nb7 0.00065 0.00339 -0.00387
Nb8 0.00872 0.00873 0.01766
Nb9 -0.00846 -0.00653 0.01727
Nb10 0.00042 -0.00190 0.00435
Nb11 -0.00087 -0.00117 0.00367
Nb12 0.00031 0.00107 -0.00142
Nb13 -0.00492 -0.00347 0.00994
Nb14 -0.00073 0.00740 -0.00553
Nb15 0.01807 0.01438 0.01992
Nb16 0.00079 -0.00135 0.00313
Nb17 -0.00050 -0.00291 -0.00432
Nb18 0.00744 -0.00400 0.01205
Nb19 -0.01427 0.01206 0.01681
Nb20 -0.00071 0.00023 -0.00308
Pt1 -0.00135 -0.00052 -0.00042
Pt2 0.00005 0.00488 0.04440
Pt3 0.00012 -0.00250 0.02187
Pt4 0.00151 0.00002 -0.00063
Pt5 0.00000 0.00075 0.00118
Pt6 0.00402 0.00046 0.00691
Pt7 -0.00010 0.00099 -0.00024
Pt8 -0.00020 -0.00079 0.00167
Pt9 0.00002 0.00007 -0.00234
Pt10 0.00027 -0.00045 -0.00043
Pt11 0.00041 -0.00263 0.00524
Pt12 0.00015 -0.00195 0.00042

Nb4 moved by -0.00153 -0.00159 -0.01484
Sr1 -0.00106 -0.00059 0.00103
Sr2 0.00106 -0.00064 0.00076
Sr3 -0.00017 0.00117 -0.00023
Sr4 0.00024 0.00075 -0.00047
Nb1 0.00459 -0.00113 0.00028
Nb2 -0.00033 -0.00012 0.00127
Nb3 0.00594 -0.00829 -0.01481
Nb4 0.01811 0.02242 0.20491
Nb5 -0.01162 0.00851 -0.02128
Nb6 -0.00482 -0.00143 0.00077
Nb7 0.00080 0.00248 -0.00033
Nb8 -0.00946 -0.00888 -0.01693
Nb9 0.00760 0.00654 -0.01896
Nb10 -0.00045 0.00321 -0.00349
Nb11 0.00041 0.00107 -0.00247
Nb12 0.00038 0.00164 -0.00111
Nb13 0.00432 0.00347 -0.01126
Nb14 0.00148 -0.00705 0.00872
Nb15 -0.01581 -0.01367 -0.01995
Nb16 -0.00091 0.00156 -0.00248
Nb17 -0.00058 -0.00293 -0.00106
Nb18 -0.00732 0.00429 -0.01256
Nb19 0.01211 -0.01163 -0.01835
Nb20 0.00079 -0.00173 0.00368
Pt1 -0.00106 0.00050 -0.00038
Pt2 0.00070 -0.00176 -0.04278
Pt3 -0.00040 -0.00404 -0.02543
Pt4 0.00103 0.00091 -0.00120
Pt5 -0.00037 -0.00044 -0.00071
Pt6 -0.00401 0.00278 -0.00238
Pt7 -0.00100 -0.00008 -0.00083
Pt8 0.00008 -0.00209 0.00200
Pt9 -0.00051 0.00630 -0.00056
Pt10 0.00092 -0.00141 -0.00105
Pt11 -0.00090 0.00143 -0.00578
Pt12 0.00023 -0.00112 0.00345

Nb5 moved by 0.01500 0.00000 0.00000
Sr1 -0.00015 -0.00029 0.00080
Sr2 0.00021 -0.00013 0.00086
Sr3 0.00085 0.00053 -0.00043
Sr4 -0.00055 -0.00003 -0.00093
Nb1 -0.00321 -0.00013 -0.00353
Nb2 0.00157 -0.00206 0.00109
Nb3 -0.00645 0.00002 0.00043
Nb4 0.01941 -0.00485 0.01162
Nb5 -0.15311 -0.00011 0.00166
Nb6 0.00907 -0.00026 0.00438
Nb7 -0.00116 0.00257 -0.00059
Nb8 0.00588 0.00025 0.00904
Nb9 0.04419 0.00005 0.00842
Nb10 0.01372 0.01062 0.00874
Nb11 -0.00681 -0.00001 0.00684
Nb12 0.00245 0.00254 -0.00039
Nb13 -0.00806 -0.00025 0.00582
Nb14 0.01933 0.00461 0.01198
Nb15 -0.00502 0.00009 0.00673
Nb16 -0.00042 0.00021 -0.01241
Nb17 -0.00246 -0.00263 -0.00122
Nb18 -0.00222 -0.00006 -0.00897
Nb19 0.01581 -0.00004 -0.01156
Nb20 0.01392 -0.01070 0.00879
Pt1 -0.00158 0.00000 -0.00166
Pt2 -0.00115 0.00166 0.00141
Pt3 0.01323 -0.01016 -0.01708
Pt4 0.00116 0.00050 -0.00087
Pt5 0.00094 -0.00073 -0.00188
Pt6 0.00904 0.01581 -0.00424
Pt7 -0.00090 0.00039 -0.00071
Pt8 -0.00152 -0.00149 0.00138
Pt9 0.01321 0.01019 -0.01589
Pt10 0.00059 -0.00088 -0.00116
Pt11 0.00084 0.00031 -0.00223
Pt12 0.00934 -0.01553 -0.00426

Nb5 moved by -0.01500 0.00000 0.00000
Sr1 -0.00046 -0.00001 0.00109
Sr2 0.00029 -0.00019 0.00036
Sr3 0.00060 0.00018 -0.00040
Sr4 -0.00088 0.00009 -0.00046
Nb1 0.00828 -0.00019 0.00525
Nb2 -0.00265 0.00033 -0.00092
Nb3 0.00664 0.00010 0.00073
Nb4 -0.01893 0.00463 -0.00983
Nb5 0.15441 -0.00020 -0.00379
Nb6 -0.01444 -0.00031 -0.00195
Nb7 0.00259 0.00330 -0.00359
Nb8 -0.00630 0.00020 -0.00769
Nb9 -0.04443 0.00014 -0.01074
Nb10 -0.01335 -0.00875 -0.00754
Nb11 0.00633 0.00005 -0.00545
Nb12 -0.00177 0.00002 -0.00212
Nb13 0.00687 -0.00026 -0.00648
Nb14 -0.01918 -0.00480 -0.00935
Nb15 0.00690 0.00007 -0.00757
Nb16 0.00001 0.00014 0.01299
Nb17 0.00134 -0.00320 -0.00415
Nb18 0.00313 -0.00019 0.00950
Nb19 -0.01771 0.00000 0.00923
Nb20 -0.01341 0.00875 -0.00727
Pt1 -0.00081 0.00000 0.00081
Pt2 0.00186 0.00154 0.00227
Pt3 -0.01390 0.00454 0.01270
Pt4 0.00136 0.00045 -0.00097
Pt5 -0.00127 0.00105 0.00235
Pt6 -0.00887 -0.01210 0.00819
Pt7 -0.00023 0.00050 -0.00038
Pt8 0.00143 -0.00129 0.00229
Pt9 -0.01405 -0.00447 0.01364
Pt10 0.00066 -0.00099 -0.00036
Pt11 -0.00127 -0.00146 0.00168
Pt12 -0.00880 0.01232 0.00792

Nb5 moved by 0.00000 0.01500 0.00000
Sr1 -0.00033 -0.00013 0.00096
Sr2 0.00028 0.00010 0.00052
Sr3 0.00073 0.00057 -0.00043
Sr4 -0.00078 0.00036 -0.00053
Nb1 0.00248 -0.00195 0.00107
Nb2 -0.00231 0.00065 -0.00120
Nb3 0.00016 -0.00500 0.00043
Nb4 -0.01077 0.01879 -0.00882
Nb5 0.00010 -0.14355 -0.00049
Nb6 -0.00274 -0.00713 0.00110
Nb7 -0.00174 0.00194 0.00065
Nb8 0.00000 -0.00730 0.00081
Nb9 -0.00022 -0.00629 -0.00100
Nb10 0.00965 0.02114 0.01078
Nb11 -0.00011 0.00505 0.00070
Nb12 0.00220 0.00296 -0.00004
Nb13 -0.00067 0.00746 -0.00028
Nb14 0.01107 0.01873 0.01118
Nb15 0.00087 0.04067 -0.00050
Nb16 -0.00013 0.00126 0.00042
Nb17 0.00199 -0.00400 -0.00557
Nb18 0.00033 0.00438 0.00008
Nb19 -0.00089 0.00769 -0.00111
Nb20 -0.00944 0.01918 -0.00957
Pt1 -0.00121 0.00098 -0.00051
Pt2 0.00108 0.00135 0.00257
Pt3 -0.01219 -0.00310 0.00973
Pt4 0.00125 -0.00002 -0.00098
Pt5 -0.00055 0.00008 -0.00205
Pt6 0.01274 0.01402 -0.00785
Pt7 -0.00054 0.00061 -0.00041
Pt8 -0.00075 -0.00169 0.00107
Pt9 0.01149 0.00309 -0.01342
Pt10 0.00065 -0.00114 -0.00069
Pt11 0.00017 -0.00062 0.00192
Pt12 -0.01185 0.01084 0.01144

Nb5 moved by 0.00000 -0.01500 0.00000
Sr1 -0.00027 -0.00015 0.00093
Sr2 0.00022 -0.00041 0.00071
Sr3 0.00073 0.00012 -0.00041
Sr4 -0.00065 -0.00030 -0.00084
Nb1 0.00251 0.00164 0.00087
Nb2 0.00130 -0.00250 0.00136
Nb3 0.00005 0.00512 0.00038
Nb4 0.01127 -0.01898 0.01072
Nb5 0.00001 0.14324 -0.00048
Nb6 -0.00272 0.00656 0.00115
Nb7 0.00320 0.00393 -0.00486
Nb8 0.00001 0.00775 0.00079
Nb9 -0.00026 0.00648 -0.00105
Nb10 -0.00942 -0.01911 -0.00967
Nb11 -0.00026 -0.00501 0.00054
Nb12 -0.00146 -0.00029 -0.00247
Nb13 -0.00051 -0.00796 -0.00033
Nb14 -0.01089 -0.01896 -0.00846
Nb15 0.00087 -0.04051 -0.00041
Nb16 -0.00003 -0.00091 0.00032
Nb17 -0.00307 -0.00183 0.00017
Nb18 0.00037 -0.00463 0.00017
Nb19 -0.00088 -0.00773 -0.00110
Nb20 0.00981 -0.02129 0.01100
Pt1 -0.00121 -0.00099 -0.00030
Pt2 -0.00031 0.00191 0.00115
Pt3 0.01157 -0.00304 -0.01449
Pt4 0.00128 0.00097 -0.00085
Pt5 0.00016 0.00013 0.00251
Pt6 -0.01206 -0.01063 0.01154
Pt7 -0.00054 0.00029 -0.00066
Pt8 0.00071 -0.00116 0.00263
Pt9 -0.01229 0.00315 0.01079
Pt10 0.00053 -0.00073 -0.00082
Pt11 -0.00066 -0.00042 -0.00248
Pt12 0.01288 -0.01373 -0.00805

Nb5 moved by 0.00153 0.00159 0.01484
Sr1 0.00022 -0.00005 0.00104
Sr2 0.00010 0.00008 -0.00024
Sr3 0.00082 0.00031 -0.00062
Sr4 -0.00093 -0.00008 -0.00084
Nb1 0.00743 -0.00027 0.02617
Nb2 -0.00072 -0.00182 0.00298
Nb3 0.00095 -0.00057 0.02748
Nb4 0.01363 -0.01020 0.02177
Nb5 -0.01217 -0.01529 -0.16046
Nb6 -0.00094 -0.00110 0.01216
Nb7 0.00066 0.00316 0.00143
Nb8 0.00687 -0.00062 0.00997
Nb9 -0.00536 -0.00057 -0.01056
Nb10 0.01192 0.01077 0.01354
Nb11 -0.00495 0.00059 0.00805
Nb12 0.00064 0.00259 0.00199
Nb13 -0.00489 0.00062 0.00751
Nb14 0.01581 0.01396 0.02414
Nb15 0.00868 0.00437 -0.00348
Nb16 -0.01076 0.00032 -0.00536
Nb17 0.00000 -0.00338 0.00012
Nb18 -0.00630 0.00042 -0.00357
Nb19 0.01108 0.00080 -0.01314
Nb20 0.00991 -0.00648 0.01150
Pt1 -0.00134 0.00001 -0.00293
Pt2 0.00214 0.00004 0.00461
Pt3 -0.01581 0.00383 0.00890
Pt4 0.00150 0.00040 -0.00144
Pt5 -0.00202 -0.00205 0.00214
Pt6 -0.00474 -0.00854 0.00275
Pt7 -0.00131 0.00045 -0.00200
Pt8 0.00144 0.00003 0.00428
Pt9 -0.01324 -0.00377 0.00724
Pt10 0.00073 -0.00088 -0.00192
Pt11 -0.00198 0.00160 0.00220
Pt12 -0.00710 0.01131 0.00459

Nb5 moved by -0.00153 -0.00159 -0.01484
Sr1 -0.00084 -0.00023 0.00084
Sr2 0.00039 -0.00039 0.00154
Sr3 0.00064 0.00039 -0.00019
Sr4 -0.00050 0.00013 -0.00053
Nb1 -0.00226 -0.00008 -0.02337
Nb2 -0.00037 0.00000 -0.00278
Nb3 -0.00030 0.00073 -0.02760
Nb4 -0.01328 0.01008 -0.01976
Nb5 0.01371 0.01509 0.15798
Nb6 -0.00439 0.00047 -0.00967
Nb7 0.00080 0.00270 -0.00556
Nb8 -0.00734 0.00110 -0.00880
Nb9 0.00462 0.00077 0.00864
Nb10 -0.01135 -0.00870 -0.01225
Nb11 0.00441 -0.00052 -0.00643
Nb12 0.00003 0.00006 -0.00446
Nb13 0.00386 -0.00116 -0.00829
Nb14 -0.01592 -0.01439 -0.02141
Nb15 -0.00681 -0.00422 0.00252
Nb16 0.01044 0.00006 0.00573
Nb17 -0.00109 -0.00245 -0.00546
Nb18 0.00695 -0.00068 0.00377
Nb19 -0.01306 -0.00083 0.01090
Nb20 -0.00930 0.00447 -0.00997
Pt1 -0.00105 0.00000 0.00202
Pt2 -0.00158 0.00329 -0.00095
Pt3 0.01486 -0.00951 -0.01353
Pt4 0.00103 0.00054 -0.00039
Pt5 0.00173 0.00242 -0.00159
Pt6 0.00509 0.01203 0.00161
Pt7 0.00021 0.00045 0.00093
Pt8 -0.00168 -0.00296 -0.00063
Pt9 0.01234 0.00960 -0.00988
Pt10 0.00045 -0.00099 0.00033
Pt11 0.00159 -0.00278 -0.00270
Pt12 0.00797 -0.01448 -0.00063

Nb6 moved by 0.01500 0.00000 0.00000
Sr1 -0.00029 -0.00006 0.00140
Sr2 0.00005 0.00009 0.00044
Sr3 0.00073 0.00026 0.00000
Sr4 -0.00101 -0.00021 -0.00078
Nb1 0.06279 -0.00022 0.00936
Nb2 0.01524 0.00479 0.01163
Nb3 0.00071 0.00005 0.00048
Nb4 0.00082 -0.00003 0.00316
Nb5 0.01190 -0.00016 -0.00027
Nb6 -0.22210 -0.00022 0.02369
Nb7 0.01797 -0.00768 -0.01396
Nb8 -0.00107 0.00026 -0.00038
Nb9 -0.00593 0.00009 -0.00633
Nb10 0.02069 -0.00718 0.00914
Nb11 0.00755 -0.00007 -0.00507
Nb12 0.01638 -0.00450 0.01050
Nb13 -0.00024 -0.00027 -0.00229
Nb14 0.00073 -0.00014 0.00356
Nb15 0.00416 0.00009 -0.01158
Nb16 -0.00663 0.00019 0.00534
Nb17 0.01691 0.00792 -0.01444
Nb18 0.00026 -0.00016 -0.00098
Nb19 -0.00666 0.00000 0.00318
Nb20 0.02062 0.00711 0.00909
Pt1 0.00101 0.00000 0.00074
Pt2 0.00040 0.00175 0.00156
Pt3 0.02265 0.01078 -0.02313
Pt4 -0.00009 0.00046 -0.00268
Pt5 -0.00011 0.00019 0.00057
Pt6 -0.00070 0.00201 0.00371
Pt7 0.00355 0.00049 -0.00076
Pt8 0.00001 -0.00152 0.00172
Pt9 0.02242 -0.01073 -0.02186
Pt10 -0.00204 -0.00101 0.00164
Pt11 -0.00016 -0.00059 0.00005
Pt12 -0.00051 -0.00179 0.00354

Nb6 moved by -0.01500 0.00000 0.00000
Sr1 -0.00032 -0.00021 0.00045
Sr2 0.00045 -0.00039 0.00076
Sr3 0.00074 0.00043 -0.00086
Sr4 -0.00043 0.00026 -0.00063
Nb1 -0.05773 -0.00010 -0.00738
Nb2 -0.01565 -0.00615 -0.01078
Nb3 -0.00050 0.00007 0.00043
Nb4 0.00026 -0.00074 -0.00099
Nb5 -0.01162 -0.00014 -0.00134
Nb6 0.21522 -0.00035 -0.02063
Nb7 -0.01682 0.01404 0.01029
Nb8 0.00100 0.00019 0.00185
Nb9 0.00548 0.00009 0.00469
Nb10 -0.02141 0.00914 -0.00901
Nb11 -0.00800 0.00011 0.00646
Nb12 -0.01503 0.00669 -0.01232
Nb13 -0.00077 -0.00023 0.00173
Nb14 0.00002 0.00050 -0.00055
Nb15 -0.00218 0.00007 0.01069
Nb16 0.00634 0.00016 -0.00457
Nb17 -0.01832 -0.01425 0.00958
Nb18 0.00033 -0.00010 0.00130
Nb19 0.00498 -0.00004 -0.00535
Nb20 -0.02121 -0.00916 -0.00864
Pt1 -0.00347 0.00000 -0.00153
Pt2 0.00030 0.00153 0.00211
Pt3 -0.02205 -0.01576 0.01713
Pt4 0.00266 0.00050 0.00048
Pt5 -0.00024 0.00006 -0.00007
Pt6 0.00080 0.00123 0.00057
Pt7 -0.00465 0.00040 -0.00040
Pt8 -0.00013 -0.00134 0.00192
Pt9 -0.02201 0.01582 0.01800
Pt10 0.00327 -0.00085 -0.00328
Pt11 -0.00029 -0.00048 -0.00058
Pt12 0.00097 -0.00097 0.00045

Nb6 moved by 0.00000 0.01500 0.00000
Sr1 -0.00053 -0.00042 0.00129
Sr2 0.00043 -0.00026 0.00100
Sr3 0.00104 0.00008 -0.00078
Sr4 -0.00088 -0.00020 -0.00105
Nb1 0.00260 -0.01861 0.00086
Nb2 0.00774 0.01555 0.01502
Nb3 0.00002 0.00116 0.00039
Nb4 0.00118 0.00102 0.00208
Nb5 0.00017 -0.00700 -0.00079
Nb6 -0.00291 -0.17628 0.00186
Nb7 -0.00731 0.01974 0.00651
Nb8 -0.00002 -0.00139 0.00068
Nb9 -0.00009 -0.00156 -0.00095
Nb10 -0.01332 0.02452 -0.01252
Nb11 -0.00033 0.00699 0.00061
Nb12 -0.00759 0.01741 -0.01583
Nb13 -0.00053 0.00075 -0.00034
Nb14 -0.00040 0.00162 0.00056
Nb15 0.00099 0.00326 -0.00020
Nb16 -0.00032 0.05020 0.00018
Nb17 0.00717 0.01348 -0.01074
Nb18 0.00036 -0.00136 0.00015
Nb19 -0.00089 0.00419 -0.00117
Nb20 0.01279 0.02215 0.01297
Pt1 -0.00123 -0.00033 -0.00050
Pt2 0.00047 0.00188 0.00155
Pt3 0.01859 0.01000 -0.01910
Pt4 0.00123 -0.00259 -0.00114
Pt5 -0.00026 0.00007 0.00051
Pt6 0.00143 0.00141 0.00107
Pt7 -0.00055 0.00156 -0.00055
Pt8 -0.00015 -0.00107 0.00210
Pt9 -0.01809 0.01577 0.01427
Pt10 0.00055 0.00036 -0.00074
Pt11 -0.00012 -0.00055 -0.00049
Pt12 -0.00126 -0.00157 0.00320

Nb6 moved by 0.00000 -0.01500 0.00000
Sr1 -0.00006 0.00015 0.00056
Sr2 0.00008 -0.00006 0.00020
Sr3 0.00044 0.00061 -0.00008
Sr4 -0.00055 0.00027 -0.00036
Nb1 0.00266 0.01829 0.00083
Nb2 -0.00838 -0.01682 -0.01429
Nb3 0.00016 -0.00104 0.00043
Nb4 -0.00020 -0.00188 0.00012
Nb5 0.00012 0.00669 -0.00067
Nb6 -0.00304 0.17571 0.00051
Nb7 0.00834 -0.01331 -0.01012
Nb8 -0.00003 0.00184 0.00076
Nb9 -0.00019 0.00175 -0.00095
Nb10 0.01281 -0.02233 0.01291
Nb11 -0.00018 -0.00695 0.00058
Nb12 0.00871 -0.01531 0.01390
Nb13 -0.00047 -0.00125 -0.00035
Nb14 0.00107 -0.00118 0.00246
Nb15 0.00091 -0.00311 -0.00037
Nb16 -0.00003 -0.04984 0.00058
Nb17 -0.00870 -0.01988 0.00595
Nb18 0.00024 0.00110 0.00009
Nb19 -0.00094 -0.00423 -0.00121
Nb20 -0.01315 -0.02442 -0.01226
Pt1 -0.00120 0.00033 -0.00041
Pt2 0.00022 0.00138 0.00214
Pt3 -0.01816 -0.01573 0.01331
Pt4 0.00128 0.00354 -0.00093
Pt5 -0.00008 0.00020 0.00004
Pt6 -0.00143 0.00182 0.00330
Pt7 -0.00059 -0.00066 -0.00058
Pt8 0.00003 -0.00179 0.00158
Pt9 0.01833 -0.00995 -0.01793
Pt10 0.00067 -0.00223 -0.00064
Pt11 -0.00032 -0.00055 0.00002
Pt12 0.00163 -0.00117 0.00087

Nb6 moved by 0.00153 0.00159 0.01484
Sr1 0.00028 0.00049 0.00117
Sr2 -0.00032 0.00020 0.00075
Sr3 0.00136 -0.00034 -0.00009
Sr4 -0.00158 -0.00032 -0.00070
Nb1 0.00043 -0.00197 -0.01299
Nb2 0.01312 0.01457 0.01878
Nb3 0.00012 0.00028 -0.00045
Nb4 -0.00008 -0.00178 0.00203
Nb5 0.00437 -0.00088 0.00985
Nb6 -0.00360 -0.01824 -0.18965
Nb7 -0.01152 0.01758 0.01257
Nb8 -0.00045 -0.00002 -0.00257
Nb9 0.00346 0.00002 0.02295
Nb10 0.01484 -0.01022 0.02204
Nb11 0.00763 0.00074 -0.00698
Nb12 0.01241 -0.01100 0.01439
Nb13 0.00019 -0.00009 -0.00102
Nb14 -0.00043 0.00192 0.00236
Nb15 -0.00799 0.00040 -0.00023
Nb16 0.00645 0.00557 -0.00759
Nb17 -0.01111 -0.01426 0.01022
Nb18 0.00057 -0.00019 -0.00176
Nb19 -0.00703 0.00033 0.00438
Nb20 0.01754 0.01496 0.02471
Pt1 -0.00224 -0.00006 -0.00099
Pt2 -0.00033 0.00152 0.00239
Pt3 -0.01769 -0.02024 0.01723
Pt4 0.00304 -0.00013 0.03021
Pt5 0.00044 0.00006 0.00021
Pt6 0.00044 0.00041 0.00229
Pt7 -0.00086 0.00053 0.00217
Pt8 -0.00075 -0.00138 0.00236
Pt9 -0.02156 0.02298 0.02152
Pt10 0.00032 -0.00077 -0.00174
Pt11 0.00027 -0.00043 -0.00045
Pt12 0.00026 -0.00023 0.00264

Nb6 moved by -0.00153 -0.00159 -0.01484
Sr1 -0.00086 -0.00073 0.00070
Sr2 0.00080 -0.00048 0.00045
Sr3 0.00015 0.00100 -0.00076
Sr4 0.00011 0.00035 -0.00071
Nb1 0.00488 0.00161 0.01467
Nb2 -0.01365 -0.01586 -0.01819
Nb3 0.00006 -0.00016 0.00136
Nb4 0.00122 0.00096 0.00022
Nb5 -0.00428 0.00063 -0.01143
Nb6 -0.00298 0.01769 0.19177
Nb7 0.01265 -0.01127 -0.01629
Nb8 0.00032 0.00047 0.00413
Nb9 -0.00403 0.00021 -0.02603
Nb10 -0.01546 0.01224 -0.02219
Nb11 -0.00792 -0.00070 0.00842
Nb12 -0.01130 0.01323 -0.01658
Nb13 -0.00131 -0.00042 0.00050
Nb14 0.00123 -0.00151 0.00072
Nb15 0.01016 -0.00025 -0.00033
Nb16 -0.00658 -0.00525 0.00856
Nb17 0.00980 0.00814 -0.01521
Nb18 0.00005 -0.00007 0.00202
Nb19 0.00512 -0.00041 -0.00678
Nb20 -0.01814 -0.01718 -0.02469
Pt1 -0.00016 0.00004 0.00028
Pt2 0.00103 0.00176 0.00126
Pt3 0.01806 0.01469 -0.02258
Pt4 -0.00052 0.00103 -0.03036
Pt5 -0.00077 0.00023 0.00032
Pt6 -0.00038 0.00284 0.00202
Pt7 -0.00026 0.00037 -0.00317
Pt8 0.00065 -0.00149 0.00126
Pt9 0.02197 -0.01748 -0.02495
Pt10 0.00088 -0.00105 0.00029
Pt11 -0.00070 -0.00068 -0.00009
Pt12 0.00016 -0.00251 0.00140

Nb7 moved by 0.01500 0.00000 0.00000
Sr1 0.00067 -0.00014 0.00087
Sr2 -0.00113 -0.00016 0.00062
Sr3 0.00201 0.00032 -0.00057
Sr4 -0.00237 0.00002 -0.00069
Nb1 0.01966 0.00740 0.01394
Nb2 0.06886 -0.00101 -0.00006
Nb3 0.00101 0.00068 0.00043
Nb4 0.00002 -0.00042 0.00109
Nb5 -0.00173 -0.00264 -0.00028
Nb6 0.01485 -0.00829 -0.01227
Nb7 -0.19208 0.00298 -0.00178
Nb8 0.00099 -0.00038 0.00081
Nb9 -0.00204 0.00250 -0.00152
Nb10 -0.00288 0.00070 0.00041
Nb11 0.01319 -0.00429 0.01276
Nb12 0.01500 0.00125 -0.00120
Nb13 0.00031 -0.00044 -0.00081
Nb14 0.00095 0.00022 0.00149
Nb15 0.00028 0.00152 0.00088
Nb16 0.01384 0.00491 -0.01217
Nb17 -0.01689 -0.00288 -0.00296
Nb18 0.00046 0.00003 0.00097
Nb19 -0.00142 -0.00147 -0.00233
Nb20 -0.00554 -0.00075 0.00048
Pt1 0.01715 0.01768 -0.01814
Pt2 0.00029 0.00176 0.00138
Pt3 0.00159 -0.00298 -0.00243
Pt4 0.01983 -0.01809 0.01728
Pt5 -0.00022 0.00011 0.00063
Pt6 -0.00068 0.00164 0.00203
Pt7 0.01846 -0.01595 -0.01902
Pt8 0.00001 -0.00152 0.00139
Pt9 -0.00196 0.00313 -0.00143
Pt10 0.01996 0.01646 0.01824
Pt11 -0.00029 -0.00044 0.00016
Pt12 -0.00018 -0.00145 0.00180

Nb7 moved by -0.01500 0.00000 0.00000
Sr1 -0.00130 -0.00013 0.00100
Sr2 0.00164 -0.00015 0.00041
Sr3 -0.00056 0.00037 -0.00050
Sr4 0.00094 0.00005 -0.00073
Nb1 -0.01491 -0.00807 -0.01252
Nb2 -0.06994 -0.00093 -0.00035
Nb3 -0.00083 -0.00054 0.00041
Nb4 0.00105 -0.00040 0.00113
Nb5 0.00203 0.00230 -0.00105
Nb6 -0.01994 0.00736 0.01406
Nb7 0.19354 0.00311 -0.00324
Nb8 -0.00109 0.00085 0.00064
Nb9 0.00163 -0.00235 -0.00035
Nb10 0.00282 0.00067 0.00031
Nb11 -0.01401 0.00469 -0.01191
Nb12 -0.01432 0.00134 -0.00114
Nb13 -0.00130 -0.00009 0.00020
Nb14 -0.00021 0.00024 0.00160
Nb15 0.00150 -0.00138 -0.00165
Nb16 -0.01360 -0.00420 0.01247
Nb17 0.01580 -0.00298 -0.00252
Nb18 0.00011 -0.00032 -0.00071
Nb19 -0.00037 0.00142 0.00017
Nb20 0.00561 -0.00073 0.00068
Pt1 -0.02009 -0.01872 0.01815
Pt2 0.00039 0.00151 0.00229
Pt3 -0.00189 -0.00324 -0.00272
Pt4 -0.01677 0.01801 -0.01834
Pt5 -0.00010 0.00018 -0.00010
Pt6 0.00070 0.00160 0.00230
Pt7 -0.02014 0.01791 0.01877
Pt8 -0.00013 -0.00133 0.00225
Pt9 0.00149 0.00322 -0.00158
Pt10 -0.01820 -0.01728 -0.01892
Pt11 -0.00015 -0.00068 -0.00064
Pt12 0.00057 -0.00130 0.00216

Nb7 moved by 0.00000 0.01500 0.00000
Sr1 -0.00033 -0.00189 0.00096
Sr2 0.00026 -0.00122 0.00047
Sr3 0.00074 0.00201 -0.00042
Sr4 -0.00072 0.00114 -0.00055
Nb1 0.01342 0.01604 0.01481
Nb2 -0.00056 -0.02003 -0.00048
Nb3 0.00026 0.00054 0.00016
Nb4 0.00048 -0.00091 0.00165
Nb5 -0.00022 -0.00114 -0.00036
Nb6 -0.01342 0.01596 0.01481
Nb7 0.00068 -0.18327 -0.00897
Nb8 -0.00020 0.00069 0.00053
Nb9 0.00020 -0.00093 -0.00071
Nb10 -0.00012 0.00015 0.00041
Nb11 -0.00601 0.01423 -0.01042
Nb12 0.00035 0.02023 -0.00338
Nb13 -0.00073 0.00000 -0.00001
Nb14 0.00036 -0.00166 0.00138
Nb15 0.00079 -0.00104 -0.00147
Nb16 0.00571 0.01442 -0.01059
Nb17 -0.00057 0.05027 -0.00254
Nb18 0.00051 0.00002 0.00047
Nb19 -0.00074 -0.00122 -0.00213
Nb20 0.00004 0.00311 0.00079
Pt1 0.01591 0.01919 -0.01975
Pt2 0.00056 0.00182 0.00218
Pt3 -0.00019 -0.00515 -0.00178
Pt4 -0.01563 0.01955 -0.01981
Pt5 -0.00028 0.00049 0.00031
Pt6 -0.00005 0.00196 0.00215
Pt7 -0.01996 0.02026 0.02121
Pt8 -0.00023 -0.00108 0.00131
Pt9 -0.00025 0.00064 -0.00137
Pt10 0.01981 0.01884 0.02046
Pt11 -0.00009 -0.00082 -0.00080
Pt12 0.00022 -0.00121 0.00149

Nb7 moved by 0.00000 -0.01500 0.00000
Sr1 -0.00029 0.00160 0.00101
Sr2 0.00025 0.00090 0.00064
Sr3 0.00072 -0.00133 -0.00052
Sr4 -0.00071 -0.00107 -0.00079
Nb1 -0.00862 -0.01690 -0.01341
Nb2 -0.00052 0.01824 0.00042
Nb3 -0.00009 -0.00042 0.00065
Nb4 0.00059 0.00005 0.00061
Nb5 0.00051 0.00085 -0.00112
Nb6 0.00829 -0.01708 -0.01306
Nb7 0.00080 0.18944 0.00384
Nb8 0.00011 -0.00025 0.00089
Nb9 -0.00059 0.00115 -0.00131
Nb10 0.00005 0.00123 0.00039
Nb11 0.00521 -0.01370 0.01127
Nb12 0.00034 -0.01759 0.00071
Nb13 -0.00029 -0.00050 -0.00064
Nb14 0.00038 0.00212 0.00177
Nb15 0.00097 0.00121 0.00063
Nb16 -0.00550 -0.01358 0.01089
Nb17 -0.00053 -0.05599 -0.00306
Nb18 0.00010 -0.00027 -0.00023
Nb19 -0.00103 0.00119 -0.00011
Nb20 0.00003 -0.00457 0.00021
Pt1 -0.01930 -0.01982 0.01982
Pt2 0.00012 0.00146 0.00150
Pt3 -0.00011 -0.00119 -0.00324
Pt4 0.01913 -0.01921 0.01883
Pt5 -0.00005 -0.00018 0.00022
Pt6 0.00007 0.00132 0.00216
Pt7 0.01787 -0.01885 -0.02148
Pt8 0.00011 -0.00178 0.00236
Pt9 -0.00022 0.00561 -0.00160
Pt10 -0.01764 -0.02019 -0.02114
Pt11 -0.00034 -0.00032 0.00031
Pt12 0.00017 -0.00158 0.00259

Nb7 moved by 0.00153 0.00159 0.01484
Sr1 -0.00023 -0.00049 0.00286
Sr2 0.00019 -0.00004 0.01707
Sr3 0.00095 0.00064 0.00513
Sr4 -0.00083 0.00006 0.00150
Nb1 0.01731 0.01025 0.01835
Nb2 0.00641 -0.00177 -0.00734
Nb3 -0.00055 0.00048 0.00098
Nb4 0.00045 -0.00022 -0.00063
Nb5 0.00141 0.00218 0.00244
Nb6 -0.01397 0.00872 0.01584
Nb7 -0.01823 -0.02309 -0.13399
Nb8 0.00082 0.00049 0.00083
Nb9 -0.00175 0.00292 0.00218
Nb10 -0.00037 0.00151 0.01691
Nb11 0.00770 -0.00559 0.01313
Nb12 0.00164 0.00165 -0.02461
Nb13 -0.00093 -0.00020 0.00040
Nb14 0.00054 -0.00034 -0.00008
Nb15 0.00092 -0.00184 0.00318
Nb16 -0.00518 -0.00460 0.01015
Nb17 -0.00231 0.00238 -0.01177
Nb18 0.00078 0.00000 0.00069
Nb19 -0.00106 -0.00226 0.00227
Nb20 -0.00042 -0.00009 0.00308
Pt1 -0.01041 -0.01167 0.01208
Pt2 0.00017 0.00202 0.00138
Pt3 -0.00005 -0.00472 -0.00064
Pt4 0.01398 -0.01482 0.01477
Pt5 -0.00007 -0.00005 -0.00027
Pt6 -0.00001 0.00179 0.00447
Pt7 -0.01562 0.01663 0.01533
Pt8 -0.00039 -0.00210 0.00069
Pt9 -0.00049 0.00656 -0.00551
Pt10 0.01943 0.01862 0.01857
Pt11 -0.00009 -0.00102 -0.00007
Pt12 0.00026 -0.00198 0.00065

Nb7 moved by -0.00153 -0.00159 -0.01484
Sr1 -0.00040 0.00021 -0.00105
Sr2 0.00032 -0.00027 -0.01531
Sr3 0.00051 0.00006 -0.00608
Sr4 -0.00060 0.00001 -0.00295
Nb1 -0.01264 -0.01099 -0.01699
Nb2 -0.00744 -0.00009 0.00740
Nb3 0.00075 -0.00034 -0.00014
Nb4 0.00061 -0.00062 0.00285
Nb5 -0.00110 -0.00256 -0.00382
Nb6 0.00878 -0.00963 -0.01400
Nb7 0.01956 0.02907 0.13099
Nb8 -0.00093 -0.00003 0.00062
Nb9 0.00134 -0.00282 -0.00409
Nb10 0.00032 -0.00017 -0.01749
Nb11 -0.00854 0.00587 -0.01206
Nb12 -0.00090 0.00099 0.02223
Nb13 -0.00008 -0.00033 -0.00101
Nb14 0.00020 0.00079 0.00321
Nb15 0.00087 0.00203 -0.00399
Nb16 0.00529 0.00512 -0.00953
Nb17 0.00120 -0.00827 0.00645
Nb18 -0.00018 -0.00028 -0.00042
Nb19 -0.00073 0.00227 -0.00447
Nb20 0.00052 -0.00141 -0.00210
Pt1 0.00776 0.01148 -0.01283
Pt2 0.00053 0.00127 0.00227
Pt3 -0.00027 -0.00153 -0.00458
Pt4 -0.01107 0.01533 -0.01642
Pt5 -0.00027 0.00033 0.00080
Pt6 0.00003 0.00149 -0.00020
Pt7 0.01399 -0.01534 -0.01620
Pt8 0.00027 -0.00077 0.00295
Pt9 0.00001 -0.00021 0.00264
Pt10 -0.01747 -0.01979 -0.01963
Pt11 -0.00036 -0.00010 -0.00047
Pt12 0.00014 -0.00078 0.00341

Nb8 moved by 0.01500 0.00000 0.00000
Sr1 -0.00137 -0.00018 0.00044
Sr2 0.00208 -0.00014 -0.00029
Sr3 -0.00254 0.00040 -0.00052
Sr4 0.00141 0.00001 -0.00015
Nb1 0.00314 -0.00014 0.00103
Nb2 -0.00006 -0.00068 0.00039
Nb3 0.05446 -0.00006 0.00692
Nb4 0.01805 0.00353 0.00848
Nb5 0.00635 -0.00016 0.00585
Nb6 -0.00372 -0.00029 0.00087
Nb7 0.00176 0.00277 -0.00132
Nb8 -0.15227 0.00016 -0.00994
Nb9 -0.00659 0.00016 -0.00258
Nb10 0.00079 0.00179 0.00121
Nb11 -0.00005 0.00005 -0.00104
Nb12 0.00112 0.00107 -0.00075
Nb13 0.01568 -0.00019 -0.00643
Nb14 0.01785 -0.00382 0.00885
Nb15 -0.00163 0.00005 -0.00540
Nb16 -0.00056 0.00008 0.00010
Nb17 0.00019 -0.00268 -0.00186
Nb18 -0.01054 -0.00013 0.00300
Nb19 -0.00800 -0.00003 0.00514
Nb20 0.00082 -0.00182 0.00142
Pt1 -0.00107 0.00018 -0.00060
Pt2 0.02023 0.01844 -0.01459
Pt3 -0.00161 -0.00390 -0.00350
Pt4 0.00103 0.00036 -0.00135
Pt5 0.01258 -0.01718 0.01586
Pt6 0.00124 -0.00389 -0.00266
Pt7 -0.00107 0.00032 -0.00106
Pt8 0.01969 -0.01803 -0.01450
Pt9 -0.00178 0.00391 -0.00245
Pt10 0.00059 -0.00088 -0.00103
Pt11 0.01248 0.01674 0.01540
Pt12 0.00132 0.00416 -0.00293

Nb8 moved by -0.01500 0.00000 0.00000
Sr1 0.00079 -0.00010 0.00148
Sr2 -0.00158 -0.00017 0.00149
Sr3 0.00400 0.00028 -0.00033
Sr4 -0.00285 0.00006 -0.00109
Nb1 0.00194 -0.00018 0.00083
Nb2 -0.00102 -0.00118 -0.00023
Nb3 -0.05372 0.00019 -0.00567
Nb4 -0.01634 -0.00374 -0.00559
Nb5 -0.00582 -0.00014 -0.00726
Nb6 -0.00164 -0.00030 0.00144
Nb7 -0.00031 0.00308 -0.00291
Nb8 0.15006 0.00029 0.01281
Nb9 0.00625 0.00003 0.00026
Nb10 -0.00090 -0.00047 -0.00049
Nb11 -0.00047 -0.00001 0.00229
Nb12 -0.00044 0.00162 -0.00176
Nb13 -0.01668 -0.00031 0.00580
Nb14 -0.01647 0.00362 -0.00512
Nb15 0.00326 0.00011 0.00446
Nb16 0.00044 0.00027 0.00065
Nb17 -0.00129 -0.00313 -0.00357
Nb18 0.01122 -0.00013 -0.00287
Nb19 0.00618 -0.00001 -0.00759
Nb20 -0.00079 0.00042 -0.00038
Pt1 -0.00134 -0.00019 -0.00020
Pt2 -0.01907 -0.01414 0.01749
Pt3 0.00127 -0.00242 -0.00157
Pt4 0.00153 0.00059 -0.00048
Pt5 -0.01324 0.01826 -0.01614
Pt6 -0.00124 0.00736 0.00727
Pt7 -0.00006 0.00057 -0.00004
Pt8 -0.01934 0.01415 0.01739
Pt9 0.00126 0.00252 -0.00049
Pt10 0.00063 -0.00099 -0.00045
Pt11 -0.01325 -0.01865 -0.01670
Pt12 -0.00096 -0.00714 0.00724

Nb8 moved by 0.00000 0.01500 0.00000
Sr1 -0.00026 -0.00134 0.00094
Sr2 0.00022 -0.00401 0.00061
Sr3 0.00069 0.00277 -0.00043
Sr4 -0.00073 0.00278 -0.00074
Nb1 0.00255 0.00090 0.00103
Nb2 -0.00052 -0.00062 0.00023
Nb3 0.00011 -0.01745 0.00043
Nb4 0.00464 0.01228 0.00843
Nb5 0.00011 -0.00768 -0.00082
Nb6 -0.00269 -0.00190 0.00106
Nb7 0.00011 0.00339 -0.00185
Nb8 0.00001 -0.15011 0.00147
Nb9 -0.00013 -0.00496 -0.00106
Nb10 -0.00018 0.00079 -0.00065
Nb11 -0.00029 0.00104 0.00052
Nb12 0.00029 0.00154 -0.00135
Nb13 -0.00055 0.01919 -0.00034
Nb14 -0.00345 0.01239 -0.00545
Nb15 0.00092 0.00307 -0.00033
Nb16 -0.00002 0.00007 0.00036
Nb17 0.00007 -0.00286 -0.00289
Nb18 0.00037 0.04778 0.00007
Nb19 -0.00088 0.00868 -0.00110
Nb20 0.00021 -0.00065 0.00145
Pt1 -0.00092 -0.00005 -0.00009
Pt2 0.01656 0.01497 -0.01762
Pt3 0.00092 -0.00283 -0.00336
Pt4 0.00103 0.00019 -0.00115
Pt5 -0.01461 0.01942 -0.01516
Pt6 -0.00351 0.00696 0.01013
Pt7 -0.00080 0.00025 -0.00081
Pt8 -0.01537 0.01140 0.02061
Pt9 -0.00132 0.00359 -0.00060
Pt10 0.00078 -0.00097 -0.00042
Pt11 0.01335 0.01815 0.01421
Pt12 0.00327 0.00382 -0.00537

Nb8 moved by 0.00000 -0.01500 0.00000
Sr1 -0.00033 0.00106 0.00096
Sr2 0.00026 0.00370 0.00053
Sr3 0.00079 -0.00208 -0.00044
Sr4 -0.00070 -0.00272 -0.00060
Nb1 0.00256 -0.00122 0.00084
Nb2 -0.00053 -0.00120 -0.00011
Nb3 0.00015 0.01757 0.00022
Nb4 -0.00329 -0.01264 -0.00589
Nb5 0.00006 0.00737 -0.00069
Nb6 -0.00277 0.00132 0.00122
Nb7 0.00134 0.00245 -0.00241
Nb8 0.00015 0.15055 0.00134
Nb9 -0.00018 0.00515 -0.00114
Nb10 0.00015 0.00062 0.00135
Nb11 -0.00020 -0.00100 0.00079
Nb12 0.00041 0.00111 -0.00119
Nb13 -0.00056 -0.01969 -0.00031
Nb14 0.00447 -0.01245 0.00882
Nb15 0.00085 -0.00292 -0.00041
Nb16 -0.00014 0.00028 0.00036
Nb17 -0.00117 -0.00293 -0.00256
Nb18 0.00040 -0.04803 0.00019
Nb19 -0.00089 -0.00872 -0.00100
Nb20 -0.00010 -0.00084 -0.00042
Pt1 -0.00148 0.00005 -0.00066
Pt2 -0.01502 -0.01141 0.02075
Pt3 -0.00124 -0.00351 -0.00168
Pt4 0.00150 0.00076 -0.00065
Pt5 0.01338 -0.01857 0.01483
Pt6 0.00310 -0.00363 -0.00532
Pt7 -0.00031 0.00064 -0.00024
Pt8 0.01609 -0.01454 -0.01749
Pt9 0.00082 0.00284 -0.00231
Pt10 0.00044 -0.00090 -0.00101
Pt11 -0.01469 -0.01982 -0.01556
Pt12 -0.00332 -0.00666 0.00988

Nb8 moved by 0.00153 0.00159 0.01484
Sr1 0.00043 -0.00016 0.01415
Sr2 0.00003 -0.00053 0.00384
Sr3 -0.00015 0.00051 0.00203
Sr4 0.00020 0.00026 0.00443
Nb1 0.00256 -0.00008 -0.00006
Nb2 0.00016 -0.00086 0.00067
Nb3 -0.00056 -0.00178 -0.00552
Nb4 0.01456 0.01046 0.01810
Nb5 0.00911 -0.00095 0.00854
Nb6 -0.00393 -0.00050 -0.00221
Nb7 0.00086 0.00279 -0.00188
Nb8 -0.02703 -0.01550 -0.11971
Nb9 -0.00074 -0.00032 0.02672
Nb10 -0.00101 0.00359 0.00337
Nb11 0.00165 0.00008 -0.00159
Nb12 0.00103 0.00142 -0.00107
Nb13 0.00512 0.00173 -0.02120
Nb14 0.01345 -0.00809 0.01680
Nb15 -0.01314 0.00041 -0.00468
Nb16 -0.00113 0.00015 -0.00078
Nb17 -0.00029 -0.00270 -0.00275
Nb18 0.00355 0.00497 -0.00498
Nb19 -0.00762 0.00090 0.00746
Nb20 -0.00086 -0.00365 0.00368
Pt1 -0.00100 0.00015 -0.00057
Pt2 -0.00711 -0.00280 0.01088
Pt3 0.00228 -0.00075 0.00001
Pt4 0.00109 0.00060 -0.00135
Pt5 0.01058 -0.01249 0.01360
Pt6 -0.00358 0.01359 0.00285
Pt7 -0.00078 0.00026 -0.00084
Pt8 -0.01086 0.00561 0.01471
Pt9 0.00203 0.00092 0.00122
Pt10 0.00043 -0.00105 -0.00124
Pt11 0.01329 0.01598 0.01621
Pt12 -0.00261 -0.01218 0.00114

Nb8 moved by -0.00153 -0.00159 -0.01484
Sr1 -0.00106 -0.00011 -0.01278
Sr2 0.00047 0.00022 -0.00260
Sr3 0.00161 0.00018 -0.00286
Sr4 -0.00161 -0.00020 -0.00581
Nb1 0.00249 -0.00023 0.00185
Nb2 -0.00123 -0.00099 -0.00049
Nb3 0.00088 0.00191 0.00612
Nb4 -0.01284 -0.01062 -0.01518
Nb5 -0.00868 0.00062 -0.00985
Nb6 -0.00152 -0.00008 0.00433
Nb7 0.00062 0.00307 -0.00234
Nb8 0.02624 0.01623 0.12017
Nb9 0.00019 0.00049 -0.02789
Nb10 0.00087 -0.00211 -0.00253
Nb11 -0.00213 -0.00004 0.00276
Nb12 -0.00034 0.00126 -0.00143
Nb13 -0.00629 -0.00226 0.02029
Nb14 -0.01220 0.00794 -0.01320
Nb15 0.01488 -0.00024 0.00394
Nb16 0.00101 0.00019 0.00148
Nb17 -0.00077 -0.00312 -0.00264
Nb18 -0.00277 -0.00526 0.00506
Nb19 0.00600 -0.00090 -0.00964
Nb20 0.00087 0.00208 -0.00253
Pt1 -0.00142 -0.00014 -0.00023
Pt2 0.00819 0.00621 -0.00700
Pt3 -0.00251 -0.00549 -0.00498
Pt4 0.00146 0.00035 -0.00049
Pt5 -0.01142 0.01324 -0.01324
Pt6 0.00335 -0.01020 0.00150
Pt7 -0.00033 0.00062 -0.00023
Pt8 0.01138 -0.00874 -0.01104
Pt9 -0.00245 0.00543 -0.00407
Pt10 0.00077 -0.00084 -0.00024
Pt11 -0.01455 -0.01784 -0.01708
Pt12 0.00284 0.00934 0.00287

Nb9 moved by 0.01500 0.00000 0.00000
Sr1 -0.00032 0.00000 0.00069
Sr2 0.00042 -0.00021 0.00073
Sr3 0.00086 0.00023 -0.00020
Sr4 -0.00052 0.00014 -0.00071
Nb1 0.01431 -0.00022 -0.00219
Nb2 0.00162 0.00037 -0.00089
Nb3 0.00621 0.00006 -0.00807
Nb4 0.02004 0.00463 -0.00971
Nb5 0.04438 -0.00013 -0.01049
Nb6 -0.00841 -0.00024 0.00541
Nb7 -0.00110 0.00333 -0.00350
Nb8 -0.00647 0.00025 0.00108
Nb9 -0.15447 0.00011 -0.00413
Nb10 0.01329 -0.00871 -0.00747
Nb11 -0.00035 0.00004 0.01325
Nb12 0.00244 -0.00002 -0.00222
Nb13 -0.00346 -0.00022 0.00898
Nb14 0.01987 -0.00482 -0.00934
Nb15 0.01765 0.00006 0.00979
Nb16 -0.00668 0.00012 -0.00572
Nb17 -0.00229 -0.00322 -0.00405
Nb18 -0.00695 -0.00012 -0.00605
Nb19 -0.00690 0.00000 -0.00827
Nb20 0.01346 0.00868 -0.00726
Pt1 -0.00125 -0.00001 -0.00017
Pt2 -0.00113 0.00146 0.00251
Pt3 0.01357 0.00445 0.01266
Pt4 0.00079 0.00053 0.00013
Pt5 0.00086 0.00101 0.00215
Pt6 0.00900 -0.01212 0.00822
Pt7 -0.00062 0.00037 0.00001
Pt8 -0.00157 -0.00133 0.00237
Pt9 0.01356 -0.00443 0.01368
Pt10 0.00017 -0.00095 -0.00088
Pt11 0.00082 -0.00140 0.00160
Pt12 0.00916 0.01231 0.00806

Nb9 moved by -0.01500 0.00000 0.00000
Sr1 -0.00029 -0.00029 0.00119
Sr2 0.00008 -0.00010 0.00051
Sr3 0.00060 0.00047 -0.00063
Sr4 -0.00090 -0.00008 -0.00068
Nb1 -0.00926 -0.00010 0.00425
Nb2 -0.00266 -0.00210 0.00105
Nb3 -0.00571 0.00006 0.00881
Nb4 -0.01839 -0.00485 0.01150
Nb5 -0.04424 -0.00017 0.00872
Nb6 0.00301 -0.00034 -0.00332
Nb7 0.00257 0.00254 -0.00067
Nb8 0.00637 0.00020 0.00070
Nb9 0.15304 0.00008 0.00146
Nb10 -0.01380 0.01058 0.00867
Nb11 0.00017 0.00000 -0.01212
Nb12 -0.00173 0.00258 -0.00029
Nb13 0.00213 -0.00028 -0.00933
Nb14 -0.01854 0.00462 0.01196
Nb15 -0.01576 0.00010 -0.01072
Nb16 0.00657 0.00024 0.00657
Nb17 0.00121 -0.00261 -0.00131
Nb18 0.00773 -0.00014 0.00628
Nb19 0.00501 -0.00004 0.00603
Nb20 -0.01384 -0.01063 0.00878
Pt1 -0.00114 0.00001 -0.00065
Pt2 0.00179 0.00174 0.00117
Pt3 -0.01349 -0.01008 -0.01704
Pt4 0.00172 0.00042 -0.00201
Pt5 -0.00120 -0.00069 -0.00167
Pt6 -0.00912 0.01582 -0.00427
Pt7 -0.00054 0.00052 -0.00113
Pt8 0.00143 -0.00145 0.00130
Pt9 -0.01366 0.01016 -0.01593
Pt10 0.00104 -0.00092 -0.00061
Pt11 -0.00127 0.00025 -0.00215
Pt12 -0.00891 -0.01552 -0.00440

Nb9 moved by 0.00000 0.01500 0.00000
Sr1 -0.00031 0.00004 0.00094
Sr2 0.00016 0.00002 0.00049
Sr3 0.00074 0.00061 -0.00039
Sr4 -0.00061 0.00031 -0.00056
Nb1 0.00255 -0.00702 0.00098
Nb2 0.00132 0.00072 -0.00121
Nb3 0.00000 -0.00742 0.00050
Nb4 0.01179 0.01875 -0.00881
Nb5 0.00014 -0.00654 -0.00074
Nb6 -0.00266 -0.00194 0.00123
Nb7 0.00314 0.00190 0.00066
Nb8 0.00000 -0.00483 0.00083
Nb9 -0.00010 -0.14349 -0.00085
Nb10 -0.00980 0.02121 0.01082
Nb11 -0.00016 0.00105 0.00063
Nb12 -0.00155 0.00298 0.00000
Nb13 -0.00048 0.00425 -0.00033
Nb14 -0.01032 0.01881 0.01115
Nb15 0.00088 0.00781 -0.00043
Nb16 -0.00013 0.00522 0.00041
Nb17 -0.00305 -0.00407 -0.00557
Nb18 0.00038 0.00752 0.00009
Nb19 -0.00082 0.04053 -0.00116
Nb20 0.00953 0.01924 -0.00958
Pt1 -0.00119 -0.00046 -0.00046
Pt2 -0.00039 0.00153 0.00260
Pt3 0.01186 -0.00315 0.00973
Pt4 0.00134 0.00131 -0.00098
Pt5 0.00022 -0.00005 -0.00203
Pt6 -0.01269 0.01404 -0.00796
Pt7 -0.00059 0.00031 -0.00045
Pt8 0.00058 -0.00174 0.00108
Pt9 -0.01203 0.00314 -0.01342
Pt10 0.00054 -0.00088 -0.00066
Pt11 -0.00059 -0.00062 0.00192
Pt12 0.01227 0.01089 0.01154

Nb9 moved by 0.00000 -0.01500 0.00000
Sr1 -0.00030 -0.00031 0.00095
Sr2 0.00034 -0.00033 0.00075
Sr3 0.00072 0.00009 -0.00043
Sr4 -0.00082 -0.00025 -0.00082
Nb1 0.00257 0.00671 0.00091
Nb2 -0.00244 -0.00257 0.00136
Nb3 0.00007 0.00754 0.00049
Nb4 -0.01016 -0.01894 0.01071
Nb5 0.00024 0.00623 -0.00076
Nb6 -0.00266 0.00136 0.00107
Nb7 -0.00171 0.00398 -0.00487
Nb8 -0.00013 0.00527 0.00058
Nb9 -0.00013 0.14369 -0.00065
Nb10 0.00943 -0.01918 -0.00971
Nb11 -0.00027 -0.00101 0.00065
Nb12 0.00218 -0.00030 -0.00251
Nb13 -0.00064 -0.00475 -0.00029
Nb14 0.01163 -0.01905 -0.00842
Nb15 0.00089 -0.00766 -0.00039
Nb16 -0.00009 -0.00487 0.00028
Nb17 0.00194 -0.00177 0.00017
Nb18 0.00039 -0.00777 0.00017
Nb19 -0.00092 -0.04057 -0.00115
Nb20 -0.00976 -0.02135 0.01102
Pt1 -0.00122 0.00045 -0.00033
Pt2 0.00100 0.00174 0.00112
Pt3 -0.01183 -0.00299 -0.01449
Pt4 0.00122 -0.00036 -0.00086
Pt5 -0.00050 0.00026 0.00249
Pt6 0.01207 -0.01065 0.01165
Pt7 -0.00051 0.00059 -0.00065
Pt8 -0.00078 -0.00112 0.00261
Pt9 0.01189 0.00309 0.01079
Pt10 0.00062 -0.00099 -0.00081
Pt11 0.00020 -0.00041 -0.00247
Pt12 -0.01252 -0.01379 -0.00815

Nb9 moved by 0.00153 0.00159 0.01484
Sr1 -0.00036 -0.00006 0.00012
Sr2 -0.00006 0.00003 0.00065
Sr3 0.00083 0.00026 -0.00043
Sr4 -0.00060 -0.00011 -0.00094
Nb1 0.00321 -0.00090 0.01130
Nb2 0.00022 -0.00158 0.00276
Nb3 -0.00558 -0.00073 0.00794
Nb4 -0.00871 -0.00926 0.01961
Nb5 0.01431 -0.00080 -0.01220
Nb6 -0.00882 -0.00048 0.02713
Nb7 0.00021 0.00316 0.00124
Nb8 -0.00227 -0.00025 0.02773
Nb9 -0.01936 -0.01516 -0.16156
Nb10 -0.00923 0.00884 0.01188
Nb11 0.01048 0.00009 -0.00258
Nb12 0.00068 0.00243 0.00159
Nb13 0.00560 0.00023 -0.00211
Nb14 -0.01114 0.01306 0.02211
Nb15 -0.00776 0.00086 -0.01036
Nb16 0.00330 0.00069 0.00652
Nb17 -0.00149 -0.00336 0.00003
Nb18 0.00317 0.00069 0.00671
Nb19 -0.00983 0.00424 -0.00559
Nb20 -0.00701 -0.00446 0.00987
Pt1 -0.00164 -0.00007 -0.00116
Pt2 -0.00171 -0.00001 0.00456
Pt3 0.01833 0.00541 0.01208
Pt4 0.00143 0.00053 -0.00290
Pt5 0.00183 -0.00184 0.00266
Pt6 0.00663 -0.01140 0.00408
Pt7 -0.00077 0.00049 -0.00186
Pt8 -0.00188 0.00012 0.00445
Pt9 0.01559 -0.00528 0.01039
Pt10 0.00135 -0.00091 -0.00202
Pt11 0.00178 0.00142 0.00254
Pt12 0.00926 0.01413 0.00574

Nb9 moved by -0.00153 -0.00159 -0.01484
Sr1 -0.00024 -0.00022 0.00182
Sr2 0.00057 -0.00034 0.00058
Sr3 0.00062 0.00044 -0.00039
Sr4 -0.00083 0.00016 -0.00042
Nb1 0.00192 0.00053 -0.00921
Nb2 -0.00126 -0.00025 -0.00257
Nb3 0.00605 0.00088 -0.00731
Nb4 0.01027 0.00902 -0.01748
Nb5 -0.01364 0.00050 0.01090
Nb6 0.00325 -0.00014 -0.02388
Nb7 0.00123 0.00270 -0.00539
Nb8 0.00183 0.00074 -0.02721
Nb9 0.01745 0.01545 0.15798
Nb10 0.00866 -0.00689 -0.01073
Nb11 -0.01073 -0.00001 0.00364
Nb12 0.00004 0.00023 -0.00407
Nb13 -0.00663 -0.00075 0.00138
Nb14 0.01249 -0.01333 -0.01924
Nb15 0.00974 -0.00069 0.00949
Nb16 -0.00342 -0.00032 -0.00551
Nb17 0.00038 -0.00247 -0.00537
Nb18 -0.00250 -0.00097 -0.00657
Nb19 0.00801 -0.00428 0.00327
Nb20 0.00667 0.00256 -0.00848
Pt1 -0.00076 0.00006 0.00038
Pt2 0.00254 0.00335 -0.00091
Pt3 -0.01779 -0.01081 -0.01647
Pt4 0.00110 0.00043 0.00098
Pt5 -0.00221 0.00220 -0.00214
Pt6 -0.00700 0.01498 0.00026
Pt7 -0.00033 0.00041 0.00069
Pt8 0.00189 -0.00306 -0.00082
Pt9 -0.01548 0.01085 -0.01285
Pt10 -0.00016 -0.00096 0.00054
Pt11 -0.00227 -0.00260 -0.00306
Pt12 -0.00945 -0.01742 -0.00184

Nb10 moved by 0.01500 0.00000 0.00000
Sr1 -0.00002 -0.00014 0.00106
Sr2 0.00010 -0.00013 0.00049
Sr3 0.00120 0.00028 -0.00034
Sr4 -0.00105 0.00012 -0.00074
Nb1 0.02333 0.01279 -0.01338
Nb2 0.00362 -0.00092 0.00014
Nb3 0.00102 0.00023 0.00142
Nb4 0.00493 -0.00040 0.00109
Nb5 0.01342 0.00923 0.00838
Nb6 0.01867 -0.01359 0.01589
Nb7 -0.00213 0.00285 -0.00218
Nb8 0.00080 0.00008 -0.00032
Nb9 0.01360 -0.00967 -0.01064
Nb10 -0.17625 0.00084 0.00022
Nb11 0.02209 -0.01473 -0.01380
Nb12 -0.00341 0.00132 -0.00154
Nb13 0.00008 0.00076 0.00044
Nb14 -0.00629 0.00014 0.00174
Nb15 0.01434 -0.01079 0.01003
Nb16 0.02309 0.01537 0.01528
Nb17 -0.00629 -0.00292 -0.00262
Nb18 0.00089 -0.00110 -0.00072
Nb19 0.01317 0.01130 -0.01197
Nb20 -0.00546 -0.00075 0.00047
Pt1 -0.00103 -0.00019 0.00110
Pt2 0.00052 0.00154 0.00193
Pt3 0.04142 -0.00325 -0.00249
Pt4 0.00141 0.00072 -0.00237
Pt5 -0.00064 0.00018 0.00015
Pt6 0.00287 0.00161 0.00231
Pt7 -0.00090 0.00097 -0.00014
Pt8 0.00093 -0.00143 0.00195
Pt9 0.00352 0.00316 -0.00145
Pt10 0.00015 -0.00149 -0.00109
Pt11 -0.00135 -0.00059 -0.00025
Pt12 -0.00039 -0.00142 0.00196

Nb10 moved by -0.01500 0.00000 0.00000
Sr1 -0.00059 -0.00015 0.00082
Sr2 0.00040 -0.00019 0.00071
Sr3 0.00027 0.00043 -0.00046
Sr4 -0.00039 -0.00005 -0.00062
Nb1 -0.01890 -0.01357 0.01568
Nb2 -0.00469 -0.00092 0.00012
Nb3 -0.00085 -0.00008 -0.00062
Nb4 -0.00387 -0.00046 0.00112
Nb5 -0.01365 -0.00984 -0.01031
Nb6 -0.02343 0.01255 -0.01321
Nb7 0.00358 0.00302 -0.00210
Nb8 -0.00089 0.00040 0.00172
Nb9 -0.01348 0.00955 0.00817
Nb10 0.17618 0.00076 0.00013
Nb11 -0.02346 0.01529 0.01555
Nb12 0.00411 0.00135 -0.00128
Nb13 -0.00112 -0.00127 -0.00120
Nb14 0.00703 0.00022 0.00172
Nb15 -0.01311 0.01138 -0.01125
Nb16 -0.02232 -0.01452 -0.01408
Nb17 0.00519 -0.00291 -0.00275
Nb18 -0.00027 0.00083 0.00085
Nb19 -0.01441 -0.01091 0.00935
Nb20 0.00552 -0.00080 0.00060
Pt1 -0.00138 0.00017 -0.00189
Pt2 0.00016 0.00172 0.00170
Pt3 -0.04171 -0.00319 -0.00252
Pt4 0.00113 0.00021 0.00055
Pt5 0.00031 0.00014 0.00040
Pt6 -0.00285 0.00163 0.00226
Pt7 -0.00021 -0.00007 -0.00093
Pt8 -0.00105 -0.00143 0.00179
Pt9 -0.00399 0.00310 -0.00149
Pt10 0.00105 -0.00038 -0.00037
Pt11 0.00091 -0.00055 -0.00022
Pt12 0.00078 -0.00146 0.00209

Nb10 moved by 0.00000 0.01500 0.00000
Sr1 -0.00017 -0.00057 0.00076
Sr2 0.00008 -0.00045 0.00050
Sr3 0.00061 0.00065 -0.00024
Sr4 -0.00060 0.00017 -0.00052
Nb1 0.01062 0.02280 -0.01206
Nb2 -0.00057 -0.01255 -0.00055
Nb3 -0.00101 0.00013 0.00322
Nb4 0.00055 -0.00769 -0.00070
Nb5 0.00971 0.01967 0.00576
Nb6 -0.01066 0.02269 -0.01171
Nb7 0.00074 0.00239 -0.00122
Nb8 0.00107 0.00033 0.00346
Nb9 -0.00972 0.02000 0.00557
Nb10 0.00001 -0.19330 0.00110
Nb11 -0.00758 0.02503 0.01506
Nb12 0.00038 -0.00573 -0.00192
Nb13 -0.00097 -0.00015 0.00043
Nb14 0.00028 -0.00264 0.00028
Nb15 -0.00463 0.01711 -0.01013
Nb16 0.00714 0.02515 0.01461
Nb17 -0.00054 0.00105 -0.00296
Nb18 0.00076 0.00001 0.00088
Nb19 0.00464 0.01709 -0.01079
Nb20 0.00002 0.04445 -0.00036
Pt1 -0.00202 -0.00028 0.00039
Pt2 0.00035 0.00044 0.00184
Pt3 -0.00020 -0.00300 -0.00229
Pt4 0.00214 0.00020 -0.00014
Pt5 -0.00013 -0.00148 -0.00009
Pt6 0.00001 0.00100 0.00100
Pt7 0.00051 0.00005 -0.00051
Pt8 -0.00005 -0.00008 0.00228
Pt9 -0.00019 0.00815 0.00046
Pt10 -0.00052 -0.00142 -0.00081
Pt11 -0.00025 -0.00029 -0.00107
Pt12 0.00020 0.00108 0.00047

Nb10 moved by 0.00000 -0.01500 0.00000
Sr1 -0.00045 0.00029 0.00111
Sr2 0.00042 0.00014 0.00070
Sr3 0.00086 0.00006 -0.00059
Sr4 -0.00083 -0.00011 -0.00089
Nb1 -0.00595 -0.02402 0.01433
Nb2 -0.00049 0.01074 0.00070
Nb3 0.00120 0.00002 -0.00241
Nb4 0.00051 0.00686 0.00292
Nb5 -0.00966 -0.02057 -0.00763
Nb6 0.00566 -0.02416 0.01434
Nb7 0.00071 0.00346 -0.00303
Nb8 -0.00119 0.00015 -0.00204
Nb9 0.00957 -0.02040 -0.00798
Nb10 -0.00007 0.19491 -0.00070
Nb11 0.00667 -0.02415 -0.01347
Nb12 0.00032 0.00845 -0.00092
Nb13 -0.00005 -0.00038 -0.00118
Nb14 0.00046 0.00304 0.00293
Nb15 0.00606 -0.01640 0.00910
Nb16 -0.00682 -0.02395 -0.01357
Nb17 -0.00056 -0.00684 -0.00233
Nb18 -0.00017 -0.00028 -0.00075
Nb19 -0.00608 -0.01658 0.00836
Nb20 0.00004 -0.04588 0.00162
Pt1 -0.00035 0.00028 -0.00113
Pt2 0.00034 0.00282 0.00178
Pt3 -0.00010 -0.00358 -0.00277
Pt4 0.00036 0.00075 -0.00163
Pt5 -0.00020 0.00178 0.00064
Pt6 0.00002 0.00238 0.00353
Pt7 -0.00159 0.00084 -0.00054
Pt8 -0.00007 -0.00280 0.00148
Pt9 -0.00029 -0.00172 -0.00345
Pt10 0.00170 -0.00047 -0.00063
Pt11 -0.00018 -0.00085 0.00055
Pt12 0.00020 -0.00383 0.00356

Nb10 moved by 0.00153 0.00159 0.01484
Sr1 -0.00036 -0.00018 0.00047
Sr2 0.00036 -0.00028 0.00053
Sr3 0.00084 0.00052 -0.00062
Sr4 -0.00077 0.00018 -0.00081
Nb1 -0.00349 -0.00937 0.02098
Nb2 -0.00014 -0.00121 0.00446
Nb3 -0.00081 -0.00087 0.00373
Nb4 0.00091 -0.00244 0.00498
Nb5 0.01038 0.01281 0.01158
Nb6 0.00776 -0.01200 0.02427
Nb7 0.00046 0.00286 0.01579
Nb8 0.00098 -0.00074 0.00388
Nb9 -0.00765 0.01117 0.00951
Nb10 -0.01794 -0.01914 -0.18719
Nb11 -0.00738 0.01240 0.02387
Nb12 -0.00002 0.00249 -0.00965
Nb13 -0.00177 0.00030 0.00085
Nb14 -0.00027 -0.00006 -0.00178
Nb15 0.00660 -0.00727 0.01090
Nb16 0.01180 0.01561 0.02663
Nb17 -0.00120 -0.00269 0.00016
Nb18 0.00160 0.00011 0.00107
Nb19 -0.00386 -0.00512 0.00801
Nb20 -0.00059 0.00512 -0.00529
Pt1 -0.00157 -0.00012 0.00100
Pt2 0.00037 0.00161 0.00136
Pt3 0.00405 -0.00276 0.00216
Pt4 0.00172 0.00043 0.00044
Pt5 -0.00026 0.00050 -0.00202
Pt6 0.00037 0.00103 0.02625
Pt7 -0.00022 0.00039 0.00068
Pt8 0.00008 -0.00104 0.00369
Pt9 0.00007 0.00231 -0.00316
Pt10 0.00010 -0.00106 0.00045
Pt11 -0.00036 -0.00046 -0.00045
Pt12 0.00020 -0.00304 0.00326

Nb10 moved by -0.00153 -0.00159 -0.01484
Sr1 -0.00025 -0.00010 0.00141
Sr2 0.00014 -0.00004 0.00069
Sr3 0.00062 0.00017 -0.00017
Sr4 -0.00066 -0.00012 -0.00056
Nb1 0.00828 0.00858 -0.01824
Nb2 -0.00087 -0.00075 -0.00424
Nb3 0.00101 0.00105 -0.00293
Nb4 0.00012 0.00170 -0.00276
Nb5 -0.01052 -0.01363 -0.01371
Nb6 -0.01274 0.01085 -0.02101
Nb7 0.00095 0.00296 -0.01877
Nb8 -0.00112 0.00126 -0.00244
Nb9 0.00760 -0.01145 -0.01208
Nb10 0.01781 0.02017 0.18710
Nb11 0.00651 -0.01178 -0.02185
Nb12 0.00073 0.00023 0.00669
Nb13 0.00071 -0.00083 -0.00153
Nb14 0.00101 0.00045 0.00527
Nb15 -0.00535 0.00764 -0.01226
Nb16 -0.01132 -0.01457 -0.02500
Nb17 0.00008 -0.00309 -0.00545
Nb18 -0.00097 -0.00040 -0.00090
Nb19 0.00251 0.00527 -0.01071
Nb20 0.00064 -0.00646 0.00635
Pt1 -0.00085 0.00012 -0.00184
Pt2 0.00031 0.00166 0.00232
Pt3 -0.00437 -0.00349 -0.00720
Pt4 0.00083 0.00051 -0.00231
Pt5 -0.00008 -0.00021 0.00255
Pt6 -0.00035 0.00247 -0.02335
Pt7 -0.00090 0.00050 -0.00183
Pt8 -0.00020 -0.00185 -0.00007
Pt9 -0.00054 0.00430 0.00009
Pt10 0.00111 -0.00081 -0.00202
Pt11 -0.00007 -0.00066 -0.00007
Pt12 0.00021 0.00034 0.00085

Nb11 moved by 0.01500 0.00000 0.00000
Sr1 -0.00039 -0.00029 0.00051
Sr2 0.00046 -0.00052 0.00092
Sr3 0.00075 0.00050 -0.00086
Sr4 -0.00060 0.00033 -0.00035
Nb1 -0.00380 -0.00002 -0.00638
Nb2 0.01121 0.00414 -0.00981
Nb3 -0.00027 0.00003 0.00146
Nb4 0.00171 -0.00043 0.00033
Nb5 -0.00644 -0.00008 -0.00472
Nb6 0.00509 -0.00037 0.00816
Nb7 0.01443 -0.00289 0.00553
Nb8 0.00018 0.00018 0.00261
Nb9 -0.00052 0.00015 0.00993
Nb10 0.02308 -0.00677 -0.00858
Nb11 -0.15697 0.00012 0.00870
Nb12 0.01261 -0.00411 -0.01115
Nb13 -0.00236 -0.00024 -0.00027
Nb14 0.00155 0.00033 0.00074
Nb15 -0.00698 0.00001 0.00797
Nb16 0.04916 0.00021 -0.00754
Nb17 0.01367 0.00314 0.00509
Nb18 0.00019 -0.00014 0.00100
Nb19 0.00631 -0.00003 -0.00761
Nb20 0.02294 0.00653 -0.00826
Pt1 -0.00504 -0.00002 -0.00193
Pt2 0.00047 0.00172 0.00104
Pt3 0.00661 0.00845 0.00304
Pt4 0.00513 0.00049 0.00063
Pt5 0.00006 0.00006 0.00004
Pt6 -0.00009 0.00046 0.00144
Pt7 -0.00205 0.00055 0.00355
Pt8 0.00006 -0.00147 0.00146
Pt9 0.00642 -0.00842 0.00408
Pt10 0.00336 -0.00099 -0.00162
Pt11 0.00001 -0.00041 -0.00051
Pt12 0.00006 -0.00020 0.00135

Nb11 moved by -0.01500 0.00000 0.00000
Sr1 -0.00023 0.00000 0.00136
Sr2 0.00006 0.00021 0.00028
Sr3 0.00071 0.00021 0.00001
Sr4 -0.00082 -0.00027 -0.00107
Nb1 0.00903 -0.00029 0.00823
Nb2 -0.01276 -0.00625 0.01050
Nb3 0.00045 0.00010 -0.00059
Nb4 -0.00069 -0.00043 0.00188
Nb5 0.00671 -0.00023 0.00341
Nb6 -0.01046 -0.00022 -0.00598
Nb7 -0.01278 0.00832 -0.00929
Nb8 -0.00025 0.00027 -0.00118
Nb9 0.00000 0.00004 -0.01155
Nb10 -0.02247 0.00748 0.00862
Nb11 0.15660 -0.00010 -0.00770
Nb12 -0.01241 0.00708 0.00918
Nb13 0.00135 -0.00026 -0.00041
Nb14 -0.00086 0.00011 0.00230
Nb15 0.00908 0.00015 -0.00827
Nb16 -0.04934 0.00013 0.00812
Nb17 -0.01457 -0.00852 -0.01002
Nb18 0.00045 -0.00011 -0.00070
Nb19 -0.00801 -0.00001 0.00540
Nb20 -0.02219 -0.00733 0.00863
Pt1 0.00269 0.00002 0.00112
Pt2 0.00019 0.00156 0.00261
Pt3 -0.00749 -0.01522 -0.00854
Pt4 -0.00260 0.00045 -0.00246
Pt5 -0.00038 0.00024 0.00047
Pt6 0.00003 0.00282 0.00288
Pt7 0.00096 0.00034 -0.00485
Pt8 -0.00021 -0.00139 0.00218
Pt9 -0.00747 0.01529 -0.00744
Pt10 -0.00213 -0.00089 0.00019
Pt11 -0.00043 -0.00071 0.00000
Pt12 0.00024 -0.00259 0.00267

Nb11 moved by 0.00000 0.01500 0.00000
Sr1 -0.00041 -0.00029 0.00044
Sr2 0.00031 -0.00026 0.00011
Sr3 0.00078 0.00005 0.00003
Sr4 -0.00075 -0.00006 -0.00028
Nb1 0.00258 0.04993 0.00103
Nb2 0.00507 0.01269 -0.01414
Nb3 0.00011 -0.00005 0.00043
Nb4 0.00187 0.00124 -0.00033
Nb5 0.00017 0.00488 -0.00068
Nb6 -0.00280 0.00668 0.00107
Nb7 -0.00362 0.01667 -0.00870
Nb8 -0.00003 0.00124 0.00063
Nb9 -0.00028 0.00112 -0.00097
Nb10 -0.01478 0.02488 0.01129
Nb11 -0.00034 -0.16730 -0.00030
Nb12 -0.00579 0.01563 0.01391
Nb13 -0.00044 -0.00243 -0.00038
Nb14 -0.00088 0.00185 0.00300
Nb15 0.00087 -0.00460 -0.00041
Nb16 0.00009 -0.01509 0.00031
Nb17 0.00441 0.01151 0.00450
Nb18 0.00029 0.00027 0.00020
Nb19 -0.00099 -0.00641 -0.00108
Nb20 0.01516 0.02411 -0.01069
Pt1 -0.00117 -0.00109 -0.00028
Pt2 0.00062 0.00162 0.00250
Pt3 0.00406 0.00899 0.00418
Pt4 0.00133 0.00334 -0.00088
Pt5 0.00001 0.00018 0.00008
Pt6 -0.00027 0.00206 0.00208
Pt7 -0.00061 -0.00092 -0.00069
Pt8 -0.00040 -0.00153 0.00126
Pt9 -0.00480 0.01557 -0.00859
Pt10 0.00058 -0.00295 -0.00076
Pt11 -0.00036 -0.00060 0.00005
Pt12 0.00041 -0.00096 0.00204

Nb11 moved by 0.00000 -0.01500 0.00000
Sr1 -0.00022 0.00000 0.00143
Sr2 0.00019 -0.00004 0.00110
Sr3 0.00067 0.00064 -0.00089
Sr4 -0.00068 0.00011 -0.00111
Nb1 0.00275 -0.05025 0.00080
Nb2 -0.00650 -0.01501 0.01500
Nb3 0.00005 0.00017 0.00043
Nb4 -0.00073 -0.00208 0.00255
Nb5 0.00022 -0.00519 -0.00073
Nb6 -0.00263 -0.00726 0.00110
Nb7 0.00537 -0.01127 0.00495
Nb8 -0.00008 -0.00079 0.00073
Nb9 -0.00032 -0.00094 -0.00084
Nb10 0.01523 -0.02430 -0.01097
Nb11 -0.00056 0.16733 0.00113
Nb12 0.00610 -0.01247 -0.01571
Nb13 -0.00056 0.00192 -0.00027
Nb14 0.00169 -0.00142 0.00006
Nb15 0.00096 0.00475 -0.00022
Nb16 -0.00010 0.01544 0.00029
Nb17 -0.00521 -0.01687 -0.00944
Nb18 0.00032 -0.00053 0.00004
Nb19 -0.00091 0.00636 -0.00105
Nb20 -0.01457 -0.02476 0.01134
Pt1 -0.00124 0.00109 -0.00048
Pt2 0.00007 0.00166 0.00119
Pt3 -0.00485 -0.01561 -0.00974
Pt4 0.00131 -0.00239 -0.00101
Pt5 -0.00033 0.00013 0.00047
Pt6 0.00028 0.00121 0.00227
Pt7 -0.00048 0.00181 -0.00057
Pt8 0.00028 -0.00134 0.00242
Pt9 0.00384 -0.00885 0.00516
Pt10 0.00071 0.00107 -0.00089
Pt11 -0.00007 -0.00053 -0.00053
Pt12 -0.00002 -0.00182 0.00201

Nb11 moved by 0.00153 0.00159 0.01484
Sr1 -0.00116 -0.00055 0.00122
Sr2 0.00123 -0.00057 0.00086
Sr3 -0.00004 0.00072 0.00012
Sr4 -0.00003 0.00041 -0.00030
Nb1 -0.00305 0.00501 -0.00843
Nb2 -0.00870 -0.01029 0.01344
Nb3 0.00013 -0.00009 -0.00075
Nb4 0.00209 0.00190 0.00353
Nb5 0.00557 0.00045 0.00544
Nb6 -0.00775 0.00045 -0.00521
Nb7 0.01398 -0.00695 0.01062
Nb8 -0.00166 0.00019 -0.00105
Nb9 0.01231 0.00019 -0.00416
Nb10 -0.01352 0.01640 0.02323
Nb11 -0.00823 -0.01846 -0.15999
Nb12 -0.00941 0.01413 0.01504
Nb13 0.00103 -0.00028 -0.00360
Nb14 0.00160 -0.00188 0.00421
Nb15 0.00156 -0.00047 0.03270
Nb16 0.01264 -0.00145 -0.01208
Nb17 0.01404 0.01047 0.01121
Nb18 -0.00085 0.00009 -0.00089
Nb19 -0.00939 -0.00077 0.00383
Nb20 -0.01042 -0.01125 0.02103
Pt1 -0.00155 -0.00013 -0.00240
Pt2 0.00090 0.00176 0.00247
Pt3 0.00720 0.01348 0.00856
Pt4 0.00218 0.00083 0.00254
Pt5 -0.00030 -0.00014 0.00001
Pt6 -0.00205 0.00383 0.00342
Pt7 -0.00301 0.00041 0.02227
Pt8 0.00036 -0.00155 0.00209
Pt9 0.00617 -0.01087 0.00818
Pt10 0.00046 -0.00129 -0.00007
Pt11 -0.00049 -0.00024 -0.00053
Pt12 -0.00182 -0.00348 0.00343

Nb11 moved by -0.00153 -0.00159 -0.01484
Sr1 0.00049 0.00022 0.00066
Sr2 -0.00066 0.00022 0.00035
Sr3 0.00147 0.00002 -0.00096
Sr4 -0.00136 -0.00031 -0.00110
Nb1 0.00812 -0.00534 0.01024
Nb2 0.00733 0.00825 -0.01301
Nb3 0.00004 0.00021 0.00158
Nb4 -0.00103 -0.00285 -0.00141
Nb5 -0.00525 -0.00080 -0.00694
Nb6 0.00209 -0.00104 0.00759
Nb7 -0.01225 0.01269 -0.01442
Nb8 0.00159 0.00025 0.00256
Nb9 -0.01273 -0.00003 0.00246
Nb10 0.01406 -0.01559 -0.02306
Nb11 0.00743 0.01837 0.16072
Nb12 0.00966 -0.01112 -0.01715
Nb13 -0.00205 -0.00023 0.00319
Nb14 -0.00089 0.00240 -0.00125
Nb15 0.00003 0.00070 -0.03459
Nb16 -0.01249 0.00180 0.01276
Nb17 -0.01472 -0.01601 -0.01608
Nb18 0.00150 -0.00034 0.00119
Nb19 0.00766 0.00075 -0.00611
Nb20 0.01101 0.01031 -0.02045
Pt1 -0.00090 0.00015 0.00167
Pt2 -0.00021 0.00153 0.00110
Pt3 -0.00798 -0.02018 -0.01401
Pt4 0.00039 0.00013 -0.00435
Pt5 -0.00004 0.00043 0.00050
Pt6 0.00216 -0.00068 0.00083
Pt7 0.00189 0.00047 -0.02184
Pt8 -0.00049 -0.00130 0.00153
Pt9 -0.00703 0.01756 -0.01136
Pt10 0.00082 -0.00059 -0.00138
Pt11 0.00004 -0.00087 0.00002
Pt12 0.00229 0.00083 0.00053

Nb12 moved by 0.01500 0.00000 0.00000
Sr1 -0.00298 -0.00012 0.00081
Sr2 0.00255 -0.00021 0.00046
Sr3 -0.00050 0.00032 -0.00052
Sr4 0.00056 0.00005 -0.00072
Nb1 0.01865 0.00839 -0.01077
Nb2 -0.01734 -0.00095 0.00025
Nb3 0.00049 0.00009 -0.00046
Nb4 -0.00058 -0.00039 0.00122
Nb5 0.00224 0.00165 -0.00080
Nb6 0.01272 -0.00826 0.01214
Nb7 0.01539 0.00295 -0.00233
Nb8 0.00071 0.00016 0.00130
Nb9 0.00190 -0.00180 -0.00065
Nb10 -0.00379 0.00073 0.00035
Nb11 0.01253 -0.00607 -0.00981
Nb12 -0.18902 0.00133 -0.00166
Nb13 0.00018 -0.00018 -0.00113
Nb14 -0.00156 0.00020 0.00158
Nb15 0.00132 -0.00054 -0.00318
Nb16 0.01223 0.00581 0.01036
Nb17 0.06930 -0.00293 -0.00259
Nb18 0.00109 -0.00010 0.00064
Nb19 -0.00051 0.00068 0.00167
Nb20 0.00432 -0.00072 0.00045
Pt1 0.01613 0.01757 0.01730
Pt2 0.00034 0.00157 0.00213
Pt3 -0.00728 -0.00325 -0.00259
Pt4 0.01816 -0.01600 -0.01792
Pt5 0.00002 0.00001 0.00008
Pt6 -0.00145 0.00157 0.00233
Pt7 0.01622 -0.01720 0.01830
Pt8 0.00027 -0.00143 0.00223
Pt9 0.00242 0.00324 -0.00141
Pt10 0.01682 0.01563 -0.01870
Pt11 -0.00057 -0.00043 -0.00043
Pt12 -0.00097 -0.00138 0.00208

Nb12 moved by -0.01500 0.00000 0.00000
Sr1 0.00236 -0.00016 0.00103
Sr2 -0.00204 -0.00010 0.00055
Sr3 0.00197 0.00037 -0.00047
Sr4 -0.00200 0.00000 -0.00068
Nb1 -0.01300 -0.00834 0.01220
Nb2 0.01627 -0.00090 0.00004
Nb3 -0.00027 0.00002 0.00123
Nb4 0.00165 -0.00045 0.00106
Nb5 -0.00197 -0.00201 -0.00059
Nb6 -0.01870 0.00804 -0.01035
Nb7 -0.01393 0.00293 -0.00188
Nb8 -0.00085 0.00028 0.00008
Nb9 -0.00228 0.00193 -0.00127
Nb10 0.00373 0.00067 0.00035
Nb11 -0.01250 0.00583 0.01076
Nb12 0.18970 0.00134 -0.00199
Nb13 -0.00117 -0.00034 0.00047
Nb14 0.00230 0.00020 0.00150
Nb15 0.00047 0.00078 0.00238
Nb16 -0.01285 -0.00574 -0.00995
Nb17 -0.07038 -0.00292 -0.00286
Nb18 -0.00052 -0.00016 -0.00043
Nb19 -0.00129 -0.00063 -0.00387
Nb20 -0.00425 -0.00074 0.00036
Pt1 -0.01797 -0.01657 -0.01732
Pt2 0.00035 0.00169 0.00155
Pt3 0.00698 -0.00319 -0.00249
Pt4 -0.01619 0.01795 0.01687
Pt5 -0.00036 0.00028 0.00047
Pt6 0.00148 0.00165 0.00206
Pt7 -0.01677 0.01710 -0.01864
Pt8 -0.00039 -0.00142 0.00140
Pt9 -0.00289 0.00312 -0.00145
Pt10 -0.01617 -0.01850 0.01795
Pt11 0.00013 -0.00067 -0.00003
Pt12 0.00136 -0.00136 0.00194

Nb12 moved by 0.00000 0.01500 0.00000
Sr1 -0.00026 0.00174 0.00118
Sr2 0.00017 0.00248 0.00026
Sr3 0.00079 -0.00088 -0.00026
Sr4 -0.00076 -0.00284 -0.00095
Nb1 0.00845 0.01667 -0.01293
Nb2 -0.00050 0.05463 0.00115
Nb3 0.00041 -0.00015 0.00034
Nb4 0.00050 -0.00106 0.00091
Nb5 0.00140 0.00144 0.00023
Nb6 -0.00845 0.01633 -0.01246
Nb7 0.00068 0.02183 -0.00381
Nb8 -0.00033 0.00045 0.00080
Nb9 -0.00150 0.00170 0.00005
Nb10 -0.00005 -0.00639 0.00232
Nb11 -0.00574 0.01380 0.01234
Nb12 0.00034 -0.16885 0.00060
Nb13 -0.00076 0.00036 -0.00122
Nb14 0.00040 -0.00258 0.00205
Nb15 -0.00071 0.00219 0.00124
Nb16 0.00526 0.01400 0.01185
Nb17 -0.00052 -0.02221 -0.00386
Nb18 0.00060 0.00052 -0.00077
Nb19 0.00064 0.00207 0.00051
Nb20 0.00011 -0.01273 -0.00050
Pt1 0.01328 0.01764 0.01842
Pt2 0.00061 0.00162 0.00118
Pt3 -0.00017 -0.00524 -0.00542
Pt4 -0.01318 0.01825 0.01777
Pt5 -0.00024 0.00028 0.00043
Pt6 0.00005 0.00003 0.00356
Pt7 -0.01627 0.01905 -0.01902
Pt8 -0.00038 -0.00199 0.00214
Pt9 -0.00021 0.00234 -0.00087
Pt10 0.01622 0.01779 -0.01890
Pt11 -0.00009 -0.00071 0.00011
Pt12 0.00016 -0.00157 0.00155

Nb12 moved by 0.00000 -0.01500 0.00000
Sr1 -0.00036 -0.00202 0.00075
Sr2 0.00034 -0.00280 0.00085
Sr3 0.00066 0.00156 -0.00068
Sr4 -0.00066 0.00289 -0.00038
Nb1 -0.00308 -0.01647 0.01449
Nb2 -0.00057 -0.05637 -0.00134
Nb3 -0.00022 0.00030 0.00048
Nb4 0.00057 0.00019 0.00135
Nb5 -0.00112 -0.00181 -0.00172
Nb6 0.00274 -0.01639 0.01439
Nb7 0.00078 -0.01598 -0.00044
Nb8 0.00022 0.00002 0.00063
Nb9 0.00111 -0.00157 -0.00208
Nb10 -0.00002 0.00778 -0.00149
Nb11 0.00545 -0.01430 -0.01133
Nb12 0.00035 0.17154 -0.00479
Nb13 -0.00025 -0.00087 0.00057
Nb14 0.00034 0.00298 0.00104
Nb15 0.00247 -0.00194 -0.00213
Nb16 -0.00556 -0.01418 -0.01139
Nb17 -0.00057 0.01645 -0.00166
Nb18 -0.00001 -0.00078 0.00099
Nb19 -0.00242 -0.00202 -0.00278
Nb20 -0.00003 0.01129 0.00166
Pt1 -0.01484 -0.01706 -0.01838
Pt2 0.00008 0.00166 0.00248
Pt3 -0.00013 -0.00100 0.00021
Pt4 0.01487 -0.01671 -0.01877
Pt5 -0.00010 0.00000 0.00010
Pt6 -0.00002 0.00317 0.00085
Pt7 0.01611 -0.01886 0.01886
Pt8 0.00026 -0.00087 0.00150
Pt9 -0.00026 0.00411 -0.00200
Pt10 -0.01597 -0.02037 0.01833
Pt11 -0.00035 -0.00039 -0.00062
Pt12 0.00023 -0.00116 0.00245

Nb12 moved by 0.00153 0.00159 0.01484
Sr1 -0.00041 -0.00012 0.00422
Sr2 0.00012 0.00036 0.00644
Sr3 0.00075 0.00039 0.01295
Sr4 -0.00071 -0.00025 0.00175
Nb1 -0.00644 -0.01217 0.01417
Nb2 -0.00217 0.00364 -0.00914
Nb3 -0.00026 -0.00009 0.00034
Nb4 0.00046 -0.00038 0.00095
Nb5 0.00137 0.00138 0.00240
Nb6 0.00941 -0.01393 0.01661
Nb7 0.00221 0.00292 -0.02551
Nb8 0.00050 0.00017 0.00092
Nb9 -0.00110 0.00131 0.00197
Nb10 -0.00054 -0.00055 -0.00759
Nb11 -0.00950 0.01538 0.01629
Nb12 -0.01886 -0.01417 -0.12321
Nb13 -0.00088 0.00003 0.00020
Nb14 0.00020 0.00039 0.00044
Nb15 0.00202 -0.00119 0.00189
Nb16 0.01181 0.01676 0.01808
Nb17 0.00646 -0.00456 -0.01075
Nb18 0.00076 0.00015 0.00133
Nb19 -0.00188 -0.00123 0.00175
Nb20 0.00046 -0.00133 0.00486
Pt1 0.01628 0.02060 0.01987
Pt2 0.00053 0.00162 0.00148
Pt3 -0.00085 -0.00206 -0.00209
Pt4 -0.01264 0.01733 0.01554
Pt5 -0.00031 0.00011 0.00000
Pt6 -0.00016 0.00056 0.00327
Pt7 0.01310 -0.01733 0.01682
Pt8 0.00011 -0.00099 0.00038
Pt9 0.00000 0.00465 0.00108
Pt10 -0.00955 -0.01500 0.01288
Pt11 -0.00039 -0.00086 -0.00084
Pt12 0.00006 -0.00151 0.00026

Nb12 moved by -0.00153 -0.00159 -0.01484
Sr1 -0.00021 -0.00015 -0.00234
Sr2 0.00039 -0.00067 -0.00528
Sr3 0.00070 0.00029 -0.01328
Sr4 -0.00072 0.00030 -0.00317
Nb1 0.01172 0.01209 -0.01246
Nb2 0.00108 -0.00555 0.00933
Nb3 0.00043 0.00022 0.00047
Nb4 0.00060 -0.00046 0.00132
Nb5 -0.00104 -0.00173 -0.00380
Nb6 -0.01517 0.01367 -0.01464
Nb7 -0.00071 0.00296 0.02129
Nb8 -0.00060 0.00028 0.00051
Nb9 0.00066 -0.00114 -0.00391
Nb10 0.00049 0.00193 0.00820
Nb11 0.00925 -0.01568 -0.01525
Nb12 0.01934 0.01655 0.12140
Nb13 -0.00013 -0.00054 -0.00082
Nb14 0.00054 -0.00001 0.00253
Nb15 -0.00024 0.00142 -0.00266
Nb16 -0.01228 -0.01684 -0.01771
Nb17 -0.00748 -0.00131 0.00543
Nb18 -0.00018 -0.00042 -0.00106
Nb19 0.00008 0.00125 -0.00395
Nb20 -0.00043 -0.00008 -0.00379
Pt1 -0.01795 -0.01975 -0.02013
Pt2 0.00016 0.00167 0.00216
Pt3 0.00059 -0.00425 -0.00307
Pt4 0.01466 -0.01583 -0.01706
Pt5 -0.00003 0.00019 0.00052
Pt6 0.00018 0.00270 0.00105
Pt7 -0.01377 0.01765 -0.01772
Pt8 -0.00024 -0.00187 0.00325
Pt9 -0.00050 0.00181 -0.00511
Pt10 0.01048 0.01281 -0.01433
Pt11 -0.00005 -0.00026 0.00031
Pt12 0.00033 -0.00122 0.00375

Nb13 moved by 0.01500 0.00000 0.00000
Sr1 0.00147 -0.00013 -0.00204
Sr2 -0.00246 -0.00013 -0.00008
Sr3 0.00194 0.00037 -0.00135
Sr4 -0.00203 -0.00005 -0.00157
Nb1 0.00251 -0.00026 0.00061
Nb2 -0.00002 -0.00063 -0.00030
Nb3 -0.01081 0.00009 -0.00393
Nb4 0.01457 0.00516 -0.00537
Nb5 -0.00733 -0.00023 -0.00441
Nb6 -0.00245 -0.00032 0.00186
Nb7 0.00153 0.00270 -0.00261
Nb8 0.01622 0.00023 0.00491
Nb9 -0.00287 0.00018 0.00535
Nb10 0.00056 0.00025 -0.00091
Nb11 -0.00212 0.00008 0.00242
Nb12 0.00102 0.00108 -0.00170
Nb13 -0.17980 -0.00020 -0.01585
Nb14 0.01437 -0.00526 -0.00486
Nb15 -0.00615 0.00010 0.00444
Nb16 -0.00009 0.00021 0.00157
Nb17 0.00005 -0.00265 -0.00315
Nb18 0.07485 -0.00016 -0.00738
Nb19 0.01003 -0.00007 -0.00187
Nb20 0.00064 -0.00034 -0.00068
Pt1 -0.00114 0.00032 0.00063
Pt2 0.01169 0.01964 0.01641
Pt3 -0.00113 -0.00324 -0.00297
Pt4 0.00071 0.00035 -0.00029
Pt5 0.01799 -0.01945 -0.01510
Pt6 0.01014 -0.00251 0.01975
Pt7 -0.00094 0.00019 0.00010
Pt8 0.01137 -0.01949 0.01652
Pt9 -0.00125 0.00334 -0.00196
Pt10 0.00062 -0.00088 -0.00004
Pt11 0.01796 0.01899 -0.01566
Pt12 0.01035 0.00270 0.01950

Nb13 moved by -0.01500 0.00000 0.00000
Sr1 -0.00202 -0.00015 0.00404
Sr2 0.00295 -0.00018 0.00129
Sr3 -0.00042 0.00032 0.00051
Sr4 0.00052 0.00011 0.00032
Nb1 0.00254 -0.00006 0.00132
Nb2 -0.00104 -0.00122 0.00041
Nb3 0.01083 0.00003 0.00470
Nb4 -0.01398 -0.00661 0.00817
Nb5 0.00759 -0.00007 0.00289
Nb6 -0.00298 -0.00026 0.00039
Nb7 -0.00007 0.00313 -0.00163
Nb8 -0.01614 0.00022 -0.00329
Nb9 0.00271 0.00001 -0.00758
Nb10 -0.00064 0.00117 0.00161
Nb11 0.00158 -0.00004 -0.00106
Nb12 -0.00032 0.00159 -0.00086
Nb13 0.17755 -0.00031 0.01514
Nb14 -0.01409 0.00629 0.00848
Nb15 0.00804 0.00005 -0.00553
Nb16 0.00004 0.00014 -0.00084
Nb17 -0.00114 -0.00314 -0.00228
Nb18 -0.07409 -0.00009 0.00773
Nb19 -0.01189 0.00003 -0.00027
Nb20 -0.00059 -0.00116 0.00169
Pt1 -0.00128 -0.00032 -0.00144
Pt2 -0.01110 -0.01754 -0.01329
Pt3 0.00089 -0.00311 -0.00207
Pt4 0.00186 0.00060 -0.00153
Pt5 -0.01780 0.01875 0.01472
Pt6 -0.00972 0.00515 -0.01449
Pt7 -0.00018 0.00070 -0.00117
Pt8 -0.01160 0.01780 -0.01342
Pt9 0.00083 0.00312 -0.00096
Pt10 0.00058 -0.00100 -0.00143
Pt11 -0.01786 -0.01911 0.01425
Pt12 -0.00956 -0.00485 -0.01453

Nb13 moved by 0.00000 0.01500 0.00000
Sr1 -0.00028 0.00256 0.00090
Sr2 0.00024 0.00236 0.00054
Sr3 0.00073 -0.00258 -0.00045
Sr4 -0.00073 -0.00213 -0.00053
Nb1 0.00255 -0.00137 0.00077
Nb2 -0.00060 -0.00094 -0.00011
Nb3 0.00007 0.04806 0.00068
Nb4 0.00361 0.01196 -0.00386
Nb5 0.00017 0.00756 -0.00060
Nb6 -0.00272 0.00071 0.00121
Nb7 0.00056 0.00318 -0.00206
Nb8 0.00003 0.01966 0.00067
Nb9 -0.00014 0.00459 -0.00106
Nb10 0.00096 0.00078 0.00080
Nb11 -0.00023 -0.00215 0.00084
Nb12 0.00041 0.00197 -0.00105
Nb13 -0.00076 -0.14823 0.00047
Nb14 -0.00304 0.01317 0.00694
Nb15 0.00088 -0.00418 -0.00040
Nb16 0.00007 0.00059 0.00032
Nb17 -0.00046 -0.00223 -0.00296
Nb18 0.00044 -0.01900 0.00005
Nb19 -0.00082 -0.00993 -0.00121
Nb20 -0.00103 -0.00061 0.00010
Pt1 -0.00104 0.00024 -0.00090
Pt2 0.01483 0.01629 0.02063
Pt3 0.00045 -0.00339 -0.00163
Pt4 0.00111 0.00029 -0.00052
Pt5 -0.01734 0.02006 0.01531
Pt6 -0.01147 0.00468 -0.01346
Pt7 -0.00072 0.00059 -0.00006
Pt8 -0.01570 0.01406 -0.01777
Pt9 -0.00081 0.00287 -0.00233
Pt10 0.00073 -0.00139 -0.00108
Pt11 0.01803 0.02006 -0.01628
Pt12 0.01203 0.00186 0.01808

Nb13 moved by 0.00000 -0.01500 0.00000
Sr1 -0.00033 -0.00284 0.00105
Sr2 0.00027 -0.00268 0.00063
Sr3 0.00077 0.00328 -0.00046
Sr4 -0.00075 0.00220 -0.00075
Nb1 0.00251 0.00105 0.00108
Nb2 -0.00048 -0.00093 0.00024
Nb3 0.00004 -0.04794 0.00059
Nb4 -0.00287 -0.01341 0.00654
Nb5 0.00016 -0.00786 -0.00075
Nb6 -0.00268 -0.00129 0.00108
Nb7 0.00090 0.00268 -0.00217
Nb8 -0.00010 -0.01922 0.00082
Nb9 -0.00020 -0.00441 -0.00108
Nb10 -0.00107 0.00055 -0.00011
Nb11 -0.00025 0.00219 0.00043
Nb12 0.00026 0.00073 -0.00148
Nb13 -0.00087 0.14772 -0.00014
Nb14 0.00346 -0.01213 -0.00343
Nb15 0.00090 0.00434 -0.00041
Nb16 -0.00015 -0.00024 0.00043
Nb17 -0.00063 -0.00359 -0.00246
Nb18 0.00048 0.01875 0.00014
Nb19 -0.00083 0.00990 -0.00113
Nb20 0.00107 -0.00080 0.00091
Pt1 -0.00138 -0.00024 0.00011
Pt2 -0.01519 -0.01363 -0.01773
Pt3 -0.00072 -0.00288 -0.00340
Pt4 0.00144 0.00067 -0.00129
Pt5 0.01800 -0.02037 -0.01569
Pt6 0.01194 -0.00164 0.01837
Pt7 -0.00040 0.00031 -0.00100
Pt8 0.01451 -0.01631 0.02064
Pt9 0.00037 0.00351 -0.00056
Pt10 0.00049 -0.00049 -0.00040
Pt11 -0.01747 -0.02057 0.01487
Pt12 -0.01119 -0.00442 -0.01347

Nb13 moved by 0.00153 0.00159 0.01484
Sr1 -0.00007 0.00010 0.00511
Sr2 0.00057 0.00013 0.00318
Sr3 0.00040 0.00012 0.00119
Sr4 -0.00107 -0.00016 0.01648
Nb1 0.00377 -0.00030 -0.00092
Nb2 -0.00126 0.00001 0.00073
Nb3 -0.00394 0.00507 -0.00531
Nb4 -0.00574 -0.00345 0.01207
Nb5 0.00538 0.00069 0.00629
Nb6 -0.00469 -0.00018 0.00066
Nb7 0.00030 0.00323 -0.00144
Nb8 -0.00441 0.00227 -0.01906
Nb9 0.00865 0.00056 -0.00304
Nb10 0.00096 0.00141 0.00129
Nb11 -0.00037 -0.00026 -0.00262
Nb12 -0.00037 0.00051 -0.00060
Nb13 -0.03475 -0.01553 -0.13228
Nb14 -0.00670 0.00600 0.01369
Nb15 -0.00796 -0.00034 0.02399
Nb16 -0.00085 0.00015 -0.00077
Nb17 -0.00109 -0.00305 -0.00169
Nb18 0.01566 -0.00214 -0.00958
Nb19 -0.00081 -0.00105 0.00909
Nb20 0.00076 -0.00145 0.00133
Pt1 -0.00046 -0.00013 -0.00049
Pt2 0.00993 0.01768 0.01609
Pt3 0.00057 -0.00409 -0.00072
Pt4 0.00091 0.00026 -0.00138
Pt5 -0.01234 0.01440 0.01436
Pt6 0.01892 -0.00845 0.01493
Pt7 -0.00048 0.00061 -0.00100
Pt8 0.00658 -0.01457 0.01224
Pt9 0.00035 0.00405 0.00019
Pt10 0.00077 -0.00079 -0.00101
Pt11 -0.00884 -0.01070 0.01061
Pt12 0.02171 0.00939 0.01839

Nb13 moved by -0.00153 -0.00159 -0.01484
Sr1 -0.00054 -0.00037 -0.00320
Sr2 -0.00008 -0.00045 -0.00193
Sr3 0.00109 0.00058 -0.00198
Sr4 -0.00039 0.00024 -0.01842
Nb1 0.00131 -0.00002 0.00278
Nb2 0.00020 -0.00189 -0.00059
Nb3 0.00407 -0.00493 0.00613
Nb4 0.00652 0.00219 -0.00931
Nb5 -0.00527 -0.00098 -0.00753
Nb6 -0.00077 -0.00040 0.00161
Nb7 0.00116 0.00260 -0.00280
Nb8 0.00439 -0.00183 0.02036
Nb9 -0.00891 -0.00037 0.00100
Nb10 -0.00101 -0.00012 -0.00059
Nb11 -0.00014 0.00031 0.00377
Nb12 0.00106 0.00220 -0.00193
Nb13 0.03226 0.01520 0.12918
Nb14 0.00705 -0.00502 -0.00996
Nb15 0.00960 0.00048 -0.02371
Nb16 0.00079 0.00021 0.00142
Nb17 0.00001 -0.00274 -0.00374
Nb18 -0.01461 0.00192 0.00973
Nb19 -0.00085 0.00097 -0.01113
Nb20 -0.00067 0.00006 -0.00032
Pt1 -0.00197 0.00013 -0.00032
Pt2 -0.00962 -0.01514 -0.01257
Pt3 -0.00089 -0.00224 -0.00430
Pt4 0.00164 0.00068 -0.00043
Pt5 0.01246 -0.01451 -0.01388
Pt6 -0.01820 0.01090 -0.01031
Pt7 -0.00064 0.00028 -0.00007
Pt8 -0.00685 0.01219 -0.00850
Pt9 -0.00084 0.00240 -0.00308
Pt10 0.00042 -0.00109 -0.00049
Pt11 0.00856 0.00977 -0.01100
Pt12 -0.02035 -0.01123 -0.01389

Nb14 moved by 0.01500 0.00000 0.00000
Sr1 -0.00050 -0.00003 0.00157
Sr2 0.00000 -0.00031 -0.00002
Sr3 0.00052 0.00019 -0.00018
Sr4 -0.00114 0.00016 -0.00088
Nb1 0.00288 0.00055 0.00177
Nb2 -0.00157 -0.00099 0.00006
Nb3 0.01760 0.00434 -0.01167
Nb4 -0.00980 -0.00034 0.00110
Nb5 0.01976 0.01107 0.01236
Nb6 -0.00237 -0.00102 0.00041
Nb7 0.00131 0.00292 -0.00199
Nb8 0.01671 -0.00348 0.01201
Nb9 0.01864 -0.01064 -0.01353
Nb10 -0.00670 0.00058 0.00011
Nb11 0.00097 -0.00125 0.00195
Nb12 -0.00158 0.00137 -0.00126
Nb13 0.01398 -0.00372 -0.00870
Nb14 -0.17411 0.00043 0.00152
Nb15 0.01967 -0.01131 0.01148
Nb16 0.00113 0.00156 -0.00091
Nb17 -0.00107 -0.00296 -0.00276
Nb18 0.01430 0.00284 0.00775
Nb19 0.01733 0.01095 -0.01241
Nb20 0.00437 -0.00071 0.00048
Pt1 -0.00078 0.00045 -0.00055
Pt2 -0.00137 0.00159 0.00195
Pt3 0.00237 -0.00327 -0.00255
Pt4 0.00183 0.00005 -0.00082
Pt5 0.00585 0.00015 0.00048
Pt6 0.00024 0.00159 0.00223
Pt7 -0.00007 0.00037 -0.00045
Pt8 -0.00363 -0.00143 0.00210
Pt9 0.00217 0.00320 -0.00159
Pt10 0.00137 -0.00079 -0.00088
Pt11 0.00158 -0.00061 -0.00033
Pt12 0.04012 -0.00148 0.00213

Nb14 moved by -0.01500 0.00000 0.00000
Sr1 -0.00010 -0.00023 0.00033
Sr2 0.00049 0.00000 0.00126
Sr3 0.00096 0.00050 -0.00063
Sr4 -0.00030 -0.00010 -0.00049
Nb1 0.00223 -0.00086 0.00029
Nb2 0.00051 -0.00094 0.00003
Nb3 -0.01662 -0.00369 0.01183
Nb4 0.01087 -0.00035 0.00121
Nb5 -0.01874 -0.01089 -0.01340
Nb6 -0.00307 0.00045 0.00201
Nb7 0.00015 0.00294 -0.00221
Nb8 -0.01760 0.00444 -0.01124
Nb9 -0.01977 0.01131 0.01194
Nb10 0.00663 0.00076 0.00001
Nb11 -0.00144 0.00132 -0.00059
Nb12 0.00227 0.00131 -0.00131
Nb13 -0.01448 0.00277 0.00743
Nb14 0.17484 0.00038 0.00117
Nb15 -0.01731 0.01101 -0.01170
Nb16 -0.00126 -0.00119 0.00171
Nb17 -0.00002 -0.00288 -0.00270
Nb18 -0.01422 -0.00353 -0.00814
Nb19 -0.01970 -0.01144 0.01080
Nb20 -0.00431 -0.00071 0.00058
Pt1 -0.00165 -0.00045 -0.00025
Pt2 0.00206 0.00161 0.00192
Pt3 -0.00267 -0.00323 -0.00250
Pt4 0.00074 0.00090 -0.00101
Pt5 -0.00619 0.00013 0.00046
Pt6 -0.00022 0.00155 0.00208
Pt7 -0.00105 0.00053 -0.00066
Pt8 0.00351 -0.00149 0.00205
Pt9 -0.00264 0.00319 -0.00157
Pt10 -0.00016 -0.00107 -0.00063
Pt11 -0.00202 -0.00054 -0.00022
Pt12 -0.03973 -0.00150 0.00214

Nb14 moved by 0.00000 0.01500 0.00000
Sr1 -0.00012 -0.00038 0.00061
Sr2 0.00005 -0.00055 0.00030
Sr3 0.00040 -0.00016 -0.00012
Sr4 -0.00039 -0.00031 -0.00024
Nb1 0.00280 0.00123 0.00258
Nb2 -0.00057 -0.00163 0.00001
Nb3 0.00397 0.01280 -0.00879
Nb4 0.00058 0.06327 0.00172
Nb5 0.00505 0.01906 0.01125
Nb6 -0.00303 0.00112 0.00278
Nb7 0.00072 0.00102 -0.00245
Nb8 -0.00395 0.01293 -0.00851
Nb9 -0.00512 0.01939 0.01095
Nb10 -0.00008 -0.00216 0.00021
Nb11 -0.00019 0.00168 -0.00173
Nb12 0.00034 -0.00148 -0.00074
Nb13 -0.00615 0.01201 0.00422
Nb14 0.00039 -0.18183 0.00461
Nb15 -0.01194 0.01810 -0.00891
Nb16 -0.00006 0.00181 -0.00190
Nb17 -0.00053 -0.00326 -0.00296
Nb18 0.00598 0.01212 0.00463
Nb19 0.01197 0.01801 -0.00965
Nb20 0.00002 -0.00815 0.00191
Pt1 -0.00090 0.00035 -0.00024
Pt2 0.00028 0.00212 0.00196
Pt3 -0.00011 -0.00234 -0.00298
Pt4 0.00100 0.00076 -0.00071
Pt5 -0.00017 0.00466 0.00108
Pt6 0.00006 0.00273 0.00229
Pt7 -0.00072 0.00077 -0.00065
Pt8 -0.00002 -0.00725 0.00090
Pt9 -0.00026 0.00555 0.00009
Pt10 0.00076 -0.00054 -0.00078
Pt11 -0.00025 -0.00028 -0.00108
Pt12 0.00017 -0.00119 0.00033

Nb14 moved by 0.00000 -0.01500 0.00000
Sr1 -0.00049 0.00010 0.00130
Sr2 0.00045 0.00023 0.00095
Sr3 0.00106 0.00085 -0.00070
Sr4 -0.00105 0.00037 -0.00114
Nb1 0.00228 -0.00152 -0.00064
Nb2 -0.00050 -0.00024 0.00009
Nb3 -0.00344 -0.01210 0.00926
Nb4 0.00048 -0.06406 0.00073
Nb5 -0.00435 -0.01864 -0.01239
Nb6 -0.00238 -0.00168 -0.00046
Nb7 0.00074 0.00480 -0.00171
Nb8 0.00349 -0.01191 0.00960
Nb9 0.00431 -0.01847 -0.01263
Nb10 0.00001 0.00352 0.00010
Nb11 -0.00041 -0.00158 0.00296
Nb12 0.00035 0.00409 -0.00173
Nb13 0.00540 -0.01328 -0.00539
Nb14 0.00035 0.18272 -0.00184
Nb15 0.01397 -0.01865 0.00854
Nb16 0.00007 -0.00140 0.00259
Nb17 -0.00057 -0.00256 -0.00238
Nb18 -0.00565 -0.01314 -0.00493
Nb19 -0.01401 -0.01875 0.00788
Nb20 0.00005 0.00663 -0.00075
Pt1 -0.00149 -0.00037 -0.00055
Pt2 0.00042 0.00114 0.00160
Pt3 -0.00018 -0.00405 -0.00200
Pt4 0.00152 0.00017 -0.00112
Pt5 -0.00017 -0.00427 -0.00034
Pt6 -0.00003 0.00040 0.00205
Pt7 -0.00041 0.00015 -0.00044
Pt8 -0.00010 0.00444 0.00310
Pt9 -0.00022 0.00113 -0.00328
Pt10 0.00046 -0.00131 -0.00071
Pt11 -0.00019 -0.00080 0.00066
Pt12 0.00022 -0.00199 0.00370

Nb14 moved by 0.00153 0.00159 0.01484
Sr1 0.00049 -0.00056 0.00093
Sr2 -0.00059 -0.00079 0.00046
Sr3 0.00158 0.00095 -0.00062
Sr4 -0.00162 0.00070 -0.00085
Nb1 0.00053 -0.00091 0.00183
Nb2 -0.00059 -0.00075 -0.00012
Nb3 -0.00445 -0.00505 0.01310
Nb4 -0.00050 0.00579 -0.00582
Nb5 0.01345 0.01287 0.02277
Nb6 -0.00068 -0.00120 0.00193
Nb7 0.00074 0.00255 -0.00375
Nb8 0.00791 -0.00567 0.01569
Nb9 -0.00951 0.01081 0.01990
Nb10 -0.00070 -0.00091 -0.00324
Nb11 -0.00087 0.00160 0.00313
Nb12 0.00019 0.00155 -0.00228
Nb13 -0.00605 0.00561 0.01095
Nb14 -0.01724 -0.01626 -0.20055
Nb15 0.01526 -0.01035 0.01805
Nb16 0.00086 0.00201 0.00251
Nb17 -0.00061 -0.00346 -0.00445
Nb18 0.00874 0.00641 0.01295
Nb19 -0.01147 -0.00805 0.01499
Nb20 0.00047 0.00016 0.00476
Pt1 -0.00125 0.00072 -0.00050
Pt2 0.00009 0.00115 0.00171
Pt3 0.00008 0.00013 -0.00347
Pt4 0.00144 0.00106 -0.00093
Pt5 0.00042 0.00312 0.00584
Pt6 0.00008 0.00246 0.00066
Pt7 -0.00021 -0.00013 -0.00016
Pt8 -0.00051 -0.00596 0.04435
Pt9 -0.00003 0.00309 0.02339
Pt10 0.00034 -0.00144 -0.00006
Pt11 -0.00004 -0.00115 0.00041
Pt12 0.00424 -0.00009 0.00646

Nb14 moved by -0.00153 -0.00159 -0.01484
Sr1 -0.00114 0.00029 0.00096
Sr2 0.00113 0.00050 0.00077
Sr3 -0.00014 -0.00027 -0.00021
Sr4 0.00020 -0.00066 -0.00054
Nb1 0.00458 0.00050 0.00005
Nb2 -0.00048 -0.00112 0.00025
Nb3 0.00514 0.00565 -0.01283
Nb4 0.00157 -0.00658 0.00823
Nb5 -0.01255 -0.01278 -0.02365
Nb6 -0.00475 0.00053 0.00032
Nb7 0.00073 0.00333 -0.00045
Nb8 -0.00861 0.00661 -0.01484
Nb9 0.00864 -0.01033 -0.02145
Nb10 0.00064 0.00233 0.00351
Nb11 0.00040 -0.00140 -0.00193
Nb12 0.00050 0.00113 -0.00019
Nb13 0.00546 -0.00666 -0.01233
Nb14 0.01791 0.01596 0.20477
Nb15 -0.01308 0.01009 -0.01823
Nb16 -0.00097 -0.00150 -0.00185
Nb17 -0.00049 -0.00235 -0.00094
Nb18 -0.00864 -0.00725 -0.01353
Nb19 0.00935 0.00766 -0.01666
Nb20 -0.00036 -0.00170 -0.00362
Pt1 -0.00116 -0.00071 -0.00028
Pt2 0.00061 0.00206 0.00201
Pt3 -0.00040 -0.00637 -0.00154
Pt4 0.00110 -0.00010 -0.00090
Pt5 -0.00080 -0.00280 -0.00537
Pt6 -0.00007 0.00107 0.00349
Pt7 -0.00090 0.00101 -0.00093
Pt8 0.00044 0.00338 -0.04271
Pt9 -0.00043 0.00359 -0.02475
Pt10 0.00086 -0.00044 -0.00142
Pt11 -0.00044 0.00001 -0.00099
Pt12 -0.00387 -0.00269 -0.00221

Nb15 moved by 0.01500 0.00000 0.00000
Sr1 0.00007 -0.00022 0.00107
Sr2 0.00002 -0.00017 0.00050
Sr3 0.00109 0.00044 -0.00011
Sr4 -0.00078 0.00005 -0.00083
Nb1 -0.00317 -0.00017 0.00652
Nb2 -0.00014 0.00054 0.00133
Nb3 -0.00717 0.00006 0.00641
Nb4 0.01882 0.01220 0.01471
Nb5 -0.00577 -0.00015 0.00765
Nb6 0.00038 -0.00025 -0.00848
Nb7 0.00010 0.00282 -0.00201
Nb8 -0.00236 0.00026 -0.01318
Nb9 0.01657 0.00009 -0.01167
Nb10 0.01395 -0.00490 0.00579
Nb11 -0.00831 -0.00002 0.00199
Nb12 0.00078 -0.00023 0.00002
Nb13 -0.00760 -0.00026 -0.00843
Nb14 0.01863 -0.01243 0.01510
Nb15 -0.16354 0.00007 0.00816
Nb16 0.00729 0.00021 0.00995
Nb17 -0.00121 -0.00275 -0.00267
Nb18 0.01125 -0.00021 0.00112
Nb19 0.04972 -0.00001 0.00787
Nb20 0.01407 0.00489 0.00597
Pt1 -0.00129 -0.00011 -0.00068
Pt2 -0.00048 0.00106 0.00121
Pt3 0.00396 0.01137 -0.00726
Pt4 0.00132 0.00052 -0.00132
Pt5 0.00078 -0.00021 -0.00032
Pt6 0.01946 -0.00955 -0.01528
Pt7 -0.00041 0.00049 -0.00128
Pt8 -0.00097 -0.00085 0.00107
Pt9 0.00387 -0.01122 -0.00619
Pt10 0.00074 -0.00098 -0.00041
Pt11 0.00075 -0.00016 -0.00092
Pt12 0.01960 0.00980 -0.01538

Nb15 moved by -0.01500 0.00000 0.00000
Sr1 -0.00069 -0.00005 0.00083
Sr2 0.00048 -0.00014 0.00072
Sr3 0.00037 0.00025 -0.00073
Sr4 -0.00066 0.00001 -0.00057
Nb1 0.00831 -0.00015 -0.00456
Nb2 -0.00090 -0.00241 -0.00116
Nb3 0.00736 0.00006 -0.00579
Nb4 -0.01823 -0.01367 -0.01298
Nb5 0.00615 -0.00015 -0.00924
Nb6 -0.00595 -0.00033 0.01053
Nb7 0.00132 0.00301 -0.00220
Nb8 0.00252 0.00019 0.01466
Nb9 -0.01685 0.00010 0.00945
Nb10 -0.01352 0.00580 -0.00461
Nb11 0.00775 0.00006 -0.00120
Nb12 -0.00007 0.00294 -0.00252
Nb13 0.00659 -0.00024 0.00786
Nb14 -0.01836 0.01348 -0.01254
Nb15 0.16455 0.00009 -0.00715
Nb16 -0.00719 0.00014 -0.00900
Nb17 0.00008 -0.00304 -0.00274
Nb18 -0.01076 -0.00005 -0.00124
Nb19 -0.05177 -0.00002 -0.00978
Nb20 -0.01351 -0.00587 -0.00448
Pt1 -0.00112 0.00011 -0.00010
Pt2 0.00118 0.00222 0.00253
Pt3 -0.00450 -0.01798 0.00253
Pt4 0.00124 0.00043 -0.00054
Pt5 -0.00110 0.00055 0.00088
Pt6 -0.01889 0.01193 0.01880
Pt7 -0.00070 0.00040 0.00016
Pt8 0.00086 -0.00202 0.00265
Pt9 -0.00460 0.01793 0.00358
Pt10 0.00047 -0.00089 -0.00107
Pt11 -0.00119 -0.00100 0.00045
Pt12 -0.01867 -0.01169 0.01861

Nb15 moved by 0.00000 0.01500 0.00000
Sr1 -0.00027 0.00029 0.00086
Sr2 0.00025 0.00045 0.00064
Sr3 0.00078 0.00038 -0.00036
Sr4 -0.00070 0.00012 -0.00074
Nb1 0.00254 0.00404 0.00087
Nb2 0.00010 0.00111 0.00159
Nb3 0.00004 0.00873 0.00041
Nb4 0.01142 0.01754 0.01201
Nb5 0.00020 0.04044 -0.00083
Nb6 -0.00277 0.00290 0.00110
Nb7 0.00218 0.00179 -0.00410
Nb8 -0.00010 0.00322 0.00070
Nb9 -0.00016 0.00783 -0.00110
Nb10 -0.01095 0.01713 -0.00766
Nb11 -0.00029 -0.00465 0.00049
Nb12 -0.00027 0.00339 -0.00273
Nb13 -0.00043 -0.00451 -0.00033
Nb14 -0.01105 0.01893 -0.00979
Nb15 0.00078 -0.13930 -0.00019
Nb16 -0.00017 -0.00620 0.00033
Nb17 -0.00197 -0.00420 -0.00070
Nb18 0.00028 -0.01006 0.00011
Nb19 -0.00074 -0.00672 -0.00110
Nb20 0.01142 0.01645 0.00895
Pt1 -0.00118 0.00005 -0.00022
Pt2 0.00048 0.00078 0.00099
Pt3 0.00790 0.00594 -0.01230
Pt4 0.00123 0.00039 -0.00094
Pt5 0.00014 0.00103 0.00084
Pt6 -0.01582 0.00727 0.01546
Pt7 -0.00057 0.00140 -0.00070
Pt8 -0.00008 -0.00228 0.00271
Pt9 -0.00876 0.01226 0.00893
Pt10 0.00061 -0.00055 -0.00076
Pt11 -0.00060 0.00024 -0.00082
Pt12 0.01654 0.00438 -0.01165

Nb15 moved by 0.00000 -0.01500 0.00000
Sr1 -0.00034 -0.00057 0.00102
Sr2 0.00025 -0.00076 0.00059
Sr3 0.00070 0.00032 -0.00046
Sr4 -0.00074 -0.00006 -0.00065
Nb1 0.00260 -0.00436 0.00098
Nb2 -0.00107 -0.00291 -0.00143
Nb3 0.00005 -0.00861 0.00053
Nb4 -0.01086 -0.01906 -0.01013
Nb5 0.00018 -0.04074 -0.00082
Nb6 -0.00279 -0.00348 0.00114
Nb7 -0.00071 0.00405 -0.00013
Nb8 -0.00004 -0.00277 0.00068
Nb9 -0.00013 -0.00764 -0.00101
Nb10 0.01121 -0.01637 0.00872
Nb11 -0.00015 0.00470 0.00066
Nb12 0.00105 -0.00074 0.00021
Nb13 -0.00048 0.00401 -0.00040
Nb14 0.01128 -0.01783 0.01251
Nb15 0.00079 0.13945 -0.00043
Nb16 -0.00008 0.00654 0.00034
Nb17 0.00089 -0.00160 -0.00473
Nb18 0.00028 0.00980 0.00012
Nb19 -0.00067 0.00669 -0.00119
Nb20 -0.01101 -0.01729 -0.00757
Pt1 -0.00122 -0.00005 -0.00057
Pt2 0.00026 0.00250 0.00269
Pt3 -0.00874 -0.01224 0.00788
Pt4 0.00130 0.00055 -0.00092
Pt5 -0.00050 -0.00067 -0.00034
Pt6 0.01638 -0.00420 -0.01151
Pt7 -0.00054 -0.00050 -0.00038
Pt8 0.00001 -0.00059 0.00097
Pt9 0.00774 -0.00586 -0.01122
Pt10 0.00059 -0.00133 -0.00074
Pt11 0.00014 -0.00142 0.00030
Pt12 -0.01562 -0.00696 0.01531

Nb15 moved by 0.00153 0.00159 0.01484
Sr1 0.00013 -0.00019 0.00097
Sr2 0.00018 -0.00014 0.00052
Sr3 0.00113 0.00046 -0.00032
Sr4 -0.00076 0.00005 -0.00111
Nb1 -0.00226 0.00023 0.00678
Nb2 -0.00320 -0.00229 0.00276
Nb3 -0.00683 0.00098 0.00883
Nb4 0.01469 0.01112 0.02112
Nb5 0.00664 0.00410 -0.00370
Nb6 -0.01348 0.00016 0.00126
Nb7 0.00209 0.00171 0.00129
Nb8 -0.00513 0.00057 -0.00443
Nb9 0.01166 0.00089 -0.01308
Nb10 0.01094 -0.00784 0.01172
Nb11 0.00698 -0.00061 0.03411
Nb12 -0.00250 0.00310 0.00113
Nb13 0.00367 -0.00067 0.02178
Nb14 0.01225 -0.00750 0.01930
Nb15 -0.00868 -0.01454 -0.16198
Nb16 0.00725 -0.00050 0.00701
Nb17 0.00048 -0.00198 0.00117
Nb18 0.00217 -0.00118 0.01028
Nb19 -0.00440 -0.00075 -0.00689
Nb20 0.01352 0.01148 0.01367
Pt1 -0.00097 -0.00012 -0.00143
Pt2 -0.00100 0.00057 0.00212
Pt3 -0.00308 -0.01627 -0.00080
Pt4 0.00076 0.00040 -0.00168
Pt5 -0.00007 0.00126 0.00063
Pt6 -0.01942 0.01317 0.01525
Pt7 -0.00153 0.00074 -0.00290
Pt8 -0.00131 -0.00050 0.00233
Pt9 -0.00488 0.01827 0.00254
Pt10 0.00124 -0.00085 -0.00078
Pt11 -0.00027 -0.00147 0.00020
Pt12 -0.01601 -0.01185 0.01232

Nb15 moved by -0.00153 -0.00159 -0.01484
Sr1 -0.00072 -0.00008 0.00093
Sr2 0.00031 -0.00017 0.00071
Sr3 0.00035 0.00023 -0.00051
Sr4 -0.00067 0.00001 -0.00026
Nb1 0.00745 -0.00053 -0.00474
Nb2 0.00201 0.00038 -0.00254
Nb3 0.00705 -0.00090 -0.00819
Nb4 -0.01435 -0.01272 -0.01972
Nb5 -0.00629 -0.00440 0.00202
Nb6 0.00790 -0.00070 0.00085
Nb7 -0.00060 0.00405 -0.00544
Nb8 0.00512 -0.00015 0.00603
Nb9 -0.01202 -0.00070 0.01101
Nb10 -0.01056 0.00873 -0.01063
Nb11 -0.00743 0.00059 -0.03185
Nb12 0.00306 -0.00035 -0.00358
Nb13 -0.00475 0.00022 -0.02325
Nb14 -0.01208 0.00851 -0.01693
Nb15 0.00955 0.01475 0.16232
Nb16 -0.00707 0.00082 -0.00608
Nb17 -0.00154 -0.00374 -0.00650
Nb18 -0.00174 0.00098 -0.01034
Nb19 0.00282 0.00069 0.00450
Nb20 -0.01291 -0.01236 -0.01221
Pt1 -0.00141 0.00012 0.00064
Pt2 0.00166 0.00269 0.00156
Pt3 0.00252 0.00977 -0.00417
Pt4 0.00177 0.00054 -0.00022
Pt5 -0.00026 -0.00095 -0.00016
Pt6 0.02040 -0.01052 -0.01119
Pt7 0.00036 0.00016 0.00173
Pt8 0.00117 -0.00235 0.00132
Pt9 0.00404 -0.01157 -0.00527
Pt10 -0.00002 -0.00102 -0.00069
Pt11 -0.00017 0.00034 -0.00073
Pt12 0.01706 0.00960 -0.00842

Nb16 moved by 0.01500 0.00000 0.00000
Sr1 -0.00029 -0.00003 0.00140
Sr2 0.00045 0.00018 0.00025
Sr3 0.00074 0.00027 -0.00001
Sr4 -0.00048 -0.00028 -0.00103
Nb1 0.01034 -0.00010 -0.00602
Nb2 0.01181 -0.00625 0.01040
Nb3 0.00035 0.00002 -0.00152
Nb4 0.00172 -0.00045 0.00185
Nb5 -0.00001 -0.00021 -0.01123
Nb6 -0.00926 -0.00043 0.00838
Nb7 0.01434 0.00832 -0.00918
Nb8 -0.00055 0.00028 -0.00030
Nb9 -0.00682 0.00007 0.00315
Nb10 0.02234 0.00734 0.00863
Nb11 0.04904 0.00012 0.00820
Nb12 0.01313 0.00690 0.00932
Nb13 -0.00059 -0.00014 -0.00113
Nb14 0.00159 0.00016 0.00233
Nb15 0.00808 0.00003 0.00609
Nb16 -0.15694 0.00003 -0.00791
Nb17 0.01337 -0.00843 -0.01004
Nb18 -0.00153 -0.00013 0.00011
Nb19 -0.00905 0.00006 -0.00884
Nb20 0.02216 -0.00724 0.00859
Pt1 0.00267 -0.00004 -0.00203
Pt2 0.00048 0.00164 0.00223
Pt3 0.00723 -0.01517 -0.00855
Pt4 -0.00272 0.00051 0.00060
Pt5 -0.00007 0.00021 0.00090
Pt6 0.00002 0.00285 0.00290
Pt7 0.00210 0.00049 0.00043
Pt8 0.00014 -0.00154 0.00207
Pt9 0.00698 0.01524 -0.00750
Pt10 -0.00085 -0.00100 -0.00519
Pt11 -0.00009 -0.00066 0.00002
Pt12 0.00018 -0.00260 0.00264

Nb16 moved by -0.01500 0.00000 0.00000
Sr1 -0.00032 -0.00025 0.00047
Sr2 0.00005 -0.00049 0.00095
Sr3 0.00072 0.00044 -0.00083
Sr4 -0.00096 0.00035 -0.00039
Nb1 -0.00531 -0.00022 0.00784
Nb2 -0.01238 0.00413 -0.00970
Nb3 -0.00020 0.00011 0.00235
Nb4 -0.00061 -0.00041 0.00036
Nb5 0.00042 -0.00010 0.01015
Nb6 0.00371 -0.00014 -0.00615
Nb7 -0.01309 -0.00289 0.00543
Nb8 0.00045 0.00016 0.00178
Nb9 0.00643 0.00011 -0.00500
Nb10 -0.02307 -0.00662 -0.00858
Nb11 -0.04945 -0.00008 -0.00707
Nb12 -0.01194 -0.00393 -0.01129
Nb13 -0.00047 -0.00036 0.00055
Nb14 -0.00080 0.00028 0.00071
Nb15 -0.00639 0.00013 -0.00690
Nb16 0.15672 0.00032 0.00835
Nb17 -0.01466 0.00305 0.00511
Nb18 0.00213 -0.00013 0.00009
Nb19 0.00694 -0.00010 0.00715
Nb20 -0.02276 0.00644 -0.00822
Pt1 -0.00507 0.00004 0.00122
Pt2 0.00024 0.00164 0.00143
Pt3 -0.00694 0.00839 0.00305
Pt4 0.00520 0.00043 -0.00243
Pt5 -0.00027 0.00009 -0.00040
Pt6 0.00009 0.00043 0.00141
Pt7 -0.00324 0.00041 -0.00146
Pt8 -0.00025 -0.00133 0.00156
Pt9 -0.00687 -0.00836 0.00413
Pt10 0.00204 -0.00087 0.00348
Pt11 -0.00036 -0.00046 -0.00053
Pt12 0.00030 -0.00019 0.00138

Nb16 moved by 0.00000 0.01500 0.00000
Sr1 -0.00025 -0.00038 0.00045
Sr2 0.00025 -0.00031 0.00015
Sr3 0.00068 0.00016 0.00004
Sr4 -0.00072 -0.00021 -0.00025
Nb1 0.00258 0.00666 0.00092
Nb2 -0.00605 0.01273 -0.01427
Nb3 0.00006 0.00109 0.00048
Nb4 -0.00085 0.00128 -0.00040
Nb5 0.00028 0.00094 -0.00062
Nb6 -0.00281 0.04973 0.00121
Nb7 0.00514 0.01669 -0.00875
Nb8 -0.00013 0.00012 0.00073
Nb9 -0.00031 0.00514 -0.00100
Nb10 0.01465 0.02484 0.01125
Nb11 -0.00025 -0.01524 0.00056
Nb12 0.00631 0.01567 0.01398
Nb13 -0.00048 0.00016 -0.00040
Nb14 0.00171 0.00182 0.00298
Nb15 0.00097 -0.00629 -0.00036
Nb16 0.00001 -0.16713 -0.00046
Nb17 -0.00537 0.01154 0.00451
Nb18 0.00034 -0.00231 0.00006
Nb19 -0.00088 -0.00463 -0.00113
Nb20 -0.01508 0.02404 -0.01058
Pt1 -0.00127 0.00299 -0.00033
Pt2 0.00004 0.00157 0.00245
Pt3 -0.00433 0.00900 0.00413
Pt4 0.00125 -0.00052 -0.00085
Pt5 -0.00034 0.00027 0.00000
Pt6 0.00027 0.00209 0.00216
Pt7 -0.00053 -0.00155 -0.00062
Pt8 0.00021 -0.00157 0.00119
Pt9 0.00432 0.01550 -0.00860
Pt10 0.00067 -0.00235 -0.00079
Pt11 -0.00002 -0.00054 0.00008
Pt12 -0.00008 -0.00097 0.00209

Nb16 moved by 0.00000 -0.01500 0.00000
Sr1 -0.00035 0.00009 0.00141
Sr2 0.00026 0.00001 0.00107
Sr3 0.00079 0.00054 -0.00089
Sr4 -0.00071 0.00026 -0.00115
Nb1 0.00251 -0.00698 0.00088
Nb2 0.00536 -0.01506 0.01513
Nb3 0.00012 -0.00097 0.00028
Nb4 0.00184 -0.00212 0.00263
Nb5 0.00021 -0.00124 -0.00064
Nb6 -0.00285 -0.05031 0.00098
Nb7 -0.00398 -0.01131 0.00501
Nb8 0.00005 0.00033 0.00074
Nb9 -0.00019 -0.00495 -0.00095
Nb10 -0.01524 -0.02426 -0.01092
Nb11 -0.00032 0.01528 0.00059
Nb12 -0.00524 -0.01250 -0.01578
Nb13 -0.00054 -0.00066 -0.00024
Nb14 -0.00104 -0.00139 0.00007
Nb15 0.00091 0.00645 -0.00039
Nb16 0.00030 0.16749 0.00074
Nb17 0.00397 -0.01689 -0.00944
Nb18 0.00025 0.00206 0.00016
Nb19 -0.00097 0.00459 -0.00089
Nb20 0.01464 -0.02470 0.01123
Pt1 -0.00123 -0.00299 -0.00053
Pt2 0.00064 0.00171 0.00124
Pt3 0.00453 -0.01563 -0.00970
Pt4 0.00128 0.00147 -0.00092
Pt5 0.00000 0.00004 0.00053
Pt6 -0.00023 0.00118 0.00218
Pt7 -0.00067 0.00245 -0.00062
Pt8 -0.00033 -0.00130 0.00248
Pt9 -0.00431 -0.00877 0.00516
Pt10 0.00051 0.00047 -0.00086
Pt11 -0.00043 -0.00060 -0.00056
Pt12 0.00047 -0.00180 0.00197

Nb16 moved by 0.00153 0.00159 0.01484
Sr1 0.00026 -0.00047 0.00141
Sr2 -0.00041 -0.00045 0.00070
Sr3 0.00165 0.00063 0.00017
Sr4 -0.00147 0.00025 -0.00042
Nb1 0.00918 0.00059 -0.00680
Nb2 0.01011 -0.01128 0.01548
Nb3 0.00182 0.00010 -0.00173
Nb4 -0.00076 0.00184 0.00369
Nb5 -0.01243 -0.00001 -0.00595
Nb6 0.00157 0.00479 -0.00672
Nb7 -0.00967 -0.00566 0.00884
Nb8 -0.00038 0.00022 -0.00049
Nb9 -0.00696 0.00068 0.00600
Nb10 0.01799 0.01759 0.02487
Nb11 -0.00316 -0.00158 -0.01029
Nb12 0.01258 0.01507 0.01725
Nb13 0.00066 -0.00025 -0.00159
Nb14 -0.00064 -0.00179 0.00427
Nb15 0.01094 -0.00060 0.00578
Nb16 -0.02395 -0.01820 -0.16191
Nb17 -0.01203 0.00900 0.00963
Nb18 -0.00165 -0.00034 -0.00309
Nb19 -0.00315 -0.00046 0.03037
Nb20 0.01494 -0.01236 0.02276
Pt1 -0.00135 0.00033 0.00277
Pt2 -0.00014 0.00205 0.00228
Pt3 -0.00602 0.01105 0.00739
Pt4 0.00065 0.00035 -0.00255
Pt5 0.00004 -0.00013 0.00039
Pt6 0.00205 0.00398 0.00377
Pt7 0.00025 0.00028 0.00000
Pt8 -0.00038 -0.00175 0.00226
Pt9 -0.00515 -0.00855 0.00710
Pt10 0.00282 -0.00101 0.02141
Pt11 0.00006 -0.00032 -0.00034
Pt12 0.00214 -0.00360 0.00330

Nb16 moved by -0.00153 -0.00159 -0.01484
Sr1 -0.00083 0.00014 0.00047
Sr2 0.00087 0.00009 0.00051
Sr3 -0.00015 0.00012 -0.00100
Sr4 -0.00001 -0.00015 -0.00099
Nb1 -0.00387 -0.00092 0.00884
Nb2 -0.01070 0.00919 -0.01499
Nb3 -0.00169 0.00001 0.00266
Nb4 0.00183 -0.00280 -0.00156
Nb5 0.01273 -0.00033 0.00475
Nb6 -0.00692 -0.00537 0.00888
Nb7 0.01095 0.01148 -0.01268
Nb8 0.00028 0.00023 0.00193
Nb9 0.00656 -0.00052 -0.00809
Nb10 -0.01885 -0.01692 -0.02488
Nb11 0.00230 0.00161 0.01141
Nb12 -0.01129 -0.01201 -0.01926
Nb13 -0.00173 -0.00025 0.00102
Nb14 0.00141 0.00233 -0.00131
Nb15 -0.00928 0.00077 -0.00670
Nb16 0.02405 0.01845 0.16220
Nb17 0.01065 -0.01463 -0.01457
Nb18 0.00225 0.00008 0.00354
Nb19 0.00170 0.00048 -0.03355
Nb20 -0.01556 0.01152 -0.02232
Pt1 -0.00105 -0.00031 -0.00349
Pt2 0.00083 0.00123 0.00137
Pt3 0.00614 -0.01774 -0.01272
Pt4 0.00185 0.00062 0.00080
Pt5 -0.00036 0.00042 0.00007
Pt6 -0.00209 -0.00082 0.00050
Pt7 -0.00136 0.00060 -0.00105
Pt8 0.00027 -0.00111 0.00136
Pt9 0.00501 0.01524 -0.01018
Pt10 -0.00165 -0.00089 -0.02144
Pt11 -0.00049 -0.00079 -0.00017
Pt12 -0.00180 0.00094 0.00067

Nb17 moved by 0.01500 0.00000 0.00000
Sr1 0.00123 -0.00009 0.00089
Sr2 -0.00133 -0.00015 0.00072
Sr3 0.00187 0.00032 -0.00043
Sr4 -0.00219 0.00008 -0.00073
Nb1 0.01988 -0.00802 0.01410
Nb2 0.01417 -0.00086 0.00023
Nb3 0.00118 -0.00056 0.00047
Nb4 0.00113 -0.00055 0.00112
Nb5 -0.00175 0.00239 -0.00019
Nb6 0.01508 0.00782 -0.01233
Nb7 -0.01561 0.00293 -0.00223
Nb8 0.00069 0.00084 0.00082
Nb9 -0.00195 -0.00238 -0.00144
Nb10 -0.00578 0.00071 0.00037
Nb11 0.01371 0.00465 0.01299
Nb12 0.07018 0.00142 -0.00169
Nb13 0.00010 -0.00015 -0.00093
Nb14 -0.00016 0.00022 0.00152
Nb15 0.00025 -0.00134 0.00086
Nb16 0.01413 -0.00467 -0.01225
Nb17 -0.19650 -0.00304 -0.00327
Nb18 0.00072 -0.00024 0.00087
Nb19 -0.00139 0.00149 -0.00231
Nb20 -0.00299 -0.00074 0.00049
Pt1 0.01727 -0.01771 -0.01861
Pt2 0.00042 0.00153 0.00140
Pt3 -0.00195 -0.00312 -0.00261
Pt4 0.02033 0.01942 0.01814
Pt5 -0.00022 0.00030 0.00058
Pt6 -0.00040 0.00161 0.00195
Pt7 0.01864 0.01676 -0.01939
Pt8 -0.00010 -0.00135 0.00136
Pt9 0.00153 0.00312 -0.00145
Pt10 0.02052 -0.01856 0.01899
Pt11 -0.00024 -0.00071 0.00007
Pt12 -0.00045 -0.00136 0.00190

Nb17 moved by -0.01500 0.00000 0.00000
Sr1 -0.00185 -0.00019 0.00076
Sr2 0.00184 -0.00016 0.00047
Sr3 -0.00042 0.00037 -0.00041
Sr4 0.00077 -0.00002 -0.00085
Nb1 -0.01513 0.00806 -0.01268
Nb2 -0.01524 -0.00089 0.00011
Nb3 -0.00099 0.00066 0.00036
Nb4 -0.00007 -0.00032 0.00114
Nb5 0.00204 -0.00266 -0.00114
Nb6 -0.02016 -0.00804 0.01412
Nb7 0.01707 0.00297 -0.00204
Nb8 -0.00079 -0.00041 0.00062
Nb9 0.00155 0.00261 -0.00044
Nb10 0.00571 0.00069 0.00049
Nb11 -0.01453 -0.00498 -0.01213
Nb12 -0.06950 0.00136 -0.00142
Nb13 -0.00109 -0.00032 0.00032
Nb14 0.00089 0.00018 0.00153
Nb15 0.00154 0.00152 -0.00162
Nb16 -0.01389 0.00466 0.01255
Nb17 0.19539 -0.00301 -0.00308
Nb18 -0.00014 0.00003 -0.00061
Nb19 -0.00040 -0.00152 0.00016
Nb20 0.00305 -0.00071 0.00055
Pt1 -0.02022 0.01875 0.01862
Pt2 0.00027 0.00171 0.00226
Pt3 0.00166 -0.00313 -0.00254
Pt4 -0.01725 -0.01742 -0.01917
Pt5 -0.00011 -0.00001 -0.00003
Pt6 0.00043 0.00163 0.00231
Pt7 -0.02033 -0.01694 0.01915
Pt8 -0.00002 -0.00150 0.00227
Pt9 -0.00200 0.00321 -0.00157
Pt10 -0.01874 0.01560 -0.01963
Pt11 -0.00019 -0.00039 -0.00057
Pt12 0.00084 -0.00139 0.00214

Nb17 moved by 0.00000 0.01500 0.00000
Sr1 -0.00033 0.00151 0.00081
Sr2 0.00025 0.00087 0.00046
Sr3 0.00069 -0.00162 -0.00038
Sr4 -0.00066 -0.00083 -0.00066
Nb1 -0.00889 0.01672 -0.01382
Nb2 -0.00055 0.01814 0.00204
Nb3 -0.00013 0.00038 0.00055
Nb4 0.00056 -0.00238 0.00137
Nb5 0.00043 -0.00126 -0.00112
Nb6 0.00852 0.01667 -0.01337
Nb7 0.00078 0.05601 -0.00250
Nb8 0.00018 0.00026 0.00090
Nb9 -0.00050 -0.00107 -0.00130
Nb10 -0.00004 0.00463 0.00012
Nb11 0.00543 0.01397 0.01168
Nb12 0.00034 -0.01802 -0.00092
Nb13 -0.00027 0.00043 -0.00058
Nb14 0.00033 -0.00013 0.00103
Nb15 0.00102 -0.00123 0.00060
Nb16 -0.00563 0.01414 0.01115
Nb17 -0.00056 -0.19042 0.00310
Nb18 0.00009 0.00054 -0.00019
Nb19 -0.00101 -0.00129 -0.00009
Nb20 0.00006 -0.00125 0.00058
Pt1 -0.01936 0.01973 0.02022
Pt2 0.00006 0.00162 0.00153
Pt3 -0.00012 -0.00552 -0.00256
Pt4 0.01951 0.02045 0.01958
Pt5 -0.00006 -0.00016 0.00003
Pt6 0.00003 0.00196 0.00298
Pt7 0.01790 0.01976 -0.02179
Pt8 0.00022 -0.00133 0.00236
Pt9 -0.00026 0.00124 -0.00223
Pt10 -0.01788 0.01850 -0.02177
Pt11 -0.00034 -0.00012 0.00045
Pt12 0.00021 -0.00093 0.00174

Nb17 moved by 0.00000 -0.01500 0.00000
Sr1 -0.00028 -0.00178 0.00096
Sr2 0.00026 -0.00119 0.00081
Sr3 0.00077 0.00232 -0.00038
Sr4 -0.00077 0.00090 -0.00085
Nb1 0.01368 -0.01648 0.01520
Nb2 -0.00051 -0.01995 -0.00205
Nb3 0.00031 -0.00026 0.00025
Nb4 0.00050 0.00150 0.00094
Nb5 -0.00014 0.00091 -0.00036
Nb6 -0.01365 -0.01669 0.01512
Nb7 0.00068 -0.05025 -0.00188
Nb8 -0.00027 0.00019 0.00052
Nb9 0.00011 0.00123 -0.00072
Nb10 -0.00003 -0.00325 0.00057
Nb11 -0.00623 -0.01441 -0.01085
Nb12 0.00035 0.02065 -0.00178
Nb13 -0.00076 -0.00093 -0.00006
Nb14 0.00041 0.00057 0.00206
Nb15 0.00074 0.00137 -0.00143
Nb16 0.00585 -0.01429 -0.01087
Nb17 -0.00054 0.18424 -0.00944
Nb18 0.00052 -0.00079 0.00043
Nb19 -0.00076 0.00123 -0.00214
Nb20 0.00001 -0.00021 0.00053
Pt1 0.01597 -0.01909 -0.02015
Pt2 0.00063 0.00164 0.00214
Pt3 -0.00017 -0.00063 -0.00254
Pt4 -0.01600 -0.01886 -0.02055
Pt5 -0.00027 0.00046 0.00049
Pt6 0.00000 0.00132 0.00139
Pt7 -0.01998 -0.01939 0.02153
Pt8 -0.00034 -0.00151 0.00131
Pt9 -0.00021 0.00520 -0.00066
Pt10 0.02005 -0.02091 0.02109
Pt11 -0.00009 -0.00101 -0.00094
Pt12 0.00018 -0.00186 0.00228

Nb17 moved by 0.00153 0.00159 0.01484
Sr1 0.00009 0.00011 0.00661
Sr2 0.00009 0.00024 0.00292
Sr3 0.00080 0.00009 0.00185
Sr4 -0.00087 -0.00046 0.01549
Nb1 0.01502 -0.00737 0.01542
Nb2 0.00086 0.00279 -0.02295
Nb3 -0.00072 -0.00025 0.00057
Nb4 0.00056 -0.00019 -0.00050
Nb5 0.00144 -0.00280 0.00227
Nb6 -0.01157 -0.00590 0.01296
Nb7 -0.00116 0.00894 -0.01122
Nb8 0.00089 0.00012 0.00062
Nb9 -0.00177 -0.00307 0.00211
Nb10 -0.00054 0.00080 0.00313
Nb11 0.00903 0.00869 0.01508
Nb12 0.00760 -0.00185 -0.00925
Nb13 -0.00085 -0.00040 0.00071
Nb14 0.00029 -0.00012 -0.00025
Nb15 0.00087 0.00177 0.00345
Nb16 -0.00655 0.00793 0.01229
Nb17 -0.02067 -0.01681 -0.13614
Nb18 0.00087 -0.00028 0.00079
Nb19 -0.00104 0.00199 0.00249
Nb20 -0.00033 -0.00160 0.01781
Pt1 -0.01471 0.01614 0.01669
Pt2 0.00018 0.00162 0.00089
Pt3 -0.00039 -0.00701 -0.00656
Pt4 0.01872 0.02043 0.02004
Pt5 -0.00009 0.00019 0.00060
Pt6 -0.00007 0.00223 0.00097
Pt7 -0.01182 -0.01165 0.01108
Pt8 -0.00022 -0.00096 0.00135
Pt9 -0.00008 0.00432 0.00048
Pt10 0.01607 -0.01638 0.01474
Pt11 -0.00013 0.00002 -0.00077
Pt12 0.00019 -0.00129 0.00424

Nb17 moved by -0.00153 -0.00159 -0.01484
Sr1 -0.00071 -0.00037 -0.00484
Sr2 0.00042 -0.00054 -0.00175
Sr3 0.00066 0.00059 -0.00275
Sr4 -0.00057 0.00050 -0.01634
Nb1 -0.01020 0.00728 -0.01389
Nb2 -0.00188 -0.00449 0.02320
Nb3 0.00091 0.00035 0.00026
Nb4 0.00051 -0.00067 0.00281
Nb5 -0.00114 0.00258 -0.00364
Nb6 0.00626 0.00546 -0.01098
Nb7 0.00259 -0.00282 0.00709
Nb8 -0.00100 0.00031 0.00081
Nb9 0.00136 0.00336 -0.00401
Nb10 0.00050 0.00059 -0.00247
Nb11 -0.01003 -0.00908 -0.01415
Nb12 -0.00686 0.00441 0.00667
Nb13 -0.00016 -0.00007 -0.00130
Nb14 0.00046 0.00053 0.00329
Nb15 0.00091 -0.00164 -0.00425
Nb16 0.00681 -0.00793 -0.01179
Nb17 0.01937 0.01048 0.13175
Nb18 -0.00028 0.00006 -0.00052
Nb19 -0.00075 -0.00208 -0.00468
Nb20 0.00042 0.00022 -0.01809
Pt1 0.01177 -0.01571 -0.01722
Pt2 0.00052 0.00168 0.00277
Pt3 0.00008 0.00078 0.00155
Pt4 -0.01545 -0.01874 -0.02139
Pt5 -0.00026 0.00013 -0.00012
Pt6 0.00009 0.00102 0.00337
Pt7 0.01045 0.01231 -0.01209
Pt8 0.00011 -0.00192 0.00228
Pt9 -0.00041 0.00210 -0.00358
Pt10 -0.01440 0.01399 -0.01600
Pt11 -0.00032 -0.00113 0.00029
Pt12 0.00020 -0.00151 -0.00027

Nb18 moved by 0.01500 0.00000 0.00000
Sr1 -0.00303 -0.00014 0.00167
Sr2 0.00204 -0.00021 0.00361
Sr3 -0.00046 0.00033 0.00070
Sr4 0.00051 0.00011 0.00013
Nb1 0.00282 -0.00021 0.00017
Nb2 0.00042 -0.00123 0.00039
Nb3 0.01613 0.00003 -0.00340
Nb4 0.01503 -0.00646 0.00801
Nb5 -0.00265 -0.00017 -0.00726
Nb6 -0.00272 -0.00023 0.00141
Nb7 0.00090 0.00312 -0.00168
Nb8 -0.01085 0.00021 0.00501
Nb9 -0.00752 0.00009 0.00259
Nb10 0.00056 0.00118 0.00154
Nb11 -0.00040 0.00001 -0.00053
Nb12 0.00114 0.00164 -0.00092
Nb13 0.07389 -0.00027 0.00739
Nb14 0.01487 0.00633 0.00851
Nb15 0.01192 0.00008 0.00047
Nb16 -0.00185 0.00022 -0.00138
Nb17 -0.00012 -0.00311 -0.00215
Nb18 -0.17762 -0.00008 0.01550
Nb19 -0.00794 0.00004 -0.00622
Nb20 0.00065 -0.00123 0.00178
Pt1 -0.00185 -0.00030 -0.00101
Pt2 0.01182 -0.01752 -0.01329
Pt3 -0.00138 -0.00313 -0.00201
Pt4 0.00141 0.00058 -0.00187
Pt5 0.01742 0.01871 0.01460
Pt6 0.00979 0.00509 -0.01444
Pt7 -0.00054 0.00065 -0.00119
Pt8 0.01131 0.01760 -0.01335
Pt9 -0.00142 0.00314 -0.00099
Pt10 0.00031 -0.00101 -0.00138
Pt11 0.01741 -0.01899 0.01418
Pt12 0.01001 -0.00487 -0.01459

Nb18 moved by -0.01500 0.00000 0.00000
Sr1 0.00243 -0.00013 0.00020
Sr2 -0.00160 -0.00010 -0.00227
Sr3 0.00200 0.00037 -0.00139
Sr4 -0.00200 -0.00005 -0.00152
Nb1 0.00228 -0.00011 0.00172
Nb2 -0.00150 -0.00061 -0.00029
Nb3 -0.01613 0.00009 0.00440
Nb4 -0.01350 0.00502 -0.00521
Nb5 0.00270 -0.00014 0.00558
Nb6 -0.00266 -0.00035 0.00089
Nb7 0.00056 0.00271 -0.00256
Nb8 0.01091 0.00024 -0.00363
Nb9 0.00715 0.00010 -0.00465
Nb10 -0.00061 0.00025 -0.00084
Nb11 -0.00013 0.00004 0.00181
Nb12 -0.00047 0.00103 -0.00164
Nb13 -0.07505 -0.00024 -0.00791
Nb14 -0.01365 -0.00531 -0.00489
Nb15 -0.01009 0.00008 -0.00122
Nb16 0.00181 0.00013 0.00219
Nb17 -0.00097 -0.00268 -0.00328
Nb18 0.17941 -0.00018 -0.01534
Nb19 0.00605 -0.00007 0.00374
Nb20 -0.00057 -0.00028 -0.00076
Pt1 -0.00059 0.00030 0.00021
Pt2 -0.01101 0.01962 0.01642
Pt3 0.00102 -0.00322 -0.00304
Pt4 0.00114 0.00037 0.00003
Pt5 -0.01828 -0.01941 -0.01497
Pt6 -0.01016 -0.00244 0.01970
Pt7 -0.00057 0.00024 0.00012
Pt8 -0.01132 -0.01930 0.01645
Pt9 0.00089 0.00331 -0.00193
Pt10 0.00089 -0.00087 -0.00010
Pt11 -0.01838 0.01888 -0.01557
Pt12 -0.01000 0.00272 0.01955

Nb18 moved by 0.00000 0.01500 0.00000
Sr1 -0.00035 0.00233 0.00091
Sr2 0.00027 0.00252 0.00058
Sr3 0.00081 -0.00178 -0.00036
Sr4 -0.00074 -0.00293 -0.00065
Nb1 0.00256 0.00084 0.00088
Nb2 -0.00056 -0.00076 -0.00015
Nb3 0.00006 0.01967 0.00043
Nb4 -0.00253 0.01192 -0.00387
Nb5 0.00018 0.00435 -0.00073
Nb6 -0.00272 -0.00152 0.00118
Nb7 0.00090 0.00308 -0.00201
Nb8 -0.00001 0.04812 0.00098
Nb9 -0.00021 0.00774 -0.00092
Nb10 -0.00098 0.00081 0.00069
Nb11 -0.00027 0.00042 0.00082
Nb12 0.00038 0.00200 -0.00105
Nb13 -0.00071 -0.01912 -0.00037
Nb14 0.00372 0.01315 0.00698
Nb15 0.00074 -0.00985 -0.00049
Nb16 -0.00005 -0.00201 0.00038
Nb17 -0.00068 -0.00225 -0.00294
Nb18 0.00066 -0.14764 0.00048
Nb19 -0.00092 -0.00434 -0.00109
Nb20 0.00103 -0.00053 0.00008
Pt1 -0.00146 0.00001 -0.00088
Pt2 -0.01416 0.01638 0.02055
Pt3 -0.00076 -0.00339 -0.00162
Pt4 0.00136 0.00049 -0.00059
Pt5 0.01695 0.01996 0.01547
Pt6 0.01144 0.00459 -0.01344
Pt7 -0.00032 0.00034 -0.00010
Pt8 0.01548 0.01365 -0.01763
Pt9 0.00033 0.00293 -0.00236
Pt10 0.00051 -0.00102 -0.00108
Pt11 -0.01830 0.01996 -0.01623
Pt12 -0.01165 0.00186 0.01813

Nb18 moved by 0.00000 -0.01500 0.00000
Sr1 -0.00026 -0.00261 0.00091
Sr2 0.00023 -0.00283 0.00072
Sr3 0.00070 0.00247 -0.00037
Sr4 -0.00074 0.00299 -0.00081
Nb1 0.00251 -0.00116 0.00104
Nb2 -0.00049 -0.00110 0.00029
Nb3 0.00009 -0.01955 0.00043
Nb4 0.00391 -0.01339 0.00655
Nb5 0.00005 -0.00466 -0.00087
Nb6 -0.00266 0.00094 0.00103
Nb7 0.00055 0.00278 -0.00222
Nb8 -0.00002 -0.04767 0.00090
Nb9 -0.00022 -0.00755 -0.00096
Nb10 0.00094 0.00052 0.00001
Nb11 -0.00024 -0.00038 0.00047
Nb12 0.00032 0.00070 -0.00148
Nb13 -0.00063 0.01862 -0.00031
Nb14 -0.00266 -0.01212 -0.00347
Nb15 0.00090 0.01001 -0.00045
Nb16 -0.00005 0.00236 0.00034
Nb17 -0.00041 -0.00357 -0.00248
Nb18 0.00056 0.14741 0.00071
Nb19 -0.00087 0.00430 -0.00111
Nb20 -0.00093 -0.00088 0.00093
Pt1 -0.00095 -0.00001 0.00011
Pt2 0.01592 -0.01371 -0.01766
Pt3 0.00044 -0.00289 -0.00341
Pt4 0.00118 0.00047 -0.00124
Pt5 -0.01828 -0.02027 -0.01585
Pt6 -0.01186 -0.00155 0.01835
Pt7 -0.00079 0.00055 -0.00098
Pt8 -0.01455 -0.01591 0.02051
Pt9 -0.00083 0.00344 -0.00053
Pt10 0.00069 -0.00087 -0.00038
Pt11 0.01686 -0.02047 0.01482
Pt12 0.01159 -0.00441 -0.01351

Nb18 moved by 0.00153 0.00159 0.01484
Sr1 -0.00124 0.00004 0.00365
Sr2 0.00048 0.00018 0.00540
Sr3 0.00075 0.00015 0.01707
Sr4 -0.00015 -0.00031 0.00104
Nb1 0.00462 -0.00008 0.00028
Nb2 0.00003 -0.00014 0.00084
Nb3 0.00779 0.00213 -0.02019
Nb4 0.00985 -0.00465 0.01355
Nb5 -0.00935 0.00028 -0.00418
Nb6 -0.00384 -0.00038 -0.00063
Nb7 0.00160 0.00330 -0.00162
Nb8 0.00179 0.00524 -0.00415
Nb9 -0.00699 0.00087 0.00676
Nb10 -0.00086 0.00151 0.00150
Nb11 0.00056 0.00014 -0.00064
Nb12 0.00096 0.00058 0.00003
Nb13 -0.00063 -0.00228 -0.00848
Nb14 0.01029 0.00721 0.01509
Nb15 0.00316 -0.00100 0.00996
Nb16 -0.00021 -0.00009 -0.00320
Nb17 0.00021 -0.00315 -0.00207
Nb18 -0.00188 -0.01575 -0.12817
Nb19 0.00636 -0.00045 0.02213
Nb20 -0.00067 -0.00153 0.00171
Pt1 -0.00119 -0.00016 -0.00109
Pt2 -0.00698 0.01406 0.01307
Pt3 -0.00104 -0.00412 -0.00063
Pt4 0.00074 0.00023 -0.00114
Pt5 0.01549 0.01811 0.01721
Pt6 -0.01681 -0.00748 0.01153
Pt7 -0.00082 0.00066 -0.00080
Pt8 -0.00430 -0.01063 0.00906
Pt9 -0.00101 0.00408 0.00022
Pt10 0.00056 -0.00077 -0.00144
Pt11 0.01183 -0.01428 0.01357
Pt12 -0.01912 0.00846 0.01475

Nb18 moved by -0.00153 -0.00159 -0.01484
Sr1 0.00064 -0.00033 -0.00176
Sr2 0.00003 -0.00049 -0.00417
Sr3 0.00074 0.00056 -0.01847
Sr4 -0.00130 0.00037 -0.00241
Nb1 0.00052 -0.00023 0.00161
Nb2 -0.00110 -0.00175 -0.00071
Nb3 -0.00768 -0.00202 0.02084
Nb4 -0.00836 0.00328 -0.01068
Nb5 0.00944 -0.00058 0.00257
Nb6 -0.00158 -0.00019 0.00286
Nb7 -0.00014 0.00253 -0.00260
Nb8 -0.00180 -0.00477 0.00560
Nb9 0.00669 -0.00067 -0.00853
Nb10 0.00077 -0.00022 -0.00078
Nb11 -0.00109 -0.00010 0.00183
Nb12 -0.00027 0.00213 -0.00255
Nb13 -0.00083 0.00181 0.00773
Nb14 -0.00900 -0.00611 -0.01123
Nb15 -0.00139 0.00112 -0.01059
Nb16 0.00014 0.00045 0.00378
Nb17 -0.00131 -0.00264 -0.00335
Nb18 0.00391 0.01572 0.12655
Nb19 -0.00807 0.00040 -0.02333
Nb20 0.00071 0.00013 -0.00069
Pt1 -0.00124 0.00016 0.00034
Pt2 0.00791 -0.01125 -0.00940
Pt3 0.00075 -0.00221 -0.00438
Pt4 0.00182 0.00071 -0.00070
Pt5 -0.01656 -0.01856 -0.01695
Pt6 0.01633 0.01022 -0.00714
Pt7 -0.00027 0.00024 -0.00027
Pt8 0.00424 0.00803 -0.00524
Pt9 0.00055 0.00235 -0.00310
Pt10 0.00065 -0.00110 -0.00004
Pt11 -0.01264 0.01362 -0.01409
Pt12 0.01875 -0.01061 -0.01055

Nb19 moved by 0.01500 0.00000 0.00000
Sr1 -0.00044 -0.00006 0.00095
Sr2 0.00059 -0.00013 0.00056
Sr3 0.00069 0.00025 -0.00042
Sr4 -0.00041 -0.00002 -0.00091
Nb1 0.00577 -0.00017 0.01036
Nb2 -0.00021 -0.00243 -0.00115
Nb3 -0.00261 0.00006 0.01437
Nb4 0.01919 -0.01370 -0.01298
Nb5 0.01685 -0.00016 0.00963
Nb6 -0.00855 -0.00026 -0.00438
Nb7 0.00021 0.00306 -0.00223
Nb8 -0.00715 0.00023 -0.00554
Nb9 -0.00620 0.00014 -0.00948
Nb10 0.01351 0.00581 -0.00462
Nb11 0.00682 -0.00002 -0.00860
Nb12 0.00073 0.00289 -0.00245
Nb13 0.01051 -0.00024 -0.00160
Nb14 0.01912 0.01351 -0.01255
Nb15 0.05177 0.00005 -0.00912
Nb16 -0.00800 0.00022 -0.00151
Nb17 -0.00103 -0.00302 -0.00279
Nb18 -0.00669 -0.00015 0.00817
Nb19 -0.16463 0.00004 -0.00790
Nb20 0.01360 -0.00591 -0.00439
Pt1 -0.00114 0.00010 0.00032
Pt2 -0.00064 0.00220 0.00267
Pt3 0.00423 -0.01799 0.00252
Pt4 0.00110 0.00044 -0.00092
Pt5 0.00089 0.00061 0.00085
Pt6 0.01889 0.01197 0.01884
Pt7 -0.00039 0.00039 -0.00051
Pt8 -0.00096 -0.00201 0.00260
Pt9 0.00412 0.01789 0.00358
Pt10 0.00061 -0.00087 -0.00044
Pt11 0.00078 -0.00097 0.00040
Pt12 0.01906 -0.01174 0.01868

Nb19 moved by -0.01500 0.00000 0.00000
Sr1 -0.00017 -0.00022 0.00093
Sr2 -0.00009 -0.00018 0.00067
Sr3 0.00078 0.00044 -0.00042
Sr4 -0.00102 0.00008 -0.00048
Nb1 -0.00053 -0.00015 -0.00869
Nb2 -0.00088 0.00056 0.00131
Nb3 0.00254 0.00007 -0.01350
Nb4 -0.01766 0.01223 0.01471
Nb5 -0.01668 -0.00015 -0.01132
Nb6 0.00309 -0.00031 0.00671
Nb7 0.00127 0.00277 -0.00199
Nb8 0.00703 0.00022 0.00678
Nb9 0.00571 0.00005 0.00734
Nb10 -0.01407 -0.00492 0.00580
Nb11 -0.00750 0.00006 0.01010
Nb12 -0.00006 -0.00017 -0.00006
Nb13 -0.01141 -0.00026 0.00061
Nb14 -0.01791 -0.01247 0.01510
Nb15 -0.04973 0.00011 0.00860
Nb16 0.00798 0.00013 0.00175
Nb17 -0.00004 -0.00277 -0.00262
Nb18 0.00729 -0.00010 -0.00786
Nb19 0.16361 -0.00007 0.00753
Nb20 -0.01402 0.00493 0.00588
Pt1 -0.00130 -0.00010 -0.00115
Pt2 0.00132 0.00108 0.00107
Pt3 -0.00428 0.01138 -0.00725
Pt4 0.00145 0.00051 -0.00090
Pt5 -0.00123 -0.00028 -0.00029
Pt6 -0.01941 -0.00959 -0.01532
Pt7 -0.00075 0.00050 -0.00058
Pt8 0.00083 -0.00086 0.00112
Pt9 -0.00434 -0.01117 -0.00618
Pt10 0.00059 -0.00100 -0.00109
Pt11 -0.00123 -0.00019 -0.00087
Pt12 -0.01920 0.00985 -0.01546

Nb19 moved by 0.00000 0.01500 0.00000
Sr1 -0.00028 0.00044 0.00087
Sr2 0.00030 0.00034 0.00065
Sr3 0.00070 0.00040 -0.00036
Sr4 -0.00073 0.00016 -0.00076
Nb1 0.00260 0.00304 0.00097
Nb2 -0.00122 0.00115 0.00160
Nb3 0.00002 0.00303 0.00040
Nb4 -0.01041 0.01752 0.01211
Nb5 0.00007 0.00756 -0.00078
Nb6 -0.00271 0.00392 0.00103
Nb7 -0.00072 0.00171 -0.00413
Nb8 -0.00001 0.00892 0.00076
Nb9 -0.00022 0.04065 -0.00114
Nb10 0.01091 0.01721 -0.00767
Nb11 -0.00017 -0.00636 0.00053
Nb12 0.00096 0.00336 -0.00280
Nb13 -0.00054 -0.01016 -0.00027
Nb14 0.01182 0.01893 -0.00971
Nb15 0.00070 -0.00663 -0.00046
Nb16 0.00001 -0.00444 0.00032
Nb17 0.00095 -0.00416 -0.00068
Nb18 0.00030 -0.00444 0.00010
Nb19 -0.00074 -0.13947 -0.00106
Nb20 -0.01135 0.01653 0.00896
Pt1 -0.00119 -0.00004 -0.00023
Pt2 0.00024 0.00083 0.00096
Pt3 -0.00822 0.00593 -0.01230
Pt4 0.00127 0.00048 -0.00090
Pt5 -0.00053 0.00104 0.00078
Pt6 0.01581 0.00731 0.01546
Pt7 -0.00055 0.00076 -0.00067
Pt8 0.00002 -0.00238 0.00268
Pt9 0.00830 0.01223 0.00897
Pt10 0.00057 -0.00003 -0.00075
Pt11 0.00019 0.00030 -0.00081
Pt12 -0.01612 0.00439 -0.01164

Nb19 moved by 0.00000 -0.01500 0.00000
Sr1 -0.00034 -0.00072 0.00101
Sr2 0.00021 -0.00065 0.00058
Sr3 0.00077 0.00030 -0.00047
Sr4 -0.00071 -0.00010 -0.00062
Nb1 0.00263 -0.00336 0.00091
Nb2 0.00007 -0.00295 -0.00145
Nb3 0.00022 -0.00291 0.00037
Nb4 0.01198 -0.01904 -0.01023
Nb5 0.00012 -0.00787 -0.00078
Nb6 -0.00276 -0.00450 0.00119
Nb7 0.00216 0.00412 -0.00011
Nb8 0.00000 -0.00847 0.00080
Nb9 -0.00027 -0.04046 -0.00106
Nb10 -0.01131 -0.01646 0.00873
Nb11 -0.00016 0.00641 0.00069
Nb12 -0.00035 -0.00072 0.00028
Nb13 -0.00044 0.00966 -0.00037
Nb14 -0.01058 -0.01783 0.01242
Nb15 0.00070 0.00678 -0.00044
Nb16 -0.00016 0.00479 0.00029
Nb17 -0.00206 -0.00164 -0.00475
Nb18 0.00019 0.00419 0.00004
Nb19 -0.00085 0.13944 -0.00096
Nb20 0.01109 -0.01737 -0.00757
Pt1 -0.00122 0.00004 -0.00058
Pt2 0.00040 0.00245 0.00273
Pt3 0.00846 -0.01223 0.00788
Pt4 0.00126 0.00046 -0.00092
Pt5 0.00022 -0.00068 -0.00028
Pt6 -0.01632 -0.00424 -0.01151
Pt7 -0.00056 0.00013 -0.00042
Pt8 -0.00019 -0.00049 0.00099
Pt9 -0.00823 -0.00582 -0.01126
Pt10 0.00063 -0.00185 -0.00074
Pt11 -0.00060 -0.00148 0.00029
Pt12 0.01597 -0.00696 0.01530

Nb19 moved by 0.00153 0.00159 0.01484
Sr1 -0.00044 -0.00015 0.00080
Sr2 0.00005 -0.00015 0.00066
Sr3 0.00065 0.00045 -0.00086
Sr4 -0.00091 0.00011 -0.00061
Nb1 0.01387 0.00020 0.00292
Nb2 0.00223 -0.00254 0.00254
Nb3 0.00461 0.00037 -0.00191
Nb4 -0.00994 0.00859 0.01841
Nb5 -0.00846 0.00066 -0.01066
Nb6 0.00084 0.00019 0.00577
Nb7 -0.00073 0.00176 0.00131
Nb8 0.00555 0.00108 0.00794
Nb9 -0.00793 0.00439 -0.00569
Nb10 -0.00817 -0.00667 0.01056
Nb11 -0.00605 -0.00068 0.00538
Nb12 0.00326 0.00337 0.00089
Nb13 -0.00018 -0.00131 0.00961
Nb14 -0.00783 -0.00497 0.01663
Nb15 0.01466 -0.00060 -0.00806
Nb16 -0.00885 -0.00046 0.03347
Nb17 -0.00168 -0.00199 0.00115
Nb18 -0.00526 -0.00055 0.02370
Nb19 -0.02438 -0.01480 -0.16392
Nb20 -0.01049 0.01036 0.01250
Pt1 -0.00083 -0.00015 -0.00125
Pt2 0.00141 0.00059 0.00225
Pt3 0.00365 -0.01932 0.00032
Pt4 0.00107 0.00038 -0.00176
Pt5 -0.00007 0.00135 0.00069
Pt6 0.02323 0.01530 0.01864
Pt7 -0.00128 0.00063 -0.00077
Pt8 0.00110 -0.00055 0.00263
Pt9 0.00536 0.02129 0.00361
Pt10 0.00178 -0.00071 -0.00274
Pt11 0.00000 -0.00159 0.00019
Pt12 0.02016 -0.01388 0.01565

Nb19 moved by -0.00153 -0.00159 -0.01484
Sr1 -0.00018 -0.00013 0.00109
Sr2 0.00045 -0.00016 0.00058
Sr3 0.00081 0.00024 0.00003
Sr4 -0.00053 -0.00004 -0.00078
Nb1 -0.00859 -0.00048 -0.00113
Nb2 -0.00319 0.00063 -0.00232
Nb3 -0.00455 -0.00027 0.00283
Nb4 0.01154 -0.01003 -0.01680
Nb5 0.00870 -0.00097 0.00913
Nb6 -0.00641 -0.00075 -0.00337
Nb7 0.00215 0.00399 -0.00545
Nb8 -0.00560 -0.00067 -0.00662
Nb9 0.00742 -0.00419 0.00343
Nb10 0.00777 0.00762 -0.00957
Nb11 0.00538 0.00071 -0.00396
Nb12 -0.00244 -0.00062 -0.00333
Nb13 -0.00081 0.00086 -0.01056
Nb14 0.00899 0.00584 -0.01409
Nb15 -0.01311 0.00074 0.00694
Nb16 0.00858 0.00075 -0.03177
Nb17 0.00055 -0.00372 -0.00647
Nb18 0.00600 0.00035 -0.02441
Nb19 0.02425 0.01483 0.16339
Nb20 0.01015 -0.01134 -0.01116
Pt1 -0.00157 0.00015 0.00038
Pt2 -0.00070 0.00267 0.00141
Pt3 -0.00366 0.01277 -0.00522
Pt4 0.00145 0.00056 -0.00004
Pt5 -0.00027 -0.00103 -0.00022
Pt6 -0.02445 -0.01301 -0.01487
Pt7 0.00015 0.00027 -0.00030
Pt8 -0.00119 -0.00231 0.00101
Pt9 -0.00542 -0.01452 -0.00624
Pt10 -0.00052 -0.00115 0.00117
Pt11 -0.00044 0.00045 -0.00073
Pt12 -0.02069 0.01196 -0.01198

Nb20 moved by 0.01500 0.00000 0.00000
Sr1 0.00013 -0.00012 0.00107
Sr2 -0.00013 -0.00016 0.00050
Sr3 0.00105 0.00039 -0.00036
Sr4 -0.00082 -0.00005 -0.00078
Nb1 0.02307 -0.01305 -0.01337
Nb2 -0.00404 -0.00090 -0.00011
Nb3 0.00098 -0.00008 0.00139
Nb4 -0.00617 -0.00035 0.00124
Nb5 0.01355 -0.00962 0.00837
Nb6 0.01854 0.01292 0.01583
Nb7 -0.00485 0.00294 -0.00199
Nb8 0.00076 0.00037 -0.00027
Nb9 0.01370 0.00989 -0.01059
Nb10 -0.00553 0.00073 0.00032
Nb11 0.02189 0.01462 -0.01387
Nb12 0.00463 0.00141 -0.00121
Nb13 0.00010 -0.00129 0.00039
Nb14 0.00471 0.00020 0.00150
Nb15 0.01439 0.01108 0.01013
Nb16 0.02284 -0.01494 0.01530
Nb17 -0.00357 -0.00289 -0.00281
Nb18 0.00092 0.00086 -0.00081
Nb19 0.01319 -0.01146 -0.01196
Nb20 -0.17590 -0.00082 0.00036
Pt1 -0.00103 0.00023 0.00119
Pt2 0.00135 0.00170 0.00199
Pt3 0.00357 -0.00308 -0.00256
Pt4 0.00138 0.00022 -0.00245
Pt5 -0.00129 0.00011 0.00019
Pt6 -0.00056 0.00166 0.00218
Pt7 -0.00082 -0.00008 -0.00012
Pt8 0.00010 -0.00139 0.00190
Pt9 0.04115 0.00330 -0.00146
Pt10 0.00034 -0.00039 -0.00113
Pt11 -0.00071 -0.00057 -0.00023
Pt12 0.00308 -0.00138 0.00221

Nb20 moved by -0.01500 0.00000 0.00000
Sr1 -0.00074 -0.00016 0.00084
Sr2 0.00064 -0.00016 0.00074
Sr3 0.00042 0.00031 -0.00047
Sr4 -0.00062 0.00011 -0.00063
Nb1 -0.01864 0.01321 0.01567
Nb2 0.00298 -0.00093 -0.00004
Nb3 -0.00081 0.00017 -0.00060
Nb4 0.00723 -0.00043 0.00139
Nb5 -0.01377 0.00962 -0.01030
Nb6 -0.02330 -0.01303 -0.01316
Nb7 0.00630 0.00293 -0.00219
Nb8 -0.00086 0.00005 0.00168
Nb9 -0.01358 -0.00940 0.00811
Nb10 0.00545 0.00074 0.00043
Nb11 -0.02324 -0.01511 0.01561
Nb12 -0.00394 0.00126 -0.00122
Nb13 -0.00114 0.00081 -0.00115
Nb14 -0.00397 0.00023 0.00154
Nb15 -0.01317 -0.01135 -0.01135
Nb16 -0.02207 0.01478 -0.01409
Nb17 0.00247 -0.00294 -0.00267
Nb18 -0.00030 -0.00110 0.00092
Nb19 -0.01442 0.01098 0.00934
Nb20 0.17597 -0.00086 0.00033
Pt1 -0.00138 -0.00021 -0.00198
Pt2 -0.00067 0.00156 0.00176
Pt3 -0.00386 -0.00309 -0.00251
Pt4 0.00115 0.00075 0.00064
Pt5 0.00096 0.00020 0.00035
Pt6 0.00058 0.00170 0.00215
Pt7 -0.00029 0.00096 -0.00096
Pt8 -0.00023 -0.00145 0.00172
Pt9 -0.04162 0.00324 -0.00142
Pt10 0.00086 -0.00150 -0.00033
Pt11 0.00027 -0.00056 -0.00023
Pt12 -0.00269 -0.00137 0.00207

Nb20 moved by 0.00000 0.01500 0.00000
Sr1 -0.00051 0.00026 0.00105
Sr2 0.00044 0.00004 0.00071
Sr3 0.00086 -0.00015 -0.00056
Sr4 -0.00084 -0.00037 -0.00089
Nb1 -0.00584 0.02368 0.01434
Nb2 -0.00056 -0.00799 0.00043
Nb3 0.00126 0.00020 -0.00243
Nb4 0.00057 -0.00336 0.00250
Nb5 -0.00970 0.02038 -0.00764
Nb6 0.00563 0.02345 0.01423
Nb7 0.00072 0.00676 -0.00180
Nb8 -0.00117 0.00031 -0.00208
Nb9 0.00957 0.02068 -0.00792
Nb10 -0.00001 0.04584 0.00149
Nb11 0.00647 0.02404 -0.01343
Nb12 0.00036 -0.01069 -0.00061
Nb13 -0.00010 -0.00015 -0.00119
Nb14 0.00037 -0.00719 0.00326
Nb15 0.00609 0.01667 0.00917
Nb16 -0.00668 0.02413 -0.01345
Nb17 -0.00056 -0.00342 -0.00359
Nb18 -0.00018 0.00006 -0.00075
Nb19 -0.00613 0.01665 0.00849
Nb20 0.00005 -0.19433 -0.00066
Pt1 -0.00037 -0.00017 -0.00114
Pt2 0.00035 0.00292 0.00174
Pt3 -0.00014 0.00163 -0.00460
Pt4 0.00038 0.00020 -0.00153
Pt5 -0.00020 0.00043 0.00122
Pt6 0.00004 0.00411 0.00375
Pt7 -0.00158 0.00007 -0.00057
Pt8 -0.00006 -0.00266 0.00157
Pt9 -0.00021 0.00361 -0.00171
Pt10 0.00167 -0.00136 -0.00076
Pt11 -0.00019 -0.00222 0.00000
Pt12 0.00020 -0.00206 0.00336

Nb20 moved by 0.00000 -0.01500 0.00000
Sr1 -0.00011 -0.00054 0.00083
Sr2 0.00007 -0.00035 0.00050
Sr3 0.00060 0.00084 -0.00029
Sr4 -0.00059 0.00043 -0.00052
Nb1 0.01050 -0.02311 -0.01207
Nb2 -0.00050 0.00611 -0.00060
Nb3 -0.00106 -0.00010 0.00324
Nb4 0.00050 0.00254 -0.00012
Nb5 0.00975 -0.02010 0.00577
Nb6 -0.01063 -0.02313 -0.01160
Nb7 0.00073 -0.00092 -0.00231
Nb8 0.00106 0.00011 0.00351
Nb9 -0.00973 -0.01990 0.00550
Nb10 -0.00006 -0.04449 -0.00055
Nb11 -0.00738 -0.02484 0.01502
Nb12 0.00034 0.01333 -0.00191
Nb13 -0.00091 -0.00033 0.00044
Nb14 0.00037 0.00759 -0.00021
Nb15 -0.00466 -0.01707 -0.01021
Nb16 0.00699 -0.02462 0.01450
Nb17 -0.00053 -0.00238 -0.00186
Nb18 0.00077 -0.00030 0.00087
Nb19 0.00470 -0.01725 -0.01092
Nb20 0.00002 0.19263 0.00141
Pt1 -0.00200 0.00018 0.00040
Pt2 0.00033 0.00038 0.00203
Pt3 -0.00016 -0.00795 -0.00052
Pt4 0.00213 0.00075 -0.00023
Pt5 -0.00013 -0.00012 -0.00072
Pt6 -0.00001 -0.00087 0.00058
Pt7 0.00049 0.00083 -0.00048
Pt8 -0.00006 -0.00019 0.00203
Pt9 -0.00027 0.00307 -0.00123
Pt10 -0.00049 -0.00051 -0.00069
Pt11 -0.00025 0.00110 -0.00047
Pt12 0.00019 -0.00083 0.00088

Nb20 moved by 0.00153 0.00159 0.01484
Sr1 -0.00039 -0.00017 0.00079
Sr2 0.00034 -0.00021 0.00050
Sr3 0.00081 0.00024 -0.00083
Sr4 -0.00074 0.00003 -0.00071
Nb1 -0.00517 0.01389 0.02391
Nb2 -0.00072 -0.00350 -0.00831
Nb3 -0.00054 0.00096 0.00320
Nb4 -0.00017 -0.00075 -0.00192
Nb5 0.00827 -0.00897 0.01023
Nb6 0.00933 0.01635 0.02704
Nb7 0.00005 0.00364 0.00056
Nb8 0.00078 0.00114 0.00324
Nb9 -0.00558 -0.00679 0.00818
Nb10 -0.00067 0.00441 -0.00526
Nb11 -0.00572 -0.00699 0.02069
Nb12 0.00085 -0.00098 0.00329
Nb13 -0.00159 -0.00073 0.00064
Nb14 0.00074 0.00075 0.00576
Nb15 0.00773 0.01101 0.01292
Nb16 0.01006 -0.00979 0.02359
Nb17 -0.00091 -0.00295 0.01577
Nb18 0.00158 -0.00041 0.00103
Nb19 -0.00491 0.00868 0.01003
Nb20 -0.01788 -0.02214 -0.18798
Pt1 -0.00144 0.00024 0.00115
Pt2 0.00039 0.00147 0.00361
Pt3 0.00020 -0.00128 -0.00464
Pt4 0.00154 0.00055 0.00043
Pt5 -0.00025 -0.00001 0.00025
Pt6 -0.00009 0.00373 0.00360
Pt7 -0.00047 0.00022 0.00044
Pt8 -0.00003 -0.00151 0.00129
Pt9 0.00398 0.00289 0.00324
Pt10 0.00040 -0.00098 0.00032
Pt11 -0.00030 -0.00115 -0.00244
Pt12 0.00049 -0.00087 0.02641

Nb20 moved by -0.00153 -0.00159 -0.01484
Sr1 -0.00021 -0.00009 0.00112
Sr2 0.00015 -0.00009 0.00073
Sr3 0.00066 0.00045 0.00001
Sr4 -0.00069 0.00002 -0.00067
Nb1 0.00985 -0.01361 -0.02100
Nb2 -0.00033 0.00161 0.00802
Nb3 0.00075 -0.00090 -0.00239
Nb4 0.00123 -0.00009 0.00457
Nb5 -0.00833 0.00905 -0.01225
Nb6 -0.01418 -0.01618 -0.02358
Nb7 0.00139 0.00224 -0.00465
Nb8 -0.00093 -0.00077 -0.00181
Nb9 0.00547 0.00733 -0.01065
Nb10 0.00058 -0.00319 0.00596
Nb11 0.00492 0.00662 -0.01882
Nb12 -0.00011 0.00369 -0.00572
Nb13 0.00055 0.00026 -0.00132
Nb14 -0.00004 -0.00032 -0.00272
Nb15 -0.00655 -0.01118 -0.01438
Nb16 -0.00968 0.00965 -0.02213
Nb17 -0.00023 -0.00289 -0.01994
Nb18 -0.00097 0.00019 -0.00085
Nb19 0.00359 -0.00898 -0.01281
Nb20 0.01787 0.02089 0.18830
Pt1 -0.00098 -0.00025 -0.00200
Pt2 0.00029 0.00182 0.00002
Pt3 -0.00049 -0.00520 -0.00057
Pt4 0.00101 0.00038 -0.00233
Pt5 -0.00008 0.00030 0.00025
Pt6 0.00013 -0.00057 0.00078
Pt7 -0.00067 0.00068 -0.00158
Pt8 -0.00009 -0.00134 0.00237
Pt9 -0.00446 0.00344 -0.00616
Pt10 0.00081 -0.00088 -0.00187
Pt11 -0.00014 0.00003 0.00196
Pt12 -0.00010 -0.00215 -0.02388

Pt1 moved by 0.01500 0.00000 0.00000
Sr1 0.00281 -0.00260 -0.00310
Sr2 0.00332 0.00282 0.00462
Sr3 0.00415 0.00320 -0.00482
Sr4 0.00264 -0.00332 0.00355
Nb1 0.00107 -0.00011 -0.00071
Nb2 0.01605 -0.01474 0.01346
Nb3 -0.00016 -0.00016 0.00088
Nb4 0.00094 -0.00071 0.00096
Nb5 -0.00023 -0.00016 -0.00083
Nb6 -0.00045 -0.00031 -0.00024
Nb7 0.01967 0.02091 -0.01532
Nb8 0.00008 0.00051 0.00089
Nb9 -0.00028 0.00011 -0.00142
Nb10 0.00015 -0.00014 0.00006
Nb11 -0.00411 0.00006 0.00066
Nb12 0.01710 0.01509 0.01252
Nb13 -0.00043 -0.00009 0.00044
Nb14 0.00080 0.00051 0.00141
Nb15 0.00080 0.00010 -0.00018
Nb16 0.00385 0.00016 -0.00019
Nb17 0.01851 -0.02095 -0.01635
Nb18 -0.00034 -0.00038 0.00026
Nb19 -0.00079 0.00000 -0.00076
Nb20 0.00022 0.00008 0.00017
Pt1 -0.07840 0.00006 0.00173
Pt2 -0.00057 0.00163 0.00148
Pt3 -0.00010 -0.00321 -0.00202
Pt4 0.00139 0.00052 -0.00041
Pt5 0.00149 0.00009 0.00025
Pt6 0.00007 0.00151 0.00219
Pt7 -0.00915 0.00043 -0.00110
Pt8 -0.00148 -0.00143 0.00160
Pt9 -0.00017 0.00326 -0.00095
Pt10 0.00089 -0.00094 -0.00044
Pt11 0.00031 -0.00052 -0.00023
Pt12 0.00037 -0.00128 0.00196

Pt1 moved by -0.01500 0.00000 0.00000
Sr1 -0.00355 0.00244 0.00502
Sr2 -0.00268 -0.00300 -0.00335
Sr3 -0.00280 -0.00262 0.00403
Sr4 -0.00395 0.00325 -0.00488
Nb1 0.00403 -0.00020 0.00286
Nb2 -0.01773 0.01352 -0.01384
Nb3 0.00033 0.00029 -0.00003
Nb4 0.00011 -0.00014 0.00127
Nb5 0.00054 -0.00015 -0.00062
Nb6 -0.00493 -0.00027 0.00231
Nb7 -0.01758 -0.01430 0.01065
Nb8 -0.00019 -0.00005 0.00056
Nb9 -0.00018 0.00008 -0.00054
Nb10 -0.00020 0.00153 0.00065
Nb11 0.00362 -0.00001 0.00053
Nb12 -0.01701 -0.01303 -0.01557
Nb13 -0.00057 -0.00042 -0.00104
Nb14 -0.00007 -0.00008 0.00165
Nb15 0.00097 0.00006 -0.00063
Nb16 -0.00389 0.00019 0.00091
Nb17 -0.01899 0.01438 0.01049
Nb18 0.00092 0.00013 0.00003
Nb19 -0.00096 -0.00004 -0.00149
Nb20 -0.00013 -0.00155 0.00084
Pt1 0.07600 -0.00005 -0.00049
Pt2 0.00127 0.00163 0.00222
Pt3 -0.00020 -0.00310 -0.00305
Pt4 0.00102 0.00043 -0.00154
Pt5 -0.00182 0.00020 0.00030
Pt6 -0.00004 0.00175 0.00213
Pt7 0.00805 0.00046 -0.00011
Pt8 0.00136 -0.00144 0.00194
Pt9 -0.00031 0.00316 -0.00199
Pt10 0.00028 -0.00095 -0.00104
Pt11 -0.00076 -0.00059 -0.00027
Pt12 0.00003 -0.00147 0.00206

Pt1 moved by 0.00000 0.01500 0.00000
Sr1 -0.00342 0.00300 0.00489
Sr2 0.00331 0.00271 0.00441
Sr3 0.00384 0.00367 -0.00441
Sr4 -0.00377 0.00307 -0.00452
Nb1 0.00257 -0.00321 0.00104
Nb2 -0.01795 0.01685 -0.01687
Nb3 -0.00010 -0.00007 0.00058
Nb4 0.00011 -0.00014 0.00062
Nb5 0.00015 0.00083 -0.00082
Nb6 -0.00274 -0.00062 0.00108
Nb7 0.01928 0.02281 -0.01806
Nb8 0.00014 0.00018 0.00085
Nb9 -0.00022 -0.00036 -0.00099
Nb10 -0.00020 0.00043 0.00027
Nb11 -0.00028 -0.00107 0.00061
Nb12 0.01714 0.01834 0.01522
Nb13 -0.00017 -0.00002 -0.00049
Nb14 0.00081 0.00057 0.00218
Nb15 0.00077 0.00013 -0.00055
Nb16 -0.00006 0.00317 0.00033
Nb17 -0.01844 0.01614 0.01292
Nb18 0.00000 -0.00012 0.00000
Nb19 -0.00079 -0.00006 -0.00128
Nb20 0.00027 -0.00092 0.00073
Pt1 -0.00123 -0.06909 0.00031
Pt2 0.00032 0.00217 0.00192
Pt3 0.00019 -0.00361 -0.00230
Pt4 0.00118 -0.01200 -0.00096
Pt5 -0.00013 0.00214 0.00013
Pt6 0.00041 0.00146 0.00182
Pt7 -0.00058 -0.00155 -0.00053
Pt8 -0.00004 -0.00329 0.00207
Pt9 -0.00055 0.00278 -0.00164
Pt10 0.00068 -0.00154 -0.00074
Pt11 -0.00024 -0.00141 -0.00032
Pt12 -0.00023 -0.00134 0.00248

Pt1 moved by 0.00000 -0.01500 0.00000
Sr1 0.00269 -0.00313 -0.00293
Sr2 -0.00268 -0.00287 -0.00312
Sr3 -0.00249 -0.00313 0.00365
Sr4 0.00245 -0.00315 0.00320
Nb1 0.00251 0.00290 0.00116
Nb2 0.01631 -0.01798 0.01642
Nb3 0.00027 0.00021 0.00025
Nb4 0.00094 -0.00070 0.00164
Nb5 0.00016 -0.00114 -0.00063
Nb6 -0.00273 0.00005 0.00111
Nb7 -0.01712 -0.01622 0.01328
Nb8 -0.00023 0.00028 0.00059
Nb9 -0.00020 0.00055 -0.00096
Nb10 0.00016 0.00099 0.00041
Nb11 -0.00024 0.00111 0.00066
Nb12 -0.01700 -0.01637 -0.01834
Nb13 -0.00082 -0.00050 -0.00010
Nb14 -0.00009 -0.00015 0.00090
Nb15 0.00099 0.00003 -0.00031
Nb16 0.00002 -0.00281 0.00033
Nb17 0.01803 -0.02270 -0.01888
Nb18 0.00059 -0.00015 0.00027
Nb19 -0.00099 0.00003 -0.00097
Nb20 -0.00017 -0.00058 0.00024
Pt1 -0.00134 0.06915 0.00099
Pt2 0.00036 0.00111 0.00174
Pt3 -0.00050 -0.00265 -0.00277
Pt4 0.00135 0.01296 -0.00095
Pt5 -0.00020 -0.00185 0.00042
Pt6 -0.00037 0.00180 0.00251
Pt7 -0.00055 0.00239 -0.00059
Pt8 -0.00008 0.00041 0.00147
Pt9 0.00006 0.00358 -0.00130
Pt10 0.00049 -0.00035 -0.00075
Pt11 -0.00020 0.00030 -0.00017
Pt12 0.00062 -0.00142 0.00155

Pt1 moved by 0.00153 0.00159 0.01484
Sr1 -0.00149 0.00040 0.00344
Sr2 0.00167 0.00077 0.00376
Sr3 -0.00029 0.00012 0.00146
Sr4 0.00057 -0.00070 0.00190
Nb1 0.00399 -0.00048 0.03031
Nb2 0.01579 -0.01814 0.01506
Nb3 0.00026 0.00033 0.00032
Nb4 0.00045 -0.00058 0.00105
Nb5 -0.00108 -0.00016 -0.00302
Nb6 -0.00139 -0.00036 0.00021
Nb7 -0.01315 -0.01254 0.01118
Nb8 -0.00022 0.00054 0.00057
Nb9 0.00003 -0.00002 -0.00185
Nb10 0.00143 0.00134 0.00148
Nb11 -0.00213 0.00001 -0.00129
Nb12 0.02047 0.02222 0.01784
Nb13 0.00056 -0.00073 -0.00038
Nb14 0.00032 0.00044 0.00146
Nb15 0.00057 0.00026 -0.00145
Nb16 -0.00119 0.00057 0.00364
Nb17 -0.01860 0.01693 0.01410
Nb18 -0.00042 -0.00065 -0.00048
Nb19 -0.00018 0.00015 -0.00196
Nb20 0.00163 -0.00144 0.00198
Pt1 -0.00773 -0.00742 -0.10839
Pt2 0.00031 0.00173 0.00240
Pt3 0.00021 -0.00306 -0.00091
Pt4 0.00068 -0.00078 -0.00867
Pt5 -0.00003 0.00047 0.00189
Pt6 -0.00012 0.00112 0.00253
Pt7 -0.00053 0.00018 -0.00499
Pt8 -0.00015 -0.00063 0.01103
Pt9 0.00009 0.00287 0.00035
Pt10 -0.00001 -0.00105 0.00285
Pt11 -0.00025 -0.00064 0.00008
Pt12 -0.00006 -0.00107 0.00246

Pt1 moved by -0.00153 -0.00159 -0.01484
Sr1 0.00069 -0.00048 -0.00146
Sr2 -0.00094 -0.00085 -0.00238
Sr3 0.00161 0.00042 -0.00225
Sr4 -0.00182 0.00057 -0.00319
Nb1 0.00114 0.00022 -0.02999
Nb2 -0.01764 0.01715 -0.01541
Nb3 -0.00006 -0.00018 0.00047
Nb4 0.00061 -0.00028 0.00118
Nb5 0.00144 -0.00016 0.00170
Nb6 -0.00409 -0.00020 0.00197
Nb7 0.01510 0.01890 -0.01565
Nb8 0.00011 -0.00007 0.00088
Nb9 -0.00043 0.00021 -0.00018
Nb10 -0.00153 0.00006 -0.00082
Nb11 0.00167 0.00003 0.00249
Nb12 -0.02088 -0.02072 -0.02115
Nb13 -0.00157 0.00019 -0.00023
Nb14 0.00043 0.00000 0.00156
Nb15 0.00118 -0.00010 0.00058
Nb16 0.00125 -0.00025 -0.00281
Nb17 0.01827 -0.02352 -0.01996
Nb18 0.00098 0.00037 0.00073
Nb19 -0.00168 -0.00019 -0.00018
Nb20 -0.00159 -0.00004 -0.00100
Pt1 0.00579 0.00788 0.11121
Pt2 0.00038 0.00155 0.00127
Pt3 -0.00051 -0.00320 -0.00417
Pt4 0.00185 0.00177 0.00664
Pt5 -0.00031 -0.00016 -0.00132
Pt6 0.00015 0.00217 0.00181
Pt7 -0.00057 0.00070 0.00371
Pt8 0.00002 -0.00223 -0.00743
Pt9 -0.00056 0.00351 -0.00331
Pt10 0.00120 -0.00083 -0.00434
Pt11 -0.00019 -0.00049 -0.00059
Pt12 0.00046 -0.00173 0.00160

Pt2 moved by 0.01500 0.00000 0.00000
Sr1 0.00436 0.00440 0.00738
Sr2 0.00495 -0.00475 -0.00595
Sr3 0.00372 -0.00254 0.00325
Sr4 0.00236 0.00297 -0.00445
Nb1 0.00252 -0.00024 0.00154
Nb2 -0.00019 -0.00113 0.00033
Nb3 0.01996 -0.01592 0.01204
Nb4 -0.00306 -0.00041 0.00108
Nb5 -0.00138 0.00053 0.00123
Nb6 -0.00265 -0.00016 0.00042
Nb7 0.00068 0.00314 -0.00230
Nb8 0.01937 0.01570 -0.01064
Nb9 -0.00163 -0.00061 -0.00292
Nb10 0.00015 0.00067 0.00036
Nb11 -0.00011 0.00030 0.00117
Nb12 0.00033 0.00161 -0.00110
Nb13 0.01108 0.01510 0.00687
Nb14 -0.00135 0.00022 0.00163
Nb15 0.00006 0.00020 -0.00173
Nb16 0.00009 -0.00011 -0.00009
Nb17 -0.00047 -0.00319 -0.00288
Nb18 0.01153 -0.01480 -0.00689
Nb19 -0.00187 -0.00009 0.00003
Nb20 0.00104 -0.00072 0.00044
Pt1 -0.00213 -0.00002 -0.00038
Pt2 -0.06406 0.00160 0.00114
Pt3 -0.00059 -0.00318 -0.00249
Pt4 0.00230 0.00051 -0.00099
Pt5 0.00309 0.00010 0.00028
Pt6 -0.00380 0.00156 0.00226
Pt7 -0.00197 0.00041 -0.00039
Pt8 -0.00843 -0.00151 0.00193
Pt9 -0.00008 0.00325 -0.00146
Pt10 0.00098 -0.00093 -0.00074
Pt11 0.00062 -0.00058 -0.00021
Pt12 0.00459 -0.00139 0.00222

Pt2 moved by -0.01500 0.00000 0.00000
Sr1 -0.00503 -0.00484 -0.00557
Sr2 -0.00438 0.00428 0.00710
Sr3 -0.00229 0.00335 -0.00410
Sr4 -0.00375 -0.00279 0.00305
Nb1 0.00255 -0.00008 0.00033
Nb2 -0.00089 -0.00071 -0.00019
Nb3 -0.01933 0.01543 -0.01103
Nb4 0.00413 -0.00046 0.00100
Nb5 0.00162 -0.00085 -0.00268
Nb6 -0.00275 -0.00041 0.00184
Nb7 0.00078 0.00269 -0.00191
Nb8 -0.01993 -0.01588 0.01227
Nb9 0.00128 0.00078 0.00092
Nb10 -0.00022 0.00066 0.00034
Nb11 -0.00040 -0.00024 0.00014
Nb12 0.00035 0.00108 -0.00142
Nb13 -0.01172 -0.01491 -0.00735
Nb14 0.00209 0.00036 0.00178
Nb15 0.00172 -0.00002 0.00082
Nb16 -0.00015 0.00049 0.00085
Nb17 -0.00061 -0.00262 -0.00258
Nb18 -0.01131 0.01527 0.00730
Nb19 0.00009 0.00008 -0.00233
Nb20 -0.00098 -0.00075 0.00055
Pt1 -0.00029 0.00002 -0.00049
Pt2 0.06479 0.00195 0.00145
Pt3 0.00030 -0.00314 -0.00255
Pt4 0.00024 0.00042 -0.00089
Pt5 -0.00343 0.00014 0.00022
Pt6 0.00382 0.00150 0.00212
Pt7 0.00085 0.00048 -0.00063
Pt8 0.00829 -0.00167 0.00201
Pt9 -0.00040 0.00320 -0.00141
Pt10 0.00023 -0.00095 -0.00073
Pt11 -0.00106 -0.00053 -0.00018
Pt12 -0.00419 -0.00134 0.00193

Pt2 moved by 0.00000 0.01500 0.00000
Sr1 0.00337 0.00434 0.00531
Sr2 -0.00348 0.00426 0.00501
Sr3 -0.00281 0.00340 -0.00568
Sr4 0.00286 0.00323 -0.00597
Nb1 0.00249 0.00005 0.00066
Nb2 -0.00062 -0.00111 0.00020
Nb3 -0.01572 0.01276 -0.00713
Nb4 0.00052 -0.00629 0.00499
Nb5 0.00021 -0.00046 -0.00231
Nb6 -0.00259 -0.00004 0.00095
Nb7 0.00085 0.00309 -0.00177
Nb8 0.01590 0.01321 -0.00682
Nb9 -0.00034 -0.00004 -0.00263
Nb10 -0.00012 -0.00053 0.00046
Nb11 -0.00018 0.00001 0.00076
Nb12 0.00029 0.00134 -0.00127
Nb13 0.01841 0.01504 0.01297
Nb14 0.00036 0.00073 0.00109
Nb15 0.00030 -0.00076 -0.00135
Nb16 -0.00003 0.00010 0.00078
Nb17 -0.00064 -0.00291 -0.00274
Nb18 -0.01860 0.01525 0.01341
Nb19 -0.00032 -0.00081 -0.00215
Nb20 0.00010 0.00054 0.00018
Pt1 -0.00121 0.00053 -0.00035
Pt2 0.00017 -0.06697 -0.00523
Pt3 -0.00011 -0.00262 -0.00226
Pt4 0.00132 0.00246 -0.00075
Pt5 -0.00017 -0.00837 0.00056
Pt6 0.00003 0.00573 0.00370
Pt7 -0.00061 -0.00151 -0.00134
Pt8 0.00002 0.00282 0.00041
Pt9 -0.00027 0.00370 -0.00182
Pt10 0.00071 -0.00196 -0.00039
Pt11 -0.00030 -0.00042 -0.00155
Pt12 0.00020 0.00221 0.00206

Pt2 moved by 0.00000 -0.01500 0.00000
Sr1 -0.00415 -0.00474 -0.00351
Sr2 0.00414 -0.00469 -0.00387
Sr3 0.00411 -0.00253 0.00475
Sr4 -0.00414 -0.00300 0.00449
Nb1 0.00257 -0.00038 0.00119
Nb2 -0.00046 -0.00076 -0.00008
Nb3 0.01656 -0.01303 0.00818
Nb4 0.00055 0.00544 -0.00298
Nb5 0.00008 0.00010 0.00093
Nb6 -0.00281 -0.00054 0.00127
Nb7 0.00061 0.00273 -0.00247
Nb8 -0.01667 -0.01316 0.00848
Nb9 -0.00005 0.00017 0.00071
Nb10 0.00006 0.00186 0.00024
Nb11 -0.00034 0.00004 0.00054
Nb12 0.00041 0.00138 -0.00124
Nb13 -0.01877 -0.01488 -0.01320
Nb14 0.00038 -0.00026 0.00212
Nb15 0.00146 0.00096 0.00050
Nb16 -0.00004 0.00025 -0.00006
Nb17 -0.00046 -0.00289 -0.00270
Nb18 0.01854 -0.01484 -0.01277
Nb19 -0.00144 0.00080 -0.00010
Nb20 -0.00003 -0.00200 0.00083
Pt1 -0.00121 -0.00053 -0.00041
Pt2 0.00053 0.07078 0.00746
Pt3 -0.00020 -0.00371 -0.00280
Pt4 0.00123 -0.00149 -0.00109
Pt5 -0.00016 0.00845 0.00018
Pt6 -0.00001 -0.00266 0.00058
Pt7 -0.00050 0.00238 0.00039
Pt8 -0.00014 -0.00664 0.00341
Pt9 -0.00021 0.00271 -0.00107
Pt10 0.00050 0.00009 -0.00112
Pt11 -0.00015 -0.00068 0.00117
Pt12 0.00020 -0.00475 0.00204

Pt2 moved by 0.00153 0.00159 0.01484
Sr1 0.00326 0.00265 0.00565
Sr2 -0.00250 0.00185 0.00402
Sr3 0.00160 0.00019 0.00110
Sr4 -0.00105 0.00038 -0.00009
Nb1 0.00264 -0.00041 0.00154
Nb2 -0.00022 -0.00070 -0.00150
Nb3 0.01656 -0.01945 0.01350
Nb4 0.00001 0.00008 0.04618
Nb5 -0.00047 0.00062 0.00202
Nb6 -0.00296 -0.00053 0.00165
Nb7 0.00030 0.00327 -0.00253
Nb8 -0.01249 -0.01605 0.01140
Nb9 0.00034 0.00078 0.00119
Nb10 0.00009 0.00058 -0.00011
Nb11 -0.00102 0.00069 0.00142
Nb12 0.00061 0.00074 -0.00156
Nb13 0.01772 0.02233 0.01276
Nb14 0.00020 0.00048 0.00141
Nb15 0.00006 -0.00086 -0.00026
Nb16 0.00037 0.00074 0.00070
Nb17 -0.00096 -0.00322 -0.00360
Nb18 -0.01549 0.01921 0.01162
Nb19 -0.00011 -0.00102 -0.00070
Nb20 0.00027 -0.00074 0.00229
Pt1 -0.00167 0.00014 0.00021
Pt2 -0.00648 -0.01214 -0.11073
Pt3 -0.00015 -0.00315 -0.00366
Pt4 0.00173 0.00070 0.00179
Pt5 0.00015 0.00113 -0.00461
Pt6 -0.00038 -0.00084 -0.00074
Pt7 -0.00017 0.00002 0.00815
Pt8 -0.00093 0.00069 -0.00248
Pt9 -0.00023 0.00249 -0.00185
Pt10 0.00081 -0.00100 -0.00030
Pt11 -0.00012 -0.00009 0.00251
Pt12 0.00067 0.00042 0.00358

Pt2 moved by -0.00153 -0.00159 -0.01484
Sr1 -0.00417 -0.00323 -0.00399
Sr2 0.00323 -0.00240 -0.00293
Sr3 -0.00028 0.00069 -0.00200
Sr4 -0.00028 -0.00017 -0.00133
Nb1 0.00244 0.00010 0.00034
Nb2 -0.00086 -0.00119 0.00159
Nb3 -0.01556 0.01875 -0.01239
Nb4 0.00097 -0.00087 -0.04164
Nb5 0.00068 -0.00086 -0.00353
Nb6 -0.00245 -0.00003 0.00058
Nb7 0.00118 0.00252 -0.00169
Nb8 0.01180 0.01591 -0.00986
Nb9 -0.00066 -0.00052 -0.00324
Nb10 -0.00016 0.00076 0.00085
Nb11 0.00050 -0.00065 -0.00009
Nb12 0.00006 0.00197 -0.00099
Nb13 -0.01793 -0.02184 -0.01301
Nb14 0.00052 0.00004 0.00188
Nb15 0.00165 0.00098 -0.00067
Nb16 -0.00044 -0.00039 0.00001
Nb17 -0.00011 -0.00255 -0.00184
Nb18 0.01550 -0.01872 -0.01115
Nb19 -0.00161 0.00093 -0.00159
Nb20 -0.00018 -0.00072 -0.00122
Pt1 -0.00075 -0.00014 -0.00100
Pt2 0.00697 0.01504 0.11137
Pt3 -0.00015 -0.00320 -0.00134
Pt4 0.00081 0.00025 -0.00365
Pt5 -0.00047 -0.00085 0.00514
Pt6 0.00040 0.00407 0.00498
Pt7 -0.00094 0.00088 -0.00917
Pt8 0.00076 -0.00340 0.00640
Pt9 -0.00024 0.00392 -0.00104
Pt10 0.00038 -0.00087 -0.00117
Pt11 -0.00032 -0.00104 -0.00285
Pt12 -0.00025 -0.00315 0.00023

Pt3 moved by 0.01500 0.00000 0.00000
Sr1 -0.00065 -0.00022 0.00093
Sr2 0.00040 -0.00008 0.00064
Sr3 0.00062 0.00044 -0.00036
Sr4 -0.00088 -0.00004 -0.00071
Nb1 0.02527 -0.01885 0.02374
Nb2 0.00205 -0.00090 0.00012
Nb3 -0.00130 -0.00106 -0.00204
Nb4 0.00296 -0.00044 0.00113
Nb5 0.01390 -0.01221 -0.01657
Nb6 0.01932 0.01777 -0.02084
Nb7 0.00247 0.00288 -0.00220
Nb8 -0.00151 0.00132 0.00318
Nb9 0.01314 0.01176 0.01438
Nb10 0.04153 0.00075 0.00042
Nb11 0.00712 0.00459 0.00726
Nb12 -0.00678 0.00131 -0.00126
Nb13 -0.00151 0.00034 0.00047
Nb14 0.00290 0.00025 0.00152
Nb15 0.00533 0.00851 -0.00472
Nb16 0.00672 -0.00414 -0.00588
Nb17 -0.00236 -0.00288 -0.00280
Nb18 -0.00091 -0.00072 -0.00059
Nb19 0.00315 -0.00825 0.00290
Nb20 0.00375 -0.00074 0.00050
Pt1 -0.00115 0.00034 -0.00005
Pt2 -0.00010 0.00168 0.00186
Pt3 -0.12869 -0.00243 -0.00296
Pt4 0.00131 0.00012 -0.00121
Pt5 0.00017 0.00011 0.00023
Pt6 -0.00191 0.00162 0.00214
Pt7 -0.00013 -0.00006 0.00006
Pt8 0.00002 -0.00144 0.00173
Pt9 -0.00549 0.00297 -0.00146
Pt10 0.00099 -0.00042 -0.00137
Pt11 -0.00092 -0.00056 -0.00017
Pt12 0.00115 -0.00132 0.00198

Pt3 moved by -0.01500 0.00000 0.00000
Sr1 0.00004 -0.00007 0.00095
Sr2 0.00011 -0.00023 0.00059
Sr3 0.00083 0.00026 -0.00046
Sr4 -0.00055 0.00010 -0.00067
Nb1 -0.01953 0.01790 -0.02110
Nb2 -0.00311 -0.00092 0.00005
Nb3 0.00151 0.00120 0.00289
Nb4 -0.00190 -0.00040 0.00111
Nb5 -0.01323 0.01155 0.01467
Nb6 -0.02540 -0.01898 0.02384
Nb7 -0.00101 0.00297 -0.00208
Nb8 0.00138 -0.00085 -0.00172
Nb9 -0.01392 -0.01193 -0.01682
Nb10 -0.04160 0.00085 0.00044
Nb11 -0.00698 -0.00432 -0.00567
Nb12 0.00747 0.00135 -0.00128
Nb13 0.00051 -0.00083 -0.00109
Nb14 -0.00216 0.00018 0.00157
Nb15 -0.00313 -0.00814 0.00360
Nb16 -0.00745 0.00472 0.00692
Nb17 0.00126 -0.00293 -0.00270
Nb18 0.00149 0.00048 0.00085
Nb19 -0.00536 0.00843 -0.00541
Nb20 -0.00368 -0.00076 0.00056
Pt1 -0.00126 -0.00035 -0.00071
Pt2 0.00079 0.00159 0.00179
Pt3 0.12839 -0.00256 -0.00297
Pt4 0.00123 0.00082 -0.00057
Pt5 -0.00050 0.00017 0.00028
Pt6 0.00193 0.00159 0.00224
Pt7 -0.00100 0.00096 -0.00113
Pt8 -0.00014 -0.00143 0.00192
Pt9 0.00502 0.00296 -0.00147
Pt10 0.00023 -0.00145 -0.00010
Pt11 0.00048 -0.00056 -0.00035
Pt12 -0.00076 -0.00139 0.00204

Pt3 moved by 0.00000 0.01500 0.00000
Sr1 -0.00040 -0.00052 0.00083
Sr2 0.00035 -0.00049 0.00077
Sr3 0.00071 0.00056 -0.00076
Sr4 -0.00071 0.00004 -0.00093
Nb1 -0.01053 0.01231 -0.01936
Nb2 -0.00065 -0.00178 -0.00125
Nb3 0.00090 0.00037 0.00289
Nb4 0.00055 0.00182 0.00168
Nb5 -0.00708 -0.00040 0.00663
Nb6 0.01033 0.01225 -0.01907
Nb7 0.00086 0.00096 -0.00349
Nb8 -0.00086 0.00055 0.00318
Nb9 0.00694 -0.00019 0.00631
Nb10 -0.00007 0.00102 0.00064
Nb11 0.01191 0.01248 0.01548
Nb12 0.00032 -0.00088 0.00014
Nb13 -0.00055 -0.00050 -0.00122
Nb14 0.00035 0.00101 0.00474
Nb15 0.01598 0.00915 -0.01653
Nb16 -0.01215 0.01265 0.01518
Nb17 -0.00054 -0.00534 -0.00639
Nb18 0.00033 -0.00036 -0.00082
Nb19 -0.01600 0.00904 -0.01727
Nb20 0.00004 0.00398 0.00199
Pt1 -0.00127 -0.00049 -0.00028
Pt2 0.00032 0.00217 0.00182
Pt3 -0.00008 -0.12269 0.01721
Pt4 0.00131 0.00010 -0.00086
Pt5 -0.00014 0.00055 -0.00009
Pt6 0.00005 0.00606 0.00410
Pt7 -0.00138 0.00083 -0.00055
Pt8 -0.00007 -0.00098 0.00250
Pt9 -0.00019 0.04860 0.00168
Pt10 0.00144 -0.00045 -0.00088
Pt11 -0.00022 -0.00160 -0.00099
Pt12 0.00021 0.00017 0.00298

Pt3 moved by 0.00000 -0.01500 0.00000
Sr1 -0.00021 0.00024 0.00106
Sr2 0.00015 0.00019 0.00047
Sr3 0.00073 0.00013 -0.00008
Sr4 -0.00071 0.00000 -0.00043
Nb1 0.01609 -0.01330 0.02165
Nb2 -0.00042 0.00008 0.00163
Nb3 -0.00059 -0.00027 -0.00202
Nb4 0.00051 -0.00253 0.00059
Nb5 0.00762 -0.00034 -0.00837
Nb6 -0.01621 -0.01350 0.02173
Nb7 0.00060 0.00492 -0.00066
Nb8 0.00062 -0.00012 -0.00170
Nb9 -0.00759 -0.00005 -0.00860
Nb10 0.00000 0.00043 -0.00004
Nb11 -0.01177 -0.01212 -0.01349
Nb12 0.00037 0.00336 -0.00254
Nb13 -0.00042 0.00001 0.00058
Nb14 0.00039 -0.00070 -0.00165
Nb15 -0.01339 -0.00902 0.01478
Nb16 0.01142 -0.01199 -0.01373
Nb17 -0.00055 -0.00046 0.00097
Nb18 0.00023 0.00013 0.00106
Nb19 0.01340 -0.00911 0.01412
Nb20 0.00003 -0.00560 -0.00094
Pt1 -0.00116 0.00047 -0.00054
Pt2 0.00037 0.00108 0.00188
Pt3 -0.00021 0.12134 -0.02279
Pt4 0.00124 0.00083 -0.00100
Pt5 -0.00019 -0.00023 0.00058
Pt6 -0.00003 -0.00278 0.00023
Pt7 0.00032 0.00007 -0.00053
Pt8 -0.00005 -0.00187 0.00114
Pt9 -0.00028 -0.04535 -0.00435
Pt10 -0.00029 -0.00143 -0.00060
Pt11 -0.00021 0.00046 0.00049
Pt12 0.00018 -0.00299 0.00113

Pt3 moved by 0.00153 0.00159 0.01484
Sr1 -0.00037 -0.00012 0.00112
Sr2 0.00032 -0.00017 0.00023
Sr3 0.00056 0.00040 -0.00088
Sr4 -0.00059 0.00003 -0.00077
Nb1 0.02375 -0.01695 0.02492
Nb2 -0.00040 -0.00156 0.00252
Nb3 0.00100 -0.00082 0.00316
Nb4 0.00077 -0.00176 0.02417
Nb5 -0.01374 0.01043 0.00970
Nb6 -0.01920 -0.01326 0.02051
Nb7 0.00107 0.00343 -0.00036
Nb8 -0.00124 -0.00043 0.00392
Nb9 0.01629 0.01299 0.01252
Nb10 0.00420 0.00099 0.00505
Nb11 0.00772 0.00888 0.01311
Nb12 -0.00044 -0.00168 -0.00031
Nb13 -0.00109 0.00064 0.00145
Nb14 0.00060 -0.00020 0.00098
Nb15 -0.00184 -0.00801 0.00058
Nb16 -0.00653 0.00802 0.01142
Nb17 -0.00076 -0.00323 -0.00713
Nb18 0.00073 0.00065 0.00171
Nb19 0.00267 -0.00973 0.00079
Nb20 0.00039 -0.00217 -0.00121
Pt1 -0.00070 0.00022 0.00122
Pt2 0.00032 0.00196 0.00061
Pt3 -0.01328 0.00418 -0.13353
Pt4 0.00081 0.00067 0.00047
Pt5 -0.00017 0.00019 0.00016
Pt6 -0.00018 0.00561 0.00040
Pt7 0.00010 0.00066 0.00162
Pt8 -0.00006 -0.00109 0.00148
Pt9 -0.00079 0.00498 -0.00712
Pt10 0.00008 -0.00067 0.00094
Pt11 -0.00034 -0.00061 0.00007
Pt12 0.00033 -0.00246 0.00650

Pt3 moved by -0.00153 -0.00159 -0.01484
Sr1 -0.00025 -0.00015 0.00075
Sr2 0.00019 -0.00015 0.00101
Sr3 0.00089 0.00029 0.00005
Sr4 -0.00083 0.00003 -0.00063
Nb1 -0.01787 0.01605 -0.02249
Nb2 -0.00067 -0.00025 -0.00115
Nb3 -0.00079 0.00101 -0.00230
Nb4 0.00030 0.00109 -0.02361
Nb5 0.01452 -0.01111 -0.01161
Nb6 0.01327 0.01234 -0.01796
Nb7 0.00040 0.00241 -0.00381
Nb8 0.00113 0.00094 -0.00246
Nb9 -0.01739 -0.01337 -0.01520
Nb10 -0.00427 0.00046 -0.00432
Nb11 -0.00768 -0.00841 -0.01120
Nb12 0.00111 0.00435 -0.00219
Nb13 0.00002 -0.00117 -0.00200
Nb14 0.00015 0.00058 0.00213
Nb15 0.00388 0.00833 -0.00177
Nb16 0.00601 -0.00737 -0.01017
Nb17 -0.00033 -0.00270 0.00175
Nb18 -0.00006 -0.00094 -0.00139
Nb19 -0.00476 0.01000 -0.00343
Nb20 -0.00032 0.00085 0.00210
Pt1 -0.00172 -0.00022 -0.00198
Pt2 0.00036 0.00130 0.00300
Pt3 0.01284 -0.00954 0.12874
Pt4 0.00174 0.00027 -0.00226
Pt5 -0.00017 0.00010 0.00034
Pt6 0.00021 -0.00245 0.00403
Pt7 -0.00117 0.00026 -0.00266
Pt8 -0.00007 -0.00180 0.00215
Pt9 0.00030 0.00092 0.00417
Pt10 0.00109 -0.00117 -0.00240
Pt11 -0.00010 -0.00049 -0.00059
Pt12 0.00006 -0.00026 -0.00261

Pt4 moved by 0.01500 0.00000 0.00000
Sr1 0.00327 0.00281 0.00525
Sr2 0.00328 -0.00344 -0.00358
Sr3 0.00456 -0.00275 0.00412
Sr4 0.00256 0.00339 -0.00503
Nb1 0.00468 -0.00018 0.00212
Nb2 0.01657 0.01329 -0.01363
Nb3 0.00020 0.00033 0.00003
Nb4 0.00121 -0.00013 0.00125
Nb5 0.00007 -0.00017 -0.00045
Nb6 -0.00409 -0.00031 0.00320
Nb7 0.01872 -0.01408 0.01032
Nb8 -0.00029 0.00000 0.00060
Nb9 -0.00067 0.00015 -0.00078
Nb10 0.00010 0.00158 0.00069
Nb11 0.00360 0.00003 0.00113
Nb12 0.01783 -0.01300 -0.01559
Nb13 -0.00108 -0.00041 -0.00059
Nb14 0.00092 -0.00005 0.00167
Nb15 0.00091 0.00004 -0.00094
Nb16 -0.00401 0.00016 0.00012
Nb17 0.01794 0.01447 0.01051
Nb18 0.00043 -0.00004 -0.00043
Nb19 -0.00107 -0.00002 -0.00128
Nb20 0.00014 -0.00161 0.00086
Pt1 -0.00096 -0.00009 -0.00104
Pt2 0.00137 0.00168 0.00220
Pt3 -0.00011 -0.00312 -0.00301
Pt4 -0.07627 0.00037 -0.00088
Pt5 -0.00103 0.00020 0.00012
Pt6 0.00022 0.00174 0.00230
Pt7 -0.00021 0.00041 -0.00083
Pt8 0.00030 -0.00146 0.00221
Pt9 -0.00020 0.00315 -0.00197
Pt10 -0.00803 -0.00088 -0.00026
Pt11 -0.00146 -0.00058 -0.00052
Pt12 0.00055 -0.00148 0.00210

Pt4 moved by -0.01500 0.00000 0.00000
Sr1 -0.00378 -0.00297 -0.00333
Sr2 -0.00288 0.00325 0.00486
Sr3 -0.00299 0.00333 -0.00491
Sr4 -0.00411 -0.00346 0.00370
Nb1 0.00037 -0.00013 -0.00041
Nb2 -0.01703 -0.01451 0.01326
Nb3 -0.00002 -0.00021 0.00080
Nb4 -0.00013 -0.00072 0.00097
Nb5 0.00028 -0.00014 -0.00096
Nb6 -0.00134 -0.00026 -0.00068
Nb7 -0.01789 0.02069 -0.01497
Nb8 0.00021 0.00046 0.00087
Nb9 0.00025 0.00003 -0.00120
Nb10 -0.00018 -0.00020 0.00001
Nb11 -0.00414 0.00001 0.00013
Nb12 -0.01654 0.01505 0.01254
Nb13 0.00007 -0.00008 0.00000
Nb14 -0.00017 0.00047 0.00138
Nb15 0.00083 0.00011 0.00008
Nb16 0.00391 0.00019 0.00052
Nb17 -0.01965 -0.02104 -0.01635
Nb18 0.00016 -0.00022 0.00070
Nb19 -0.00072 -0.00002 -0.00093
Nb20 -0.00009 0.00014 0.00016
Pt1 -0.00132 0.00008 0.00015
Pt2 -0.00069 0.00159 0.00149
Pt3 -0.00019 -0.00319 -0.00205
Pt4 0.07879 0.00062 0.00102
Pt5 0.00069 0.00008 0.00042
Pt6 -0.00020 0.00152 0.00203
Pt7 -0.00087 0.00048 -0.00024
Pt8 -0.00043 -0.00141 0.00143
Pt9 -0.00027 0.00327 -0.00097
Pt10 0.00922 -0.00101 -0.00134
Pt11 0.00101 -0.00054 -0.00005
Pt12 -0.00016 -0.00128 0.00190

Pt4 moved by 0.00000 0.01500 0.00000
Sr1 0.00321 0.00372 0.00540
Sr2 -0.00322 0.00339 0.00489
Sr3 -0.00266 0.00397 -0.00448
Sr4 0.00263 0.00331 -0.00460
Nb1 0.00249 -0.00059 0.00100
Nb2 0.01670 0.01677 -0.01665
Nb3 0.00016 -0.00021 0.00055
Nb4 0.00090 -0.00011 0.00061
Nb5 0.00018 -0.00065 -0.00073
Nb6 -0.00273 -0.00336 0.00103
Nb7 -0.01767 0.02268 -0.01785
Nb8 -0.00015 -0.00005 0.00089
Nb9 -0.00016 0.00093 -0.00104
Nb10 0.00021 0.00043 0.00029
Nb11 -0.00025 0.00289 0.00065
Nb12 -0.01635 0.01846 0.01509
Nb13 -0.00063 -0.00044 -0.00048
Nb14 -0.00004 0.00050 0.00214
Nb15 0.00093 0.00000 -0.00049
Nb16 0.00000 -0.00082 0.00033
Nb17 0.01753 0.01639 0.01283
Nb18 0.00040 -0.00012 -0.00011
Nb19 -0.00092 -0.00001 -0.00122
Nb20 -0.00025 -0.00102 0.00063
Pt1 -0.00115 -0.01248 -0.00038
Pt2 0.00039 0.00361 0.00185
Pt3 -0.00049 -0.00350 -0.00225
Pt4 0.00122 -0.06994 -0.00110
Pt5 -0.00021 0.00070 0.00023
Pt6 -0.00040 0.00170 0.00170
Pt7 -0.00063 -0.00021 -0.00056
Pt8 -0.00008 -0.00253 0.00192
Pt9 0.00003 0.00294 -0.00170
Pt10 0.00059 -0.00294 -0.00066
Pt11 -0.00021 -0.00230 -0.00046
Pt12 0.00063 -0.00112 0.00271

Pt4 moved by 0.00000 -0.01500 0.00000
Sr1 -0.00370 -0.00384 -0.00342
Sr2 0.00360 -0.00356 -0.00359
Sr3 0.00425 -0.00343 0.00374
Sr4 -0.00418 -0.00339 0.00328
Nb1 0.00264 0.00028 0.00082
Nb2 -0.01718 -0.01791 0.01621
Nb3 0.00000 0.00035 0.00028
Nb4 0.00018 -0.00073 0.00165
Nb5 0.00013 0.00034 -0.00069
Nb6 -0.00268 0.00278 0.00154
Nb7 0.01843 -0.01609 0.01308
Nb8 0.00007 0.00052 0.00056
Nb9 -0.00027 -0.00075 -0.00095
Nb10 -0.00030 0.00098 0.00037
Nb11 -0.00029 -0.00285 0.00055
Nb12 0.01759 -0.01650 -0.01819
Nb13 -0.00038 -0.00006 -0.00012
Nb14 0.00080 -0.00008 0.00095
Nb15 0.00083 0.00016 -0.00036
Nb16 -0.00007 0.00118 0.00039
Nb17 -0.01932 -0.02294 -0.01878
Nb18 0.00019 -0.00014 0.00039
Nb19 -0.00084 -0.00003 -0.00103
Nb20 0.00029 -0.00047 0.00034
Pt1 -0.00125 0.01247 -0.00046
Pt2 0.00030 -0.00034 0.00183
Pt3 0.00021 -0.00276 -0.00281
Pt4 0.00147 0.07100 0.00126
Pt5 -0.00012 -0.00040 0.00028
Pt6 0.00042 0.00156 0.00261
Pt7 -0.00045 0.00109 -0.00053
Pt8 -0.00004 -0.00034 0.00176
Pt9 -0.00048 0.00342 -0.00124
Pt10 0.00063 0.00097 -0.00086
Pt11 -0.00023 0.00118 -0.00013
Pt12 -0.00025 -0.00165 0.00128

Pt4 moved by 0.00153 0.00159 0.01484
Sr1 0.00126 0.00121 0.00464
Sr2 -0.00024 0.00035 0.00326
Sr3 0.00188 -0.00018 0.00267
Sr4 -0.00071 0.00030 0.00121
Nb1 0.00168 -0.00024 0.00050
Nb2 -0.01324 -0.01489 0.01216
Nb3 0.00045 -0.00018 0.00001
Nb4 0.00072 -0.00058 0.00137
Nb5 0.00020 -0.00027 -0.00124
Nb6 -0.00441 -0.00069 0.03096
Nb7 0.01795 -0.01553 0.01315
Nb8 -0.00051 -0.00007 0.00035
Nb9 0.00077 0.00012 -0.00294
Nb10 -0.00143 0.00149 0.00181
Nb11 0.00157 0.00038 0.00402
Nb12 -0.01651 0.01940 0.01493
Nb13 0.00004 0.00009 -0.00093
Nb14 0.00048 0.00042 0.00156
Nb15 0.00055 0.00006 -0.00113
Nb16 0.00104 0.00010 -0.00153
Nb17 0.02125 0.02029 0.01668
Nb18 -0.00060 0.00020 -0.00011
Nb19 -0.00092 -0.00001 -0.00202
Nb20 -0.00149 -0.00150 0.00214
Pt1 -0.00063 -0.00132 -0.00824
Pt2 0.00041 0.00202 0.00460
Pt3 -0.00050 -0.00310 -0.00117
Pt4 -0.00740 -0.00795 -0.11047
Pt5 -0.00023 0.00027 0.00108
Pt6 0.00012 0.00128 0.00241
Pt7 0.00004 0.00031 0.00294
Pt8 0.00000 -0.00186 0.00215
Pt9 -0.00052 0.00302 -0.00005
Pt10 -0.00117 -0.00128 -0.00524
Pt11 -0.00033 -0.00038 0.00594
Pt12 0.00041 -0.00131 0.00450

Pt4 moved by -0.00153 -0.00159 -0.01484
Sr1 -0.00165 -0.00124 -0.00259
Sr2 0.00059 -0.00047 -0.00193
Sr3 -0.00024 0.00069 -0.00339
Sr4 -0.00085 -0.00038 -0.00254
Nb1 0.00343 -0.00006 0.00132
Nb2 0.01272 0.01366 -0.01235
Nb3 -0.00029 0.00031 0.00082
Nb4 0.00034 -0.00028 0.00086
Nb5 0.00011 -0.00004 -0.00024
Nb6 -0.00100 0.00017 -0.03029
Nb7 -0.01719 0.02213 -0.01781
Nb8 0.00042 0.00053 0.00106
Nb9 -0.00125 0.00006 0.00110
Nb10 0.00138 -0.00011 -0.00114
Nb11 -0.00228 -0.00037 -0.00265
Nb12 0.01801 -0.01761 -0.01800
Nb13 -0.00105 -0.00060 0.00031
Nb14 0.00027 0.00001 0.00150
Nb15 0.00130 0.00010 0.00037
Nb16 -0.00116 0.00025 0.00219
Nb17 -0.02338 -0.02719 -0.02278
Nb18 0.00123 -0.00046 0.00038
Nb19 -0.00085 -0.00003 -0.00025
Nb20 0.00159 0.00003 -0.00117
Pt1 -0.00179 0.00135 0.00730
Pt2 0.00028 0.00126 -0.00089
Pt3 0.00020 -0.00317 -0.00390
Pt4 0.01027 0.00934 0.11209
Pt5 -0.00011 0.00003 -0.00054
Pt6 -0.00011 0.00201 0.00194
Pt7 -0.00115 0.00058 -0.00402
Pt8 -0.00012 -0.00102 0.00148
Pt9 0.00005 0.00337 -0.00290
Pt10 0.00243 -0.00060 0.00356
Pt11 -0.00012 -0.00074 -0.00648
Pt12 -0.00004 -0.00150 -0.00044

Pt5 moved by 0.01500 0.00000 0.00000
Sr1 0.00278 -0.00265 -0.00233
Sr2 0.00320 0.00215 0.00388
Sr3 0.00394 0.00274 -0.00384
Sr4 0.00234 -0.00217 0.00274
Nb1 0.00269 -0.00005 0.00046
Nb2 -0.00088 -0.00084 -0.00008
Nb3 0.01272 0.01381 -0.01069
Nb4 0.00229 -0.00044 0.00118
Nb5 0.00123 -0.00054 -0.00267
Nb6 -0.00263 -0.00038 0.00173
Nb7 0.00066 0.00281 -0.00201
Nb8 0.01314 -0.01406 0.01226
Nb9 0.00085 0.00043 0.00092
Nb10 -0.00051 0.00072 0.00034
Nb11 -0.00003 0.00019 0.00047
Nb12 0.00054 0.00126 -0.00145
Nb13 0.01708 -0.01749 -0.01252
Nb14 0.00640 0.00024 0.00164
Nb15 0.00180 0.00043 -0.00046
Nb16 0.00005 0.00001 0.00058
Nb17 -0.00060 -0.00280 -0.00264
Nb18 0.01845 0.01791 0.01289
Nb19 0.00020 -0.00036 -0.00109
Nb20 -0.00109 -0.00076 0.00055
Pt1 0.00045 0.00003 -0.00044
Pt2 0.00361 0.00161 0.00191
Pt3 0.00019 -0.00313 -0.00255
Pt4 0.00041 0.00043 -0.00088
Pt5 -0.08141 -0.00011 -0.00073
Pt6 -0.00194 0.00166 0.00204
Pt7 -0.00008 0.00051 -0.00056
Pt8 0.00082 -0.00148 0.00183
Pt9 -0.00093 0.00317 -0.00145
Pt10 -0.00078 -0.00097 -0.00071
Pt11 -0.00756 -0.00051 -0.00026
Pt12 0.00262 -0.00137 0.00197

Pt5 moved by -0.01500 0.00000 0.00000
Sr1 -0.00322 0.00220 0.00412
Sr2 -0.00286 -0.00263 -0.00275
Sr3 -0.00232 -0.00187 0.00292
Sr4 -0.00393 0.00240 -0.00421
Nb1 0.00237 -0.00028 0.00142
Nb2 -0.00018 -0.00100 0.00020
Nb3 -0.01308 -0.01428 0.01200
Nb4 -0.00123 -0.00046 0.00118
Nb5 -0.00098 0.00018 0.00126
Nb6 -0.00276 -0.00021 0.00050
Nb7 0.00079 0.00304 -0.00225
Nb8 -0.01269 0.01392 -0.01033
Nb9 -0.00121 -0.00029 -0.00288
Nb10 0.00044 0.00064 0.00044
Nb11 -0.00046 -0.00015 0.00081
Nb12 0.00016 0.00140 -0.00114
Nb13 -0.01871 0.01785 0.01245
Nb14 -0.00565 0.00024 0.00164
Nb15 -0.00008 -0.00020 -0.00039
Nb16 -0.00015 0.00034 0.00016
Nb17 -0.00050 -0.00301 -0.00280
Nb18 -0.01725 -0.01731 -0.01208
Nb19 -0.00192 0.00039 -0.00115
Nb20 0.00116 -0.00068 0.00048
Pt1 -0.00286 -0.00003 -0.00037
Pt2 -0.00292 0.00162 0.00194
Pt3 -0.00048 -0.00318 -0.00248
Pt4 0.00213 0.00052 -0.00095
Pt5 0.08106 -0.00007 -0.00108
Pt6 0.00197 0.00163 0.00217
Pt7 -0.00104 0.00038 -0.00048
Pt8 -0.00094 -0.00142 0.00182
Pt9 0.00046 0.00325 -0.00145
Pt10 0.00199 -0.00090 -0.00059
Pt11 0.00712 -0.00055 -0.00015
Pt12 -0.00222 -0.00145 0.00204

Pt5 moved by 0.00000 0.01500 0.00000
Sr1 -0.00309 0.00302 0.00461
Sr2 0.00314 0.00303 0.00443
Sr3 0.00347 0.00302 -0.00395
Sr4 -0.00353 0.00281 -0.00423
Nb1 0.00247 -0.00018 0.00079
Nb2 -0.00045 -0.00105 0.00082
Nb3 0.01752 0.01871 -0.01262
Nb4 0.00052 -0.00010 0.00173
Nb5 -0.00075 -0.00019 -0.00287
Nb6 -0.00264 -0.00036 0.00103
Nb7 0.00069 0.00325 -0.00235
Nb8 -0.01743 0.01892 -0.01228
Nb9 0.00065 -0.00006 -0.00308
Nb10 -0.00001 -0.00094 0.00091
Nb11 -0.00034 0.00005 0.00035
Nb12 0.00021 0.00148 -0.00132
Nb13 -0.02004 0.02029 0.01440
Nb14 0.00038 0.00470 0.00417
Nb15 0.00048 0.00095 0.00065
Nb16 0.00002 0.00029 0.00007
Nb17 -0.00040 -0.00321 -0.00268
Nb18 0.01979 0.02031 0.01484
Nb19 -0.00042 0.00085 -0.00005
Nb20 -0.00002 -0.00046 0.00033
Pt1 -0.00126 0.00200 -0.00031
Pt2 0.00032 -0.00670 0.00385
Pt3 -0.00018 -0.00277 -0.00250
Pt4 0.00133 0.00103 -0.00085
Pt5 -0.00018 -0.07821 -0.00596
Pt6 0.00004 -0.00165 0.00221
Pt7 -0.00061 -0.00035 -0.00065
Pt8 -0.00004 -0.00129 0.00133
Pt9 -0.00018 0.00215 -0.00155
Pt10 0.00063 -0.00283 -0.00107
Pt11 -0.00024 -0.00136 0.00062
Pt12 0.00015 -0.00515 0.00116

Pt5 moved by 0.00000 -0.01500 0.00000
Sr1 0.00264 -0.00346 -0.00283
Sr2 -0.00279 -0.00350 -0.00331
Sr3 -0.00185 -0.00215 0.00304
Sr4 0.00194 -0.00259 0.00277
Nb1 0.00260 -0.00014 0.00107
Nb2 -0.00061 -0.00079 -0.00069
Nb3 -0.01802 -0.01918 0.01387
Nb4 0.00055 -0.00075 0.00060
Nb5 0.00103 -0.00014 0.00148
Nb6 -0.00276 -0.00022 0.00120
Nb7 0.00076 0.00259 -0.00190
Nb8 0.01801 -0.01906 0.01415
Nb9 -0.00104 0.00024 0.00115
Nb10 -0.00006 0.00232 -0.00015
Nb11 -0.00016 -0.00001 0.00091
Nb12 0.00049 0.00120 -0.00123
Nb13 0.01815 -0.02014 -0.01444
Nb14 0.00036 -0.00424 -0.00086
Nb15 0.00124 -0.00076 -0.00148
Nb16 -0.00010 0.00007 0.00067
Nb17 -0.00071 -0.00260 -0.00277
Nb18 -0.01832 -0.01993 -0.01400
Nb19 -0.00131 -0.00086 -0.00217
Nb20 0.00008 -0.00101 0.00068
Pt1 -0.00115 -0.00199 -0.00052
Pt2 0.00036 0.01012 0.00004
Pt3 -0.00012 -0.00355 -0.00252
Pt4 0.00121 -0.00007 -0.00096
Pt5 -0.00015 0.07798 0.00428
Pt6 -0.00002 0.00502 0.00201
Pt7 -0.00052 0.00124 -0.00045
Pt8 -0.00008 -0.00156 0.00235
Pt9 -0.00029 0.00424 -0.00131
Pt10 0.00058 0.00094 -0.00026
Pt11 -0.00020 0.00032 -0.00115
Pt12 0.00024 0.00241 0.00276

Pt5 moved by 0.00153 0.00159 0.01484
Sr1 -0.00252 0.00211 0.00499
Sr2 0.00322 0.00257 0.00537
Sr3 -0.00098 -0.00109 0.00238
Sr4 0.00171 -0.00187 0.00278
Nb1 0.00235 0.00009 0.00064
Nb2 -0.00077 -0.00086 -0.00054
Nb3 -0.01277 -0.01143 0.01153
Nb4 0.00079 0.00043 0.00213
Nb5 -0.00196 -0.00246 0.00120
Nb6 -0.00238 -0.00007 0.00106
Nb7 0.00106 0.00297 -0.00270
Nb8 0.01552 -0.01428 0.01407
Nb9 0.00191 -0.00213 0.00147
Nb10 -0.00020 0.00016 -0.00183
Nb11 -0.00044 -0.00016 0.00038
Nb12 0.00017 0.00151 -0.00156
Nb13 -0.01583 0.01577 0.01413
Nb14 0.00101 0.00145 0.00726
Nb15 0.00033 0.00078 0.00008
Nb16 0.00060 -0.00010 0.00048
Nb17 -0.00025 -0.00314 -0.00235
Nb18 0.01928 0.01980 0.01714
Nb19 -0.00016 0.00055 -0.00066
Nb20 -0.00016 0.00026 0.00043
Pt1 -0.00106 0.00008 0.00121
Pt2 0.00071 0.00091 -0.00268
Pt3 -0.00014 -0.00345 -0.00258
Pt4 0.00104 0.00050 -0.00007
Pt5 -0.00850 -0.01356 -0.09710
Pt6 -0.00026 0.00010 0.01828
Pt7 -0.00030 0.00033 -0.00020
Pt8 0.00001 -0.00007 0.00462
Pt9 -0.00033 0.00375 -0.00110
Pt10 -0.00025 -0.00100 0.00510
Pt11 -0.00096 -0.00156 -0.00338
Pt12 0.00050 0.00312 0.00000

Pt5 moved by -0.00153 -0.00159 -0.01484
Sr1 0.00210 -0.00256 -0.00320
Sr2 -0.00295 -0.00311 -0.00431
Sr3 0.00258 0.00191 -0.00321
Sr4 -0.00333 0.00210 -0.00423
Nb1 0.00275 -0.00041 0.00125
Nb2 -0.00027 -0.00101 0.00068
Nb3 0.01255 0.01125 -0.01045
Nb4 0.00030 -0.00138 0.00032
Nb5 0.00219 0.00212 -0.00258
Nb6 -0.00304 -0.00051 0.00118
Nb7 0.00036 0.00284 -0.00153
Nb8 -0.01502 0.01421 -0.01220
Nb9 -0.00226 0.00230 -0.00336
Nb10 0.00014 0.00122 0.00254
Nb11 -0.00004 0.00019 0.00087
Nb12 0.00055 0.00117 -0.00100
Nb13 0.01408 -0.01558 -0.01437
Nb14 -0.00023 -0.00090 -0.00433
Nb15 0.00141 -0.00064 -0.00092
Nb16 -0.00072 0.00044 0.00026
Nb17 -0.00088 -0.00264 -0.00308
Nb18 -0.01764 -0.01903 -0.01630
Nb19 -0.00159 -0.00061 -0.00157
Nb20 0.00023 -0.00170 0.00065
Pt1 -0.00135 -0.00007 -0.00204
Pt2 -0.00001 0.00233 0.00673
Pt3 -0.00016 -0.00288 -0.00247
Pt4 0.00150 0.00045 -0.00175
Pt5 0.00769 0.01312 0.09427
Pt6 0.00028 0.00314 -0.01291
Pt7 -0.00082 0.00057 -0.00086
Pt8 -0.00014 -0.00281 -0.00087
Pt9 -0.00015 0.00269 -0.00186
Pt10 0.00146 -0.00088 -0.00655
Pt11 0.00050 0.00043 0.00310
Pt12 -0.00009 -0.00576 0.00413

Pt6 moved by 0.01500 0.00000 0.00000
Sr1 -0.00020 -0.00032 0.00040
Sr2 0.00021 -0.00001 0.00119
Sr3 0.00071 0.00063 -0.00121
Sr4 -0.00084 -0.00023 0.00009
Nb1 0.00164 -0.00154 0.00060
Nb2 -0.00166 -0.00093 -0.00002
Nb3 0.00113 0.00343 0.00363
Nb4 0.04046 -0.00061 0.00116
Nb5 0.00889 0.01206 -0.00776
Nb6 -0.00338 0.00113 0.00148
Nb7 0.00003 0.00288 -0.00204
Nb8 0.00138 -0.00310 -0.00269
Nb9 0.00907 -0.01247 0.00646
Nb10 0.00283 0.00062 0.00043
Nb11 -0.00036 -0.00026 -0.00145
Nb12 -0.00111 0.00141 -0.00135
Nb13 0.00918 -0.01179 0.01839
Nb14 0.00060 0.00034 0.00164
Nb15 0.01979 -0.01574 -0.02046
Nb16 -0.00003 0.00042 0.00243
Nb17 -0.00097 -0.00286 -0.00276
Nb18 0.01050 0.01169 -0.01920
Nb19 0.01853 0.01633 0.01963
Nb20 -0.00053 -0.00072 0.00043
Pt1 -0.00115 0.00038 -0.00058
Pt2 -0.00347 0.00166 0.00185
Pt3 -0.00207 -0.00304 -0.00256
Pt4 0.00149 0.00006 -0.00077
Pt5 -0.00212 0.00016 0.00025
Pt6 -0.11617 0.00099 0.00175
Pt7 -0.00047 0.00005 -0.00056
Pt8 0.00430 -0.00141 0.00189
Pt9 0.00065 0.00313 -0.00141
Pt10 0.00088 -0.00056 -0.00063
Pt11 0.00223 -0.00050 -0.00032
Pt12 0.00004 -0.00128 0.00208

Pt6 moved by -0.01500 0.00000 0.00000
Sr1 -0.00039 0.00003 0.00150
Sr2 0.00027 -0.00032 0.00005
Sr3 0.00078 0.00009 0.00037
Sr4 -0.00062 0.00032 -0.00148
Nb1 0.00329 0.00120 0.00132
Nb2 0.00060 -0.00093 0.00008
Nb3 -0.00134 -0.00336 -0.00306
Nb4 -0.03939 -0.00051 0.00122
Nb5 -0.00903 -0.01274 0.00666
Nb6 -0.00188 -0.00173 0.00080
Nb7 0.00142 0.00300 -0.00217
Nb8 -0.00110 0.00351 0.00387
Nb9 -0.00904 0.01229 -0.00810
Nb10 -0.00289 0.00063 0.00029
Nb11 -0.00024 0.00029 0.00273
Nb12 0.00181 0.00133 -0.00129
Nb13 -0.01066 0.01162 -0.01961
Nb14 0.00014 0.00025 0.00155
Nb15 -0.01856 0.01646 0.02029
Nb16 0.00004 -0.00008 -0.00170
Nb17 -0.00014 -0.00289 -0.00268
Nb18 -0.00944 -0.01162 0.01885
Nb19 -0.01977 -0.01580 -0.02119
Nb20 0.00060 -0.00077 0.00053
Pt1 -0.00126 -0.00039 -0.00021
Pt2 0.00416 0.00162 0.00186
Pt3 0.00177 -0.00313 -0.00256
Pt4 0.00106 0.00088 -0.00105
Pt5 0.00178 0.00010 0.00039
Pt6 0.11621 0.00102 0.00208
Pt7 -0.00064 0.00084 -0.00052
Pt8 -0.00442 -0.00147 0.00169
Pt9 -0.00112 0.00322 -0.00149
Pt10 0.00033 -0.00132 -0.00080
Pt11 -0.00267 -0.00047 -0.00026
Pt12 0.00036 -0.00117 0.00204

Pt6 moved by 0.00000 0.01500 0.00000
Sr1 -0.00018 -0.00058 0.00131
Sr2 0.00012 -0.00056 0.00101
Sr3 0.00106 0.00069 -0.00116
Sr4 -0.00104 0.00025 -0.00134
Nb1 0.00216 -0.00037 -0.00024
Nb2 -0.00055 -0.00116 0.00024
Nb3 0.00562 0.00534 0.01214
Nb4 0.00053 -0.00023 -0.00005
Nb5 0.01380 0.01214 -0.01357
Nb6 -0.00231 -0.00052 -0.00012
Nb7 0.00075 0.00324 -0.00199
Nb8 -0.00550 0.00547 0.01251
Nb9 -0.01386 0.01241 -0.01390
Nb10 -0.00004 -0.00011 -0.00020
Nb11 -0.00144 0.00045 0.00297
Nb12 0.00031 -0.00023 -0.00220
Nb13 -0.00446 0.00315 -0.01020
Nb14 0.00039 0.00147 0.00216
Nb15 -0.00995 0.00606 0.01215
Nb16 0.00118 0.00063 0.00260
Nb17 -0.00056 -0.00258 -0.00210
Nb18 0.00419 0.00319 -0.00970
Nb19 0.00998 0.00600 0.01157
Nb20 0.00002 0.00180 0.00250
Pt1 -0.00133 -0.00016 -0.00089
Pt2 0.00038 0.00584 -0.00109
Pt3 -0.00013 0.00140 0.00109
Pt4 0.00138 0.00056 -0.00130
Pt5 -0.00015 -0.00320 -0.00093
Pt6 0.00000 -0.12234 0.00378
Pt7 -0.00083 0.00046 -0.00058
Pt8 -0.00007 0.00214 0.00040
Pt9 -0.00024 0.00477 -0.00011
Pt10 0.00091 -0.00076 -0.00052
Pt11 -0.00026 -0.00425 -0.00521
Pt12 0.00015 0.05957 0.00101

Pt6 moved by 0.00000 -0.01500 0.00000
Sr1 -0.00042 0.00030 0.00057
Sr2 0.00038 0.00025 0.00021
Sr3 0.00041 0.00001 0.00032
Sr4 -0.00040 -0.00018 -0.00005
Nb1 0.00289 0.00000 0.00212
Nb2 -0.00052 -0.00069 -0.00009
Nb3 -0.00579 -0.00531 -0.01182
Nb4 0.00053 -0.00092 0.00237
Nb5 -0.01413 -0.01252 0.01274
Nb6 -0.00308 -0.00011 0.00237
Nb7 0.00071 0.00261 -0.00222
Nb8 0.00575 -0.00512 -0.01157
Nb9 0.01408 -0.01229 0.01254
Nb10 -0.00003 0.00127 0.00110
Nb11 0.00091 -0.00040 -0.00174
Nb12 0.00038 0.00291 -0.00038
Nb13 0.00319 -0.00317 0.00925
Nb14 0.00035 -0.00086 0.00100
Nb15 0.01153 -0.00542 -0.01278
Nb16 -0.00123 -0.00028 -0.00191
Nb17 -0.00054 -0.00322 -0.00325
Nb18 -0.00334 -0.00295 0.00963
Nb19 -0.01158 -0.00555 -0.01359
Nb20 0.00005 -0.00319 -0.00132
Pt1 -0.00109 0.00018 0.00011
Pt2 0.00032 -0.00253 0.00477
Pt3 -0.00016 -0.00743 -0.00610
Pt4 0.00117 0.00041 -0.00052
Pt5 -0.00018 0.00348 0.00143
Pt6 0.00003 0.12112 -0.00001
Pt7 -0.00029 0.00042 -0.00051
Pt8 -0.00005 -0.00506 0.00331
Pt9 -0.00023 0.00158 -0.00278
Pt10 0.00030 -0.00113 -0.00095
Pt11 -0.00018 0.00332 0.00463
Pt12 0.00024 -0.05949 0.00313

Pt6 moved by 0.00153 0.00159 0.01484
Sr1 0.00048 -0.00103 0.00091
Sr2 -0.00058 -0.00106 0.00070
Sr3 0.00158 0.00135 -0.00028
Sr4 -0.00156 0.00103 -0.00040
Nb1 0.00082 -0.00145 0.00115
Nb2 -0.00051 -0.00068 -0.00158
Nb3 0.00583 0.00864 0.00219
Nb4 0.00454 0.00130 0.00540
Nb5 -0.00374 -0.00723 -0.00048
Nb6 -0.00118 -0.00127 0.00111
Nb7 0.00053 0.00295 0.00026
Nb8 -0.00542 0.00811 0.00193
Nb9 0.00557 -0.00970 0.00083
Nb10 0.00026 -0.00079 0.02608
Nb11 -0.00109 -0.00007 0.00203
Nb12 0.00033 0.00255 -0.00047
Nb13 0.01676 -0.01671 0.01297
Nb14 0.00047 0.00047 0.00022
Nb15 -0.01546 0.01260 0.01248
Nb16 0.00081 0.00023 0.00235
Nb17 -0.00077 -0.00206 -0.00391
Nb18 -0.01498 -0.01428 0.00985
Nb19 0.01955 0.01593 0.01619
Nb20 -0.00002 0.00114 0.00196
Pt1 -0.00119 -0.00030 -0.00007
Pt2 0.00004 0.00366 -0.00154
Pt3 -0.00040 -0.00075 -0.00421
Pt4 0.00144 0.00001 -0.00066
Pt5 -0.00042 -0.00013 0.01524
Pt6 -0.01204 -0.01016 -0.10479
Pt7 -0.00042 0.00077 -0.00038
Pt8 0.00035 -0.00091 0.00327
Pt9 -0.00017 0.00260 0.00315
Pt10 0.00040 -0.00081 0.00140
Pt11 0.00001 -0.00006 -0.00280
Pt12 0.00016 0.00611 -0.00011

Pt6 moved by -0.00153 -0.00159 -0.01484
Sr1 -0.00106 0.00072 0.00095
Sr2 0.00105 0.00071 0.00051
Sr3 -0.00009 -0.00063 -0.00056
Sr4 0.00010 -0.00092 -0.00099
Nb1 0.00424 0.00112 0.00072
Nb2 -0.00055 -0.00113 0.00171
Nb3 -0.00568 -0.00857 -0.00162
Nb4 -0.00352 -0.00209 -0.00328
Nb5 0.00379 0.00682 -0.00069
Nb6 -0.00421 0.00069 0.00112
Nb7 0.00093 0.00290 -0.00448
Nb8 0.00535 -0.00762 -0.00068
Nb9 -0.00567 0.00959 -0.00248
Nb10 -0.00037 0.00186 -0.02367
Nb11 0.00059 0.00009 -0.00080
Nb12 0.00038 0.00020 -0.00218
Nb13 -0.01832 0.01649 -0.01397
Nb14 0.00027 -0.00002 0.00295
Nb15 0.01663 -0.01203 -0.01306
Nb16 -0.00091 0.00009 -0.00166
Nb17 -0.00033 -0.00370 -0.00149
Nb18 0.01596 0.01414 -0.00976
Nb19 -0.02042 -0.01525 -0.01781
Nb20 0.00007 -0.00253 -0.00091
Pt1 -0.00123 0.00033 -0.00070
Pt2 0.00067 -0.00032 0.00514
Pt3 0.00009 -0.00553 -0.00094
Pt4 0.00110 0.00096 -0.00115
Pt5 0.00009 0.00037 -0.01568
Pt6 0.01193 0.01187 0.10825
Pt7 -0.00067 0.00009 -0.00069
Pt8 -0.00049 -0.00196 0.00026
Pt9 -0.00031 0.00378 -0.00602
Pt10 0.00077 -0.00110 -0.00288
Pt11 -0.00045 -0.00105 0.00227
Pt12 0.00025 -0.00840 0.00426

Pt7 moved by 0.01500 0.00000 0.00000
Sr1 0.00286 0.00236 -0.00247
Sr2 0.00288 -0.00249 0.00429
Sr3 0.00421 -0.00249 -0.00407
Sr4 0.00234 0.00277 0.00330
Nb1 0.00003 -0.00017 0.00090
Nb2 0.01561 0.01499 0.01319
Nb3 0.00009 0.00026 0.00083
Nb4 0.00103 -0.00027 0.00149
Nb5 -0.00018 -0.00015 -0.00144
Nb6 0.00142 -0.00026 0.00040
Nb7 0.02037 -0.01639 -0.01733
Nb8 -0.00055 -0.00003 0.00058
Nb9 -0.00024 0.00006 -0.00122
Nb10 -0.00037 0.00173 0.00062
Nb11 -0.00172 -0.00005 -0.00159
Nb12 0.01655 -0.01453 0.01211
Nb13 -0.00089 -0.00041 -0.00016
Nb14 0.00086 0.00007 0.00184
Nb15 0.00102 0.00006 -0.00140
Nb16 0.00262 0.00025 0.00079
Nb17 0.01927 0.01643 -0.01829
Nb18 0.00032 0.00011 -0.00016
Nb19 -0.00072 -0.00001 -0.00184
Nb20 -0.00023 -0.00176 0.00076
Pt1 -0.00982 -0.00002 0.00046
Pt2 -0.00107 0.00158 0.00232
Pt3 0.00028 -0.00403 -0.00184
Pt4 0.00159 0.00039 -0.00033
Pt5 0.00031 0.00010 0.00047
Pt6 0.00009 0.00136 0.00231
Pt7 -0.08361 0.00039 0.00177
Pt8 -0.00098 -0.00141 0.00164
Pt9 0.00022 0.00409 -0.00074
Pt10 0.00491 -0.00090 0.00068
Pt11 0.00132 -0.00052 -0.00005
Pt12 0.00017 -0.00111 0.00220

Pt7 moved by -0.01500 0.00000 0.00000
Sr1 -0.00359 -0.00276 0.00440
Sr2 -0.00223 0.00205 -0.00300
Sr3 -0.00285 0.00331 0.00329
Sr4 -0.00363 -0.00259 -0.00462
Nb1 0.00515 -0.00014 0.00088
Nb2 -0.01728 -0.01748 -0.01355
Nb3 0.00008 -0.00014 0.00000
Nb4 0.00003 -0.00060 0.00072
Nb5 0.00049 -0.00015 0.00003
Nb6 -0.00678 -0.00031 0.00185
Nb7 -0.01825 0.02144 0.01253
Nb8 0.00046 0.00047 0.00089
Nb9 -0.00015 0.00013 -0.00079
Nb10 0.00031 -0.00037 0.00009
Nb11 0.00129 0.00009 0.00303
Nb12 -0.01645 0.01785 -0.01513
Nb13 -0.00013 -0.00009 -0.00043
Nb14 -0.00012 0.00038 0.00122
Nb15 0.00072 0.00009 0.00054
Nb16 -0.00271 0.00010 -0.00027
Nb17 -0.01971 -0.02145 0.01230
Nb18 0.00028 -0.00036 0.00045
Nb19 -0.00108 -0.00003 -0.00035
Nb20 0.00030 0.00031 0.00028
Pt1 0.00738 0.00002 -0.00136
Pt2 0.00175 0.00170 0.00123
Pt3 -0.00059 -0.00232 -0.00322
Pt4 0.00092 0.00057 -0.00148
Pt5 -0.00065 0.00019 0.00003
Pt6 -0.00008 0.00190 0.00201
Pt7 0.08285 0.00048 -0.00062
Pt8 0.00087 -0.00143 0.00203
Pt9 -0.00071 0.00237 -0.00220
Pt10 -0.00437 -0.00098 -0.00221
Pt11 -0.00175 -0.00060 -0.00043
Pt12 0.00021 -0.00165 0.00184

Pt7 moved by 0.00000 0.01500 0.00000
Sr1 0.00284 0.00275 -0.00299
Sr2 -0.00195 0.00206 -0.00237
Sr3 -0.00268 0.00375 0.00369
Sr4 0.00167 0.00273 0.00244
Nb1 0.00257 0.00114 0.00091
Nb2 0.01635 0.01766 0.01760
Nb3 0.00034 0.00022 0.00032
Nb4 0.00063 -0.00003 0.00160
Nb5 0.00010 0.00001 -0.00074
Nb6 -0.00268 0.00082 0.00107
Nb7 -0.01586 0.02213 0.01340
Nb8 -0.00017 0.00003 0.00057
Nb9 -0.00026 -0.00005 -0.00090
Nb10 0.00050 0.00029 0.00027
Nb11 -0.00009 -0.00134 0.00084
Nb12 -0.01710 0.02067 -0.01950
Nb13 -0.00076 -0.00011 -0.00013
Nb14 0.00029 0.00053 0.00093
Nb15 0.00093 0.00103 -0.00022
Nb16 -0.00005 -0.00183 0.00037
Nb17 0.01664 0.01703 -0.01894
Nb18 0.00050 -0.00023 0.00034
Nb19 -0.00097 0.00030 -0.00095
Nb20 -0.00047 -0.00110 0.00036
Pt1 -0.00125 -0.00194 -0.00049
Pt2 0.00031 -0.00030 0.00156
Pt3 -0.00067 -0.00280 -0.00233
Pt4 0.00124 -0.00016 -0.00098
Pt5 -0.00010 -0.00065 0.00022
Pt6 -0.00039 0.00165 0.00256
Pt7 -0.00057 -0.07150 0.00091
Pt8 -0.00006 -0.00091 0.00163
Pt9 0.00030 0.00359 -0.00173
Pt10 0.00057 -0.01512 -0.00073
Pt11 -0.00025 0.00134 -0.00007
Pt12 0.00053 -0.00164 0.00150

Pt7 moved by 0.00000 -0.01500 0.00000
Sr1 -0.00358 -0.00318 0.00495
Sr2 0.00257 -0.00252 0.00366
Sr3 0.00403 -0.00290 -0.00445
Sr4 -0.00299 -0.00251 -0.00377
Nb1 0.00254 -0.00146 0.00096
Nb2 -0.01803 -0.02023 -0.01804
Nb3 -0.00017 -0.00011 0.00051
Nb4 0.00043 -0.00083 0.00063
Nb5 0.00022 -0.00031 -0.00072
Nb6 -0.00278 -0.00140 0.00115
Nb7 0.01800 -0.01698 -0.01822
Nb8 0.00007 0.00041 0.00086
Nb9 -0.00011 0.00024 -0.00103
Nb10 -0.00054 0.00107 0.00040
Nb11 -0.00030 0.00138 0.00063
Nb12 0.01720 -0.01726 0.01641
Nb13 -0.00024 -0.00039 -0.00049
Nb14 0.00045 -0.00009 0.00213
Nb15 0.00084 -0.00087 -0.00059
Nb16 -0.00012 0.00218 0.00026
Nb17 -0.01707 -0.02214 0.01295
Nb18 0.00009 -0.00001 -0.00007
Nb19 -0.00086 -0.00033 -0.00126
Nb20 0.00057 -0.00034 0.00063
Pt1 -0.00122 0.00200 -0.00039
Pt2 0.00038 0.00360 0.00200
Pt3 0.00035 -0.00357 -0.00277
Pt4 0.00131 0.00113 -0.00086
Pt5 -0.00023 0.00095 0.00031
Pt6 0.00040 0.00161 0.00179
Pt7 -0.00048 0.07233 0.00033
Pt8 -0.00006 -0.00196 0.00201
Pt9 -0.00079 0.00288 -0.00123
Pt10 0.00046 0.01323 -0.00084
Pt11 -0.00019 -0.00246 -0.00040
Pt12 -0.00016 -0.00113 0.00256

Pt7 moved by 0.00153 0.00159 0.01484
Sr1 -0.00107 -0.00028 0.00332
Sr2 0.00105 -0.00010 0.00264
Sr3 -0.00115 0.00162 0.00313
Sr4 0.00106 0.00094 0.00234
Nb1 -0.00018 -0.00001 -0.00049
Nb2 0.02037 0.02068 0.02008
Nb3 0.00027 -0.00011 0.00011
Nb4 0.00071 -0.00032 0.00146
Nb5 -0.00007 -0.00001 -0.00228
Nb6 -0.00239 -0.00017 0.00379
Nb7 -0.01745 0.02382 0.01326
Nb8 -0.00063 -0.00011 0.00044
Nb9 0.00033 0.00018 -0.00229
Nb10 0.00038 0.00076 0.00156
Nb11 0.00371 -0.00018 0.02141
Nb12 0.01810 -0.01660 0.01541
Nb13 0.00007 0.00023 -0.00086
Nb14 0.00052 0.00013 0.00188
Nb15 0.00022 0.00001 -0.00263
Nb16 0.00115 -0.00002 0.00080
Nb17 -0.01562 -0.02008 0.00977
Nb18 -0.00034 0.00034 -0.00013
Nb19 -0.00085 -0.00011 -0.00141
Nb20 0.00037 -0.00090 0.00147
Pt1 -0.00256 -0.00019 -0.00471
Pt2 0.00031 0.00056 0.01058
Pt3 0.00042 -0.00323 -0.00038
Pt4 0.00101 0.00038 0.00266
Pt5 -0.00015 -0.00003 0.00062
Pt6 -0.00004 0.00158 0.00241
Pt7 -0.00760 -0.00666 -0.10309
Pt8 -0.00020 -0.00149 0.00244
Pt9 0.00045 0.00349 0.00045
Pt10 -0.00027 -0.00247 -0.00733
Pt11 -0.00016 -0.00039 0.00136
Pt12 0.00019 -0.00124 0.00220

Pt7 moved by -0.00153 -0.00159 -0.01484
Sr1 0.00031 -0.00015 -0.00139
Sr2 -0.00039 -0.00037 -0.00133
Sr3 0.00243 -0.00071 -0.00385
Sr4 -0.00228 -0.00066 -0.00357
Nb1 0.00532 -0.00032 0.00227
Nb2 -0.02248 -0.02373 -0.02062
Nb3 -0.00009 0.00021 0.00074
Nb4 0.00036 -0.00054 0.00073
Nb5 0.00034 -0.00029 0.00079
Nb6 -0.00287 -0.00044 -0.00142
Nb7 0.01959 -0.01870 -0.01790
Nb8 0.00051 0.00054 0.00096
Nb9 -0.00078 0.00002 0.00043
Nb10 -0.00045 0.00060 -0.00090
Nb11 -0.00433 0.00024 -0.02140
Nb12 -0.01817 0.02015 -0.01835
Nb13 -0.00105 -0.00071 0.00023
Nb14 0.00023 0.00030 0.00118
Nb15 0.00161 0.00013 0.00197
Nb16 -0.00127 0.00039 -0.00018
Nb17 0.01497 0.01477 -0.01542
Nb18 0.00092 -0.00056 0.00038
Nb19 -0.00094 0.00007 -0.00084
Nb20 -0.00029 -0.00052 -0.00050
Pt1 0.00019 0.00017 0.00372
Pt2 0.00038 0.00270 -0.00696
Pt3 -0.00073 -0.00312 -0.00473
Pt4 0.00153 0.00057 -0.00446
Pt5 -0.00018 0.00033 -0.00010
Pt6 0.00007 0.00169 0.00197
Pt7 0.00697 0.00802 0.10509
Pt8 0.00008 -0.00139 0.00120
Pt9 -0.00093 0.00296 -0.00342
Pt10 0.00149 0.00062 0.00564
Pt11 -0.00027 -0.00072 -0.00180
Pt12 0.00020 -0.00154 0.00188

Pt8 moved by 0.01500 0.00000 0.00000
Sr1 0.00425 -0.00451 0.00732
Sr2 0.00485 0.00444 -0.00586
Sr3 0.00376 0.00306 0.00322
Sr4 0.00224 -0.00284 -0.00429
Nb1 0.00257 -0.00007 0.00170
Nb2 -0.00053 -0.00065 0.00032
Nb3 0.01992 0.01601 0.01201
Nb4 -0.00108 -0.00059 0.00133
Nb5 -0.00136 -0.00087 0.00108
Nb6 -0.00263 -0.00038 0.00042
Nb7 0.00080 0.00276 -0.00245
Nb8 0.01924 -0.01520 -0.01076
Nb9 -0.00167 0.00078 -0.00282
Nb10 0.00096 0.00071 0.00038
Nb11 -0.00012 -0.00033 0.00110
Nb12 0.00067 0.00102 -0.00109
Nb13 0.01117 -0.01571 0.00699
Nb14 -0.00320 0.00026 0.00134
Nb15 -0.00003 0.00002 -0.00160
Nb16 0.00016 0.00043 0.00001
Nb17 -0.00058 -0.00262 -0.00289
Nb18 0.01143 0.01453 -0.00689
Nb19 -0.00179 0.00007 0.00009
Nb20 0.00020 -0.00071 0.00053
Pt1 -0.00263 0.00002 -0.00031
Pt2 -0.00801 0.00187 0.00199
Pt3 -0.00006 -0.00318 -0.00250
Pt4 0.00164 0.00046 -0.00088
Pt5 0.00071 0.00016 0.00030
Pt6 0.00438 0.00160 0.00220
Pt7 -0.00149 0.00045 -0.00062
Pt8 -0.06420 -0.00158 0.00097
Pt9 -0.00069 0.00325 -0.00148
Pt10 0.00166 -0.00096 -0.00071
Pt11 0.00306 -0.00045 -0.00021
Pt12 -0.00360 -0.00127 0.00207

Pt8 moved by -0.01500 0.00000 0.00000
Sr1 -0.00492 0.00439 -0.00551
Sr2 -0.00429 -0.00459 0.00702
Sr3 -0.00234 -0.00249 -0.00406
Sr4 -0.00363 0.00278 0.00289
Nb1 0.00249 -0.00025 0.00019
Nb2 -0.00054 -0.00121 -0.00018
Nb3 -0.01928 -0.01527 -0.01099
Nb4 0.00214 -0.00040 0.00126
Nb5 0.00159 0.00058 -0.00253
Nb6 -0.00277 -0.00020 0.00183
Nb7 0.00066 0.00310 -0.00181
Nb8 -0.01979 0.01626 0.01238
Nb9 0.00132 -0.00058 0.00083
Nb10 -0.00103 0.00069 0.00029
Nb11 -0.00039 0.00035 0.00020
Nb12 0.00001 0.00165 -0.00145
Nb13 -0.01181 0.01450 -0.00747
Nb14 0.00394 0.00019 0.00157
Nb15 0.00181 0.00011 0.00070
Nb16 -0.00023 -0.00010 0.00076
Nb17 -0.00050 -0.00317 -0.00251
Nb18 -0.01121 -0.01549 0.00729
Nb19 0.00000 -0.00014 -0.00239
Nb20 -0.00013 -0.00071 0.00050
Pt1 0.00021 -0.00002 -0.00043
Pt2 0.00871 0.00172 0.00199
Pt3 -0.00023 -0.00316 -0.00250
Pt4 0.00091 0.00050 -0.00094
Pt5 -0.00105 0.00012 0.00033
Pt6 -0.00435 0.00161 0.00224
Pt7 0.00037 0.00044 -0.00053
Pt8 0.06403 -0.00155 0.00158
Pt9 0.00022 0.00317 -0.00144
Pt10 -0.00045 -0.00091 -0.00082
Pt11 -0.00347 -0.00061 -0.00032
Pt12 0.00400 -0.00130 0.00200

Pt8 moved by 0.00000 0.01500 0.00000
Sr1 -0.00412 0.00427 -0.00342
Sr2 0.00403 0.00440 -0.00382
Sr3 0.00405 0.00341 0.00467
Sr4 -0.00400 0.00297 0.00437
Nb1 0.00255 0.00016 0.00114
Nb2 -0.00030 -0.00079 -0.00057
Nb3 0.01665 0.01340 0.00829
Nb4 0.00050 0.00002 0.00180
Nb5 0.00005 -0.00039 0.00086
Nb6 -0.00279 0.00007 0.00113
Nb7 0.00064 0.00329 -0.00282
Nb8 -0.01647 0.01339 0.00836
Nb9 -0.00013 -0.00019 0.00067
Nb10 -0.00003 0.00204 0.00062
Nb11 -0.00030 -0.00007 0.00053
Nb12 0.00034 0.00078 -0.00077
Nb13 -0.01882 0.01460 -0.01335
Nb14 0.00040 -0.00563 -0.00267
Nb15 0.00146 -0.00078 0.00054
Nb16 -0.00014 0.00004 0.00007
Nb17 -0.00047 -0.00282 -0.00225
Nb18 0.01842 0.01432 -0.01259
Nb19 -0.00145 -0.00099 -0.00007
Nb20 0.00006 -0.00194 0.00054
Pt1 -0.00120 -0.00184 0.00069
Pt2 0.00042 0.00684 0.00348
Pt3 -0.00015 -0.00271 -0.00220
Pt4 0.00125 -0.00062 -0.00124
Pt5 -0.00020 0.00027 0.00169
Pt6 0.00004 0.00512 0.00233
Pt7 -0.00055 0.00097 -0.00064
Pt8 -0.00008 -0.07032 0.00738
Pt9 -0.00020 0.00372 -0.00173
Pt10 0.00055 0.00090 -0.00103
Pt11 -0.00017 -0.00893 -0.00031
Pt12 0.00017 0.00303 0.00031

Pt8 moved by 0.00000 -0.01500 0.00000
Sr1 0.00335 -0.00442 0.00521
Sr2 -0.00337 -0.00458 0.00496
Sr3 -0.00274 -0.00289 -0.00560
Sr4 0.00273 -0.00308 -0.00585
Nb1 0.00251 -0.00048 0.00072
Nb2 -0.00077 -0.00107 0.00074
Nb3 -0.01581 -0.01289 -0.00724
Nb4 0.00056 -0.00091 0.00058
Nb5 0.00024 0.00013 -0.00224
Nb6 -0.00261 -0.00064 0.00108
Nb7 0.00083 0.00259 -0.00142
Nb8 0.01571 -0.01255 -0.00670
Nb9 -0.00026 0.00043 -0.00259
Nb10 -0.00003 -0.00067 0.00009
Nb11 -0.00022 0.00011 0.00076
Nb12 0.00035 0.00189 -0.00178
Nb13 0.01847 -0.01576 0.01312
Nb14 0.00034 0.00606 0.00551
Nb15 0.00029 0.00091 -0.00139
Nb16 0.00006 0.00031 0.00066
Nb17 -0.00062 -0.00301 -0.00318
Nb18 -0.01848 -0.01523 0.01324
Nb19 -0.00031 0.00091 -0.00217
Nb20 0.00001 0.00053 0.00046
Pt1 -0.00121 0.00186 -0.00133
Pt2 0.00027 -0.00261 0.00037
Pt3 -0.00015 -0.00360 -0.00282
Pt4 0.00130 0.00156 -0.00062
Pt5 -0.00013 0.00000 -0.00105
Pt6 -0.00001 -0.00208 0.00205
Pt7 -0.00057 -0.00008 -0.00042
Pt8 -0.00005 0.06691 -0.00518
Pt9 -0.00028 0.00272 -0.00120
Pt10 0.00066 -0.00280 -0.00048
Pt11 -0.00026 0.00802 0.00002
Pt12 0.00022 -0.00561 0.00367

Pt8 moved by 0.00153 0.00159 0.01484
Sr1 0.00253 -0.00212 0.00474
Sr2 -0.00168 -0.00122 0.00312
Sr3 0.00234 0.00126 0.00203
Sr4 -0.00168 0.00025 0.00109
Nb1 0.00257 0.00015 0.00153
Nb2 -0.00016 -0.00084 -0.00039
Nb3 0.02033 0.02258 0.01525
Nb4 0.00037 -0.00052 0.00115
Nb5 -0.00051 -0.00107 0.00218
Nb6 -0.00280 -0.00001 0.00157
Nb7 0.00031 0.00245 -0.00326
Nb8 -0.01596 0.01923 0.01292
Nb9 0.00022 -0.00066 0.00163
Nb10 0.00015 0.00124 0.00224
Nb11 -0.00060 -0.00060 0.00105
Nb12 0.00078 0.00155 -0.00272
Nb13 0.01376 -0.01953 0.00998
Nb14 -0.00001 -0.00160 0.04586
Nb15 0.00004 0.00087 0.00003
Nb16 0.00022 -0.00044 0.00078
Nb17 -0.00098 -0.00237 -0.00314
Nb18 -0.01152 -0.01616 0.00875
Nb19 -0.00027 0.00076 -0.00025
Nb20 0.00015 -0.00107 0.00001
Pt1 -0.00152 0.00011 0.00896
Pt2 -0.00056 0.00060 -0.00213
Pt3 -0.00023 -0.00243 -0.00288
Pt4 0.00169 0.00043 -0.00065
Pt5 -0.00008 -0.00035 0.00329
Pt6 0.00058 0.00056 0.00370
Pt7 -0.00084 0.00031 0.00011
Pt8 -0.00700 -0.00260 -0.10925
Pt9 -0.00041 0.00341 -0.00277
Pt10 0.00084 -0.00089 0.00188
Pt11 0.00008 -0.00337 -0.00507
Pt12 -0.00017 0.00209 -0.00134

Pt8 moved by -0.00153 -0.00159 -0.01484
Sr1 -0.00337 0.00208 -0.00300
Sr2 0.00234 0.00108 -0.00195
Sr3 -0.00107 -0.00080 -0.00299
Sr4 0.00039 -0.00038 -0.00254
Nb1 0.00249 -0.00047 0.00040
Nb2 -0.00093 -0.00097 0.00052
Nb3 -0.01901 -0.02138 -0.01397
Nb4 0.00066 -0.00040 0.00132
Nb5 0.00072 0.00069 -0.00369
Nb6 -0.00260 -0.00058 0.00064
Nb7 0.00117 0.00345 -0.00098
Nb8 0.01502 -0.01802 -0.01128
Nb9 -0.00055 0.00078 -0.00367
Nb10 -0.00021 0.00016 -0.00148
Nb11 0.00009 0.00064 0.00023
Nb12 -0.00011 0.00111 0.00015
Nb13 -0.01425 0.01832 -0.01044
Nb14 0.00066 0.00182 -0.04054
Nb15 0.00167 -0.00066 -0.00093
Nb16 -0.00030 0.00080 -0.00007
Nb17 -0.00009 -0.00347 -0.00225
Nb18 0.01175 0.01539 -0.00844
Nb19 -0.00144 -0.00073 -0.00202
Nb20 -0.00007 -0.00036 0.00105
Pt1 -0.00089 -0.00010 -0.00970
Pt2 0.00121 0.00256 0.00609
Pt3 -0.00007 -0.00387 -0.00214
Pt4 0.00085 0.00051 -0.00116
Pt5 -0.00026 0.00063 -0.00260
Pt6 -0.00052 0.00268 0.00039
Pt7 -0.00027 0.00058 -0.00118
Pt8 0.00665 -0.00048 0.10988
Pt9 -0.00007 0.00303 -0.00011
Pt10 0.00036 -0.00101 -0.00341
Pt11 -0.00051 0.00221 0.00460
Pt12 0.00055 -0.00483 0.00527

Pt9 moved by 0.01500 0.00000 0.00000
Sr1 -0.00050 -0.00006 0.00094
Sr2 0.00006 -0.00024 0.00062
Sr3 0.00048 0.00025 -0.00040
Sr4 -0.00054 0.00010 -0.00070
Nb1 0.02506 0.01836 0.02379
Nb2 -0.00756 -0.00093 0.00003
Nb3 -0.00126 0.00117 -0.00207
Nb4 0.00310 -0.00041 0.00113
Nb5 0.01396 0.01191 -0.01655
Nb6 0.01918 -0.01819 -0.02084
Nb7 -0.00100 0.00290 -0.00223
Nb8 -0.00158 -0.00085 0.00327
Nb9 0.01322 -0.01169 0.01437
Nb10 0.00372 0.00076 0.00029
Nb11 0.00701 -0.00441 0.00722
Nb12 0.00300 0.00135 -0.00128
Nb13 -0.00154 -0.00085 0.00046
Nb14 0.00277 0.00019 0.00149
Nb15 0.00534 -0.00828 -0.00462
Nb16 0.00656 0.00438 -0.00579
Nb17 0.00122 -0.00293 -0.00275
Nb18 -0.00086 0.00045 -0.00060
Nb19 0.00313 0.00814 0.00287
Nb20 0.04142 -0.00082 0.00060
Pt1 -0.00113 -0.00030 -0.00002
Pt2 0.00050 0.00161 0.00182
Pt3 -0.00540 -0.00287 -0.00254
Pt4 0.00130 0.00073 -0.00121
Pt5 -0.00086 0.00020 0.00023
Pt6 0.00089 0.00160 0.00213
Pt7 -0.00010 0.00098 0.00007
Pt8 -0.00051 -0.00139 0.00168
Pt9 -0.12850 0.00254 -0.00195
Pt10 0.00104 -0.00143 -0.00130
Pt11 0.00008 -0.00063 -0.00017
Pt12 -0.00169 -0.00135 0.00201

Pt9 moved by -0.01500 0.00000 0.00000
Sr1 -0.00012 -0.00023 0.00096
Sr2 0.00045 -0.00008 0.00061
Sr3 0.00098 0.00046 -0.00044
Sr4 -0.00088 -0.00004 -0.00068
Nb1 -0.01931 -0.01805 -0.02117
Nb2 0.00650 -0.00090 0.00010
Nb3 0.00146 -0.00107 0.00292
Nb4 -0.00204 -0.00044 0.00112
Nb5 -0.01329 -0.01187 0.01465
Nb6 -0.02526 0.01824 0.02384
Nb7 0.00245 0.00294 -0.00208
Nb8 0.00146 0.00128 -0.00180
Nb9 -0.01400 0.01223 -0.01681
Nb10 -0.00379 0.00066 0.00045
Nb11 -0.00688 0.00423 -0.00564
Nb12 -0.00231 0.00129 -0.00123
Nb13 0.00054 0.00033 -0.00108
Nb14 -0.00203 0.00023 0.00158
Nb15 -0.00314 0.00822 0.00350
Nb16 -0.00729 -0.00425 0.00683
Nb17 -0.00231 -0.00288 -0.00273
Nb18 0.00145 -0.00072 0.00086
Nb19 -0.00534 -0.00839 -0.00539
Nb20 -0.04135 -0.00088 0.00058
Pt1 -0.00127 0.00031 -0.00074
Pt2 0.00018 0.00167 0.00185
Pt3 0.00510 -0.00296 -0.00251
Pt4 0.00124 0.00022 -0.00058
Pt5 0.00053 0.00009 0.00028
Pt6 -0.00087 0.00161 0.00218
Pt7 -0.00103 -0.00010 -0.00113
Pt8 0.00039 -0.00147 0.00195
Pt9 0.12802 0.00257 -0.00183
Pt10 0.00018 -0.00045 -0.00017
Pt11 -0.00052 -0.00047 -0.00033
Pt12 0.00209 -0.00136 0.00207

Pt9 moved by 0.00000 0.01500 0.00000
Sr1 -0.00023 -0.00018 0.00118
Sr2 0.00015 -0.00033 0.00081
Sr3 0.00075 0.00014 -0.00021
Sr4 -0.00073 -0.00010 -0.00076
Nb1 0.01611 0.01306 0.02169
Nb2 -0.00051 -0.00305 -0.00129
Nb3 -0.00051 0.00044 -0.00200
Nb4 0.00053 0.00054 -0.00212
Nb5 0.00759 0.00003 -0.00838
Nb6 -0.01621 0.01292 0.02177
Nb7 0.00068 0.00043 0.00158
Nb8 0.00058 0.00061 -0.00165
Nb9 -0.00762 0.00034 -0.00855
Nb10 -0.00001 0.00570 -0.00117
Nb11 -0.01179 0.01207 -0.01348
Nb12 0.00040 0.00038 0.00038
Nb13 -0.00038 -0.00058 0.00054
Nb14 0.00037 0.00236 0.00106
Nb15 -0.01329 0.00915 0.01474
Nb16 0.01145 0.01215 -0.01382
Nb17 -0.00059 -0.00490 -0.00133
Nb18 0.00020 -0.00039 0.00103
Nb19 0.01324 0.00902 0.01408
Nb20 0.00006 -0.00049 0.00014
Pt1 -0.00116 -0.00039 -0.00069
Pt2 0.00037 0.00213 0.00105
Pt3 -0.00014 0.04540 -0.00538
Pt4 0.00121 0.00025 -0.00107
Pt5 -0.00021 -0.00089 0.00091
Pt6 -0.00003 0.00325 0.00144
Pt7 0.00033 0.00080 -0.00040
Pt8 -0.00002 -0.00092 0.00197
Pt9 -0.00025 -0.12116 -0.02159
Pt10 -0.00032 -0.00049 -0.00052
Pt11 -0.00021 -0.00028 0.00020
Pt12 0.00019 0.00299 -0.00014

Pt9 moved by 0.00000 -0.01500 0.00000
Sr1 -0.00038 -0.00010 0.00070
Sr2 0.00036 0.00004 0.00044
Sr3 0.00070 0.00055 -0.00061
Sr4 -0.00069 0.00015 -0.00062
Nb1 -0.01056 -0.01270 -0.01941
Nb2 -0.00056 0.00140 0.00155
Nb3 0.00083 -0.00029 0.00286
Nb4 0.00054 -0.00127 0.00437
Nb5 -0.00706 0.00009 0.00663
Nb6 0.01033 -0.01283 -0.01910
Nb7 0.00077 0.00540 -0.00580
Nb8 -0.00081 -0.00014 0.00313
Nb9 0.00697 0.00028 0.00625
Nb10 -0.00006 -0.00416 0.00190
Nb11 0.01193 -0.01235 0.01547
Nb12 0.00029 0.00214 -0.00267
Nb13 -0.00060 0.00006 -0.00118
Nb14 0.00037 -0.00207 0.00205
Nb15 0.01588 -0.00896 -0.01649
Nb16 -0.01216 -0.01212 0.01528
Nb17 -0.00051 -0.00093 -0.00401
Nb18 0.00036 0.00011 -0.00079
Nb19 -0.01584 -0.00902 -0.01722
Nb20 0.00000 -0.00104 0.00076
Pt1 -0.00126 0.00041 -0.00012
Pt2 0.00032 0.00113 0.00261
Pt3 -0.00015 -0.04856 0.00058
Pt4 0.00133 0.00072 -0.00078
Pt5 -0.00013 0.00121 -0.00039
Pt6 0.00006 0.00006 0.00297
Pt7 -0.00139 0.00009 -0.00069
Pt8 -0.00010 -0.00192 0.00170
Pt9 -0.00022 0.12262 0.01814
Pt10 0.00147 -0.00138 -0.00096
Pt11 -0.00023 -0.00086 -0.00075
Pt12 0.00021 -0.00577 0.00419

Pt9 moved by 0.00153 0.00159 0.01484
Sr1 -0.00035 -0.00010 0.00061
Sr2 0.00022 -0.00017 0.00065
Sr3 0.00054 0.00023 -0.00027
Sr4 -0.00055 -0.00002 -0.00118
Nb1 0.02648 0.01934 0.02945
Nb2 -0.00130 0.00151 0.00049
Nb3 0.00094 0.00102 0.00264
Nb4 0.00078 0.00015 -0.00014
Nb5 -0.01216 -0.01077 0.00808
Nb6 -0.02198 0.01544 0.02485
Nb7 0.00063 0.00283 -0.00580
Nb8 -0.00111 0.00097 0.00339
Nb9 0.01483 -0.01286 0.01096
Nb10 0.00037 0.00308 -0.00172
Nb11 0.00512 -0.00606 0.00992
Nb12 0.00064 0.00178 0.00253
Nb13 -0.00113 -0.00120 0.00167
Nb14 0.00061 0.00206 0.02449
Nb15 -0.00487 0.01002 0.00394
Nb16 -0.00402 -0.00498 0.00835
Nb17 -0.00031 -0.00389 -0.00043
Nb18 0.00067 -0.00098 0.00189
Nb19 0.00568 0.01155 0.00406
Nb20 0.00422 -0.00100 0.00521
Pt1 -0.00069 -0.00024 0.00142
Pt2 0.00033 0.00133 0.00138
Pt3 -0.00068 0.00502 -0.00881
Pt4 0.00078 0.00025 0.00056
Pt5 -0.00024 -0.00009 0.00071
Pt6 0.00013 0.00308 0.00645
Pt7 0.00032 0.00028 0.00144
Pt8 -0.00012 -0.00164 0.00050
Pt9 -0.01345 -0.02994 -0.13790
Pt10 -0.00019 -0.00115 0.00097
Pt11 -0.00021 -0.00041 -0.00029
Pt12 0.00003 -0.00444 -0.00009

Pt9 moved by -0.00153 -0.00159 -0.01484
Sr1 -0.00028 -0.00017 0.00128
Sr2 0.00029 -0.00015 0.00056
Sr3 0.00091 0.00046 -0.00058
Sr4 -0.00088 0.00010 -0.00020
Nb1 -0.02026 -0.01880 -0.02671
Nb2 0.00021 -0.00332 -0.00033
Nb3 -0.00073 -0.00096 -0.00178
Nb4 0.00029 -0.00096 0.00242
Nb5 0.01273 0.01076 -0.00984
Nb6 0.01575 -0.01544 -0.02205
Nb7 0.00084 0.00313 0.00164
Nb8 0.00100 -0.00058 -0.00193
Nb9 -0.01569 0.01351 -0.01344
Nb10 -0.00044 -0.00184 0.00227
Nb11 -0.00518 0.00583 -0.00815
Nb12 0.00005 0.00084 -0.00385
Nb13 0.00005 0.00074 -0.00223
Nb14 0.00014 -0.00175 -0.02318
Nb15 0.00703 -0.01016 -0.00521
Nb16 0.00358 0.00518 -0.00722
Nb17 -0.00078 -0.00191 -0.00492
Nb18 0.00000 0.00076 -0.00157
Nb19 -0.00792 -0.01206 -0.00680
Nb20 -0.00417 -0.00058 -0.00419
Pt1 -0.00174 0.00024 -0.00218
Pt2 0.00035 0.00198 0.00227
Pt3 0.00037 -0.01090 0.00376
Pt4 0.00177 0.00070 -0.00235
Pt5 -0.00009 0.00036 -0.00021
Pt6 -0.00011 0.00010 -0.00227
Pt7 -0.00141 0.00060 -0.00248
Pt8 0.00000 -0.00122 0.00309
Pt9 0.01277 0.03518 0.13479
Pt10 0.00137 -0.00074 -0.00242
Pt11 -0.00023 -0.00070 -0.00023
Pt12 0.00037 0.00177 0.00423

Pt10 moved by 0.01500 0.00000 0.00000
Sr1 0.00317 -0.00314 0.00459
Sr2 0.00298 0.00244 -0.00320
Sr3 0.00450 0.00345 0.00340
Sr4 0.00231 -0.00269 -0.00476
Nb1 0.00670 -0.00013 0.00167
Nb2 0.01599 -0.01717 -0.01324
Nb3 -0.00045 -0.00017 0.00040
Nb4 0.00116 -0.00059 0.00073
Nb5 0.00010 -0.00010 -0.00059
Nb6 -0.00541 -0.00035 0.00107
Nb7 0.01949 0.02125 0.01230
Nb8 -0.00006 0.00039 0.00054
Nb9 -0.00065 0.00005 -0.00017
Nb10 -0.00049 -0.00043 0.00001
Nb11 0.00249 -0.00004 0.00008
Nb12 0.01713 0.01776 -0.01506
Nb13 -0.00050 -0.00013 -0.00013
Nb14 0.00114 0.00037 0.00116
Nb15 0.00103 0.00009 0.00022
Nb16 -0.00152 0.00026 0.00285
Nb17 0.01876 -0.02147 0.01242
Nb18 0.00001 -0.00021 0.00014
Nb19 -0.00086 -0.00005 0.00004
Nb20 -0.00023 0.00036 0.00022
Pt1 -0.00088 0.00010 -0.00104
Pt2 0.00072 0.00174 0.00199
Pt3 0.00024 -0.00231 -0.00317
Pt4 -0.00734 0.00046 -0.00190
Pt5 -0.00155 0.00017 -0.00051
Pt6 0.00029 0.00193 0.00191
Pt7 0.00441 0.00050 -0.00193
Pt8 0.00099 -0.00148 0.00197
Pt9 0.00020 0.00233 -0.00220
Pt10 -0.08309 -0.00092 -0.00121
Pt11 -0.00116 -0.00063 -0.00042
Pt12 0.00039 -0.00165 0.00184

Pt10 moved by -0.01500 0.00000 0.00000
Sr1 -0.00369 0.00273 -0.00265
Sr2 -0.00259 -0.00287 0.00449
Sr3 -0.00293 -0.00262 -0.00419
Sr4 -0.00387 0.00288 0.00344
Nb1 -0.00166 -0.00019 0.00022
Nb2 -0.01646 0.01469 0.01290
Nb3 0.00062 0.00029 0.00047
Nb4 -0.00010 -0.00028 0.00148
Nb5 0.00018 -0.00021 -0.00087
Nb6 -0.00010 -0.00023 0.00108
Nb7 -0.01869 -0.01620 -0.01708
Nb8 -0.00001 0.00005 0.00091
Nb9 0.00022 0.00014 -0.00179
Nb10 0.00041 0.00179 0.00070
Nb11 -0.00299 0.00008 0.00100
Nb12 -0.01586 -0.01444 0.01204
Nb13 -0.00053 -0.00037 -0.00046
Nb14 -0.00039 0.00007 0.00188
Nb15 0.00076 0.00007 -0.00102
Nb16 0.00137 0.00010 -0.00195
Nb17 -0.02051 0.01646 -0.01841
Nb18 0.00059 -0.00004 0.00015
Nb19 -0.00089 0.00001 -0.00228
Nb20 0.00029 -0.00180 0.00081
Pt1 -0.00150 -0.00009 0.00027
Pt2 -0.00003 0.00154 0.00166
Pt3 -0.00052 -0.00404 -0.00189
Pt4 0.00990 0.00050 -0.00003
Pt5 0.00122 0.00012 0.00094
Pt6 -0.00026 0.00133 0.00240
Pt7 -0.00486 0.00039 0.00080
Pt8 -0.00113 -0.00137 0.00169
Pt9 -0.00066 0.00412 -0.00073
Pt10 0.08396 -0.00101 0.00189
Pt11 0.00072 -0.00049 -0.00007
Pt12 0.00001 -0.00112 0.00220

Pt10 moved by 0.00000 0.01500 0.00000
Sr1 -0.00384 0.00349 -0.00344
Sr2 0.00287 0.00276 -0.00279
Sr3 0.00441 0.00406 0.00377
Sr4 -0.00339 0.00304 0.00254
Nb1 0.00258 0.00085 0.00080
Nb2 -0.01722 0.01756 0.01750
Nb3 -0.00007 -0.00037 0.00029
Nb4 0.00046 -0.00003 0.00156
Nb5 0.00019 -0.00036 -0.00063
Nb6 -0.00280 0.00101 0.00112
Nb7 0.01725 0.02209 0.01319
Nb8 0.00002 0.00019 0.00061
Nb9 -0.00023 0.00015 -0.00098
Nb10 -0.00061 0.00020 0.00031
Nb11 -0.00026 -0.00200 0.00045
Nb12 0.01771 0.02078 -0.01940
Nb13 -0.00045 -0.00070 -0.00011
Nb14 0.00051 0.00061 0.00097
Nb15 0.00086 0.00047 -0.00036
Nb16 -0.00016 -0.00124 0.00056
Nb17 -0.01797 0.01716 -0.01870
Nb18 0.00023 -0.00020 0.00032
Nb19 -0.00082 0.00089 -0.00098
Nb20 0.00057 -0.00115 0.00043
Pt1 -0.00120 -0.00058 -0.00046
Pt2 0.00036 0.00062 0.00189
Pt3 0.00037 -0.00269 -0.00239
Pt4 0.00136 -0.00143 -0.00109
Pt5 -0.00020 -0.00173 0.00036
Pt6 0.00040 0.00182 0.00225
Pt7 -0.00044 -0.01372 -0.00062
Pt8 -0.00008 0.00042 0.00170
Pt9 -0.00072 0.00368 -0.00168
Pt10 0.00062 -0.07427 0.00149
Pt11 -0.00018 -0.00006 -0.00020
Pt12 -0.00013 -0.00133 0.00169

Pt10 moved by 0.00000 -0.01500 0.00000
Sr1 0.00335 -0.00392 0.00541
Sr2 -0.00249 -0.00323 0.00409
Sr3 -0.00283 -0.00321 -0.00452
Sr4 0.00184 -0.00283 -0.00386
Nb1 0.00255 -0.00117 0.00105
Nb2 0.01677 -0.02012 -0.01793
Nb3 0.00024 0.00049 0.00053
Nb4 0.00061 -0.00084 0.00067
Nb5 0.00008 0.00005 -0.00077
Nb6 -0.00264 -0.00158 0.00110
Nb7 -0.01648 -0.01695 -0.01799
Nb8 -0.00010 0.00025 0.00083
Nb9 -0.00020 0.00004 -0.00102
Nb10 0.00051 0.00116 0.00035
Nb11 -0.00016 0.00203 0.00071
Nb12 -0.01642 -0.01738 0.01632
Nb13 -0.00057 0.00020 -0.00050
Nb14 0.00023 -0.00017 0.00209
Nb15 0.00095 -0.00031 -0.00046
Nb16 -0.00003 0.00159 0.00036
Nb17 0.01619 -0.02226 0.01272
Nb18 0.00037 -0.00005 -0.00005
Nb19 -0.00095 -0.00093 -0.00122
Nb20 -0.00054 -0.00030 0.00055
Pt1 -0.00121 0.00060 -0.00036
Pt2 0.00034 0.00267 0.00180
Pt3 -0.00066 -0.00367 -0.00269
Pt4 0.00123 0.00248 -0.00081
Pt5 -0.00013 0.00204 0.00008
Pt6 -0.00036 0.00144 0.00207
Pt7 -0.00052 0.01463 -0.00052
Pt8 -0.00004 -0.00328 0.00197
Pt9 0.00026 0.00278 -0.00128
Pt10 0.00053 0.07227 -0.00076
Pt11 -0.00026 -0.00107 -0.00032
Pt12 0.00053 -0.00144 0.00235

Pt10 moved by 0.00153 0.00159 0.01484
Sr1 0.00081 -0.00098 0.00431
Sr2 0.00040 0.00031 0.00207
Sr3 0.00299 0.00202 0.00409
Sr4 -0.00144 0.00019 0.00174
Nb1 0.00301 -0.00010 0.00383
Nb2 -0.01779 0.01686 0.01703
Nb3 0.00075 0.00021 -0.00008
Nb4 0.00048 -0.00037 0.00144
Nb5 -0.00021 -0.00010 -0.00174
Nb6 -0.00058 -0.00022 -0.00018
Nb7 0.02236 0.02695 0.01570
Nb8 -0.00032 0.00053 0.00019
Nb9 -0.00037 0.00017 -0.00220
Nb10 -0.00050 0.00043 0.00157
Nb11 -0.00088 -0.00013 0.00127
Nb12 -0.01403 -0.01312 0.01279
Nb13 0.00018 -0.00063 -0.00057
Nb14 0.00034 0.00024 0.00213
Nb15 0.00122 0.00011 -0.00044
Nb16 -0.00441 0.00008 0.02183
Nb17 0.01840 -0.02356 0.01265
Nb18 -0.00038 -0.00049 -0.00045
Nb19 -0.00060 0.00006 -0.00288
Nb20 -0.00033 -0.00069 0.00159
Pt1 -0.00089 -0.00004 0.00310
Pt2 0.00038 0.00191 0.00224
Pt3 -0.00069 -0.00317 -0.00084
Pt4 0.00094 0.00035 -0.00559
Pt5 -0.00038 -0.00045 0.00606
Pt6 0.00016 0.00190 0.00428
Pt7 0.00133 -0.00097 -0.00740
Pt8 0.00010 -0.00151 0.00451
Pt9 -0.00081 0.00339 0.00015
Pt10 -0.00922 -0.00737 -0.10479
Pt11 -0.00033 -0.00045 0.00045
Pt12 0.00029 -0.00136 0.00212

Pt10 moved by -0.00153 -0.00159 -0.01484
Sr1 -0.00125 0.00051 -0.00232
Sr2 0.00000 -0.00074 -0.00078
Sr3 -0.00129 -0.00107 -0.00474
Sr4 -0.00015 0.00004 -0.00301
Nb1 0.00186 -0.00024 -0.00182
Nb2 0.01748 -0.01957 -0.01733
Nb3 -0.00058 -0.00009 0.00087
Nb4 0.00058 -0.00048 0.00078
Nb5 0.00057 -0.00020 0.00041
Nb6 -0.00489 -0.00038 0.00234
Nb7 -0.02187 -0.02215 -0.02060
Nb8 0.00025 -0.00008 0.00126
Nb9 -0.00001 0.00002 0.00018
Nb10 0.00043 0.00094 -0.00092
Nb11 0.00036 0.00018 -0.00009
Nb12 0.01525 0.01640 -0.01555
Nb13 -0.00121 0.00012 -0.00006
Nb14 0.00040 0.00020 0.00093
Nb15 0.00055 0.00004 -0.00043
Nb16 0.00448 0.00030 -0.02239
Nb17 -0.02018 0.01852 -0.01851
Nb18 0.00098 0.00024 0.00070
Nb19 -0.00125 -0.00011 0.00082
Nb20 0.00040 -0.00075 -0.00062
Pt1 -0.00153 0.00005 -0.00388
Pt2 0.00031 0.00138 0.00141
Pt3 0.00039 -0.00318 -0.00425
Pt4 0.00161 0.00057 0.00356
Pt5 0.00003 0.00073 -0.00557
Pt6 -0.00014 0.00138 0.00009
Pt7 -0.00249 0.00191 0.00616
Pt8 -0.00021 -0.00135 -0.00083
Pt9 0.00034 0.00306 -0.00311
Pt10 0.01083 0.00592 0.10626
Pt11 -0.00011 -0.00067 -0.00093
Pt12 0.00010 -0.00142 0.00196

Pt11 moved by 0.01500 0.00000 0.00000
Sr1 0.00275 0.00224 -0.00229
Sr2 0.00314 -0.00242 0.00381
Sr3 0.00386 -0.00191 -0.00379
Sr4 0.00222 0.00212 0.00260
Nb1 0.00269 -0.00029 0.00061
Nb2 -0.00037 -0.00107 -0.00010
Nb3 0.01273 -0.01367 -0.01067
Nb4 0.00652 -0.00045 0.00127
Nb5 0.00118 0.00029 -0.00266
Nb6 -0.00263 -0.00018 0.00160
Nb7 0.00066 0.00305 -0.00199
Nb8 0.01308 0.01454 0.01221
Nb9 0.00087 -0.00027 0.00100
Nb10 -0.00117 0.00065 0.00033
Nb11 -0.00002 -0.00013 0.00036
Nb12 0.00000 0.00147 -0.00143
Nb13 0.01710 0.01707 -0.01257
Nb14 0.00217 0.00021 0.00162
Nb15 0.00183 -0.00033 -0.00053
Nb16 0.00008 0.00038 0.00060
Nb17 -0.00057 -0.00303 -0.00262
Nb18 0.01850 -0.01813 0.01282
Nb19 0.00015 0.00034 -0.00104
Nb20 -0.00046 -0.00070 0.00052
Pt1 -0.00067 -0.00002 -0.00046
Pt2 0.00119 0.00158 0.00186
Pt3 -0.00085 -0.00316 -0.00257
Pt4 0.00003 0.00048 -0.00079
Pt5 -0.00751 0.00010 0.00032
Pt6 0.00246 0.00161 0.00214
Pt7 0.00097 0.00042 -0.00065
Pt8 0.00319 -0.00137 0.00187
Pt9 0.00006 0.00321 -0.00148
Pt10 -0.00033 -0.00090 -0.00077
Pt11 -0.08103 -0.00031 -0.00111
Pt12 -0.00181 -0.00141 0.00200

Pt11 moved by -0.01500 0.00000 0.00000
Sr1 -0.00319 -0.00235 0.00407
Sr2 -0.00280 0.00228 -0.00268
Sr3 -0.00224 0.00244 0.00288
Sr4 -0.00382 -0.00222 -0.00407
Nb1 0.00236 -0.00001 0.00127
Nb2 -0.00068 -0.00076 0.00019
Nb3 -0.01309 0.01438 0.01198
Nb4 -0.00546 -0.00044 0.00118
Nb5 -0.00093 -0.00054 0.00125
Nb6 -0.00276 -0.00038 0.00065
Nb7 0.00079 0.00280 -0.00225
Nb8 -0.01264 -0.01350 -0.01028
Nb9 -0.00123 0.00052 -0.00296
Nb10 0.00110 0.00072 0.00038
Nb11 -0.00046 0.00017 0.00092
Nb12 0.00070 0.00120 -0.00112
Nb13 -0.01872 -0.01843 0.01251
Nb14 -0.00142 0.00027 0.00158
Nb15 -0.00011 0.00041 -0.00031
Nb16 -0.00019 -0.00003 0.00012
Nb17 -0.00053 -0.00278 -0.00285
Nb18 -0.01729 0.01703 -0.01201
Nb19 -0.00187 -0.00045 -0.00120
Nb20 0.00052 -0.00076 0.00058
Pt1 -0.00174 0.00001 -0.00029
Pt2 -0.00049 0.00173 0.00181
Pt3 0.00055 -0.00315 -0.00247
Pt4 0.00250 0.00047 -0.00084
Pt5 0.00717 0.00014 0.00029
Pt6 -0.00244 0.00170 0.00217
Pt7 -0.00210 0.00048 -0.00046
Pt8 -0.00334 -0.00146 0.00195
Pt9 -0.00054 0.00320 -0.00143
Pt10 0.00154 -0.00097 -0.00073
Pt11 0.08062 -0.00032 -0.00174
Pt12 0.00220 -0.00139 0.00192

Pt11 moved by 0.00000 0.01500 0.00000
Sr1 0.00263 0.00305 -0.00284
Sr2 -0.00266 0.00318 -0.00321
Sr3 -0.00177 0.00287 0.00304
Sr4 0.00172 0.00264 0.00265
Nb1 0.00255 -0.00010 0.00103
Nb2 -0.00060 -0.00087 -0.00032
Nb3 -0.01801 0.01947 0.01396
Nb4 0.00051 0.00405 -0.00130
Nb5 0.00103 -0.00025 0.00144
Nb6 -0.00275 -0.00029 0.00125
Nb7 0.00085 0.00268 -0.00258
Nb8 0.01799 0.01951 0.01418
Nb9 -0.00102 0.00000 0.00116
Nb10 -0.00005 0.00097 0.00042
Nb11 -0.00009 -0.00002 0.00094
Nb12 0.00047 0.00118 -0.00157
Nb13 0.01810 0.01975 -0.01451
Nb14 0.00033 0.00047 0.00098
Nb15 0.00127 0.00089 -0.00146
Nb16 -0.00015 0.00021 0.00060
Nb17 -0.00071 -0.00246 -0.00217
Nb18 -0.01819 0.01977 -0.01391
Nb19 -0.00125 0.00086 -0.00220
Nb20 0.00003 -0.00239 0.00012
Pt1 -0.00117 -0.00085 -0.00039
Pt2 0.00032 0.00176 0.00231
Pt3 -0.00015 -0.00417 -0.00244
Pt4 0.00125 -0.00126 -0.00046
Pt5 -0.00015 -0.00073 -0.00067
Pt6 0.00000 -0.00217 0.00301
Pt7 -0.00053 0.00234 -0.00059
Pt8 0.00002 -0.00998 0.00001
Pt9 -0.00031 0.00350 -0.00132
Pt10 0.00054 -0.00044 -0.00066
Pt11 -0.00021 -0.07835 0.00377
Pt12 0.00019 -0.00480 0.00174

Pt11 moved by 0.00000 -0.01500 0.00000
Sr1 -0.00308 -0.00317 0.00462
Sr2 0.00301 -0.00333 0.00434
Sr3 0.00339 -0.00233 -0.00395
Sr4 -0.00332 -0.00275 -0.00411
Nb1 0.00251 -0.00022 0.00082
Nb2 -0.00045 -0.00096 0.00045
Nb3 0.01752 -0.01876 -0.01271
Nb4 0.00055 -0.00493 0.00376
Nb5 -0.00075 -0.00005 -0.00283
Nb6 -0.00264 -0.00029 0.00098
Nb7 0.00060 0.00318 -0.00168
Nb8 -0.01740 -0.01847 -0.01231
Nb9 0.00063 0.00020 -0.00310
Nb10 -0.00002 0.00041 0.00027
Nb11 -0.00040 0.00006 0.00033
Nb12 0.00023 0.00149 -0.00097
Nb13 -0.02000 -0.02089 0.01447
Nb14 0.00041 -0.00004 0.00219
Nb15 0.00044 -0.00076 0.00064
Nb16 0.00006 0.00014 0.00012
Nb17 -0.00039 -0.00335 -0.00328
Nb18 0.01967 -0.02066 0.01475
Nb19 -0.00047 -0.00093 -0.00002
Nb20 0.00004 0.00093 0.00096
Pt1 -0.00125 0.00085 -0.00042
Pt2 0.00037 0.00150 0.00137
Pt3 -0.00015 -0.00211 -0.00254
Pt4 0.00129 0.00222 -0.00120
Pt5 -0.00019 0.00094 0.00116
Pt6 0.00003 0.00540 0.00121
Pt7 -0.00060 -0.00145 -0.00051
Pt8 -0.00014 0.00697 0.00385
Pt9 -0.00016 0.00292 -0.00157
Pt10 0.00068 -0.00144 -0.00079
Pt11 -0.00022 0.07776 -0.00649
Pt12 0.00020 0.00192 0.00219

Pt11 moved by 0.00153 0.00159 0.01484
Sr1 -0.00196 -0.00181 0.00415
Sr2 0.00250 -0.00226 0.00454
Sr3 -0.00152 0.00241 0.00308
Sr4 0.00211 0.00251 0.00356
Nb1 0.00221 -0.00043 0.00070
Nb2 -0.00082 -0.00155 -0.00030
Nb3 -0.01672 0.01577 0.01436
Nb4 0.00108 -0.00062 0.00636
Nb5 -0.00161 0.00207 0.00176
Nb6 -0.00239 -0.00053 0.00102
Nb7 0.00111 0.00237 -0.00194
Nb8 0.01948 0.01880 0.01703
Nb9 0.00171 0.00223 0.00185
Nb10 -0.00017 -0.00010 0.00029
Nb11 -0.00045 0.00029 0.00035
Nb12 0.00014 0.00169 -0.00190
Nb13 -0.01169 -0.01190 0.01096
Nb14 0.00051 -0.00060 0.00238
Nb15 0.00034 -0.00040 0.00005
Nb16 0.00022 0.00052 0.00025
Nb17 -0.00027 -0.00219 -0.00327
Nb18 0.01518 -0.01547 0.01400
Nb19 -0.00018 -0.00041 -0.00076
Nb20 -0.00001 -0.00068 -0.00175
Pt1 -0.00112 -0.00017 -0.00005
Pt2 0.00040 0.00029 0.00477
Pt3 -0.00014 -0.00401 -0.00214
Pt4 0.00091 0.00013 0.00540
Pt5 -0.00097 0.00096 -0.00305
Pt6 0.00024 -0.00372 0.00030
Pt7 -0.00021 0.00080 0.00097
Pt8 0.00034 -0.00249 -0.00302
Pt9 -0.00014 0.00372 -0.00154
Pt10 0.00032 -0.00082 -0.00003
Pt11 -0.00836 -0.00385 -0.09637
Pt12 -0.00006 -0.00055 0.01803

Pt11 moved by -0.00153 -0.00159 -0.01484
Sr1 0.00149 0.00168 -0.00230
Sr2 -0.00218 0.00213 -0.00340
Sr3 0.00319 -0.00190 -0.00398
Sr4 -0.00378 -0.00268 -0.00508
Nb1 0.00287 0.00011 0.00117
Nb2 -0.00022 -0.00026 0.00041
Nb3 0.01622 -0.01510 -0.01311
Nb4 0.00002 -0.00027 -0.00429
Nb5 0.00186 -0.00234 -0.00313
Nb6 -0.00301 -0.00005 0.00127
Nb7 0.00030 0.00350 -0.00230
Nb8 -0.01864 -0.01752 -0.01495
Nb9 -0.00205 -0.00201 -0.00375
Nb10 0.00009 0.00145 0.00048
Nb11 -0.00002 -0.00024 0.00090
Nb12 0.00058 0.00097 -0.00062
Nb13 0.01022 0.01099 -0.01138
Nb14 0.00026 0.00108 0.00089
Nb15 0.00140 0.00060 -0.00089
Nb16 -0.00033 -0.00016 0.00044
Nb17 -0.00087 -0.00364 -0.00214
Nb18 -0.01388 0.01454 -0.01341
Nb19 -0.00157 0.00042 -0.00145
Nb20 0.00009 -0.00080 0.00280
Pt1 -0.00128 0.00016 -0.00072
Pt2 0.00027 0.00297 -0.00099
Pt3 -0.00017 -0.00233 -0.00294
Pt4 0.00163 0.00082 -0.00718
Pt5 0.00063 -0.00060 0.00379
Pt6 -0.00020 0.00683 0.00413
Pt7 -0.00091 0.00007 -0.00209
Pt8 -0.00045 -0.00038 0.00704
Pt9 -0.00034 0.00272 -0.00138
Pt10 0.00088 -0.00106 -0.00144
Pt11 0.00746 0.00254 0.09259
Pt12 0.00044 -0.00226 -0.01297

Pt12 moved by 0.01500 0.00000 0.00000
Sr1 -0.00025 0.00006 0.00039
Sr2 0.00018 -0.00030 0.00117
Sr3 0.00072 0.00005 -0.00119
Sr4 -0.00081 0.00029 0.00007
Nb1 0.00168 0.00129 0.00052
Nb2 -0.00205 -0.00095 -0.00001
Nb3 0.00110 -0.00315 0.00358
Nb4 0.00077 -0.00050 0.00111
Nb5 0.00899 -0.01233 -0.00778
Nb6 -0.00338 -0.00173 0.00143
Nb7 0.00035 0.00292 -0.00203
Nb8 0.00128 0.00355 -0.00263
Nb9 0.00905 0.01267 0.00638
Nb10 -0.00061 0.00070 0.00037
Nb11 -0.00039 0.00024 -0.00145
Nb12 -0.00082 0.00131 -0.00132
Nb13 0.00922 0.01120 0.01838
Nb14 0.04029 0.00032 0.00161
Nb15 0.01975 0.01588 -0.02049
Nb16 -0.00006 -0.00009 0.00239
Nb17 -0.00120 -0.00290 -0.00264
Nb18 0.01053 -0.01191 -0.01910
Nb19 0.01851 -0.01635 0.01962
Nb20 0.00292 -0.00066 0.00052
Pt1 -0.00104 -0.00042 -0.00063
Pt2 0.00473 0.00165 0.00182
Pt3 0.00080 -0.00311 -0.00248
Pt4 0.00163 0.00092 -0.00074
Pt5 0.00225 0.00003 0.00028
Pt6 -0.00015 0.00142 0.00218
Pt7 -0.00058 0.00079 -0.00058
Pt8 -0.00386 -0.00146 0.00187
Pt9 -0.00213 0.00313 -0.00147
Pt10 0.00079 -0.00126 -0.00062
Pt11 -0.00223 -0.00055 -0.00024
Pt12 -0.11600 -0.00073 0.00169

Pt12 moved by -0.01500 0.00000 0.00000
Sr1 -0.00034 -0.00031 0.00150
Sr2 0.00030 0.00001 0.00006
Sr3 0.00077 0.00061 0.00036
Sr4 -0.00064 -0.00027 -0.00147
Nb1 0.00326 -0.00160 0.00140
Nb2 0.00099 -0.00095 0.00004
Nb3 -0.00130 0.00332 -0.00302
Nb4 0.00030 -0.00052 0.00125
Nb5 -0.00914 0.01240 0.00667
Nb6 -0.00189 0.00117 0.00086
Nb7 0.00110 0.00287 -0.00222
Nb8 -0.00100 -0.00305 0.00382
Nb9 -0.00902 -0.01211 -0.00802
Nb10 0.00054 0.00070 0.00027
Nb11 -0.00021 -0.00019 0.00272
Nb12 0.00151 0.00138 -0.00129
Nb13 -0.01069 -0.01203 -0.01961
Nb14 -0.03955 0.00038 0.00160
Nb15 -0.01852 -0.01629 0.02033
Nb16 0.00007 0.00046 -0.00166
Nb17 0.00010 -0.00293 -0.00276
Nb18 -0.00947 0.01133 0.01876
Nb19 -0.01975 0.01575 -0.02118
Nb20 -0.00285 -0.00067 0.00052
Pt1 -0.00137 0.00043 -0.00016
Pt2 -0.00405 0.00164 0.00178
Pt3 -0.00110 -0.00313 -0.00255
Pt4 0.00092 0.00004 -0.00103
Pt5 -0.00259 0.00012 0.00017
Pt6 0.00018 0.00151 0.00223
Pt7 -0.00054 0.00011 -0.00050
Pt8 0.00374 -0.00141 0.00182
Pt9 0.00166 0.00315 -0.00153
Pt10 0.00041 -0.00061 -0.00084
Pt11 0.00179 -0.00054 -0.00015
Pt12 0.11639 -0.00078 0.00183

Pt12 moved by 0.00000 0.01500 0.00000
Sr1 -0.00043 -0.00055 0.00070
Sr2 0.00039 -0.00062 0.00021
Sr3 0.00042 0.00059 0.00023
Sr4 -0.00040 0.00038 -0.00006
Nb1 0.00295 -0.00030 0.00211
Nb2 -0.00048 -0.00255 0.00088
Nb3 -0.00578 0.00536 -0.01186
Nb4 0.00057 0.00073 0.00061
Nb5 -0.01409 0.01217 0.01274
Nb6 -0.00310 -0.00046 0.00234
Nb7 0.00065 0.00310 -0.00271
Nb8 0.00578 0.00551 -0.01155
Nb9 0.01403 0.01247 0.01251
Nb10 -0.00001 0.00311 -0.00154
Nb11 0.00093 0.00045 -0.00173
Nb12 0.00034 0.00114 -0.00138
Nb13 0.00314 0.00265 0.00922
Nb14 0.00039 0.00077 0.00285
Nb15 0.01154 0.00551 -0.01287
Nb16 -0.00123 0.00059 -0.00187
Nb17 -0.00053 -0.00244 -0.00264
Nb18 -0.00337 0.00277 0.00966
Nb19 -0.01159 0.00541 -0.01357
Nb20 0.00003 -0.00124 0.00132
Pt1 -0.00112 0.00003 -0.00008
Pt2 0.00032 0.00515 0.00329
Pt3 -0.00012 -0.00154 -0.00379
Pt4 0.00117 0.00073 -0.00083
Pt5 -0.00013 -0.00372 0.00511
Pt6 -0.00004 0.05973 0.00319
Pt7 -0.00029 0.00020 -0.00039
Pt8 -0.00004 0.00287 0.00485
Pt9 -0.00023 0.00745 -0.00505
Pt10 0.00034 -0.00088 -0.00069
Pt11 -0.00023 -0.00392 0.00096
Pt12 0.00022 -0.12064 -0.00017

Pt12 moved by 0.00000 -0.01500 0.00000
Sr1 -0.00017 0.00027 0.00118
Sr2 0.00010 0.00031 0.00101
Sr3 0.00105 0.00010 -0.00106
Sr4 -0.00104 -0.00033 -0.00132
Nb1 0.00211 0.00003 -0.00023
Nb2 -0.00059 0.00069 -0.00079
Nb3 0.00560 -0.00514 0.01217
Nb4 0.00049 -0.00176 0.00173
Nb5 0.01376 -0.01241 -0.01357
Nb6 -0.00228 -0.00006 -0.00009
Nb7 0.00080 0.00273 -0.00147
Nb8 -0.00553 -0.00497 0.01249
Nb9 -0.01381 -0.01221 -0.01388
Nb10 -0.00005 -0.00180 0.00241
Nb11 -0.00146 -0.00041 0.00296
Nb12 0.00036 0.00154 -0.00114
Nb13 -0.00441 -0.00364 -0.01018
Nb14 0.00036 -0.00004 0.00031
Nb15 -0.00996 -0.00584 0.01224
Nb16 0.00118 -0.00024 0.00256
Nb17 -0.00057 -0.00337 -0.00276
Nb18 0.00422 -0.00351 -0.00973
Nb19 0.01000 -0.00594 0.01154
Nb20 0.00004 0.00000 -0.00010
Pt1 -0.00131 -0.00005 -0.00072
Pt2 0.00037 -0.00182 0.00043
Pt3 -0.00018 -0.00470 -0.00123
Pt4 0.00138 0.00020 -0.00098
Pt5 -0.00021 0.00384 -0.00466
Pt6 0.00007 -0.05933 0.00124
Pt7 -0.00083 0.00070 -0.00069
Pt8 -0.00008 -0.00577 -0.00120
Pt9 -0.00024 -0.00131 0.00216
Pt10 0.00087 -0.00099 -0.00080
Pt11 -0.00021 0.00281 -0.00148
Pt12 0.00017 0.12237 0.00364

Pt12 moved by 0.00153 0.00159 0.01484
Sr1 0.00051 0.00074 0.00080
Sr2 -0.00053 0.00046 0.00058
Sr3 0.00151 -0.00066 -0.00009
Sr4 -0.00146 -0.00073 -0.00020
Nb1 0.00098 0.00112 0.00127
Nb2 -0.00055 -0.00226 0.00112
Nb3 0.00447 -0.00728 -0.00022
Nb4 0.00051 -0.00048 -0.00036
Nb5 -0.00662 0.00967 0.00232
Nb6 -0.00128 0.00070 0.00162
Nb7 0.00051 0.00239 -0.00347
Nb8 -0.00438 -0.00650 -0.00051
Nb9 0.00858 0.01266 0.00349
Nb10 -0.00016 -0.00061 0.00152
Nb11 -0.00081 0.00012 0.00168
Nb12 0.00030 0.00086 -0.00299
Nb13 0.01736 0.01667 0.01509
Nb14 0.00441 -0.00143 0.00612
Nb15 -0.01300 -0.01116 0.00974
Nb16 0.00045 0.00027 0.00156
Nb17 -0.00073 -0.00312 -0.00039
Nb18 -0.01569 0.01458 0.01178
Nb19 0.01708 -0.01466 0.01331
Nb20 0.00038 0.00056 0.02650
Pt1 -0.00123 0.00042 0.00002
Pt2 0.00093 0.00199 0.00357
Pt3 -0.00008 -0.00204 0.00183
Pt4 0.00140 0.00124 0.00151
Pt5 0.00005 -0.00105 -0.00122
Pt6 0.00002 0.00662 0.00025
Pt7 -0.00033 -0.00006 -0.00032
Pt8 -0.00040 -0.00267 -0.00103
Pt9 -0.00046 0.00149 -0.00383
Pt10 0.00039 -0.00128 -0.00058
Pt11 -0.00038 -0.00109 0.01489
Pt12 -0.01173 -0.01547 -0.10534

Pt12 moved by -0.00153 -0.00159 -0.01484
Sr1 -0.00109 -0.00097 0.00106
Sr2 0.00100 -0.00074 0.00063
Sr3 -0.00001 0.00131 -0.00074
Sr4 -0.00001 0.00075 -0.00118
Nb1 0.00406 -0.00144 0.00059
Nb2 -0.00050 0.00036 -0.00110
Nb3 -0.00425 0.00735 0.00082
Nb4 0.00055 -0.00038 0.00273
Nb5 0.00653 -0.00970 -0.00340
Nb6 -0.00410 -0.00128 0.00063
Nb7 0.00095 0.00343 -0.00075
Nb8 0.00426 0.00680 0.00177
Nb9 -0.00853 -0.01197 -0.00501
Nb10 0.00008 0.00193 -0.00083
Nb11 0.00027 -0.00005 -0.00042
Nb12 0.00040 0.00179 0.00044
Nb13 -0.01913 -0.01757 -0.01630
Nb14 -0.00370 0.00182 -0.00318
Nb15 0.01446 0.01104 -0.01051
Nb16 -0.00052 0.00011 -0.00087
Nb17 -0.00036 -0.00270 -0.00501
Nb18 0.01684 -0.01501 -0.01185
Nb19 -0.01829 0.01407 -0.01520
Nb20 -0.00034 -0.00177 -0.02366
Pt1 -0.00118 -0.00042 -0.00078
Pt2 -0.00025 0.00122 -0.00007
Pt3 -0.00022 -0.00421 -0.00682
Pt4 0.00115 -0.00032 -0.00330
Pt5 -0.00038 0.00134 0.00168
Pt6 0.00002 -0.00388 0.00420
Pt7 -0.00074 0.00097 -0.00074
Pt8 0.00030 -0.00026 0.00457
Pt9 -0.00002 0.00485 0.00078
Pt10 0.00077 -0.00057 -0.00089
Pt11 -0.00005 0.00008 -0.01640
Pt12 0.01204 0.01403 0.10909
```

### The modes' shifts

Each relaxed mode's eigenvector was applied to the two cells' dynamical matrices, which gives its frequency in each to first order and keeps the modes paired. The bulk modulus from the two cells is 3.6111/0.02400 = 150.5 GPa. For the highest mode the slope is (264.72 − 255.77)/3.6111 = 2.48 cm⁻¹ per GPa, and its Grüneisen parameter, the modulus times the slope over the frequency, is 150.5 × 2.48/260.3 = 1.43. An error bar is half the difference between the slopes from squeezing and from stretching, so it holds both the noise and the curvature.

| cm⁻¹ | Symmetry | Squeezed | Stretched | Slope (cm⁻¹ per GPa) | Grüneisen parameter | Kinetic energy and motion |
| --- | --- | --- | --- | --- | --- | --- |
| 36.81 | A | 38.11 | 35.53 | 0.71 ± 0.02 | 2.92 | Pt 63%, Nb 36% |
| 39.84 | A | 41.11 | 38.59 | 0.70 ± 0.02 | 2.64 | Pt 65%, Nb 34% |
| 45.32 | A | 44.90 | 45.72 | -0.23 ± 0.01 | -0.76 | Pt 73%, Nb 23% |
| 48.99 | A | 50.32 | 47.68 | 0.73 ± 0.02 | 2.24 | Pt 54%, Nb 28%, Sr 18% |
| 50.31 | A | 51.32 | 49.32 | 0.55 ± 0.02 | 1.65 | Pt 61%, Nb 23%, Sr 16% |
| 54.12 | A | 57.24 | 51.02 | 1.72 ± 0.05 | 4.79 | Sr 51%, Pt 45% |
| 54.90 | A | 56.23 | 53.60 | 0.73 ± 0.02 | 2.00 | Pt 88% |
| 57.50 | A | 59.15 | 55.90 | 0.90 ± 0.02 | 2.35 | Pt 87% |
| 59.01 | A | 61.61 | 56.46 | 1.43 ± 0.03 | 3.64 | Pt 53%, Sr 41% |
| 61.07 | A | 61.73 | 60.43 | 0.36 ± 0.01 | 0.88 | Pt 75%, Nb 16% |
| 64.44 | A | 67.35 | 61.59 | 1.60 ± 0.03 | 3.73 | Sr 83% |
| 65.18 | A | 66.53 | 63.88 | 0.73 ± 0.01 | 1.69 | Pt 81%, Nb 17% |
| 66.69 | A | 68.47 | 64.96 | 0.97 ± 0.02 | 2.20 | Pt 75% |
| 69.53 | A | 70.89 | 68.21 | 0.74 ± 0.01 | 1.60 | Pt 77%, Nb 19% |
| 71.29 | A | 74.03 | 68.54 | 1.52 ± 0.05 | 3.21 | Pt 89% |
| 76.60 | A | 78.78 | 74.40 | 1.21 ± 0.04 | 2.38 | Pt 99% |
| 78.64 | A | 80.79 | 76.49 | 1.19 ± 0.04 | 2.28 | Pt 95% |
| 79.14 | A | 81.51 | 76.81 | 1.30 ± 0.03 | 2.48 | Pt 59%, Sr 27% |
| 80.03 | A | 81.69 | 78.40 | 0.91 ± 0.02 | 1.71 | Pt 82% |
| 80.55 | A | 82.88 | 78.26 | 1.28 ± 0.02 | 2.39 | Pt 58%, Sr 30% |
| 80.92 | A | 83.28 | 78.55 | 1.31 ± 0.04 | 2.44 | Pt 85% |
| 82.51 | A | 84.58 | 80.49 | 1.13 ± 0.02 | 2.06 | Pt 97% |
| 83.54 | A | 86.14 | 80.99 | 1.43 ± 0.03 | 2.57 | Pt 62%, Sr 24% |
| 83.86 | A | 86.68 | 81.10 | 1.55 ± 0.03 | 2.77 | Pt 51%, Sr 40% |
| 86.40 | A | 87.56 | 85.26 | 0.64 ± 0.02 | 1.11 | Pt 88% |
| 87.16 | A | 88.22 | 86.09 | 0.59 ± 0.02 | 1.02 | Pt 89% |
| 89.34 | A | 94.35 | 84.36 | 2.77 ± 0.07 | 4.66 | Sr 77% |
| 89.51 | A | 91.25 | 87.82 | 0.95 ± 0.02 | 1.60 | Pt 85% |
| 91.05 | A | 92.45 | 89.65 | 0.78 ± 0.03 | 1.28 | Pt 87% |
| 92.19 | A | 93.17 | 91.20 | 0.55 ± 0.03 | 0.89 | Pt 93% |
| 92.56 | A | 95.07 | 90.03 | 1.40 ± 0.05 | 2.27 | Pt 90% |
| 93.86 | A | 95.74 | 91.99 | 1.04 ± 0.03 | 1.66 | Pt 86% |
| 97.13 | A | 98.35 | 95.89 | 0.68 ± 0.03 | 1.06 | Pt 88% |
| 97.59 | A | 99.17 | 96.03 | 0.87 ± 0.02 | 1.34 | Pt 90% |
| 98.40 | A | 101.04 | 95.77 | 1.46 ± 0.04 | 2.23 | Pt 88% |
| 100.97 | A | 103.17 | 98.78 | 1.22 ± 0.03 | 1.81 | Pt 79%, Nb 19% |
| 105.77 | A | 110.24 | 101.32 | 2.47 ± 0.07 | 3.51 | Sr 74%, Nb 20% |
| 108.12 | A | 110.80 | 105.43 | 1.49 ± 0.05 | 2.07 | Pt 58%, Nb 40% |
| 108.93 | A | 112.69 | 105.20 | 2.07 ± 0.05 | 2.86 | Sr 57%, Pt 26%, Nb 17% |
| 112.86 | A | 114.57 | 111.13 | 0.95 ± 0.03 | 1.27 | Pt 81%, Nb 15% |
| 117.33 | A | 119.91 | 114.73 | 1.43 ± 0.05 | 1.84 | Nb 70%, Pt 29% |
| 121.68 | A | 124.88 | 118.54 | 1.75 ± 0.04 | 2.17 | Pt 66%, Sr 18%, Nb 16% |
| 123.54 | A | 126.12 | 120.96 | 1.43 ± 0.05 | 1.74 | Nb 69%, Pt 31% |
| 124.28 | A | 126.33 | 122.23 | 1.14 ± 0.04 | 1.38 | Nb 69%, Pt 30% |
| 130.33 | A | 135.52 | 125.25 | 2.84 ± 0.05 | 3.28 | Sr 60%, Pt 35% |
| 133.00 | A | 136.02 | 129.97 | 1.68 ± 0.05 | 1.90 | Nb 89% |
| 134.79 | A | 136.82 | 132.76 | 1.12 ± 0.04 | 1.25 | Nb 60%, Pt 25%, Sr 15% |
| 138.93 | A | 141.41 | 136.42 | 1.38 ± 0.05 | 1.50 | Nb 96% |
| 141.89 | A | 144.25 | 139.47 | 1.32 ± 0.06 | 1.40 | Nb 93% |
| 142.09 | A | 145.11 | 139.09 | 1.67 ± 0.05 | 1.76 | Nb 68%, Pt 29% |
| 143.38 | A | 146.76 | 140.00 | 1.87 ± 0.05 | 1.96 | Nb 79%, Pt 18% |
| 146.16 | A | 148.72 | 143.59 | 1.42 ± 0.05 | 1.46 | Nb 96% |
| 147.57 | A | 149.98 | 145.15 | 1.34 ± 0.04 | 1.36 | Nb 86% |
| 148.35 | A | 151.06 | 145.61 | 1.51 ± 0.06 | 1.53 | Nb 81%, Pt 18% |
| 150.72 | A | 153.03 | 148.51 | 1.25 ± 0.01 | 1.25 | Sr 95% |
| 153.33 | A | 155.80 | 150.82 | 1.38 ± 0.05 | 1.35 | Nb 99% |
| 153.98 | A | 157.44 | 150.57 | 1.90 ± 0.04 | 1.86 | Nb 73%, Pt 22% |
| 154.48 | A | 157.40 | 151.53 | 1.62 ± 0.06 | 1.58 | Nb 89% |
| 155.24 | A | 158.82 | 151.70 | 1.97 ± 0.05 | 1.91 | Nb 73%, Pt 22% |
| 157.14 | A | 159.89 | 154.35 | 1.53 ± 0.06 | 1.47 | Nb 97% |
| 158.38 | A | 160.98 | 155.80 | 1.43 ± 0.04 | 1.36 | Nb 98% |
| 159.73 | A | 163.48 | 156.02 | 2.07 ± 0.05 | 1.95 | Nb 88% |
| 162.20 | A | 164.82 | 159.54 | 1.46 ± 0.06 | 1.36 | Nb 89% |
| 163.88 | A | 166.82 | 161.01 | 1.61 ± 0.03 | 1.48 | Nb 92% |
| 164.92 | A | 167.62 | 162.32 | 1.47 ± 0.02 | 1.34 | Sr 91% |
| 166.02 | A | 168.91 | 163.15 | 1.60 ± 0.04 | 1.45 | Nb 70%, Pt 17% |
| 167.12 | A | 169.36 | 164.92 | 1.23 ± 0.03 | 1.11 | Nb 63%, Sr 20%, Pt 17% |
| 167.78 | A | 170.15 | 165.49 | 1.29 ± 0.02 | 1.16 | Sr 74%, Nb 20% |
| 171.08 | A | 174.14 | 168.03 | 1.69 ± 0.05 | 1.49 | Nb 97% |
| 173.08 | A | 176.29 | 169.87 | 1.78 ± 0.05 | 1.55 | Nb 97% |
| 173.76 | A | 176.04 | 171.46 | 1.27 ± 0.04 | 1.10 | Nb 96% |
| 174.15 | A | 176.97 | 171.31 | 1.57 ± 0.05 | 1.35 | Nb 94% |
| 176.35 | A | 179.52 | 173.20 | 1.75 ± 0.05 | 1.49 | Nb 93% |
| 177.10 | A | 179.75 | 174.53 | 1.45 ± 0.02 | 1.23 | Sr 95% |
| 182.74 | A | 185.77 | 179.70 | 1.68 ± 0.06 | 1.38 | Nb 90% |
| 188.26 | A | 192.34 | 184.17 | 2.26 ± 0.07 | 1.81 | Nb 93% |
| 189.19 | A | 191.54 | 186.81 | 1.31 ± 0.05 | 1.04 | Nb 94% |
| 192.41 | A | 195.92 | 188.95 | 1.93 ± 0.05 | 1.51 | Nb 93% |
| 192.68 | A | 195.73 | 189.63 | 1.69 ± 0.05 | 1.32 | Nb 95% |
| 194.45 | A | 197.57 | 191.35 | 1.72 ± 0.05 | 1.33 | Nb 93% |
| 195.71 | A | 199.26 | 192.10 | 1.98 ± 0.08 | 1.52 | Nb 92% |
| 196.74 | A | 199.08 | 194.35 | 1.31 ± 0.05 | 1.00 | Nb 99% |
| 201.51 | A | 205.95 | 197.09 | 2.45 ± 0.07 | 1.83 | Nb 93% |
| 201.83 | A | 205.26 | 198.44 | 1.89 ± 0.05 | 1.41 | Nb 92% |
| 206.02 | A | 210.28 | 201.74 | 2.36 ± 0.08 | 1.73 | Nb 89% |
| 207.91 | A | 211.39 | 204.40 | 1.94 ± 0.07 | 1.40 | Nb 89% |
| 208.15 | A | 212.52 | 203.76 | 2.43 ± 0.08 | 1.76 | Nb 94% |
| 212.89 | A | 217.01 | 208.75 | 2.29 ± 0.08 | 1.62 | Nb 93% |
| 215.85 | A | 219.92 | 211.75 | 2.26 ± 0.08 | 1.58 | Nb 98% |
| 217.84 | A | 222.41 | 213.25 | 2.54 ± 0.08 | 1.75 | Nb 94% |
| 221.18 | A | 225.55 | 216.81 | 2.42 ± 0.07 | 1.65 | Nb 94% |
| 221.55 | A | 225.29 | 217.82 | 2.07 ± 0.06 | 1.40 | Nb 96% |
| 224.44 | A | 227.95 | 220.90 | 1.95 ± 0.06 | 1.31 | Nb 99% |
| 228.15 | A | 232.00 | 224.27 | 2.14 ± 0.07 | 1.41 | Nb 99% |
| 228.84 | A | 232.57 | 225.12 | 2.06 ± 0.06 | 1.36 | Nb 94% |
| 231.48 | A | 236.90 | 226.04 | 3.01 ± 0.09 | 1.96 | Nb 96% |
| 233.48 | A | 237.27 | 229.67 | 2.11 ± 0.07 | 1.36 | Nb 97% |
| 235.76 | A | 240.20 | 231.30 | 2.46 ± 0.08 | 1.57 | Nb 98% |
| 237.12 | A | 240.78 | 233.46 | 2.03 ± 0.06 | 1.29 | Nb 98% |
| 238.56 | A | 243.24 | 233.88 | 2.59 ± 0.08 | 1.64 | Nb 98% |
| 242.67 | A | 247.06 | 238.25 | 2.44 ± 0.08 | 1.51 | Nb 99% |
| 244.23 | A | 248.80 | 239.63 | 2.54 ± 0.08 | 1.56 | Nb 97% |
| 246.06 | A | 250.63 | 241.48 | 2.53 ± 0.08 | 1.55 | Nb 97% |
| 254.62 | A | 258.88 | 250.34 | 2.37 ± 0.08 | 1.40 | Nb 96% |
| 260.26 | A | 264.72 | 255.77 | 2.48 ± 0.08 | 1.43 | Nb 96% |

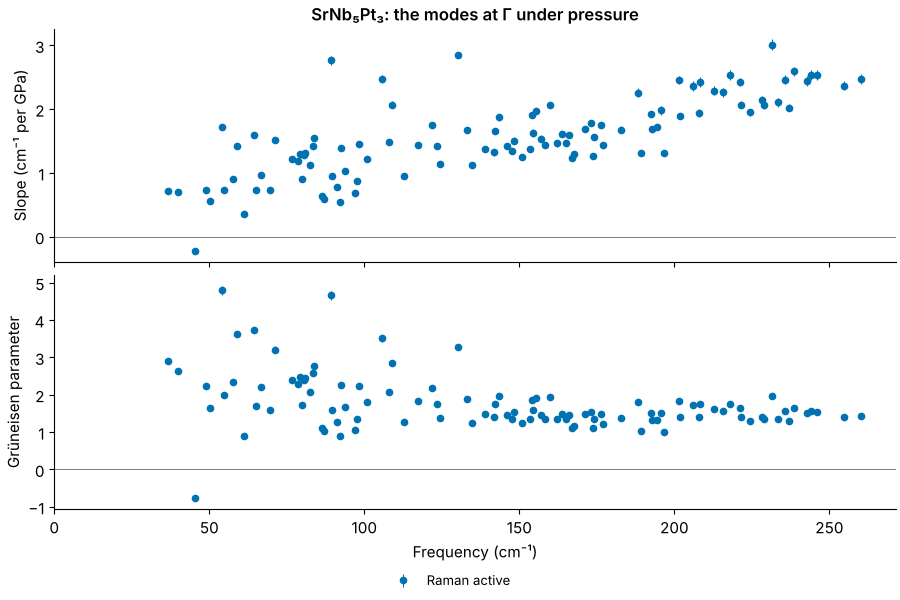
The slope with pressure (top) and the Grüneisen parameter (bottom) of each mode at Γ of polymorph F1 of SrNb5Pt3. An error bar is half the difference between the slopes from squeezing and from stretching.

The error bars are numerical, and rounded up. They leave out the functional's own error, which is usually the larger, and all effects of temperature.

```
Our DFT code, r²SCAN+rVV10, the stress and forces of a strained cell: 36 atoms (P1 at rest), 6×6×3 k-points, 500 eV, 16 s (median of 12 runs) on one NVIDIA H100 GPU
Our DFT code, r²SCAN+rVV10, the forces in the squeezed cell: 36 atoms (P1 at rest), 6×6×3 k-points, 500 eV, 6 s (median of 217 runs) on one NVIDIA H100 GPU
Our DFT code, r²SCAN+rVV10, the forces in the stretched cell: 36 atoms (P1 at rest), 6×6×3 k-points, 500 eV, 6 s (median of 217 runs) on one NVIDIA H100 GPU
```

## Core-level photoemission of SrNb5Pt3, polymorph F1

A core electron's binding energy is the cost of taking it out, and has two parts. The first is the depth of its level in the ground state, which follows the electrostatic potential at the atom. The second is the energy that the other electrons gain as they screen the hole. The second's change between crystals can outweigh the first's, so both are calculated. What the hole adds to the depth is E(hole) − E(ground) + the level in that supercell + the images' correction, or in a metal less the Fermi level in place of that correction. Softer PAW files move the zero of all levels, so a supercell's level differs from that in the crystal's own cell.

The depths come from the crystal's own cell, in r²SCAN at a cutoff of 500 eV, on the structure that r²SCAN+rVV10 relaxed. They are repeated in LAK, a meta-GGA of another design, for an error bar. A level includes exchange and correlation, and feels the potential over its own shell, so its shifts differ from shell to shell, and from those of the electrostatic potential at the core. The holes are made one at a time in supercells, in the same functional at 450 eV with the atoms held, and with softer PAW files for the atoms that only screen. They are made on sites that are picked to differ in depth and in neighbours, and each other site takes the screening of the one that is most like it in both.

Every energy with a hole holds a constant of that atom's PAW file, so the sums below aren't binding energies, and only their differences between crystals or sites have meaning. Each crystal's energies are counted from its own valence top, or from its Fermi level if it has no gap. A spectrometer counts from the Fermi level, whose place in a gap depends on the sample, so a measurement would shift all of one insulator's lines together, and their spacings are the safer test. Spin–orbit partners, multiplets and satellites aren't calculated.

Ordering of polymorph F1: F1-1, P1, 36 atoms, standing for orderings with 100% of the polymorph's weight at 300 K. Taken as metals: SrNb5Pt3, Nb3Pt, NbPt, Sr3Pt2.

For reference, Nb3Pt, NbPt and Sr3Pt2 are relaxed in the same way and put through the same calculation. They made up the lowest mixture of competing phases at 0 K in the learned potential of the structure search. DFT may favour another mixture, so a sample that split could hold other phases, with other spectra.

### SrNb5Pt3, polymorph F1, ordering F1-1

Within 0.02 Å its space group is P1, and its cell of 36 atoms has these vectors in Å, which fix x, y and z: a₁ = (6.4308, 0.0000, 0.0005); a₂ = (0.0001, 6.6876, -0.0001); a₃ = (1.6071, 1.6721, 15.6036). Each atom's number in VASP's tables for this cell (a supercell has its own), its site and its fractional coordinates are:

```
  1 Sr1   0.77431 0.27682 0.89049
  2 Sr2   0.27877 0.27728 0.89030
  3 Sr3   0.77686 0.77720 0.89031
  4 Sr4   0.27626 0.77666 0.89002
  5 Nb1   0.12037 0.11442 0.54178
  6 Nb2   0.83692 0.33616 0.64738
  7 Nb3   0.21912 0.21621 0.13454
  8 Nb4   0.93987 0.44152 0.23607
  9 Nb5   0.17811 0.16720 0.32972
 10 Nb6   0.60672 0.11441 0.54183
 11 Nb7   0.33596 0.33888 0.65270
 12 Nb8   0.71184 0.21605 0.13430
 13 Nb9   0.65477 0.16719 0.32968
 14 Nb10  0.38903 0.38923 0.43995
 15 Nb11  0.11200 0.61517 0.53694
 16 Nb12  0.83749 0.83956 0.64659
 17 Nb13  0.20988 0.71795 0.12634
 18 Nb14  0.93989 0.93981 0.23604
 19 Nb15  0.15063 0.66478 0.33970
 20 Nb16  0.61761 0.61527 0.53698
 21 Nb17  0.33576 0.83425 0.65202
 22 Nb18  0.72486 0.71822 0.12620
 23 Nb19  0.67748 0.66481 0.33968
 24 Nb20  0.38900 0.89011 0.43988
 25 Pt1   0.06232 0.06438 0.73872
 26 Pt2   0.98938 0.47516 0.03900
 27 Pt3   0.88889 0.35894 0.44020
 28 Pt4   0.56624 0.06317 0.73890
 29 Pt5   0.48860 0.49193 0.04105
 30 Pt6   0.43987 0.47702 0.23654
 31 Pt7   0.05700 0.56573 0.73784
 32 Pt8   0.99007 0.00445 0.03907
 33 Pt9   0.88894 0.92048 0.44021
 34 Pt10  0.57177 0.56696 0.73799
 35 Pt11  0.48821 0.98693 0.04118
 36 Pt12  0.43977 0.90417 0.23650
```

| Site | Atoms in the cell | Neighbours (within 1.2 times either atom's nearest, as they are or scaled by covalent radii, with no atom but hydrogen between; a cation among anions lists only those) |
| --- | --- | --- |
| Sr1 | 1 | 4 Sr at 3.19–3.35 Å; 8 Pt at 3.24–3.32 Å; 2 Nb at 3.79–3.80 Å |
| Sr2 | 1 | 4 Sr at 3.19–3.35 Å; 8 Pt at 3.24–3.35 Å; 2 Nb at 3.71–3.81 Å |
| Sr3 | 1 | 4 Sr at 3.21–3.35 Å; 8 Pt at 3.29–3.33 Å; 2 Nb at 3.68–3.80 Å |
| Sr4 | 1 | 4 Sr at 3.21–3.35 Å; 8 Pt at 3.30–3.34 Å; 2 Nb at 3.69–3.71 Å |
| Nb1 | 1 | 2 Pt at 2.72 Å; 9 Nb at 2.78–3.31 Å; 1 Pt at 3.07 Å |
| Nb2 | 1 | 4 Pt at 2.70–2.72 Å; 8 Nb at 2.86–3.37 Å; 1 Pt at 3.24 Å; 1 Sr at 3.79 Å |
| Nb3 | 1 | 6 Pt at 2.71–2.95 Å; 7 Nb at 2.83–3.35 Å; 1 Sr at 3.81 Å |
| Nb4 | 1 | 8 Nb at 2.78–2.85 Å; 4 Pt at 3.08–3.22 Å |
| Nb5 | 1 | 7 Nb at 2.79–3.31 Å; 4 Pt at 2.82–2.85 Å |
| Nb6 | 1 | 2 Pt at 2.72 Å; 9 Nb at 2.78–3.31 Å; 1 Pt at 3.08 Å |
| Nb7 | 1 | 4 Pt at 2.70–2.71 Å; 9 Nb at 2.88–3.38 Å; 1 Sr at 3.71 Å |
| Nb8 | 1 | 6 Pt at 2.71–2.95 Å; 7 Nb at 2.83–3.35 Å; 1 Sr at 3.80 Å |
| Nb9 | 1 | 7 Nb at 2.79–3.31 Å; 4 Pt at 2.82–2.85 Å |
| Nb10 | 1 | 8 Nb at 2.78–2.85 Å; 3 Pt at 3.18–3.22 Å; 2 Nb at 3.32–3.34 Å |
| Nb11 | 1 | 9 Nb at 2.78–3.25 Å; 3 Pt at 2.89–3.13 Å |
| Nb12 | 1 | 4 Pt at 2.69–2.71 Å; 8 Nb at 2.86–3.37 Å; 1 Pt at 3.23 Å; 1 Sr at 3.80 Å |
| Nb13 | 1 | 6 Pt at 2.69–2.78 Å; 7 Nb at 2.85–3.35 Å; 1 Sr at 3.69 Å |
| Nb14 | 1 | 8 Nb at 2.78–2.85 Å; 4 Pt at 3.08–3.22 Å |
| Nb15 | 1 | 4 Pt at 2.74–2.88 Å; 7 Nb at 2.78–3.33 Å |
| Nb16 | 1 | 9 Nb at 2.78–3.25 Å; 3 Pt at 2.89–3.14 Å |
| Nb17 | 1 | 4 Pt at 2.69–2.70 Å; 9 Nb at 2.87–3.38 Å; 1 Sr at 3.71 Å |
| Nb18 | 1 | 6 Pt at 2.69–2.78 Å; 7 Nb at 2.85–3.35 Å; 1 Sr at 3.68 Å |
| Nb19 | 1 | 4 Pt at 2.74–2.88 Å; 7 Nb at 2.78–3.33 Å |
| Nb20 | 1 | 8 Nb at 2.78–2.85 Å; 3 Pt at 3.18–3.22 Å; 2 Nb at 3.31–3.34 Å |
| Pt1 | 1 | 4 Nb at 2.70–2.71 Å; 1 Nb at 3.07 Å; 1 Pt at 3.19 Å; 4 Sr at 3.30–3.33 Å |
| Pt2 | 1 | 4 Nb at 2.71–2.72 Å; 1 Nb at 3.08 Å; 3 Pt at 3.15–3.22 Å; 4 Sr at 3.24–3.33 Å |
| Pt3 | 1 | 12 Nb at 2.72–3.24 Å; 1 Pt at 2.93 Å |
| Pt4 | 1 | 4 Nb at 2.70–2.72 Å; 1 Nb at 3.08 Å; 1 Pt at 3.19 Å; 4 Sr at 3.30–3.32 Å |
| Pt5 | 1 | 4 Nb at 2.69–2.74 Å; 3 Pt at 3.06–3.22 Å; 4 Sr at 3.30–3.30 Å |
| Pt6 | 1 | 11 Nb at 2.74–3.22 Å; 2 Pt at 2.86–3.06 Å |
| Pt7 | 1 | 4 Nb at 2.69 Å; 1 Pt at 3.12 Å; 1 Nb at 3.13 Å; 4 Sr at 3.30–3.35 Å |
| Pt8 | 1 | 5 Nb at 2.71–3.08 Å; 3 Pt at 3.15–3.23 Å; 4 Sr at 3.24–3.33 Å |
| Pt9 | 1 | 12 Nb at 2.72–3.23 Å; 1 Pt at 2.93 Å |
| Pt10 | 1 | 4 Nb at 2.69–2.70 Å; 1 Pt at 3.12 Å; 1 Nb at 3.14 Å; 4 Sr at 3.29–3.34 Å |
| Pt11 | 1 | 4 Nb at 2.69–2.74 Å; 3 Pt at 3.06–3.23 Å; 4 Sr at 3.30–3.31 Å |
| Pt12 | 1 | 11 Nb at 2.74–3.22 Å; 2 Pt at 2.86–3.06 Å |

The ground state in r²SCAN, on a 5×5×2 mesh, where the Fermi level is at 9.8370 eV. Its core levels, by atom, are:

```
       N       E                     dE             d eps       ncg     rms          rms(c)
DAV:  30    -0.123485927513E+04   -0.74999E-05   -0.39064E-05 12944   0.195E-02
   1 F= -.12348593E+04 E0= -.12348019E+04  d E =-.114725E+00

the core state eigenenergies are
   1-  1s -16004.9807  2s  -2171.8552  2p  -1933.0519  3s   -331.3590  3p   -253.0109
       3d   -123.2656
   2-  1s -16005.0324  2s  -2171.9074  2p  -1933.1041  3s   -331.4104  3p   -253.0622
       3d   -123.3170
   3-  1s -16005.0375  2s  -2171.9123  2p  -1933.1090  3s   -331.4151  3p   -253.0669
       3d   -123.3216
   4-  1s -16005.0920  2s  -2171.9673  2p  -1933.1640  3s   -331.4690  3p   -253.1209
       3d   -123.3757
   5-  1s -18885.7650  2s  -2650.5020  2p  -2370.5793  3s   -440.6524  3p   -347.8661
       3d   -195.9146
   6-  1s -18886.4737  2s  -2651.2173  2p  -2371.2956  3s   -441.3343  3p   -348.5480
       3d   -196.5993
   7-  1s -18886.5558  2s  -2651.2915  2p  -2371.3706  3s   -441.4008  3p   -348.6144
       3d   -196.6658
   8-  1s -18885.3382  2s  -2650.0178  2p  -2370.0989  3s   -440.1671  3p   -347.3802
       3d   -195.4251
   9-  1s -18885.9879  2s  -2650.7199  2p  -2370.7983  3s   -440.8520  3p   -348.0657
       3d   -196.1152
  10-  1s -18885.7652  2s  -2650.5020  2p  -2370.5793  3s   -440.6522  3p   -347.8660
       3d   -195.9145
  11-  1s -18886.4757  2s  -2651.2272  2p  -2371.3052  3s   -441.3417  3p   -348.5555
       3d   -196.6074
  12-  1s -18886.5569  2s  -2651.2923  2p  -2371.3715  3s   -441.4013  3p   -348.6149
       3d   -196.6662
  13-  1s -18885.9884  2s  -2650.7202  2p  -2370.7986  3s   -440.8522  3p   -348.0659
       3d   -196.1154
  14-  1s -18885.3830  2s  -2650.0680  2p  -2370.1489  3s   -440.2125  3p   -347.4257
       3d   -195.4712
  15-  1s -18885.8885  2s  -2650.6163  2p  -2370.6949  3s   -440.7489  3p   -347.9625
       3d   -196.0117
  16-  1s -18886.4609  2s  -2651.2050  2p  -2371.2833  3s   -441.3236  3p   -348.5374
       3d   -196.5885
  17-  1s -18886.6466  2s  -2651.3975  2p  -2371.4755  3s   -441.5100  3p   -348.7238
       3d   -196.7758
  18-  1s -18885.3351  2s  -2650.0148  2p  -2370.0958  3s   -440.1643  3p   -347.3774
       3d   -195.4222
  19-  1s -18886.0207  2s  -2650.7548  2p  -2370.8330  3s   -440.8902  3p   -348.1040
       3d   -196.1534
  20-  1s -18885.8895  2s  -2650.6171  2p  -2370.6958  3s   -440.7497  3p   -347.9633
       3d   -196.0125
  21-  1s -18886.4656  2s  -2651.2180  2p  -2371.2959  3s   -441.3342  3p   -348.5480
       3d   -196.5998
  22-  1s -18886.6480  2s  -2651.3985  2p  -2371.4766  3s   -441.5106  3p   -348.7244
       3d   -196.7764
  23-  1s -18886.0209  2s  -2650.7549  2p  -2370.8331  3s   -440.8903  3p   -348.1040
       3d   -196.1534
  24-  1s -18885.3830  2s  -2650.0682  2p  -2370.1491  3s   -440.2127  3p   -347.4258
       3d   -195.4714
  25-  1s -78599.0045  2s -13840.6214  2p -12001.6606  3s  -3261.8009  3p  -2724.7251
       3d  -2144.0895  4s   -703.3905  4p   -526.2346  4d   -310.7724  4f    -70.9405
  26-  1s -78598.9980  2s -13840.6145  2p -12001.6537  3s  -3261.7941  3p  -2724.7183
       3d  -2144.0827  4s   -703.3835  4p   -526.2275  4d   -310.7652  4f    -70.9332
  27-  1s -78599.5922  2s -13841.2454  2p -12002.2840  3s  -3262.4172  3p  -2725.3412
       3d  -2144.7094  4s   -703.9898  4p   -526.8330  4d   -311.3710  4f    -71.5354
  28-  1s -78599.0068  2s -13840.6240  2p -12001.6632  3s  -3261.8033  3p  -2724.7275
       3d  -2144.0919  4s   -703.3926  4p   -526.2366  4d   -310.7744  4f    -70.9424
  29-  1s -78598.9813  2s -13840.5918  2p -12001.6313  3s  -3261.7705  3p  -2724.6947
       3d  -2144.0588  4s   -703.3596  4p   -526.2035  4d   -310.7410  4f    -70.9090
  30-  1s -78599.4669  2s -13841.1166  2p -12002.1549  3s  -3262.2948  3p  -2725.2189
       3d  -2144.5858  4s   -703.8780  4p   -526.7221  4d   -311.2609  4f    -71.4277
  31-  1s -78599.0345  2s -13840.6522  2p -12001.6914  3s  -3261.8320  3p  -2724.7562
       3d  -2144.1206  4s   -703.4221  4p   -526.2663  4d   -310.8041  4f    -70.9723
  32-  1s -78598.9959  2s -13840.6124  2p -12001.6516  3s  -3261.7920  3p  -2724.7162
       3d  -2144.0806  4s   -703.3815  4p   -526.2256  4d   -310.7633  4f    -70.9314
  33-  1s -78599.5916  2s -13841.2449  2p -12002.2835  3s  -3262.4165  3p  -2725.3405
       3d  -2144.7087  4s   -703.9889  4p   -526.8321  4d   -311.3700  4f    -71.5345
  34-  1s -78599.0370  2s -13840.6550  2p -12001.6942  3s  -3261.8346  3p  -2724.7588
       3d  -2144.1232  4s   -703.4244  4p   -526.2686  4d   -310.8064  4f    -70.9746
  35-  1s -78598.9814  2s -13840.5919  2p -12001.6313  3s  -3261.7706  3p  -2724.6948
       3d  -2144.0589  4s   -703.3599  4p   -526.2038  4d   -310.7413  4f    -70.9093
  36-  1s -78599.4682  2s -13841.1178  2p -12002.1562  3s  -3262.2960  3p  -2725.2201
       3d  -2144.5870  4s   -703.8793  4p   -526.7234  4d   -311.2621  4f    -71.4289
```

The ground state in LAK, on a 5×5×2 mesh, where the Fermi level is at 10.1072 eV. Its core levels, by atom, are:

```
       N       E                     dE             d eps       ncg     rms          rms(c)
DAV:  37     0.970416040784E+03    0.57635E-05   -0.11970E-05 10832   0.116E-02
   1 F= 0.97041604E+03 E0= 0.97046969E+03  d E =-.107291E+00

the core state eigenenergies are
   1-  1s -16021.3938  2s  -2180.3960  2p  -1942.5022  3s   -335.2867  3p   -256.7248
       3d   -126.4919
   2-  1s -16021.4428  2s  -2180.4455  2p  -1942.5517  3s   -335.3356  3p   -256.7737
       3d   -126.5408
   3-  1s -16021.4428  2s  -2180.4453  2p  -1942.5515  3s   -335.3351  3p   -256.7732
       3d   -126.5403
   4-  1s -16021.4942  2s  -2180.4972  2p  -1942.6034  3s   -335.3861  3p   -256.8243
       3d   -126.5915
   5-  1s -18904.1219  2s  -2660.2801  2p  -2381.3466  3s   -444.9241  3p   -351.9882
       3d   -199.7701
   6-  1s -18904.8561  2s  -2661.0161  2p  -2382.0845  3s   -445.6274  3p   -352.6915
       3d   -200.4758
   7-  1s -18904.9697  2s  -2661.1207  2p  -2382.1899  3s   -445.7218  3p   -352.7859
       3d   -200.5703
   8-  1s -18903.6445  2s  -2659.7464  2p  -2380.8150  3s   -444.3900  3p   -351.4531
       3d   -199.2313
   9-  1s -18904.3885  2s  -2660.5400  2p  -2381.6079  3s   -445.1624  3p   -352.2264
       3d   -200.0096
  10-  1s -18904.1221  2s  -2660.2801  2p  -2381.3467  3s   -444.9240  3p   -351.9882
       3d   -199.7701
  11-  1s -18904.8664  2s  -2661.0348  2p  -2382.1031  3s   -445.6442  3p   -352.7085
       3d   -200.4933
  12-  1s -18904.9708  2s  -2661.1215  2p  -2382.1908  3s   -445.7221  3p   -352.7861
       3d   -200.5706
  13-  1s -18904.3890  2s  -2660.5404  2p  -2381.6084  3s   -445.1628  3p   -352.2268
       3d   -200.0100
  14-  1s -18903.6948  2s  -2659.8017  2p  -2380.8705  3s   -444.4384  3p   -351.5016
       3d   -199.2807
  15-  1s -18904.2557  2s  -2660.4037  2p  -2381.4718  3s   -445.0278  3p   -352.0917
       3d   -199.8744
  16-  1s -18904.8436  2s  -2661.0043  2p  -2382.0726  3s   -445.6170  3p   -352.6812
       3d   -200.4654
  17-  1s -18905.0657  2s  -2661.2337  2p  -2382.3020  3s   -445.8407  3p   -352.9050
       3d   -200.6901
  18-  1s -18903.6411  2s  -2659.7432  2p  -2380.8118  3s   -444.3868  3p   -351.4499
       3d   -199.2281
  19-  1s -18904.4226  2s  -2660.5760  2p  -2381.6437  3s   -445.2015  3p   -352.2656
       3d   -200.0487
  20-  1s -18904.2564  2s  -2660.4043  2p  -2381.4723  3s   -445.0284  3p   -352.0924
       3d   -199.8750
  21-  1s -18904.8562  2s  -2661.0256  2p  -2382.0937  3s   -445.6368  3p   -352.7011
       3d   -200.4858
  22-  1s -18905.0664  2s  -2661.2341  2p  -2382.3025  3s   -445.8407  3p   -352.9050
       3d   -200.6900
  23-  1s -18904.4228  2s  -2660.5761  2p  -2381.6438  3s   -445.2018  3p   -352.2658
       3d   -200.0489
  24-  1s -18903.6948  2s  -2659.8020  2p  -2380.8708  3s   -444.4387  3p   -351.5018
       3d   -199.2810
  25-  1s -78632.9488  2s -13861.6917  2p -12024.8705  3s  -3271.0506  3p  -2734.5319
       3d  -2155.2088  4s   -707.6842  4p   -530.4867  4d   -315.0489  4f    -74.5165
  26-  1s -78632.9546  2s -13861.6976  2p -12024.8764  3s  -3271.0562  3p  -2734.5375
       3d  -2155.2146  4s   -707.6892  4p   -530.4916  4d   -315.0537  4f    -74.5213
  27-  1s -78633.6138  2s -13862.4003  2p -12025.5785  3s  -3271.7485  3p  -2735.2294
       3d  -2155.9107  4s   -708.3622  4p   -531.1646  4d   -315.7278  4f    -75.1909
  28-  1s -78632.9503  2s -13861.6936  2p -12024.8724  3s  -3271.0523  3p  -2734.5336
       3d  -2155.2106  4s   -707.6857  4p   -530.4882  4d   -315.0504  4f    -74.5180
  29-  1s -78632.9114  2s -13861.6471  2p -12024.8261  3s  -3271.0067  3p  -2734.4881
       3d  -2155.1645  4s   -707.6420  4p   -530.4445  4d   -315.0063  4f    -74.4744
  30-  1s -78633.5066  2s -13862.2893  2p -12025.4673  3s  -3271.6448  3p  -2735.1259
       3d  -2155.8058  4s   -708.2702  4p   -531.0734  4d   -315.6372  4f    -75.1030
  31-  1s -78632.9790  2s -13861.7229  2p -12024.9017  3s  -3271.0821  3p  -2734.5634
       3d  -2155.2404  4s   -707.7163  4p   -530.5189  4d   -315.0812  4f    -74.5490
  32-  1s -78632.9523  2s -13861.6952  2p -12024.8740  3s  -3271.0539  3p  -2734.5352
       3d  -2155.2122  4s   -707.6870  4p   -530.4894  4d   -315.0515  4f    -74.5192
  33-  1s -78633.6132  2s -13862.3997  2p -12025.5780  3s  -3271.7478  3p  -2735.2288
       3d  -2155.9101  4s   -708.3614  4p   -531.1637  4d   -315.7269  4f    -75.1900
  34-  1s -78632.9811  2s -13861.7253  2p -12024.9041  3s  -3271.0844  3p  -2734.5657
       3d  -2155.2427  4s   -707.7184  4p   -530.5210  4d   -315.0833  4f    -74.5510
  35-  1s -78632.9112  2s -13861.6469  2p -12024.8259  3s  -3271.0066  3p  -2734.4879
       3d  -2155.1643  4s   -707.6420  4p   -530.4445  4d   -315.0063  4f    -74.4744
  36-  1s -78633.5081  2s -13862.2909  2p -12025.4688  3s  -3271.6463  3p  -2735.1274
       3d  -2155.8073  4s   -708.2716  4p   -531.0748  4d   -315.6387  4f    -75.1045
```

A level's depth is the Fermi level less its own energy:

| Site | Shell | Depth in r²SCAN (eV) | Depth in LAK (eV) |
| --- | --- | --- | --- |
| Sr1 | 3d | 133.103 | 136.599 |
| Sr2 | 3d | 133.154 | 136.648 |
| Sr3 | 3d | 133.159 | 136.647 |
| Sr4 | 3d | 133.213 | 136.699 |
| Nb1 | 3d | 205.752 | 209.877 |
| Nb2 | 3d | 206.436 | 210.583 |
| Nb3 | 3d | 206.503 | 210.677 |
| Nb4 | 3d | 205.262 | 209.338 |
| Nb5 | 3d | 205.952 | 210.117 |
| Nb6 | 3d | 205.751 | 209.877 |
| Nb7 | 3d | 206.444 | 210.600 |
| Nb8 | 3d | 206.503 | 210.678 |
| Nb9 | 3d | 205.952 | 210.117 |
| Nb10 | 3d | 205.308 | 209.388 |
| Nb11 | 3d | 205.849 | 209.982 |
| Nb12 | 3d | 206.425 | 210.573 |
| Nb13 | 3d | 206.613 | 210.797 |
| Nb14 | 3d | 205.259 | 209.335 |
| Nb15 | 3d | 205.990 | 210.156 |
| Nb16 | 3d | 205.849 | 209.982 |
| Nb17 | 3d | 206.437 | 210.593 |
| Nb18 | 3d | 206.613 | 210.797 |
| Nb19 | 3d | 205.990 | 210.156 |
| Nb20 | 3d | 205.308 | 209.388 |
| Pt1 | 4f | 80.777 | 84.624 |
| Pt2 | 4f | 80.770 | 84.628 |
| Pt3 | 4f | 81.372 | 85.298 |
| Pt4 | 4f | 80.779 | 84.625 |
| Pt5 | 4f | 80.746 | 84.582 |
| Pt6 | 4f | 81.265 | 85.210 |
| Pt7 | 4f | 80.809 | 84.656 |
| Pt8 | 4f | 80.768 | 84.626 |
| Pt9 | 4f | 81.371 | 85.297 |
| Pt10 | 4f | 80.812 | 84.658 |
| Pt11 | 4f | 80.746 | 84.582 |
| Pt12 | 4f | 81.266 | 85.212 |

Its holes are made in a supercell of 72 atoms, in which a hole's images lie at least 9.3 Å away. It has no gap, so the electron stays in the cell, at the Fermi level.

A hole in Sr2's 3d shell, on a 4×4×2 mesh. The settings with the hole are below, and then the last cycles without it and with it.

```
ENCUT = 450
LREAL = Auto
NBANDS = 413
ISMEAR = 0
SIGMA = 0.1
METAGGA = R2SCAN
ICORELEVEL = 2
CLNT = 1
CLN = 3
CLL = 2
CLZ = 1
NELECT = 761.0

       N       E                     dE             d eps       ncg     rms          rms(c)
DAV:  14    -0.238135747728E+04    0.84479E-05   -0.81642E-04 18024   0.988E-02    0.167E-01
DAV:  15    -0.238135744915E+04    0.28124E-04   -0.19731E-04 11912   0.525E-02
   1 F= -.23813574E+04 E0= -.23812276E+04  d E =-.259792E+00
the core state eigenenergies are
   1-  1s -16008.2371  2s  -2175.1112  2p  -1936.3080  3s   -334.6124  3p   -256.2642
       3d   -126.5189

       N       E                     dE             d eps       ncg     rms          rms(c)
DAV:  12    -0.250362790709E+04   -0.22235E-03   -0.37627E-03 21856   0.100E-01    0.182E-01
DAV:  13    -0.250362792949E+04   -0.22401E-04   -0.71225E-04 14256   0.414E-02
   1 F= -.25036279E+04 E0= -.25035006E+04  d E =-.254665E+00
```

VASP's list of core levels for the supercell without the hole has it at -126.5189 eV, and that run has its Fermi level at 6.6394 eV. So the hole adds (-2503.501) − (-2381.228) + (-126.519) − (6.639) = -255.431 eV to the level's depth.

A hole in Sr4's 3d shell, on a 4×4×2 mesh. The settings with the hole are below, and then the last cycles without it and with it.

```
ENCUT = 450
LREAL = Auto
NBANDS = 413
ISMEAR = 0
SIGMA = 0.1
METAGGA = R2SCAN
ICORELEVEL = 2
CLNT = 1
CLN = 3
CLL = 2
CLZ = 1
NELECT = 761.0

       N       E                     dE             d eps       ncg     rms          rms(c)
DAV:  14    -0.238135658489E+04    0.28603E-04   -0.97259E-04 19552   0.106E-01    0.157E-01
DAV:  15    -0.238135657516E+04    0.97265E-05   -0.18565E-04 12064   0.489E-02
   1 F= -.23813566E+04 E0= -.23812267E+04  d E =-.259811E+00
the core state eigenenergies are
   1-  1s -16008.2994  2s  -2175.1738  2p  -1936.3707  3s   -334.6738  3p   -256.3257
       3d   -126.5805

       N       E                     dE             d eps       ncg     rms          rms(c)
DAV:  13    -0.250357611011E+04   -0.27404E-04   -0.79678E-04 14648   0.478E-02    0.135E-01
DAV:  14    -0.250357612050E+04   -0.10390E-04   -0.25837E-04 11280   0.358E-02
   1 F= -.25035761E+04 E0= -.25034500E+04  d E =-.252254E+00
```

VASP's list of core levels for the supercell without the hole has it at -126.5805 eV, and that run has its Fermi level at 6.6394 eV. So the hole adds (-2503.450) − (-2381.227) + (-126.581) − (6.639) = -255.443 eV to the level's depth.

A hole in Nb9's 3d shell, on a 4×4×2 mesh. The settings with the hole are below, and then the last cycles without it and with it.

```
ENCUT = 450
LREAL = Auto
NBANDS = 414
ISMEAR = 0
SIGMA = 0.1
NELECT = 763.0
METAGGA = R2SCAN
ICORELEVEL = 2
CLNT = 2
CLN = 3
CLL = 2
CLZ = 1

       N       E                     dE             d eps       ncg     rms          rms(c)
DAV:  15    -0.237805557599E+04    0.33429E-03   -0.29999E-03 24304   0.124E-01    0.618E-01
DAV:  16    -0.237805564029E+04   -0.64299E-04   -0.34517E-04 13448   0.449E-02
   1 F= -.23780556E+04 E0= -.23779259E+04  d E =-.259497E+00
the core state eigenenergies are
   9-  1s -18889.1404  2s  -2653.8733  2p  -2373.9514  3s   -444.0076  3p   -351.2212
       3d   -199.2707

       N       E                     dE             d eps       ncg     rms          rms(c)
DAV:  21    -0.258071927881E+04    0.17490E-03   -0.13479E-04 10728   0.409E-02    0.190E+00
DAV:  22    -0.258071920747E+04    0.71336E-04   -0.12450E-04 10392   0.316E-02
   1 F= -.25807192E+04 E0= -.25805920E+04  d E =-.254506E+00
```

VASP's list of core levels for the supercell without the hole has it at -199.2707 eV, and that run has its Fermi level at 6.6778 eV. So the hole adds (-2580.592) − (-2377.926) + (-199.271) − (6.678) = -408.615 eV to the level's depth.

A hole in Nb10's 3d shell, on a 4×4×2 mesh. The settings with the hole are below, and then the last cycles without it and with it.

```
ENCUT = 450
LREAL = Auto
NBANDS = 414
ISMEAR = 0
SIGMA = 0.1
NELECT = 763.0
METAGGA = R2SCAN
ICORELEVEL = 2
CLNT = 2
CLN = 3
CLL = 2
CLZ = 1

       N       E                     dE             d eps       ncg     rms          rms(c)
DAV:  16    -0.237803826718E+04    0.12047E-03   -0.25590E-04 12608   0.410E-02    0.767E-01
DAV:  17    -0.237803821768E+04    0.49500E-04   -0.75158E-05 10864   0.263E-02
   1 F= -.23780382E+04 E0= -.23779085E+04  d E =-.259493E+00
the core state eigenenergies are
   9-  1s -18888.5522  2s  -2653.2377  2p  -2373.3185  3s   -443.3827  3p   -350.5958
       3d   -198.6414

       N       E                     dE             d eps       ncg     rms          rms(c)
DAV:  29    -0.258116631422E+04    0.76387E-04   -0.33524E-04 14968   0.500E-02    0.189E-01
DAV:  30    -0.258116624497E+04    0.69247E-04   -0.98469E-05 11040   0.332E-02
   1 F= -.25811662E+04 E0= -.25810412E+04  d E =-.250187E+00
```

VASP's list of core levels for the supercell without the hole has it at -198.6414 eV, and that run has its Fermi level at 6.6778 eV. So the hole adds (-2581.041) − (-2377.908) + (-198.641) − (6.678) = -408.452 eV to the level's depth.

A hole in Pt3's 4f shell, on a 4×4×2 mesh. The settings with the hole are below, and then the last cycles without it and with it.

```
ENCUT = 450
LREAL = Auto
NBANDS = 417
ISMEAR = 0
SIGMA = 0.1
NELECT = 769.0
METAGGA = R2SCAN
ICORELEVEL = 2
CLNT = 3
CLN = 4
CLL = 3
CLZ = 1

       N       E                     dE             d eps       ncg     rms          rms(c)
DAV:  14    -0.237650908529E+04    0.32234E-04   -0.88782E-04 19072   0.946E-02    0.207E-01
DAV:  15    -0.237650907281E+04    0.12484E-04   -0.31152E-04 14496   0.598E-02
   1 F= -.23765091E+04 E0= -.23763791E+04  d E =-.259880E+00
the core state eigenenergies are
  49-  1s -78602.8551  2s -13844.5045  2p -12005.5435  3s  -3265.6697  3p  -2728.5936
       3d  -2147.9626  4s   -707.2324  4p   -530.0744  4d   -314.6112  4f    -74.7733

       N       E                     dE             d eps       ncg     rms          rms(c)
DAV:  14    -0.270923265740E+04    0.15676E-03   -0.87096E-04 19136   0.718E-02    0.275E-01
DAV:  15    -0.270923262215E+04    0.35241E-04   -0.56263E-04 18584   0.541E-02
   1 F= -.27092326E+04 E0= -.27091076E+04  d E =-.249953E+00
```

VASP's list of core levels for the supercell without the hole has it at -74.7733 eV, and that run has its Fermi level at 6.5943 eV. So the hole adds (-2709.108) − (-2376.379) + (-74.773) − (6.594) = -414.096 eV to the level's depth.

A hole in Pt4's 4f shell, on a 4×4×2 mesh. The settings with the hole are below, and then the last cycles without it and with it.

```
ENCUT = 450
LREAL = Auto
NBANDS = 417
ISMEAR = 0
SIGMA = 0.1
NELECT = 769.0
METAGGA = R2SCAN
ICORELEVEL = 2
CLNT = 3
CLN = 4
CLL = 3
CLZ = 1

       N       E                     dE             d eps       ncg     rms          rms(c)
DAV:  17    -0.237651572289E+04    0.15279E-03   -0.81499E-04 20976   0.725E-02    0.116E-01
DAV:  18    -0.237651571270E+04    0.10194E-04   -0.93570E-05 10680   0.382E-02
   1 F= -.23765157E+04 E0= -.23763858E+04  d E =-.259850E+00
the core state eigenenergies are
  49-  1s -78602.3046  2s -13843.9180  2p -12004.9577  3s  -3265.0891  3p  -2728.0132
       3d  -2147.3787  4s   -706.6658  4p   -529.5085  4d   -314.0448  4f    -74.2098

       N       E                     dE             d eps       ncg     rms          rms(c)
DAV:  15    -0.270969354250E+04   -0.10349E-03   -0.12547E-03 19664   0.851E-02    0.382E-01
DAV:  16    -0.270969350676E+04    0.35742E-04   -0.16516E-04 12280   0.443E-02
   1 F= -.27096935E+04 E0= -.27095684E+04  d E =-.250173E+00
```

VASP's list of core levels for the supercell without the hole has it at -74.2098 eV, and that run has its Fermi level at 6.5943 eV. So the hole adds (-2709.568) − (-2376.386) + (-74.210) − (6.594) = -413.987 eV to the level's depth.

| Site | Depth (eV) | Hole taken from | What it adds (eV) | Sum (eV) |
| --- | --- | --- | --- | --- |
| Sr1 | 133.103 | Sr2 | -255.431 | -122.329 |
| Sr2 | 133.154 | Sr2 | -255.431 | -122.277 |
| Sr3 | 133.159 | Sr2 | -255.431 | -122.273 |
| Sr4 | 133.213 | Sr4 | -255.443 | -122.231 |
| Nb1 | 205.752 | Nb10 | -408.452 | -202.700 |
| Nb2 | 206.436 | Nb9 | -408.615 | -202.178 |
| Nb3 | 206.503 | Nb9 | -408.615 | -202.112 |
| Nb4 | 205.262 | Nb10 | -408.452 | -203.190 |
| Nb5 | 205.952 | Nb9 | -408.615 | -202.662 |
| Nb6 | 205.751 | Nb10 | -408.452 | -202.700 |
| Nb7 | 206.444 | Nb9 | -408.615 | -202.170 |
| Nb8 | 206.503 | Nb9 | -408.615 | -202.111 |
| Nb9 | 205.952 | Nb9 | -408.615 | -202.662 |
| Nb10 | 205.308 | Nb10 | -408.452 | -203.144 |
| Nb11 | 205.849 | Nb10 | -408.452 | -202.603 |
| Nb12 | 206.425 | Nb9 | -408.615 | -202.189 |
| Nb13 | 206.613 | Nb9 | -408.615 | -202.002 |
| Nb14 | 205.259 | Nb10 | -408.452 | -203.193 |
| Nb15 | 205.990 | Nb9 | -408.615 | -202.624 |
| Nb16 | 205.849 | Nb10 | -408.452 | -202.602 |
| Nb17 | 206.437 | Nb9 | -408.615 | -202.178 |
| Nb18 | 206.613 | Nb9 | -408.615 | -202.001 |
| Nb19 | 205.990 | Nb9 | -408.615 | -202.624 |
| Nb20 | 205.308 | Nb10 | -408.452 | -203.144 |
| Pt1 | 80.777 | Pt4 | -413.987 | -333.209 |
| Pt2 | 80.770 | Pt4 | -413.987 | -333.217 |
| Pt3 | 81.372 | Pt3 | -414.096 | -332.724 |
| Pt4 | 80.779 | Pt4 | -413.987 | -333.207 |
| Pt5 | 80.746 | Pt4 | -413.987 | -333.241 |
| Pt6 | 81.265 | Pt3 | -414.096 | -332.831 |
| Pt7 | 80.809 | Pt4 | -413.987 | -333.177 |
| Pt8 | 80.768 | Pt4 | -413.987 | -333.218 |
| Pt9 | 81.371 | Pt3 | -414.096 | -332.725 |
| Pt10 | 80.812 | Pt4 | -413.987 | -333.175 |
| Pt11 | 80.746 | Pt4 | -413.987 | -333.240 |
| Pt12 | 81.266 | Pt3 | -414.096 | -332.830 |

### Nb3Pt, a competing phase

Within 0.02 Å its space group is Pm-3n, and its cell of 8 atoms has these vectors in Å, which fix x, y and z: a₁ = (5.1574, 0.0000, 0.0000); a₂ = (0.0000, 5.1574, 0.0000); a₃ = (0.0000, 0.0000, 5.1574). Each atom's number in VASP's tables for this cell (a supercell has its own), its site and its fractional coordinates are:

```
  1 Nb1   0.25000 0.00000 0.50000
  2 Nb1   0.75000 0.00000 0.50000
  3 Nb1   0.00000 0.50000 0.25000
  4 Nb1   0.00000 0.50000 0.75000
  5 Nb1   0.50000 0.75000 0.00000
  6 Nb1   0.50000 0.25000 0.00000
  7 Pt1   0.00000 0.00000 0.00000
  8 Pt1   0.50000 0.50000 0.50000
```

| Site | Atoms in the cell | Neighbours (within 1.2 times either atom's nearest, as they are or scaled by covalent radii, with no atom but hydrogen between; a cation among anions lists only those) |
| --- | --- | --- |
| Nb1 | 6 | 2 Nb at 2.58 Å; 4 Pt at 2.88 Å |
| Pt1 | 2 | 12 Nb at 2.88 Å |

The ground state in r²SCAN, on a 7×7×7 mesh, where the Fermi level is at 11.2846 eV. Its core levels, by atom, are:

```
       N       E                     dE             d eps       ncg     rms          rms(c)
DAV:  10    -0.263239580903E+03    0.67607E-06   -0.18334E-06  1872   0.768E-03
   1 F= -.26323958E+03 E0= -.26321168E+03  d E =-.557935E-01

the core state eigenenergies are
   1-  1s -18884.5276  2s  -2649.2556  2p  -2369.3337  3s   -439.3998  3p   -346.6135
       3d   -194.6618
   2-  1s -18884.5276  2s  -2649.2556  2p  -2369.3337  3s   -439.3998  3p   -346.6135
       3d   -194.6618
   3-  1s -18884.5276  2s  -2649.2556  2p  -2369.3337  3s   -439.3998  3p   -346.6135
       3d   -194.6618
   4-  1s -18884.5276  2s  -2649.2556  2p  -2369.3337  3s   -439.3998  3p   -346.6135
       3d   -194.6618
   5-  1s -18884.5276  2s  -2649.2556  2p  -2369.3337  3s   -439.3998  3p   -346.6135
       3d   -194.6618
   6-  1s -18884.5276  2s  -2649.2556  2p  -2369.3337  3s   -439.3998  3p   -346.6135
       3d   -194.6618
   7-  1s -78598.2893  2s -13839.9572  2p -12000.9955  3s  -3261.1267  3p  -2724.0507
       3d  -2143.4202  4s   -702.6947  4p   -525.5378  4d   -310.0762  4f    -70.2397
   8-  1s -78598.2893  2s -13839.9572  2p -12000.9955  3s  -3261.1267  3p  -2724.0507
       3d  -2143.4202  4s   -702.6947  4p   -525.5378  4d   -310.0762  4f    -70.2397
```

The ground state in LAK, on a 7×7×7 mesh, where the Fermi level is at 11.5637 eV. Its core levels, by atom, are:

```
       N       E                     dE             d eps       ncg     rms          rms(c)
DAV:  11     0.188177223313E+03    0.15403E-05   -0.23310E-06  1904   0.999E-03
   1 F= 0.18817722E+03 E0= 0.18820554E+03  d E =-.566390E-01

the core state eigenenergies are
   1-  1s -18902.9203  2s  -2659.0667  2p  -2380.1343  3s   -443.6985  3p   -350.7625
       3d   -198.5447
   2-  1s -18902.9203  2s  -2659.0667  2p  -2380.1343  3s   -443.6985  3p   -350.7625
       3d   -198.5447
   3-  1s -18902.9203  2s  -2659.0667  2p  -2380.1343  3s   -443.6985  3p   -350.7625
       3d   -198.5447
   4-  1s -18902.9203  2s  -2659.0667  2p  -2380.1343  3s   -443.6985  3p   -350.7625
       3d   -198.5447
   5-  1s -18902.9203  2s  -2659.0667  2p  -2380.1343  3s   -443.6985  3p   -350.7625
       3d   -198.5447
   6-  1s -18902.9203  2s  -2659.0667  2p  -2380.1343  3s   -443.6985  3p   -350.7625
       3d   -198.5447
   7-  1s -78632.3583  2s -13861.1615  2p -12024.3396  3s  -3270.5052  3p  -2733.9860
       3d  -2154.6689  4s   -707.1112  4p   -529.9135  4d   -314.4772  4f    -73.9384
   8-  1s -78632.3583  2s -13861.1615  2p -12024.3396  3s  -3270.5052  3p  -2733.9860
       3d  -2154.6689  4s   -707.1112  4p   -529.9135  4d   -314.4772  4f    -73.9384
```

A level's depth is the Fermi level less its own energy:

| Site | Shell | Depth in r²SCAN (eV) | Depth in LAK (eV) |
| --- | --- | --- | --- |
| Nb1 | 3d | 205.946 | 210.108 |
| Pt1 | 4f | 81.524 | 85.502 |

Its holes are made in a supercell of 32 atoms, in which a hole's images lie at least 8.9 Å away. It has no gap, so the electron stays in the cell, at the Fermi level.

A hole in Nb1's 3d shell, on a 5×5×5 mesh. The settings with the hole are below, and then the last cycles without it and with it.

```
ENCUT = 450
LREAL = Auto
NBANDS = 188
ISMEAR = 0
SIGMA = 0.1
NELECT = 347.0
METAGGA = R2SCAN
ICORELEVEL = 2
CLNT = 1
CLN = 3
CLL = 2
CLZ = 1

       N       E                     dE             d eps       ncg     rms          rms(c)
DAV:  11    -0.102068469787E+04   -0.22252E-04   -0.60148E-04  8752   0.968E-02    0.124E-01
DAV:  12    -0.102068468552E+04    0.12352E-04   -0.13119E-04  5016   0.480E-02
   1 F= -.10206847E+04 E0= -.10205804E+04  d E =-.208501E+00
the core state eigenenergies are
   1-  1s -18888.7049  2s  -2653.4338  2p  -2373.5116  3s   -443.5834  3p   -350.7971
       3d   -198.8452

       N       E                     dE             d eps       ncg     rms          rms(c)
DAV:  27    -0.122338341123E+04   -0.10511E-03   -0.31024E-04  7624   0.566E-02    0.637E-01
DAV:  28    -0.122338341579E+04   -0.45655E-05   -0.74597E-05  4784   0.367E-02
   1 F= -.12233834E+04 E0= -.12232741E+04  d E =-.218698E+00
```

VASP's list of core levels for the supercell without the hole has it at -198.8452 eV, and that run has its Fermi level at 7.0880 eV. So the hole adds (-1223.274) − (-1020.580) + (-198.845) − (7.088) = -408.627 eV to the level's depth.

A hole in Pt1's 4f shell, on a 5×5×5 mesh. The settings with the hole are below, and then the last cycles without it and with it.

```
ENCUT = 450
LREAL = Auto
NBANDS = 191
ISMEAR = 0
SIGMA = 0.1
NELECT = 353.0
METAGGA = R2SCAN
ICORELEVEL = 2
CLNT = 2
CLN = 4
CLL = 3
CLZ = 1

       N       E                     dE             d eps       ncg     rms          rms(c)
DAV:   8    -0.101913115098E+04   -0.14481E-03   -0.21016E-03  5352   0.111E-01    0.544E-02
DAV:   9    -0.101913112264E+04    0.28336E-04   -0.22810E-04  4232   0.562E-02
   1 F= -.10191311E+04 E0= -.10190269E+04  d E =-.208499E+00
the core state eigenenergies are
  25-  1s -78602.7069  2s -13844.3711  2p -12005.4098  3s  -3265.5348  3p  -2728.4587
       3d  -2147.8289  4s   -707.0940  4p   -529.9361  4d   -314.4733  4f    -74.6347

       N       E                     dE             d eps       ncg     rms          rms(c)
DAV:  13    -0.135177655845E+04    0.36371E-03   -0.11906E-03  5040   0.105E-01    0.236E-01
DAV:  14    -0.135177655750E+04    0.95043E-06   -0.21669E-04  4432   0.370E-02
   1 F= -.13517766E+04 E0= -.13516703E+04  d E =-.212418E+00
```

VASP's list of core levels for the supercell without the hole has it at -74.6347 eV, and that run has its Fermi level at 6.8849 eV. So the hole adds (-1351.670) − (-1019.027) + (-74.635) − (6.885) = -414.163 eV to the level's depth.

| Site | Depth (eV) | Hole taken from | What it adds (eV) | Sum (eV) |
| --- | --- | --- | --- | --- |
| Nb1 | 205.946 | Nb1 | -408.627 | -202.681 |
| Pt1 | 81.524 | Pt1 | -414.163 | -332.639 |

### NbPt, a competing phase

Within 0.02 Å its space group is P4/mmm, and its cell of 2 atoms has these vectors in Å, which fix x, y and z: a₁ = (2.7899, 0.0000, 0.0000); a₂ = (0.0000, 2.7899, 0.0000); a₃ = (0.0000, 0.0000, 4.1122). Each atom's number in VASP's tables for this cell (a supercell has its own), its site and its fractional coordinates are:

```
  1 Nb1   0.50000 0.50000 0.50000
  2 Pt1   0.00000 0.00000 0.00000
```

| Site | Atoms in the cell | Neighbours (within 1.2 times either atom's nearest, as they are or scaled by covalent radii, with no atom but hydrogen between; a cation among anions lists only those) |
| --- | --- | --- |
| Nb1 | 1 | 4 Nb at 2.79 Å; 8 Pt at 2.85 Å |
| Pt1 | 1 | 4 Pt at 2.79 Å; 8 Nb at 2.85 Å |

The ground state in r²SCAN, on a 12×12×8 mesh, where the Fermi level is at 11.5192 eV. Its core levels, by atom, are:

```
       N       E                     dE             d eps       ncg     rms          rms(c)
DAV:  11    -0.789500508155E+02   -0.17541E-06   -0.58243E-07  5372   0.792E-03
   1 F= -.78950051E+02 E0= -.78946731E+02  d E =-.663965E-02

the core state eigenenergies are
   1-  1s -18884.3369  2s  -2649.0613  2p  -2369.1400  3s   -439.1951  3p   -346.4086
       3d   -194.4575
   2-  1s -78597.7847  2s -13839.4352  2p -12000.4733  3s  -3260.6166  3p  -2723.5407
       3d  -2142.9072  4s   -702.2043  4p   -525.0487  4d   -309.5878  4f    -69.7553
```

The ground state in LAK, on a 12×12×8 mesh, where the Fermi level is at 11.7620 eV. Its core levels, by atom, are:

```
       N       E                     dE             d eps       ncg     rms          rms(c)
DAV:  12     0.664575826909E+02    0.96645E-07   -0.14518E-07  4760   0.430E-03
   1 F= 0.66457583E+02 E0= 0.66460422E+02  d E =-.567832E-02

the core state eigenenergies are
   1-  1s -18902.7254  2s  -2658.8689  2p  -2379.9369  3s   -443.4960  3p   -350.5598
       3d   -198.3419
   2-  1s -78631.8282  2s -13860.6094  2p -12023.7872  3s  -3269.9677  3p  -2733.4489
       3d  -2154.1283  4s   -706.5974  4p   -529.4008  4d   -313.9649  4f    -73.4324
```

A level's depth is the Fermi level less its own energy:

| Site | Shell | Depth in r²SCAN (eV) | Depth in LAK (eV) |
| --- | --- | --- | --- |
| Nb1 | 3d | 205.977 | 210.104 |
| Pt1 | 4f | 81.274 | 85.194 |

Its holes are made in a supercell of 34 atoms, in which a hole's images lie at least 8.7 Å away. It has no gap, so the electron stays in the cell, at the Fermi level.

A hole in Nb1's 3d shell, on a 4×5×4 mesh. The settings with the hole are below, and then the last cycles without it and with it.

```
ENCUT = 450
LREAL = Auto
NBANDS = 195
ISMEAR = 0
SIGMA = 0.1
NELECT = 360.0
METAGGA = R2SCAN
ICORELEVEL = 2
CLNT = 1
CLN = 3
CLL = 2
CLZ = 1

       N       E                     dE             d eps       ncg     rms          rms(c)
DAV:  16    -0.132036232009E+04    0.85184E-04   -0.93268E-04 19936   0.746E-02    0.295E-01
DAV:  17    -0.132036230829E+04    0.11807E-04   -0.17017E-04 14520   0.457E-02
   1 F= -.13203623E+04 E0= -.13203107E+04  d E =-.103118E+00
the core state eigenenergies are
   1-  1s -18887.1221  2s  -2651.8489  2p  -2371.9276  3s   -441.9810  3p   -349.1945
       3d   -197.2438

       N       E                     dE             d eps       ncg     rms          rms(c)
DAV:  21    -0.152286179985E+04    0.60686E-04   -0.89021E-05 11680   0.386E-02    0.113E+00
DAV:  22    -0.152286178093E+04    0.18917E-04   -0.38402E-05  9920   0.299E-02
   1 F= -.15228618E+04 E0= -.15228114E+04  d E =-.100664E+00
```

VASP's list of core levels for the supercell without the hole has it at -197.2438 eV, and that run has its Fermi level at 8.8100 eV. So the hole adds (-1522.811) − (-1320.311) + (-197.244) − (8.810) = -408.555 eV to the level's depth.

A hole in Pt1's 4f shell, on a 4×5×4 mesh. The settings with the hole are below, and then the last cycles without it and with it.

```
ENCUT = 450
LREAL = Auto
NBANDS = 198
ISMEAR = 0
SIGMA = 0.1
NELECT = 366.0
METAGGA = R2SCAN
ICORELEVEL = 2
CLNT = 2
CLN = 4
CLL = 3
CLZ = 1

       N       E                     dE             d eps       ncg     rms          rms(c)
DAV:   9    -0.131877801855E+04   -0.14208E-04   -0.98957E-04 23920   0.108E-01    0.849E-02
DAV:  10    -0.131877804848E+04   -0.29932E-04   -0.11167E-04 13448   0.500E-02
   1 F= -.13187780E+04 E0= -.13187264E+04  d E =-.103212E+00
the core state eigenenergies are
  18-  1s -78600.7444  2s -13842.3921  2p -12003.4305  3s  -3263.5684  3p  -2726.4925
       3d  -2145.8597  4s   -705.1484  4p   -527.9920  4d   -312.5301  4f    -72.6957

       N       E                     dE             d eps       ncg     rms          rms(c)
DAV:  12    -0.165151971947E+04    0.25129E-04   -0.39429E-04 20520   0.801E-02    0.208E-01
DAV:  13    -0.165151970942E+04    0.10047E-04   -0.25211E-04 16376   0.529E-02
   1 F= -.16515197E+04 E0= -.16514697E+04  d E =-.100086E+00
```

VASP's list of core levels for the supercell without the hole has it at -72.6957 eV, and that run has its Fermi level at 8.6057 eV. So the hole adds (-1651.470) − (-1318.726) + (-72.696) − (8.606) = -414.045 eV to the level's depth.

| Site | Depth (eV) | Hole taken from | What it adds (eV) | Sum (eV) |
| --- | --- | --- | --- | --- |
| Nb1 | 205.977 | Nb1 | -408.555 | -202.578 |
| Pt1 | 81.274 | Pt1 | -414.045 | -332.770 |

### Sr3Pt2, a competing phase

Within 0.02 Å its space group is R-3, and its cell of 15 atoms has these vectors in Å, which fix x, y and z: a₁ = (4.6410, 2.6795, 5.8786); a₂ = (-4.6410, 2.6795, 5.8786); a₃ = (0.0000, -5.3590, 5.8786). Each atom's number in VASP's tables for this cell (a supercell has its own), its site and its fractional coordinates are:

```
  1 Sr1   0.00000 0.00000 0.00000
  2 Sr2   0.79843 0.79843 0.79843
  3 Sr2   0.20157 0.20157 0.20157
  4 Sr3   0.84531 0.60695 0.32846
  5 Sr3   0.60696 0.32846 0.84531
  6 Sr3   0.32846 0.84531 0.60696
  7 Sr3   0.15469 0.39304 0.67154
  8 Sr3   0.39304 0.67153 0.15469
  9 Sr3   0.67153 0.15469 0.39304
 10 Pt1   0.58748 0.95864 0.15046
 11 Pt1   0.95864 0.15046 0.58748
 12 Pt1   0.15046 0.58748 0.95864
 13 Pt1   0.41252 0.04136 0.84954
 14 Pt1   0.04136 0.84954 0.41252
 15 Pt1   0.84954 0.41252 0.04136
```

| Site | Atoms in the cell | Neighbours (within 1.2 times either atom's nearest, as they are or scaled by covalent radii, with no atom but hydrogen between; a cation among anions lists only those) |
| --- | --- | --- |
| Sr1 | 1 | 6 Pt at 3.20 Å; 8 Sr at 3.55–3.65 Å |
| Sr2 | 2 | 6 Pt at 3.04–3.19 Å; 4 Sr at 3.55–3.72 Å; 6 Sr at 4.10–4.34 Å |
| Sr3 | 6 | 4 Pt at 3.11–3.17 Å; 1 Pt at 3.54 Å; 11 Sr at 3.65–4.34 Å |
| Pt1 | 6 | 1 Pt at 2.94 Å; 8 Sr at 3.04–3.54 Å |

The ground state in r²SCAN, on a 5×5×5 mesh, where the Fermi level is at 5.1004 eV. Its core levels, by atom, are:

```
       N       E                     dE             d eps       ncg     rms          rms(c)
DAV:   9    -0.499017645115E+03   -0.26164E-05   -0.12850E-06  3212   0.441E-03
   1 F= -.49901765E+03 E0= -.49900140E+03  d E =-.324898E-01

the core state eigenenergies are
   1-  1s -16009.9503  2s  -2176.8223  2p  -1938.0199  3s   -336.3101  3p   -257.9618
       3d   -128.2169
   2-  1s -16009.8607  2s  -2176.7356  2p  -1937.9330  3s   -336.2238  3p   -257.8756
       3d   -128.1308
   3-  1s -16009.8607  2s  -2176.7356  2p  -1937.9330  3s   -336.2238  3p   -257.8756
       3d   -128.1308
   4-  1s -16010.1359  2s  -2177.0062  2p  -1938.2047  3s   -336.4766  3p   -258.1281
       3d   -128.3837
   5-  1s -16010.1359  2s  -2177.0062  2p  -1938.2047  3s   -336.4766  3p   -258.1281
       3d   -128.3837
   6-  1s -16010.1359  2s  -2177.0062  2p  -1938.2047  3s   -336.4766  3p   -258.1281
       3d   -128.3837
   7-  1s -16010.1359  2s  -2177.0062  2p  -1938.2047  3s   -336.4766  3p   -258.1281
       3d   -128.3837
   8-  1s -16010.1359  2s  -2177.0062  2p  -1938.2047  3s   -336.4766  3p   -258.1281
       3d   -128.3837
   9-  1s -16010.1359  2s  -2177.0062  2p  -1938.2047  3s   -336.4766  3p   -258.1281
       3d   -128.3837
  10-  1s -78602.7981  2s -13844.3596  2p -12005.4010  3s  -3265.5249  3p  -2728.4490
       3d  -2147.8119  4s   -707.0983  4p   -529.9396  4d   -314.4734  4f    -74.6382
  11-  1s -78602.7981  2s -13844.3596  2p -12005.4010  3s  -3265.5249  3p  -2728.4490
       3d  -2147.8119  4s   -707.0983  4p   -529.9396  4d   -314.4734  4f    -74.6382
  12-  1s -78602.7981  2s -13844.3596  2p -12005.4010  3s  -3265.5249  3p  -2728.4490
       3d  -2147.8119  4s   -707.0983  4p   -529.9396  4d   -314.4734  4f    -74.6382
  13-  1s -78602.7981  2s -13844.3596  2p -12005.4010  3s  -3265.5249  3p  -2728.4490
       3d  -2147.8119  4s   -707.0983  4p   -529.9396  4d   -314.4734  4f    -74.6382
  14-  1s -78602.7981  2s -13844.3596  2p -12005.4010  3s  -3265.5249  3p  -2728.4490
       3d  -2147.8119  4s   -707.0983  4p   -529.9396  4d   -314.4734  4f    -74.6382
  15-  1s -78602.7981  2s -13844.3596  2p -12005.4010  3s  -3265.5249  3p  -2728.4490
       3d  -2147.8119  4s   -707.0983  4p   -529.9396  4d   -314.4734  4f    -74.6382
```

The ground state in LAK, on a 5×5×5 mesh, where the Fermi level is at 5.4089 eV. Its core levels, by atom, are:

```
       N       E                     dE             d eps       ncg     rms          rms(c)
DAV:  20     0.445233985394E+03   -0.10795E-05   -0.30245E-06  3138   0.929E-03
   1 F= 0.44523399E+03 E0= 0.44525067E+03  d E =-.333723E-01

the core state eigenenergies are
   1-  1s -16026.4558  2s  -2185.4557  2p  -1947.5629  3s   -340.3317  3p   -261.7697
       3d   -131.5371
   2-  1s -16026.3457  2s  -2185.3495  2p  -1947.4564  3s   -340.2277  3p   -261.6659
       3d   -131.4335
   3-  1s -16026.3457  2s  -2185.3495  2p  -1947.4564  3s   -340.2277  3p   -261.6659
       3d   -131.4335
   4-  1s -16026.5137  2s  -2185.5139  2p  -1947.6218  3s   -340.3764  3p   -261.8144
       3d   -131.5824
   5-  1s -16026.5137  2s  -2185.5139  2p  -1947.6218  3s   -340.3764  3p   -261.8144
       3d   -131.5824
   6-  1s -16026.5137  2s  -2185.5139  2p  -1947.6218  3s   -340.3764  3p   -261.8144
       3d   -131.5824
   7-  1s -16026.5137  2s  -2185.5139  2p  -1947.6218  3s   -340.3764  3p   -261.8144
       3d   -131.5824
   8-  1s -16026.5137  2s  -2185.5139  2p  -1947.6218  3s   -340.3764  3p   -261.8144
       3d   -131.5824
   9-  1s -16026.5137  2s  -2185.5139  2p  -1947.6218  3s   -340.3764  3p   -261.8144
       3d   -131.5824
  10-  1s -78636.6612  2s -13865.3447  2p -12028.5258  3s  -3274.6897  3p  -2738.1710
       3d  -2158.8466  4s   -711.3058  4p   -534.1045  4d   -318.6615  4f    -78.1258
  11-  1s -78636.6612  2s -13865.3447  2p -12028.5258  3s  -3274.6897  3p  -2738.1710
       3d  -2158.8466  4s   -711.3058  4p   -534.1045  4d   -318.6615  4f    -78.1258
  12-  1s -78636.6612  2s -13865.3447  2p -12028.5258  3s  -3274.6897  3p  -2738.1710
       3d  -2158.8466  4s   -711.3058  4p   -534.1045  4d   -318.6615  4f    -78.1258
  13-  1s -78636.6612  2s -13865.3447  2p -12028.5258  3s  -3274.6897  3p  -2738.1710
       3d  -2158.8466  4s   -711.3058  4p   -534.1045  4d   -318.6615  4f    -78.1258
  14-  1s -78636.6612  2s -13865.3447  2p -12028.5258  3s  -3274.6897  3p  -2738.1710
       3d  -2158.8466  4s   -711.3058  4p   -534.1045  4d   -318.6615  4f    -78.1258
  15-  1s -78636.6612  2s -13865.3447  2p -12028.5258  3s  -3274.6897  3p  -2738.1710
       3d  -2158.8466  4s   -711.3058  4p   -534.1045  4d   -318.6615  4f    -78.1258
```

A level's depth is the Fermi level less its own energy:

| Site | Shell | Depth in r²SCAN (eV) | Depth in LAK (eV) |
| --- | --- | --- | --- |
| Sr1 | 3d | 133.317 | 136.946 |
| Sr2 | 3d | 133.231 | 136.842 |
| Sr3 | 3d | 133.484 | 136.991 |
| Pt1 | 4f | 79.739 | 83.535 |

Its holes are made in a supercell of 60 atoms, in which a hole's images lie at least 12.2 Å away. It has no gap, so the electron stays in the cell, at the Fermi level.

A hole in Sr1's 3d shell, on a 3×3×3 mesh. The settings with the hole are below, and then the last cycles without it and with it.

```
ENCUT = 450
LREAL = Auto
NBANDS = 327
ISMEAR = 0
SIGMA = 0.1
METAGGA = R2SCAN
ICORELEVEL = 2
CLNT = 1
CLN = 3
CLL = 2
CLZ = 1
NELECT = 601.0

       N       E                     dE             d eps       ncg     rms          rms(c)
DAV:   6    -0.183293842960E+04   -0.27197E-03   -0.32463E-03 11920   0.146E-01    0.117E-01
DAV:   7    -0.183293847560E+04   -0.46001E-04   -0.24448E-04  7040   0.356E-02
   1 F= -.18329385E+04 E0= -.18328828E+04  d E =-.111450E+00
the core state eigenenergies are
   1-  1s -16010.8892  2s  -2177.7600  2p  -1938.9578  3s   -337.2467  3p   -258.8984
       3d   -129.1533

       N       E                     dE             d eps       ncg     rms          rms(c)
DAV:  11    -0.195499009248E+04   -0.22302E-03   -0.48159E-04  8592   0.371E-02    0.134E-01
DAV:  12    -0.195499012607E+04   -0.33594E-04   -0.11961E-04  6320   0.175E-02
   1 F= -.19549901E+04 E0= -.19549380E+04  d E =-.104270E+00
```

VASP's list of core levels for the supercell without the hole has it at -129.1533 eV, and that run has its Fermi level at 4.1373 eV. So the hole adds (-1954.938) − (-1832.883) + (-129.153) − (4.137) = -255.346 eV to the level's depth.

A hole in Sr3's 3d shell, on a 3×3×3 mesh. The settings with the hole are below, and then the last cycles without it and with it.

```
ENCUT = 450
LREAL = Auto
NBANDS = 327
ISMEAR = 0
SIGMA = 0.1
METAGGA = R2SCAN
ICORELEVEL = 2
CLNT = 1
CLN = 3
CLL = 2
CLZ = 1
NELECT = 601.0

       N       E                     dE             d eps       ncg     rms          rms(c)
DAV:   6    -0.183293222026E+04   -0.45455E-03   -0.19272E-03 11384   0.809E-02    0.121E-01
DAV:   7    -0.183293227474E+04   -0.54477E-04   -0.14891E-04  6384   0.230E-02
   1 F= -.18329323E+04 E0= -.18328766E+04  d E =-.111446E+00
the core state eigenenergies are
   1-  1s -16011.0783  2s  -2177.9480  2p  -1939.1465  3s   -337.4173  3p   -259.0687
       3d   -129.3243

       N       E                     dE             d eps       ncg     rms          rms(c)
DAV:  11    -0.195474262330E+04   -0.18580E-03   -0.50929E-04  8752   0.375E-02    0.125E-01
DAV:  12    -0.195474268049E+04   -0.57188E-04   -0.16178E-04  6648   0.261E-02
   1 F= -.19547427E+04 E0= -.19546905E+04  d E =-.104455E+00
```

VASP's list of core levels for the supercell without the hole has it at -129.3243 eV, and that run has its Fermi level at 4.1374 eV. So the hole adds (-1954.690) − (-1832.877) + (-129.324) − (4.137) = -255.276 eV to the level's depth.

A hole in Pt1's 4f shell, on a 3×3×3 mesh. The settings with the hole are below, and then the last cycles without it and with it.

```
ENCUT = 450
LREAL = Auto
NBANDS = 331
ISMEAR = 0
SIGMA = 0.1
NELECT = 609.0
METAGGA = R2SCAN
ICORELEVEL = 2
CLNT = 2
CLN = 4
CLL = 3
CLZ = 1

       N       E                     dE             d eps       ncg     rms          rms(c)
DAV:  15    -0.182810576341E+04    0.30443E-03   -0.24090E-03 10504   0.709E-02    0.273E-01
DAV:  16    -0.182810579388E+04   -0.30473E-04   -0.10824E-04  6488   0.215E-02
   1 F= -.18281058E+04 E0= -.18280501E+04  d E =-.111425E+00
the core state eigenenergies are
  37-  1s -78603.8512  2s -13845.4118  2p -12006.4535  3s  -3266.5726  3p  -2729.4967
       3d  -2148.8602  4s   -708.1392  4p   -530.9797  4d   -315.5127  4f    -75.6756

       N       E                     dE             d eps       ncg     rms          rms(c)
DAV:  14    -0.216195669829E+04    0.82961E-03   -0.13235E-03 10120   0.491E-02    0.106E+00
DAV:  15    -0.216195670611E+04   -0.78174E-05   -0.10300E-04  5920   0.160E-02
   1 F= -.21619567E+04 E0= -.21619048E+04  d E =-.103772E+00
```

VASP's list of core levels for the supercell without the hole has it at -75.6756 eV, and that run has its Fermi level at 4.1032 eV. So the hole adds (-2161.905) − (-1828.050) + (-75.676) − (4.103) = -413.634 eV to the level's depth.

| Site | Depth (eV) | Hole taken from | What it adds (eV) | Sum (eV) |
| --- | --- | --- | --- | --- |
| Sr1 | 133.317 | Sr1 | -255.346 | -122.029 |
| Sr2 | 133.231 | Sr1 | -255.346 | -122.115 |
| Sr3 | 133.484 | Sr3 | -255.276 | -121.792 |
| Pt1 | 79.739 | Pt1 | -413.634 | -333.895 |

### Shifts

The mean of Sr's sums in Sr3Pt2, weighted by atoms, is -121.890 eV. So Sr1's line lies at -122.329 − (-121.890) = -0.44 eV from it. The column without the hole is the same difference of the depths alone, and the error bar is how much that changes in LAK.

| Element | Reference | Mean of its sums (eV) |
| --- | --- | --- |
| Sr | Sr3Pt2 | -121.890 |
| Nb | Nb3Pt | -202.681 |
| Pt | Nb3Pt | -332.639 |

| Line | Phase | Site | Atoms | Reference | Shift (eV) | That shell's level, without the hole (eV) | Own hole |
| --- | --- | --- | --- | --- | --- | --- | --- |
| Sr 3d | F1-1 | Sr1 | 1 | Sr3Pt2 | -0.44 ± 0.05 | -0.31 | no |
| Sr 3d | F1-1 | Sr2 | 1 | Sr3Pt2 | -0.39 ± 0.05 | -0.26 | yes |
| Sr 3d | F1-1 | Sr3 | 1 | Sr3Pt2 | -0.38 ± 0.05 | -0.25 | no |
| Sr 3d | F1-1 | Sr4 | 1 | Sr3Pt2 | -0.34 ± 0.06 | -0.20 | yes |
| Sr 3d | Sr3Pt2 | Sr1 | 1 | Sr3Pt2 | -0.14 ± 0.08 | -0.09 | yes |
| Sr 3d | Sr3Pt2 | Sr2 | 2 | Sr3Pt2 | -0.22 ± 0.07 | -0.18 | no |
| Sr 3d | Sr3Pt2 | Sr3 | 6 | Sr3Pt2 | +0.10 ± 0.04 | +0.07 | yes |
| Nb 3d | F1-1 | Nb1 | 1 | Nb3Pt | -0.02 ± 0.04 | -0.19 | no |
| Nb 3d | F1-1 | Nb2 | 1 | Nb3Pt | +0.50 ± 0.02 | +0.49 | no |
| Nb 3d | F1-1 | Nb3 | 1 | Nb3Pt | +0.57 ± 0.01 | +0.56 | no |
| Nb 3d | F1-1 | Nb4 | 1 | Nb3Pt | -0.51 ± 0.09 | -0.68 | no |
| Nb 3d | F1-1 | Nb5 | 1 | Nb3Pt | +0.02 ± <0.01 | +0.01 | no |
| Nb 3d | F1-1 | Nb6 | 1 | Nb3Pt | -0.02 ± 0.04 | -0.19 | no |
| Nb 3d | F1-1 | Nb7 | 1 | Nb3Pt | +0.51 ± 0.01 | +0.50 | no |
| Nb 3d | F1-1 | Nb8 | 1 | Nb3Pt | +0.57 ± 0.01 | +0.56 | no |
| Nb 3d | F1-1 | Nb9 | 1 | Nb3Pt | +0.02 ± <0.01 | +0.01 | yes |
| Nb 3d | F1-1 | Nb10 | 1 | Nb3Pt | -0.46 ± 0.08 | -0.64 | yes |
| Nb 3d | F1-1 | Nb11 | 1 | Nb3Pt | +0.08 ± 0.03 | -0.10 | no |
| Nb 3d | F1-1 | Nb12 | 1 | Nb3Pt | +0.49 ± 0.01 | +0.48 | no |
| Nb 3d | F1-1 | Nb13 | 1 | Nb3Pt | +0.68 ± 0.02 | +0.67 | no |
| Nb 3d | F1-1 | Nb14 | 1 | Nb3Pt | -0.51 ± 0.09 | -0.69 | no |
| Nb 3d | F1-1 | Nb15 | 1 | Nb3Pt | +0.06 ± <0.01 | +0.04 | no |
| Nb 3d | F1-1 | Nb16 | 1 | Nb3Pt | +0.08 ± 0.03 | -0.10 | no |
| Nb 3d | F1-1 | Nb17 | 1 | Nb3Pt | +0.50 ± 0.01 | +0.49 | no |
| Nb 3d | F1-1 | Nb18 | 1 | Nb3Pt | +0.68 ± 0.02 | +0.67 | no |
| Nb 3d | F1-1 | Nb19 | 1 | Nb3Pt | +0.06 ± <0.01 | +0.04 | no |
| Nb 3d | F1-1 | Nb20 | 1 | Nb3Pt | -0.46 ± 0.08 | -0.64 | no |
| Nb 3d | NbPt | Nb1 | 1 | Nb3Pt | +0.10 ± 0.03 | +0.03 | yes |
| Pt 4f | F1-1 | Pt1 | 1 | Nb3Pt | -0.57 ± 0.13 | -0.75 | no |
| Pt 4f | F1-1 | Pt2 | 1 | Nb3Pt | -0.58 ± 0.12 | -0.75 | no |
| Pt 4f | F1-1 | Pt3 | 1 | Nb3Pt | -0.08 ± 0.05 | -0.15 | yes |
| Pt 4f | F1-1 | Pt4 | 1 | Nb3Pt | -0.57 ± 0.13 | -0.74 | yes |
| Pt 4f | F1-1 | Pt5 | 1 | Nb3Pt | -0.60 ± 0.14 | -0.78 | no |
| Pt 4f | F1-1 | Pt6 | 1 | Nb3Pt | -0.19 ± 0.03 | -0.26 | no |
| Pt 4f | F1-1 | Pt7 | 1 | Nb3Pt | -0.54 ± 0.13 | -0.72 | no |
| Pt 4f | F1-1 | Pt8 | 1 | Nb3Pt | -0.58 ± 0.12 | -0.76 | no |
| Pt 4f | F1-1 | Pt9 | 1 | Nb3Pt | -0.09 ± 0.05 | -0.15 | no |
| Pt 4f | F1-1 | Pt10 | 1 | Nb3Pt | -0.54 ± 0.13 | -0.71 | no |
| Pt 4f | F1-1 | Pt11 | 1 | Nb3Pt | -0.60 ± 0.14 | -0.78 | no |
| Pt 4f | F1-1 | Pt12 | 1 | Nb3Pt | -0.19 ± 0.03 | -0.26 | no |
| Pt 4f | NbPt | Pt1 | 1 | Nb3Pt | -0.13 ± 0.06 | -0.25 | yes |
| Pt 4f | Sr3Pt2 | Pt1 | 6 | Nb3Pt | -1.26 ± 0.18 | -1.79 | yes |

The spacing of two elements' lines needs no valence top, and no correction for images while both holes stay compact, so its change from a competing phase is the surer mark. Its error bar is how much the same change, taken from the depths alone, differs in LAK.

| Lines | Phase | Competing phase | Difference of the mean sums (eV) | The same in the competing phase (eV) | Change (eV) |
| --- | --- | --- | --- | --- | --- |
| Pt 4f − Sr 3d | F1-1 | Sr3Pt2 | -210.789 | -212.005 | +1.22 ± 0.13 |
| Pt 4f − Nb 3d | F1-1 | Nb3Pt | -130.527 | -129.958 | -0.57 ± 0.08 |
| Pt 4f − Nb 3d | F1-1 | NbPt | -130.527 | -130.192 | -0.33 ± 0.06 |

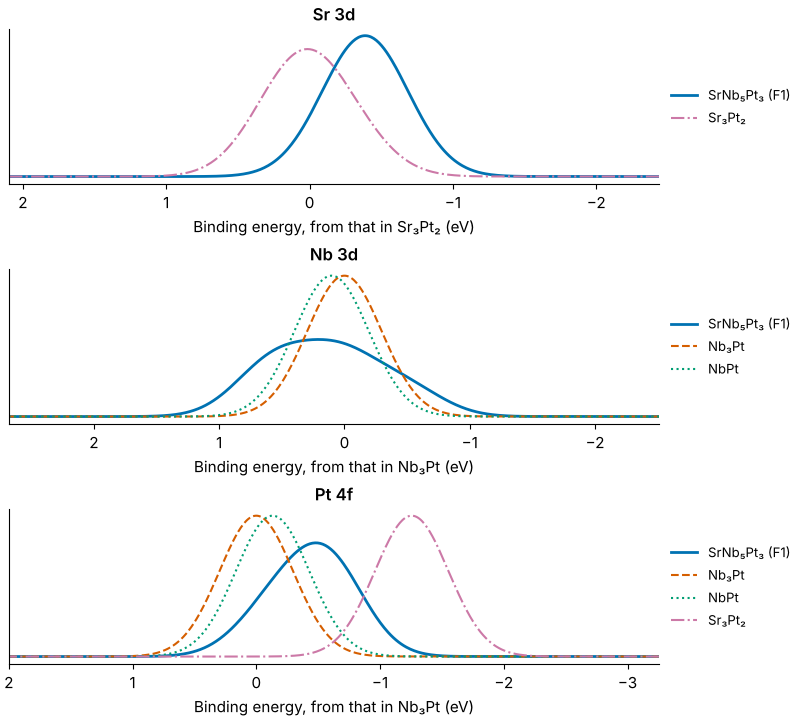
The core-level photoemission lines of SrNb5Pt3 (F1) and of its competing phases, with a core hole, in r²SCAN. Each crystal's energies are counted from its own valence top, or Fermi level if it has no gap, so unless both are metals, an offset between two crystals' lines includes the difference between those zeros. Each panel's zero is the mean line of the phase that its axis names. Lines are drawn 0.7 eV wide, without spin–orbit partners or satellites.

Each is the whole time from the start to the converged result. Like runs can differ several times over from one machine to another.

```
```

Further known sources of error: forms, sites, paths or phases that the search missed; a numerical error that none of the above covers.

## Surface energies, cleavage and equilibrium shape of SrNb₅Pt₃, polymorph F1

### Set-up

The slabs are cut from polymorph F1, in its state F1-1, as DFT relaxed it. Miller indices refer to the conventional P1 cell with a = 6.431, b = 6.688 and c = 15.775 Å, α = 96.1°, β = 95.9° and γ = 90.0°.

A face's energy γ is what it costs to make a unit of its area, found from a slab with two faces: γ = (E_slab − N e_crystal)/2A, where the slab has N atoms and A is the area of one side. It sets which faces a crystal shows, where it cleaves, and how much small particles or thin films pay for their surface.

The many faces and cuts are ranked first in PET-MAD, an open machine-learned potential trained on r²SCAN, with the D3 dispersion correction added. D3 alone treats Pt as Au. The faces tried are the lattice's densest planes and those whose planes of atoms lie furthest apart. Each is cut between every two planes of atoms, through a plane whose atoms can be shared between the two sides, and along the path that breaks the weakest bonds, which needn't be flat. Every slab has the crystal's own composition. The lowest cuts are relaxed with their middle held, first in their own symmetry and then after a random shake of 0.1 Å.

### The ranking in PET-MAD

| Face | Spacing of lattice planes (Å) | Widest empty space between planes of atoms (Å) | Faces of its kind, with their opposites |
| --- | --- | --- | --- |
| (001) | 15.60 | 2.36 | 2 |
| (010) | 6.65 | 0.49 | 2 |
| (100) | 6.40 | 0.50 | 2 |
| (0 1 −1) | 6.37 | 0.89 | 2 |
| (1 0 −1) | 6.14 | 0.82 | 2 |
| (011) | 5.89 | 0.73 | 2 |
| (101) | 5.72 | 0.72 | 2 |
| (0 1 −2) | 5.35 | 0.47 | 2 |
| (1 0 −2) | 5.22 | 0.41 | 2 |
| (012) | 4.81 | 1.53 | 2 |
| (1 −1 0) | 4.63 | 2.19 | 2 |
| (2 2 −1) | 2.32 | 1.98 | 2 |
| (102) | 4.71 | 1.54 | 2 |

For the cuts that were relaxed the program returned the following, with energies in J/m². Each relaxation has at most 90 steps, and a shake is kept only if it gains over 0.02 J/m² and 4%. A result is rejected if an atom moves over 3 Å, atoms come too close, the slab swells by 2.4 Å or its surface energy falls below −0.03 J/m², which may also drop a real reconstruction. Broken bonds are counted for one surface cell, whose area is given. A bond's cutoff is put in the widest gap among that pair's distances in the crystal, between 1.15 and 1.4 times the shortest, which gives 3.64 Å for Nb–Nb, 3.50 Å for Nb–Pt, 3.65 Å for Pt–Pt, 4.13 Å for Pt–Sr and 4.06 Å for Sr–Sr.

| Face | Atoms | Area (Å²) | Like sides | Broken bonds | Largest move (Å) | As cut | Relaxed | Shaken |
| --- | --- | --- | --- | --- | --- | --- | --- | --- |
| (001) | 36 | 43.0 | no | 8 Sr–Sr, 16 Pt–Sr | 0.49 | 1.271 | 1.140 | 1.140 |
| (001) | 36 | 43.0 | no | 16 Pt–Sr, 8 Sr–Sr | 0.48 | 1.271 | 1.142 | 1.142 |
| (001) | 36 | 43.0 | no | 16 Pt–Sr, 4 Sr–Sr | 2.96 | 1.722 | 1.248 (cut to 40 steps, as more were rejected) | rejected |
| (001) | 36 | 43.0 | no | 4 Sr–Sr, 16 Pt–Sr | 1.44 | 1.723 | 1.462 (cut to 15 steps, as more were rejected) | rejected |
| (001) | 36 | 43.0 | no | 16 Pt–Sr | 0.28 | 1.962 | 1.845 | 1.846 |
| (1 −1 0) | 72 | 144.8 | no | 30 Nb–Nb, 20 Nb–Pt, 8 Pt–Pt, 8 Pt–Sr, 4 Sr–Sr | 0.55 | 2.167 | 2.000 | 2.000 |
| (2 2 −1) | 144 | 289.5 | no | 40 Nb–Pt, 18 Pt–Pt, 16 Pt–Sr, 60 Nb–Nb, 8 Sr–Sr | 0.56 | 2.198 | 2.022 | 2.022 |
| (1 −1 0) | 72 | 144.8 | no | 20 Nb–Pt, 10 Pt–Pt, 8 Pt–Sr, 30 Nb–Nb, 4 Sr–Sr | 0.55 | 2.228 | 2.043 | 2.043 |
| (2 2 −1) | 144 | 289.5 | no | 60 Nb–Nb, 40 Nb–Pt, 16 Pt–Pt, 24 Pt–Sr, 8 Sr–Sr | 1.17 | 2.293 | 2.098 | 2.098 |
| (2 2 −1) | 144 | 289.5 | no | 60 Nb–Nb, 40 Nb–Pt, 16 Pt–Pt, 24 Pt–Sr, 8 Sr–Sr | 1.51 | 2.306 | 2.107 | 2.107 |
| (1 −1 0) | 72 | 144.8 | no | 30 Nb–Nb, 20 Nb–Pt, 8 Pt–Pt, 12 Pt–Sr, 4 Sr–Sr | 0.91 | 2.339 | 2.172 (cut to 15 steps, as more were rejected) | rejected |
| (102) | 72 | 142.3 | no | 28 Nb–Pt, 4 Pt–Pt, 8 Pt–Sr, 24 Nb–Nb, 2 Sr–Sr | 0.39 | 2.327 | 2.195 | 2.195 |
| (1 0 −2) | 72 | 128.7 | no | 28 Nb–Pt, 6 Pt–Pt, 18 Nb–Nb, 8 Pt–Sr, 2 Sr–Sr | 0.38 | 2.377 | 2.204 | 2.204 |
| (1 0 −2) | 144 | 257.3 | no | 56 Nb–Pt, 12 Pt–Pt, 36 Nb–Nb, 16 Pt–Sr, 4 Sr–Sr | 0.42 | 2.381 | 2.204 | 2.205 |
| (1 0 −2) | 72 | 128.7 | no | 28 Nb–Pt, 6 Pt–Pt, 18 Nb–Nb, 8 Pt–Sr, 2 Sr–Sr | 0.41 | 2.375 | 2.207 | 2.207 |
| (012) | 72 | 139.4 | no | 5 Pt–Pt, 8 Pt–Sr, 22 Nb–Pt, 27 Nb–Nb, 2 Sr–Sr | 0.27 | 2.311 | 2.209 | 2.209 |
| (1 0 −2) | 144 | 257.3 | no | 56 Nb–Pt, 12 Pt–Pt, 36 Nb–Nb, 16 Pt–Sr, 4 Sr–Sr | 0.44 | 2.384 | 2.212 | 2.212 |
| (102) | 72 | 142.3 | no | 6 Pt–Pt, 8 Pt–Sr, 24 Nb–Pt, 26 Nb–Nb, 2 Sr–Sr | 0.37 | 2.330 | 2.218 | 2.218 |
| (1 0 −2) | 72 | 128.7 | no | 18 Nb–Nb, 30 Nb–Pt, 4 Pt–Pt, 8 Pt–Sr, 2 Sr–Sr | 0.38 | 2.412 | 2.225 | 2.225 |
| (012) | 72 | 139.4 | no | 22 Nb–Pt, 7 Pt–Pt, 8 Pt–Sr, 27 Nb–Nb, 2 Sr–Sr | 0.35 | 2.342 | 2.240 | 2.240 |
| (102) | 144 | 284.6 | no | 12 Pt–Pt, 24 Pt–Sr, 54 Nb–Pt, 48 Nb–Nb, 4 Sr–Sr | 0.52 | 2.427 | 2.245 | 2.245 |
| (102) | 72 | 142.3 | no | 6 Pt–Pt, 12 Pt–Sr, 27 Nb–Pt, 24 Nb–Nb, 2 Sr–Sr | 0.52 | 2.427 | 2.245 | 2.245 |
| (012) | 144 | 278.8 | no | 11 Pt–Pt, 20 Pt–Sr, 44 Nb–Pt, 54 Nb–Nb, 4 Sr–Sr | 2.54 | 2.381 | 2.255 | 2.255 |
| (012) | 144 | 278.8 | no | 11 Pt–Pt, 20 Pt–Sr, 44 Nb–Pt, 54 Nb–Nb, 4 Sr–Sr | 0.68 | 2.380 | 2.260 (cut to 15 steps, as more were rejected) | rejected |
| (0 1 −2) | 144 | 250.9 | no | 50 Nb–Nb, 40 Nb–Pt, 12 Pt–Pt, 16 Pt–Sr, 4 Sr–Sr | 0.52 | 2.451 | 2.286 | 2.286 |
| (0 1 −2) | 72 | 125.4 | no | 24 Nb–Nb, 21 Nb–Pt, 5 Pt–Pt, 8 Pt–Sr, 2 Sr–Sr | 0.29 | 2.435 | 2.295 | 2.295 |
| (0 1 −2) | 72 | 125.4 | no | 25 Nb–Nb, 20 Nb–Pt, 6 Pt–Pt, 8 Pt–Sr, 2 Sr–Sr | 0.52 | 2.445 | 2.297 | 2.297 |
| (101) | 144 | 234.8 | no | 16 Pt–Sr, 8 Sr–Sr, 12 Pt–Pt, 56 Nb–Pt, 36 Nb–Nb | 0.65 | 2.505 | 2.299 | 2.299 |
| (101) | 72 | 117.4 | no | 8 Pt–Sr, 4 Sr–Sr, 6 Pt–Pt, 28 Nb–Pt, 18 Nb–Nb | 0.65 | 2.505 | 2.299 | 2.299 |
| (0 1 −2) | 72 | 125.4 | no | 20 Nb–Pt, 25 Nb–Nb, 6 Pt–Pt, 8 Pt–Sr, 2 Sr–Sr | 0.31 | 2.441 | 2.305 | 2.305 |
| (101) | 144 | 234.8 | no | 16 Pt–Sr, 8 Sr–Sr, 12 Pt–Pt, 56 Nb–Pt, 36 Nb–Nb | 0.65 | 2.513 | 2.309 | 2.309 |
| (101) | 72 | 117.4 | no | 4 Sr–Sr, 8 Pt–Sr, 6 Pt–Pt, 28 Nb–Pt, 18 Nb–Nb | 0.57 | 2.521 | 2.318 | 2.318 |
| (1 0 −1) | 144 | 218.4 | no | 16 Pt–Sr, 48 Nb–Pt, 14 Pt–Pt, 36 Nb–Nb, 4 Sr–Sr | 0.42 | 2.611 | 2.347 | 2.347 |
| (1 0 −1) | 72 | 109.2 | no | 8 Pt–Sr, 24 Nb–Pt, 7 Pt–Pt, 18 Nb–Nb, 2 Sr–Sr | 0.42 | 2.611 | 2.347 | 2.347 |
| (1 0 −1) | 144 | 218.4 | no | 14 Pt–Pt, 16 Pt–Sr, 48 Nb–Pt, 36 Nb–Nb, 4 Sr–Sr | 0.42 | 2.611 | 2.348 | 2.348 |
| (1 0 −1) | 72 | 109.2 | no | 7 Pt–Pt, 8 Pt–Sr, 24 Nb–Pt, 18 Nb–Nb, 2 Sr–Sr | 0.42 | 2.611 | 2.348 | 2.348 |
| (011) | 72 | 113.8 | no | 20 Nb–Pt, 22 Nb–Nb, 4 Pt–Pt, 8 Pt–Sr, 2 Sr–Sr | 0.39 | 2.562 | 2.373 | 2.373 |
| (011) | 144 | 227.7 | no | 16 Pt–Sr, 8 Sr–Sr, 40 Nb–Pt, 12 Pt–Pt, 50 Nb–Nb | 0.47 | 2.550 | 2.378 | 2.378 |
| (011) | 72 | 113.8 | no | 8 Pt–Sr, 4 Sr–Sr, 20 Nb–Pt, 6 Pt–Pt, 25 Nb–Nb | 0.47 | 2.550 | 2.378 | 2.378 |
| (011) | 144 | 227.7 | no | 16 Pt–Sr, 8 Sr–Sr, 40 Nb–Pt, 12 Pt–Pt, 50 Nb–Nb | 0.47 | 2.552 | 2.378 | 2.378 |
| (011) | 72 | 113.8 | no | 4 Sr–Sr, 8 Pt–Sr, 20 Nb–Pt, 6 Pt–Pt, 25 Nb–Nb | 0.47 | 2.555 | 2.378 | 2.378 |
| (101) | 72 | 117.4 | no | 22 Nb–Nb, 22 Nb–Pt, 4 Pt–Pt, 8 Pt–Sr, 2 Sr–Sr | 0.41 | 2.610 | 2.385 | 2.385 |
| (100) | 72 | 104.9 | no | 8 Pt–Sr, 4 Sr–Sr, 20 Nb–Nb, 20 Nb–Pt, 4 Pt–Pt | 1.20 | 2.739 | 2.410 | 2.410 |
| (100) | 144 | 209.8 | no | 16 Pt–Sr, 8 Sr–Sr, 40 Nb–Nb, 40 Nb–Pt, 8 Pt–Pt | 1.20 | 2.739 | 2.410 | 2.410 |
| (100) | 144 | 209.8 | no | 16 Pt–Sr, 8 Sr–Sr, 40 Nb–Nb, 40 Nb–Pt, 8 Pt–Pt | 1.21 | 2.746 | 2.414 | 2.414 |
| (100) | 72 | 104.9 | no | 18 Nb–Nb, 24 Nb–Pt, 8 Pt–Sr, 2 Sr–Sr, 4 Pt–Pt | 0.49 | 2.734 | 2.417 | 2.417 |
| (0 1 −1) | 72 | 105.4 | no | 8 Pt–Sr, 4 Sr–Sr, 19 Nb–Pt, 22 Nb–Nb, 6 Pt–Pt | 0.48 | 2.627 | 2.431 | 2.431 |
| (101) | 72 | 117.4 | no | 27 Nb–Nb, 20 Nb–Pt, 4 Pt–Pt, 8 Pt–Sr, 2 Sr–Sr | 0.69 | 2.672 | 2.434 | 2.434 |
| (0 1 −1) | 144 | 210.8 | no | 8 Sr–Sr, 16 Pt–Sr, 44 Nb–Nb, 42 Nb–Pt, 8 Pt–Pt | 0.53 | 2.630 | 2.436 | 2.436 |
| (0 1 −1) | 72 | 105.4 | no | 8 Pt–Sr, 4 Sr–Sr, 22 Nb–Nb, 22 Nb–Pt, 4 Pt–Pt | 0.47 | 2.630 | 2.437 | 2.437 |
| (010) | 72 | 100.9 | no | 8 Pt–Sr, 4 Sr–Sr, 22 Nb–Nb, 16 Nb–Pt, 5 Pt–Pt | 0.72 | 2.726 | 2.438 | 2.438 |
| (010) | 144 | 201.8 | no | 16 Pt–Sr, 8 Sr–Sr, 44 Nb–Nb, 32 Nb–Pt, 10 Pt–Pt | 0.72 | 2.726 | 2.438 | 2.438 |
| (0 1 −1) | 72 | 105.4 | no | 4 Sr–Sr, 8 Pt–Sr, 22 Nb–Nb, 22 Nb–Pt, 4 Pt–Pt | 0.47 | 2.629 | 2.442 | 2.442 |
| (010) | 72 | 100.9 | no | 4 Sr–Sr, 8 Pt–Sr, 22 Nb–Nb, 16 Nb–Pt, 5 Pt–Pt | 0.74 | 2.734 | 2.445 | 2.445 |
| (010) | 144 | 201.8 | no | 8 Sr–Sr, 16 Pt–Sr, 44 Nb–Nb, 32 Nb–Pt, 10 Pt–Pt | 0.74 | 2.734 | 2.445 | 2.444 |
| (0 1 −2) | 72 | 125.4 | no | 22 Nb–Nb, 20 Nb–Pt, 4 Pt–Pt, 16 Pt–Sr, 2 Sr–Sr | 0.74 | 2.668 | 2.449 (cut to 15 steps, as more were rejected) | rejected |
| (1 0 −1) | 72 | 109.2 | no | 20 Nb–Nb, 20 Nb–Pt, 4 Pt–Pt, 8 Pt–Sr, 2 Sr–Sr | 0.46 | 2.721 | 2.457 | 2.457 |
| (100) | 72 | 104.9 | no | 4 Pt–Pt, 20 Nb–Pt, 8 Pt–Sr, 20 Nb–Nb, 2 Sr–Sr | 1.33 | 2.787 | 2.466 | 2.465 |
| (0 1 −1) | 72 | 105.4 | no | 22 Nb–Nb, 18 Nb–Pt, 4 Pt–Pt, 8 Pt–Sr, 2 Sr–Sr | 0.43 | 2.723 | 2.494 | 2.494 |
| (012) | 72 | 139.4 | no | 22 Nb–Nb, 20 Nb–Pt, 4 Pt–Pt, 24 Pt–Sr, 2 Sr–Sr | 0.83 | 2.699 | 2.500 (cut to 15 steps, as more were rejected) | rejected |
| (1 0 −2) | 72 | 128.7 | no | 27 Nb–Nb, 20 Nb–Pt, 16 Pt–Sr, 2 Sr–Sr, 4 Pt–Pt | 1.45 | 2.783 | 2.521 (cut to 15 steps, as more were rejected) | rejected |
| (102) | 72 | 142.3 | no | 27 Nb–Nb, 20 Nb–Pt, 4 Pt–Pt, 24 Pt–Sr, 2 Sr–Sr | 1.62 | 2.794 | 2.567 (cut to 15 steps, as more were rejected) | rejected |
| (1 0 −1) | 72 | 109.2 | no | 26 Nb–Nb, 21 Nb–Pt, 4 Pt–Pt, 8 Pt–Sr, 2 Sr–Sr | 0.71 | 2.859 | 2.567 | 2.567 |
| (010) | 72 | 100.9 | no | 18 Nb–Pt, 22 Nb–Nb, 4 Pt–Pt, 8 Pt–Sr, 2 Sr–Sr | 0.92 | 2.831 | 2.576 | 2.576 |
| (100) | 72 | 104.9 | no | 4 Pt–Pt, 21 Nb–Pt, 8 Pt–Sr, 26 Nb–Nb, 2 Sr–Sr | 0.69 | 2.949 | 2.626 | 2.626 |

A face's best cut is its lowest, though a tie within 5% goes to one with like sides, and then to the one with fewest atoms.

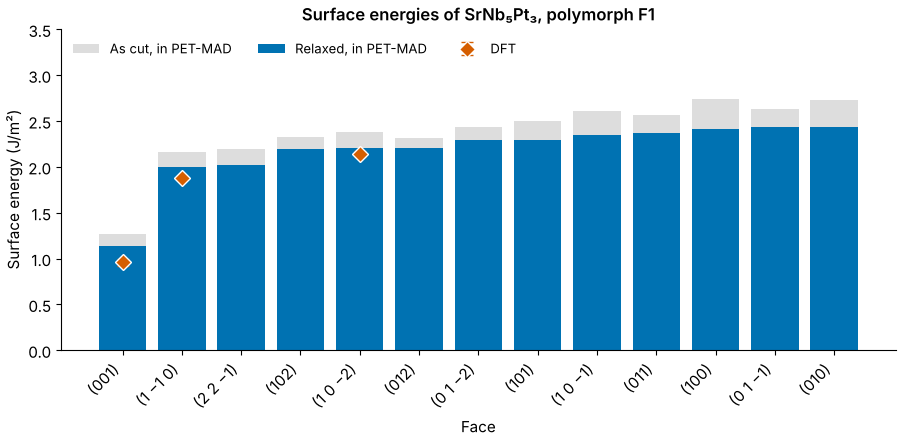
The energy of each face's best cut, before and after relaxing in PET-MAD, and in DFT for the faces that were run there, with their numerical errors where those are larger than the markers.

### The equilibrium shape

By Wulff's construction, the shape of least surface energy for its volume has each face at a distance from the centre in proportion to its γ. A face whose plane lies outside the others' doesn't appear. Where a slab's sides differ, both get their mean energy.

| Face | γ (J/m²) | Share of the area |
| --- | --- | --- |
| (001) | 1.140 | 43% |
| (1 −1 0) | 2.000 | 19% |
| (2 2 −1) | 2.022 | 18% |
| (102) | 2.195 | 1% |
| (1 0 −2) | 2.204 | 3% |
| (012) | 2.209 | 2% |
| (0 1 −2) | 2.295 | 2% |
| (101) | 2.299 | 3% |
| (1 0 −1) | 2.347 | 2% |
| (011) | 2.373 | 1% |
| (100) | 2.410 | 1% |
| (0 1 −1) | 2.431 | 2% |
| (010) | 2.438 | 2% |

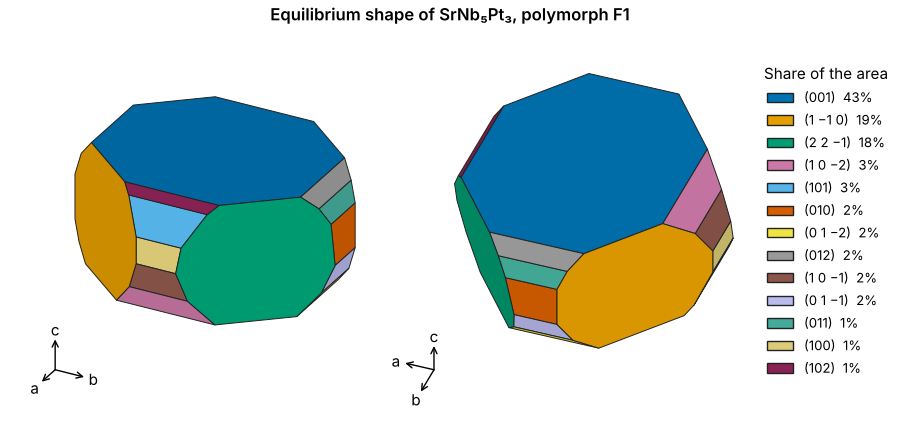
The equilibrium shape by Wulff's construction from PET-MAD's surface energies, seen from two directions. Faces that symmetry makes equal share a colour with their opposites, and the arrows are the cell's edges.

The mean over the area is Σ share × γ = 1.693 J/m², and the faces' spread about it is 29% of that. With the distances in units of γ, the shape has an area of 59.99 and a volume of 33.85, so its shape factor A/V^(2/3) is 5.73, against (36π)^(1/3) = 4.84 for a sphere. The crystal has 18.64 Å³ an atom, so a particle whose volume is that of a cube of side L has a surface energy per atom of 105.65 meV/Å² × 5.73 × 18.64 Å³/L, which is 226 meV for 5 nm, 56 meV for 20 nm and 11 meV for 100 nm.

### Slabs in DFT

The faces (001), (1 −1 0) and (1 0 −2) are calculated in r²SCAN+rVV10, in VASP with a 600 eV cutoff. As it is calculated here, without spin or U, the crystal is a metal, so its levels are smeared by a Gaussian of 0.1 eV, and the energies used are energy(sigma->0). Each run starts from PET-MAD's slab. After each DFT point, the next geometry is the least of PET-MAD's energy with its slope corrected to DFT's forces, within 0.2 Å.

#### The (001) face

The slab has 36 atoms in 1 repeat of the crystal, and as cut is 15.6 Å thick between its outermost atoms, with 15.4 Å of vacuum. Its surface cell is 6.431 by 6.688 Å at 90.0°, with an area of 43.01 Å², and its k-mesh is 8×8×1. The cut breaks 8 Sr–Sr bonds and 16 Pt–Sr bonds in each surface cell. Its two sides differ, so a dipole correction is applied, and the energy is the mean of the two. The 16 atoms nearest the middle are held.

The crystal itself is calculated first, in a cell with the same surface vectors and a 8×8×3 mesh, so that errors of the mesh cancel. VASP printed:

```
  FREE ENERGIE OF THE ION-ELECTRON SYSTEM (eV)
  ---------------------------------------------------
  free  energy   TOTEN  =     -1225.35017918 eV

  energy  without entropy=    -1225.22707373  energy(sigma->0) =    -1225.28862645

 POSITION                                       TOTAL-FORCE (eV/Angst)
 -----------------------------------------------------------------------------------
      6.41151      3.34003      1.18638        -0.003950      0.002852      0.027899
      3.22450      3.34276      1.18340         0.001548      0.001321      0.034771
      6.42766      6.68609      1.18362        -0.000933     -0.002685      0.035849
      3.20792      6.68196      1.17902        -0.000760     -0.002588      0.042288
      3.25365      3.34287     11.34885         0.007904     -0.001175      0.005903
      1.60066      5.00231     12.99647        -0.002990      0.000322     -0.026977
      3.23374      3.34269      4.99439        -0.020178     -0.001276     -0.055335
      1.60120      5.01926      6.57859         0.000210      0.003378     -0.028646
      3.28389      3.34128      8.03985         0.007986      0.005422      0.038826
      6.38131      3.34288     11.34963        -0.008762     -0.003388      0.006921
      4.81845      5.02939     13.07956         0.004196     -0.000842     -0.056066
      6.40192      3.34123      4.99058         0.021107      0.000556     -0.050086
      6.34910      3.34118      8.03930        -0.004972      0.003106      0.037108
      4.81753      5.01038      9.75992         0.000333     -0.008410     -0.043838
      3.19202      6.68354     11.27321        -0.005279      0.003295      0.009948
      1.60307      1.67991     12.98422        -0.002986      0.006630     -0.031414
      3.16112      6.68444      4.86647        -0.003293     -0.002821     -0.033414
      1.60128      1.66393      6.57808        -0.001644     -0.000642     -0.023797
      3.12322      6.68554      8.19560        -0.005355     -0.002887      0.042886
      6.44351      6.68426     11.27381        -0.000026      0.003164      0.009350
      4.81603      1.65351     13.06883         0.006539      0.000893     -0.060469
      6.47263      6.68602      4.86432         0.003997     -0.005795     -0.029974
      6.51123      6.68572      8.19535         0.003338     -0.001974      0.043848
      4.81726      1.67239      9.75876         0.002273      0.013210     -0.039527
      3.19701      3.33743     14.42165         0.008669     -0.000733      0.025153
      1.60268      4.91474      3.50356        -0.000651     -0.013633     -0.002577
      1.60168      4.80827      9.76382        -0.002303      0.010328     -0.006314
      6.43789      3.32967     14.42449        -0.006879      0.000621      0.023099
      4.81632      5.03033      3.53568         0.000266     -0.019549      0.018946
      4.81737      5.25742      6.58594         0.004261     -0.044053      0.025729
      3.16143      6.68882     14.40793         0.006444      0.002759      0.014383
      1.60719      1.76695      3.50467        -0.003382      0.020222     -0.004163
      1.60197      1.87604      9.76396        -0.002956     -0.015385     -0.004147
      6.47201      6.69729     14.41040        -0.003375     -0.007316      0.013552
      4.81403      1.65334      3.53771        -0.000411      0.018120      0.012912
      4.81665      1.42638      6.58532         0.002013      0.038953      0.027373
 -----------------------------------------------------------------------------------
    total drift:                               -0.004683     -0.002210     -0.019796
```

Its 36 atoms have −1225.2886 eV, or −34.03580 eV each, and its largest force is 0.061 eV/Å. Those leftover forces are taken off the slab's, and the work that they do is added back to its energy, so that only the face moves the atoms.

The slab's point 1:

```
       N       E                     dE             d eps       ncg     rms          rms(c)
DAV:   1    -0.122018914171E+04   -0.12202E+04   -0.13560E-04 19590   0.259E-02    0.122E-01
DAV:   2    -0.122018960777E+04   -0.46606E-03   -0.33386E-03 20100   0.969E-02    0.140E-01
DAV:   3    -0.122018942719E+04    0.18058E-03   -0.67521E-03 19590   0.136E-01    0.171E-01
DAV:   4    -0.122018907059E+04    0.35660E-03   -0.14680E-03 18075   0.622E-02    0.407E-02
DAV:   5    -0.122018915196E+04   -0.81361E-04   -0.13495E-04 17025   0.208E-02    0.360E-02
DAV:   6    -0.122018917024E+04   -0.18282E-04   -0.28429E-05 15525   0.114E-02    0.152E-02
DAV:   7    -0.122018916247E+04    0.77655E-05   -0.10162E-05 14610   0.857E-03
   1 F= -.12201892E+04 E0= -.12201221E+04  d E =-.134107E+00

  FREE ENERGIE OF THE ION-ELECTRON SYSTEM (eV)
  ---------------------------------------------------
  free  energy   TOTEN  =     -1220.18916247 eV

  energy  without entropy=    -1220.05505514  energy(sigma->0) =    -1220.12210880

 dipolmoment           0.000000      0.000000      0.023182 electrons x Angstroem

 POSITION                                       TOTAL-FORCE (eV/Angst)
 -----------------------------------------------------------------------------------
      3.53929      3.32840      8.02146         0.025474      0.006761     -0.120159
      0.35414      6.67048      8.03207         0.053777      0.008754     -0.029702
      4.86094      1.58159     22.97664        -0.036541      0.006801      0.216539
      1.62151      4.96365     22.99095         0.015038     -0.023619      0.150675
      0.07915      6.68176     11.45863        -0.060019     -0.002853     -0.222080
      3.12910      6.68619     11.35689         0.068083     -0.017671     -0.216254
      6.28085      3.34287     11.44404         0.345599     -0.005850     -0.246396
      3.38355      3.33924     11.54751        -0.400073     -0.006504     -0.269233
      1.60128      1.66393     13.09468         0.019388      0.057937      0.105734
      1.60120      5.01926     13.09519         0.033661     -0.063397      0.089482
      6.34910      3.34118     14.55590         0.047004      0.021096     -0.150521
      3.28389      3.34128     14.55645        -0.180475      0.018246     -0.112794
      0.08046      6.68572     14.71195         0.145507     -0.007525      0.064700
      3.12322      6.68554     14.71220         0.062624     -0.009102      0.058263
      4.81726      1.67239     16.27536         0.007481      0.051834     -0.082956
      4.81753      5.01038     16.27651         0.015479     -0.022373      0.069003
      3.19202      6.68354     17.78980         0.123406     -0.077851     -0.107106
      0.01274      6.68426     17.79041        -0.097415     -0.106542     -0.129534
      3.25365      3.34287     17.86545         0.145839      0.049250     -0.136540
      6.38131      3.34288     17.86623        -0.145033      0.063325     -0.134975
      1.60036      1.68723     19.44415         0.026900     -0.014858      0.111201
      1.61172      4.98664     19.44792        -0.039752      0.018267      0.053626
      4.82163      1.62799     19.50865        -0.014166      0.078530      0.096612
      4.81105      5.03534     19.66833         0.047854     -0.070840      0.000296
      1.63327      4.77982     10.08523         0.024296      0.124250      0.083386
      1.62279      1.89134     10.08922         0.041042     -0.093279      0.043570
      4.84276      5.18417     10.00461         0.025929     -0.086895      0.168424
      4.85106      1.49233     10.00316         0.014410      0.090220      0.183574
      4.81665      1.42638     13.10192        -0.117585     -0.187054      0.186175
      4.81737      5.25742     13.10254        -0.133206      0.151476      0.262451
      1.60168      4.80827     16.28042        -0.020008      0.064211     -0.019731
      1.60197      1.87604     16.28056        -0.024533     -0.026163     -0.052126
      3.11465      0.03311     20.89413         0.087277      0.005263     -0.039387
      0.09738      0.01198     20.88140        -0.084168     -0.007441      0.010202
      3.20420      3.28352     20.90088         0.006995      0.000734      0.037007
      0.00994      3.30656     20.89297        -0.030091      0.012863      0.078574
 -----------------------------------------------------------------------------------
    total drift:                               -0.002104     -0.000693      0.004250
```

For each point the relaxation's driver returned the following. Its force is the largest on a free atom, after the crystal's are taken off.

| Point | Energy (eV) | Work added back (eV) | Largest force (eV/Å) | Surface energy (J/m²) | Expected further fall (J/m²) | Electronic cycles |
| --- | --- | --- | --- | --- | --- | --- |
| 1 | −1220.1221 | −0.0113 | 0.441 | 0.9603 | 0.0286 | 7 |

At the lowest point, γ = (E_slab + W − N e_crystal)/2A = (−1220.1221 + (−0.0113) − 36 × (−34.03580))/(2 × 43.01) = 0.05994 eV/Å², or 0.960 J/m². PET-MAD gave 1.140. The largest force on a held atom is 0.33 eV/Å. No step was taken in DFT, so this is its energy at PET-MAD's geometry, and a step is expected to gain 0.0286 J/m².

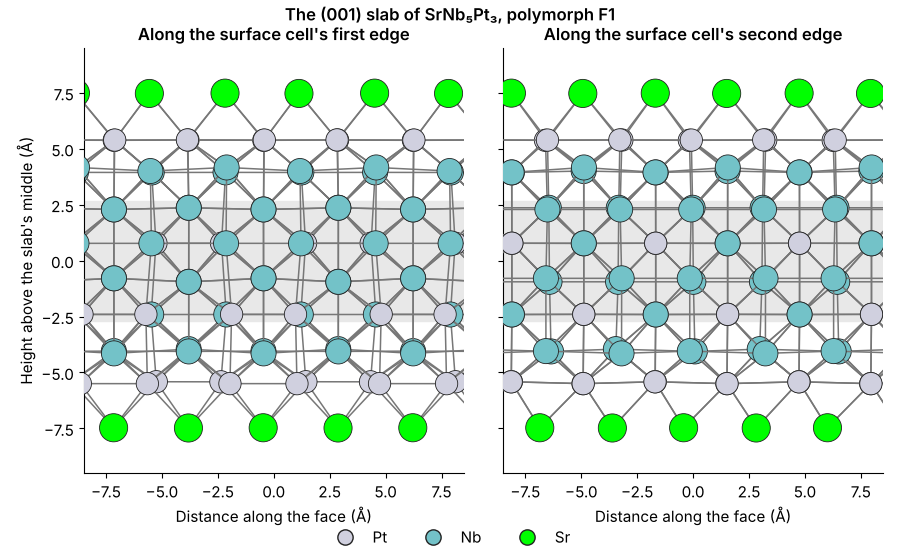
The (001) slab as PET-MAD relaxed it, seen edge on from two directions, with vacuum above and below. The grey band spans the atoms that were held where the crystal has them.

To test the thickness, the same cut is relaxed in PET-MAD with more repeats and a deeper skin of free atoms, in the cut's own symmetry. It returned:

| Atoms | Thickness (Å) | Energy (eV) | Crystal's energy per atom (eV) | γ (J/m²) |
| --- | --- | --- | --- | --- |
| 36 | 15.61 | −313.4351 | −8.876534 | 1.1400 |
| 72 | 31.21 | −633.0713 | −8.876534 | 1.1249 |
| 108 | 46.81 | −952.6857 | −8.876534 | 1.1139 |

The last repeat changes γ about as much as the one before, or more, so this test hasn't settled. The freed atoms may be relaxing as they would in the crystal, and not because of the face.

Once relaxed it has Sr outermost. The atom that moved most is Sr 2, by 0.49 Å. The atoms are numbered in the order of VASP's output. In the table x and y lie in the face and z is the height above the slab's middle, all in Å. The move is from the atom's place in the crystal, and a positive outward move is away from the middle. Neighbours are counted out to the bonds' cutoffs.

| Atom | x | y | z | Move | Outward | Neighbours in the crystal, as cut and relaxed |
| --- | --- | --- | --- | --- | --- | --- |
| Sr 1 | 3.539 | 3.328 | −7.482 | 0.450 | −0.321 | 12, 4, 4 |
| Sr 2 | 6.785 | 6.670 | −7.471 | 0.488 | −0.332 | 12, 4, 4 |
| Sr 3 | 4.861 | 1.582 | 7.473 | 0.336 | −0.322 | 12, 4, 4 |
| Sr 4 | 1.622 | 4.964 | 7.488 | 0.321 | −0.316 | 12, 4, 4 |
| Nb 5 | 0.079 | 6.682 | −4.045 | 0.086 | −0.078 | 13, 13, 13 |
| Nb 6 | 3.129 | 6.686 | −4.146 | 0.041 | +0.026 | 13, 13, 13 |
| Nb 7 | 6.281 | 3.343 | −4.059 | 0.137 | +0.063 | 13, 13, 13 |
| Nb 8 | 3.384 | 3.339 | −3.956 | 0.154 | −0.037 | 13, 13, 13 |
| Nb 9 | 1.601 | 1.664 | −2.409 | held |  | 14, 14, 14 |
| Nb 10 | 1.601 | 5.019 | −2.408 | held |  | 14, 14, 14 |
| Nb 11 | 6.349 | 3.341 | −0.947 | held |  | 14, 14, 14 |
| Nb 12 | 3.284 | 3.341 | −0.947 | held |  | 14, 14, 14 |
| Nb 13 | 0.080 | 6.686 | −0.791 | held |  | 14, 14, 14 |
| Nb 14 | 3.123 | 6.686 | −0.791 | held |  | 14, 14, 14 |
| Nb 15 | 4.817 | 1.672 | 0.772 | held |  | 14, 14, 14 |
| Nb 16 | 4.818 | 5.010 | 0.773 | held |  | 14, 14, 14 |
| Nb 17 | 3.192 | 6.684 | 2.287 | held |  | 14, 14, 14 |
| Nb 18 | 0.013 | 6.684 | 2.287 | held |  | 14, 14, 14 |
| Nb 19 | 3.254 | 3.343 | 2.362 | held |  | 14, 14, 14 |
| Nb 20 | 6.381 | 3.343 | 2.363 | held |  | 14, 14, 14 |
| Nb 21 | 1.600 | 1.687 | 3.941 | 0.057 | −0.057 | 13, 13, 13 |
| Nb 22 | 1.612 | 4.987 | 3.945 | 0.068 | −0.065 | 13, 13, 13 |
| Nb 23 | 4.822 | 1.628 | 4.005 | 0.081 | −0.077 | 13, 13, 13 |
| Nb 24 | 4.811 | 5.035 | 4.165 | 0.073 | +0.072 | 13, 13, 13 |
| Pt 25 | 1.633 | 4.780 | −5.418 | 0.153 | −0.065 | 13, 11, 10 |
| Pt 26 | 1.623 | 1.891 | −5.414 | 0.143 | −0.068 | 13, 11, 10 |
| Pt 27 | 4.843 | 5.184 | −5.499 | 0.163 | +0.048 | 13, 11, 10 |
| Pt 28 | 4.851 | 1.492 | −5.500 | 0.173 | +0.051 | 13, 11, 10 |
| Pt 29 | 4.817 | 1.426 | −2.401 | held |  | 13, 13, 13 |
| Pt 30 | 4.817 | 5.257 | −2.401 | held |  | 13, 13, 13 |
| Pt 31 | 1.602 | 4.808 | 0.777 | held |  | 13, 13, 13 |
| Pt 32 | 1.602 | 1.876 | 0.777 | held |  | 13, 13, 13 |
| Pt 33 | 3.115 | 0.033 | 5.391 | 0.064 | −0.030 | 13, 11, 11 |
| Pt 34 | 0.097 | 0.012 | 5.378 | 0.072 | −0.046 | 13, 11, 11 |
| Pt 35 | 3.204 | 3.284 | 5.398 | 0.066 | −0.037 | 13, 11, 11 |
| Pt 36 | 0.010 | 3.307 | 5.390 | 0.053 | −0.048 | 13, 11, 11 |

These are the cut slab's bonds that have an atom within 2 Å of the outermost ones, with the same pairs of atoms after relaxing.

| Bond | Count | Mean and range as cut (Å) | Relaxed (Å) |
| --- | --- | --- | --- |
| Nb–Pt | 8 | 2.713 (2.69 to 2.74) | 2.720 (2.65 to 2.82) |
| Pt–Pt | 8 | 3.209 (3.06 to 3.38) | 3.231 (3.00 to 3.69) |
| Pt–Sr | 16 | 3.305 (3.24 to 3.34) | 3.111 (3.00 to 3.16) |

The surface stress f is the face's pull on the crystal along it. VASP printed these stresses for the slab's lowest point and then for the crystal, where a negative one is tension. x and y are those of the coordinates above, in which the surface cell's edges are (6.431, 0.000) and (0.000, 6.688) Å.

```
  Direction    XX          YY          ZZ          XY          YZ          ZX
  in kB     -16.81705    -8.95872     0.83330    -0.19425    -0.25572    -0.87186

  Direction    XX          YY          ZZ          XY          YZ          ZX
  in kB      -9.08471    -5.74865    -5.10858    -0.00917    -0.01414     0.01547
```

With the slab's cell of 1333.5 Å³, and the 671.0 Å³ that its atoms fill in the crystal, f = −0.01 (σ_slab V_slab − σ_crystal V_crystal)/2A in N/m. So f_xx = −0.01 × (−16.817 × 1333.5 − (−9.085) × 671.0)/(2 × 43.01) = 1.90 N/m, and likewise f_yy = 0.94 and f_xy = 0.03. Its principal values are 0.94 and 1.90 N/m. A positive value means that the face would shrink, and each is the mean of the slab's two sides.

By Tersoff and Hamann's rule, an STM's current follows the density of the states between the Fermi level and the bias, at the tip. The tip is set to follow the density that those states have on average 2.5 Å above the outermost atom, or 8 times their largest near 5 Å if that is more. From VASP's partial densities the program returned:

| States | Window on the slab's zero (eV) | Levels in it | Density followed (e/Å³) | Lowest and highest tip (Å) | Corrugation (Å) |
| --- | --- | --- | --- | --- | --- |
| filled | 3.38 to 3.88 | 218 | 2.42e−03 | −0.65 and 2.88 | 3.53 |
| empty | 3.88 to 4.38 | 264 | 6.03e−03 | 1.64 and 2.81 | at least 1.17 |

The tip is kept between −2.0 and 5 Å. An image that rests on few levels depends on the k-mesh.

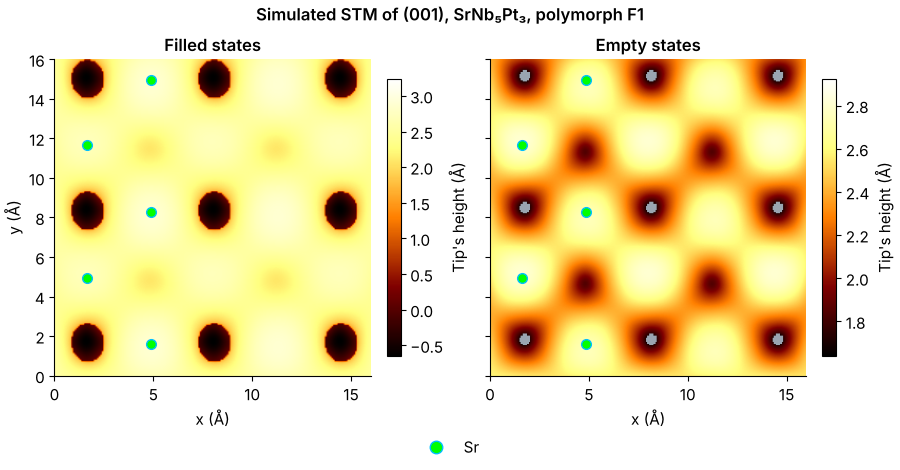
The (001) slab's upper side in a simulated constant-current STM, from its filled and empty states within 0.5 eV of the Fermi level. Heights are from the outermost atom, and the atoms within 1.2 Å of that are marked in the left half. In the grey areas the tip came within 1.5 Å of an atom, or within 0.15 Å of its lowest allowed height, before it reached that current, and gaps of under about 1 Å between such areas are grey too.

#### The (1 −1 0) face

The slab has 72 atoms in 2 repeats of the crystal, and as cut is 7.1 Å thick between its outermost atoms, with 15.4 Å of vacuum. Its surface cell is 9.278 by 15.775 Å at 81.5°, with an area of 144.77 Å², and its k-mesh is 4×2×1. The cut breaks 30 Nb–Nb bonds, 20 Nb–Pt bonds, 8 Pt–Pt bonds, 8 Pt–Sr bonds and 4 Sr–Sr bonds in each surface cell. For speed the projectors are applied in real space, here and in the crystal's run. Its two sides differ, so a dipole correction is applied, and the energy is the mean of the two. The 36 atoms nearest the middle are held.

The crystal itself is calculated first, in a cell with the same surface vectors and a 4×2×7 mesh, so that errors of the mesh cancel. VASP printed:

```
  FREE ENERGIE OF THE ION-ELECTRON SYSTEM (eV)
  ---------------------------------------------------
  free  energy   TOTEN  =     -1225.35703463 eV

  energy  without entropy=    -1225.23648242  energy(sigma->0) =    -1225.29675852

 POSITION                                       TOTAL-FORCE (eV/Angst)
 -----------------------------------------------------------------------------------
      6.85156     13.89484      1.15062        -0.003676      0.011286     -0.007578
      9.10189     13.89192      3.48686         0.005115      0.016747      0.005859
     13.73201     13.89214      3.47836        -0.005783      0.016581     -0.002750
     11.49732     13.88748      1.16040         0.003772      0.021844      0.003804
      6.80236      8.45387      3.50753         0.009833      0.006754      0.001886
      6.85275     10.10143      1.16579        -0.006334     -0.028370      0.009168
      6.78842      2.09940      3.49347        -0.007308     -0.058224     -0.015248
      6.86534      3.68355      1.15460         0.010279     -0.016131     -0.010659
      6.82217      5.14486      3.53052         0.010675      0.043662      0.009129
      4.51287      8.45458      1.12661        -0.009454      0.006504      0.003011
      9.10263     10.18457      3.46643         0.005433     -0.046344      0.007112
      4.52596      2.09553      1.14278         0.005465     -0.052929      0.012233
      4.48931      5.14425      1.10466        -0.004427      0.041242     -0.010653
      9.08829      6.86493      3.47903        -0.006547     -0.044481     -0.005076
      9.16762      8.37816      1.14758         0.018799      0.022213      0.012081
     13.73747     10.08924      3.47039         0.002407     -0.033163     -0.017777
      9.14685      1.97142      1.12486         0.016128     -0.021333      0.000191
      4.44685      3.68309      3.48035        -0.006682     -0.006773      0.009141
      9.12138      5.30055      1.09669        -0.006182      0.024253      0.003675
     11.42186      8.37883      3.49079        -0.017889      0.021983     -0.014798
     11.48807     10.17378      1.16926         0.000264     -0.053860     -0.004987
     11.44331      1.96933      3.51073        -0.022607     -0.018549      0.006269
     11.46985      5.30037      3.53867         0.001785      0.024398     -0.002460
      2.22467      6.86371      1.15715         0.007309     -0.044701      0.003845
      6.75918     11.52666      3.47040         0.001326      0.027244      0.004376
      6.79103      0.60852      1.22819        -0.011809      0.001578     -0.002986
      6.71360      6.86877      1.30111         0.021767     -0.011450     -0.016780
      4.54256     11.52944      1.17647         0.002402      0.026497     -0.001502
      9.10183      0.64069      3.46449        -0.011028      0.023625      0.009570
      9.26625      3.69095      3.30776        -0.024480      0.026722      0.023949
      9.15023     11.51289      1.12180         0.010322      0.019528      0.003400
      4.52521      0.60968      3.41328         0.010758     -0.000937     -0.001259
      4.60022      6.86897      3.33374        -0.028205     -0.009287      0.014273
     11.45101     11.51541      3.50223        -0.011416      0.016631      0.002405
      2.20870      0.64266      1.16818         0.013767      0.020848     -0.012258
      2.04692      3.69028      1.32731         0.026220      0.026392     -0.018606
 -----------------------------------------------------------------------------------
    total drift:                               -0.001477      0.004033      0.002860
```

Its 36 atoms have −1225.2968 eV, or −34.03602 eV each, and its largest force is 0.061 eV/Å. Those leftover forces are taken off the slab's, and the work that they do is added back to its energy, so that only the face moves the atoms.

The slab's point 1:

```
       N       E                     dE             d eps       ncg     rms          rms(c)
DAV:   1    -0.241822554192E+04   -0.24182E+04   -0.34302E+01  8910   0.112E+01    0.148E+02
DAV:   2    -0.241855717465E+04   -0.33163E+00   -0.11998E+01  9645   0.817E+00    0.975E+01
DAV:   3    -0.248823192710E+04   -0.69675E+02   -0.10950E+02 12015   0.272E+01    0.612E+01
DAV:   4    -0.240898692169E+04    0.79245E+02   -0.10584E+02 11865   0.184E+01    0.210E+01
DAV:   5    -0.241641069180E+04   -0.74238E+01   -0.15713E+01 10935   0.639E+00    0.102E+01
DAV:   6    -0.241649671536E+04   -0.86024E-01   -0.21636E+00 11085   0.253E+00    0.984E+00
DAV:   7    -0.241651802378E+04   -0.21308E-01   -0.26792E-01 11205   0.934E-01    0.859E+00
DAV:   8    -0.241651847561E+04   -0.45183E-03   -0.33669E-02 10785   0.375E-01    0.780E+00
DAV:   9    -0.241651850083E+04   -0.25226E-04   -0.53890E-02 10290   0.368E-01    0.520E+00
DAV:  10    -0.241654615878E+04   -0.27658E-01   -0.25781E-01 11310   0.112E+00    0.427E+00
DAV:  11    -0.241653135407E+04    0.14805E-01   -0.45925E-02 10155   0.513E-01    0.340E+00
DAV:  12    -0.241652787546E+04    0.34786E-02   -0.10139E-02 10650   0.177E-01    0.284E+00
DAV:  13    -0.241652476774E+04    0.31077E-02   -0.16703E-02 11100   0.284E-01    0.157E+00
DAV:  14    -0.241652473140E+04    0.36340E-04   -0.71006E-03 11220   0.157E-01    0.408E-01
DAV:  15    -0.241652506173E+04   -0.33033E-03   -0.88180E-04 10380   0.651E-02    0.353E-01
DAV:  16    -0.241652560795E+04   -0.54622E-03   -0.34902E-04  8340   0.312E-02    0.252E-01
DAV:  17    -0.241652687081E+04   -0.12629E-02   -0.63709E-04  9045   0.399E-02    0.142E-01
DAV:  18    -0.241652703434E+04   -0.16353E-03   -0.10590E-04  6345   0.212E-02    0.933E-02
DAV:  19    -0.241652732487E+04   -0.29053E-03   -0.43732E-05  5565   0.153E-02    0.823E-02
DAV:  20    -0.241652813860E+04   -0.81373E-03   -0.26313E-04  6675   0.190E-02    0.483E-02
DAV:  21    -0.241652868762E+04   -0.54902E-03   -0.20267E-04  6555   0.163E-02    0.384E-02
DAV:  22    -0.241652882479E+04   -0.13717E-03   -0.24265E-05  5640   0.109E-02    0.337E-02
DAV:  23    -0.241652935635E+04   -0.53155E-03   -0.18618E-04  6135   0.154E-02    0.433E-02
DAV:  24    -0.241653000357E+04   -0.64723E-03   -0.54656E-04  7155   0.197E-02    0.391E-02
DAV:  25    -0.241653005166E+04   -0.48090E-04   -0.66209E-05  6105   0.102E-02    0.289E-02
DAV:  26    -0.241653009731E+04   -0.45648E-04   -0.13292E-05  5265   0.805E-03    0.229E-02
DAV:  27    -0.241653022895E+04   -0.13164E-03   -0.51460E-05  5865   0.914E-03    0.132E-02
DAV:  28    -0.241653029703E+04   -0.68075E-04   -0.22187E-05  5610   0.790E-03    0.110E-02
DAV:  29    -0.241653032301E+04   -0.25982E-04   -0.64285E-06  4755   0.593E-03    0.976E-03
DAV:  30    -0.241653037207E+04   -0.49062E-04   -0.54007E-06  4650   0.547E-03    0.548E-03
DAV:  31    -0.241653045159E+04   -0.79523E-04   -0.20496E-05  5355   0.596E-03    0.664E-03
DAV:  32    -0.241653046286E+04   -0.11261E-04   -0.32313E-06  4455   0.498E-03
   1 F= -.24165305E+04 E0= -.24163965E+04  d E =-.268006E+00

  FREE ENERGIE OF THE ION-ELECTRON SYSTEM (eV)
  ---------------------------------------------------
  free  energy   TOTEN  =     -2416.53046286 eV

  energy  without entropy=    -2416.26245728  energy(sigma->0) =    -2416.39646007

 dipolmoment           0.000000      0.000000      0.004089 electrons x Angstroem

 POSITION                                       TOTAL-FORCE (eV/Angst)
 -----------------------------------------------------------------------------------
      6.75357     13.90902      7.23490         0.037291     -0.024643     -0.056712
      2.18377     13.88936      7.21775        -0.078750     -0.030799     -0.024435
      4.45414     13.89214     10.08167        -0.183339     -0.068479     -0.611097
      9.10189     13.89192     10.09018        -0.094188     -0.050501     -0.686944
     11.30894     13.89496     12.38929         0.140230     -0.064376      0.658624
      6.67684     13.88760     12.39907         0.151081     -0.039752      0.648147
      8.96673     13.88003     15.26124         0.067162     -0.039786      0.046378
      4.37696     13.92783     15.25435        -0.040395     -0.035322      0.029601
      9.03274      5.24153      7.73046         0.111595      0.336048     -0.061112
      4.46398      5.14834      7.74502         0.224584      0.382615      0.108804
      9.09276      2.05526      7.81590         0.106809     -0.469785      0.078701
      4.47592      8.40635      7.73206        -0.042819     -0.100353      0.131079
      4.47847      2.14649      7.84424        -0.249525     -0.524474      0.025405
      9.11157      8.36757      7.83242         0.175008     -0.000886      0.021257
      6.75729      3.70199      7.85723         0.253709      0.259372     -0.138799
      2.13155      6.95213      7.83784        -0.038128     -0.397834     -0.077866
      6.76985     10.02652      7.89370         0.035854      0.184816      0.001632
      2.15226     10.05303      7.86060         0.197981      0.285806     -0.093411
      9.10263     10.18457     10.06974        -0.149990      0.049678     -0.224036
      4.45961     10.08924     10.07370        -0.160730     -0.266123     -0.115789
      9.08829      6.86493     10.08234         0.243467     -0.519950      0.208513
      4.44685      3.68309     10.08366        -0.014608      0.243176      0.143452
      2.14400      8.37883     10.09411        -0.132277      0.374118      0.042441
      6.78842      2.09940     10.09679         0.035925     -0.501134      0.144392
      6.80236      8.45387     10.11085        -0.256370      0.124359     -0.251625
      2.16545      1.96933     10.11404         0.081795     -0.192889      0.086779
      6.82217      5.14486     10.13383        -0.206361      0.073812     -0.093247
      2.19199      5.30037     10.14199         0.103942      0.230042     -0.274231
      4.30091      5.30067     12.33536        -0.116515      0.188575      0.275694
      8.94670      5.14437     12.34334         0.213125      0.088700      0.136694
      4.32637      1.97154     12.36353        -0.069921     -0.182954     -0.055934
      8.97025      8.45470     12.36529         0.296846      0.079875      0.301796
      8.98334      2.09565     12.38145        -0.054390     -0.495211     -0.139019
      4.34715      8.37828     12.38626         0.090427      0.367700     -0.079895
      2.04487      3.68367     12.39327        -0.000209      0.238525     -0.110690
      6.68205      6.86383     12.39582        -0.240179     -0.517054     -0.191400
      2.03227     10.10155     12.40446         0.184342     -0.257164      0.119413
      6.66759     10.17390     12.40793         0.204631      0.077295      0.267414
      4.35216     10.06840     14.61545        -0.248845      0.251531      0.105460
      9.02130     10.01897     14.58767        -0.096848      0.213586     -0.029779
      4.34732      6.95011     14.63944         0.105664     -0.370573      0.064020
      8.99420      3.69704     14.62354        -0.145620      0.286013      0.067999
      6.64830      8.36540     14.63641        -0.114165     -0.003551      0.030472
      2.02191      2.15080     14.62892         0.210904     -0.531264      0.004637
      2.02737      8.41662     14.74322         0.039858     -0.086783     -0.134536
      6.67185      2.05081     14.65673        -0.095941     -0.429765     -0.016892
      2.02228      5.14592     14.72729        -0.221092      0.422754     -0.070648
      6.75167      5.24602     14.74911        -0.164264      0.299091      0.063387
      9.10092     11.38588      7.78951        -0.031591     -0.218351      0.229896
      2.13523      0.65421      7.90795         0.031710      0.254939     -0.017333
      4.46375     11.39946      7.84051        -0.031575     -0.181797      0.241199
      6.78151      0.62331      7.90691         0.044496      0.569402      0.265967
      6.76309      6.87644      7.97751         0.139505     -0.107947     -0.234733
      2.11023      3.74871      8.00265         0.014227     -0.151216     -0.155202
      9.26625      3.69095      9.91108         0.075679      0.174822      0.172265
      4.60022      6.86897      9.93705        -0.136148     -0.125963      0.078123
      4.52521      0.60968     10.01660        -0.082281      0.062737     -0.039653
      9.10183      0.64069     10.06780        -0.049305      0.252783     -0.197208
      6.75918     11.52666     10.07372         0.031327      0.054792     -0.136598
      2.17314     11.51541     10.10554        -0.116485      0.029699     -0.198215
      4.32975     11.51301     12.36047         0.110913      0.037810      0.186990
      6.66608      0.64278     12.40686         0.058219      0.222014      0.176325
      8.99995     11.52956     12.41514        -0.025515      0.040651      0.145401
      1.97055      0.60864     12.46687         0.080925      0.064560      0.016438
      1.89312      6.86889     12.53978         0.120527     -0.106478     -0.070270
      6.50431      3.69040     12.56598        -0.100491      0.213595     -0.152227
      4.38349      3.75432     14.48315         0.000231     -0.158913      0.078439
      9.01867      6.88163     14.50951        -0.189564     -0.109768      0.139944
      8.99227      0.63616     14.58505        -0.042643      0.539893     -0.298828
      4.35396      0.64443     14.56654        -0.027595      0.277135      0.001950
      2.04065     11.42933     14.63108         0.014065     -0.269587     -0.267767
      6.69324     11.37914     14.69187         0.014608     -0.220895     -0.238995
 -----------------------------------------------------------------------------------
    total drift:                               -0.000139     -0.005527     -0.000811
```

The slab's point 2:

```
       N       E                     dE             d eps       ncg     rms          rms(c)
DAV:   1    -0.241681020975E+04   -0.24168E+04   -0.11821E-04  7005   0.236E-02    0.113E-01
DAV:   2    -0.241681021645E+04   -0.66935E-05   -0.84957E-05  5280   0.258E-02    0.826E-02
DAV:   3    -0.241681025484E+04   -0.38393E-04   -0.21198E-04  5175   0.388E-02    0.710E-02
DAV:   4    -0.241681022516E+04    0.29681E-04   -0.15843E-04  5175   0.316E-02    0.348E-02
DAV:   5    -0.241681025161E+04   -0.26456E-04   -0.64888E-05  5670   0.175E-02    0.141E-02
DAV:   6    -0.241681025702E+04   -0.54035E-05   -0.13370E-05  4425   0.123E-02
   1 F= -.24168103E+04 E0= -.24166825E+04  d E =-.255581E+00

  FREE ENERGIE OF THE ION-ELECTRON SYSTEM (eV)
  ---------------------------------------------------
  free  energy   TOTEN  =     -2416.81025702 eV

  energy  without entropy=    -2416.55467636  energy(sigma->0) =    -2416.68246669

 dipolmoment           0.000000      0.000000     -0.001886 electrons x Angstroem
```

The slab's point 3, which is its lowest:

```
       N       E                     dE             d eps       ncg     rms          rms(c)
DAV:   1    -0.241682645361E+04   -0.24168E+04   -0.84940E-05  6180   0.222E-02    0.990E-02
DAV:   2    -0.241682644836E+04    0.52411E-05   -0.57338E-05  4575   0.223E-02    0.789E-02
DAV:   3    -0.241682646840E+04   -0.20037E-04   -0.10571E-04  4620   0.270E-02    0.608E-02
DAV:   4    -0.241682645636E+04    0.12045E-04   -0.14099E-04  4890   0.297E-02    0.342E-02
DAV:   5    -0.241682646111E+04   -0.47572E-05   -0.56564E-05  4890   0.198E-02
   1 F= -.24168265E+04 E0= -.24166991E+04  d E =-.254651E+00

  FREE ENERGIE OF THE ION-ELECTRON SYSTEM (eV)
  ---------------------------------------------------
  free  energy   TOTEN  =     -2416.82646111 eV

  energy  without entropy=    -2416.57181002  energy(sigma->0) =    -2416.69913557

 dipolmoment           0.000000      0.000000      0.000068 electrons x Angstroem

 POSITION                                       TOTAL-FORCE (eV/Angst)
 -----------------------------------------------------------------------------------
      6.75818     13.88139      7.21144         0.008881     -0.003435      0.000479
      2.16463     13.85578      7.20261        -0.007936      0.003767      0.014575
      4.45414     13.89214     10.08167        -0.188464     -0.029217     -0.661161
      9.10189     13.89192     10.09018        -0.104763     -0.020440     -0.715906
     11.30894     13.89496     12.38929         0.133999     -0.025986      0.665195
      6.67684     13.88760     12.39907         0.148889     -0.010991      0.704097
      8.97817     13.84208     15.28270         0.009928      0.010733     -0.002091
      4.35971     13.89283     15.26492        -0.011971      0.000325     -0.007989
      9.10181      5.25799      7.70829         0.005154      0.180428      0.026467
      4.49201      5.17282      7.76462         0.091426      0.115062     -0.032341
      9.10056      2.01644      7.81154         0.229505     -0.074989      0.063669
      4.50116      8.38951      7.74424        -0.056803      0.047633      0.032646
      4.46299      2.10233      7.82746        -0.069660     -0.032392      0.099057
      9.13576      8.37427      7.83599         0.117983      0.031837     -0.000327
      6.81143      3.75532      7.84174        -0.019252      0.062450      0.072059
      2.13608      6.92129      7.83870         0.002339     -0.207926      0.027235
      6.77488     10.05823      7.89167         0.025407     -0.033906      0.012029
      2.19558     10.06515      7.85809         0.021391      0.016612     -0.057655
      9.10263     10.18457     10.06974        -0.080181     -0.105175     -0.075415
      4.45961     10.08924     10.07370        -0.130828     -0.388235      0.077572
      9.08829      6.86493     10.08234         0.377109     -0.464253      0.213278
      4.44685      3.68309     10.08366         0.121921      0.168918     -0.004740
      2.14400      8.37883     10.09411        -0.112145      0.360023     -0.023408
      6.78842      2.09940     10.09679         0.058585     -0.262846      0.379659
      6.80236      8.45387     10.11085        -0.178463      0.108418     -0.392417
      2.16545      1.96933     10.11404         0.022060     -0.153673      0.110723
      6.82217      5.14486     10.13383        -0.103195      0.007101     -0.136762
      2.19199      5.30037     10.14199         0.084807      0.158941     -0.387248
      4.30091      5.30067     12.33536        -0.102036      0.133996      0.387275
      8.94670      5.14437     12.34334         0.101251      0.024655      0.146459
      4.32637      1.97154     12.36353        -0.030722     -0.155218     -0.107031
      8.97025      8.45470     12.36529         0.201058      0.091575      0.426171
      8.98334      2.09565     12.38145        -0.076765     -0.254479     -0.385275
      4.34715      8.37828     12.38626         0.068482      0.357405     -0.021743
      2.04487      3.68367     12.39327        -0.147996      0.170682      0.015216
      6.68205      6.86383     12.39582        -0.362738     -0.470184     -0.203694
      2.03227     10.10155     12.40446         0.135035     -0.404098     -0.117083
      6.66759     10.17390     12.40793         0.088676     -0.086600      0.110410
      4.28818     10.07297     14.61980         0.006417      0.002322      0.050096
      9.00556     10.05659     14.58974        -0.068779     -0.039501     -0.039199
      4.34601      6.91597     14.63333         0.040478     -0.181987      0.000688
      8.94922      3.75703     14.63761         0.057003      0.064385     -0.103180
      6.62408      8.37004     14.63510        -0.080178      0.036700      0.030713
      2.02802      2.11148     14.64661         0.080791     -0.075790     -0.061877
      1.99456      8.39960     14.73192         0.053232      0.027855     -0.043912
      6.65537      2.01758     14.66517        -0.186595     -0.076319     -0.040400
      1.98874      5.17738     14.71516        -0.048474      0.116475      0.032235
      6.67825      5.26266     14.76945        -0.052074      0.145260     -0.025843
      9.11786     11.36189      7.81116         0.013428      0.015707      0.016918
      2.14860      0.69771      7.88542         0.002620     -0.002568     -0.045296
      4.47711     11.40350      7.87216        -0.003779     -0.002902     -0.002172
      6.77998      0.72917      7.92112        -0.025418      0.021550     -0.044612
      6.81497      6.86414      7.95831         0.015624      0.019127     -0.090407
      2.13868      3.72580      7.99815         0.000549     -0.073767     -0.120866
      9.26625      3.69095      9.91108         0.135683      0.182998     -0.022579
      4.60022      6.86897      9.93705        -0.051729     -0.152894      0.171567
      4.52521      0.60968     10.01660        -0.142671      0.096294     -0.054586
      9.10183      0.64069     10.06780        -0.016828      0.261248     -0.164907
      6.75918     11.52666     10.07372         0.058462      0.108566     -0.105125
      2.17314     11.51541     10.10554        -0.118396      0.056553     -0.179977
      4.32975     11.51301     12.36047         0.098286      0.048460      0.204483
      6.66608      0.64278     12.40686         0.027695      0.248795      0.176141
      8.99995     11.52956     12.41514        -0.038539      0.102230      0.087129
      1.97055      0.60864     12.46687         0.139112      0.103694      0.044017
      1.89312      6.86889     12.53978         0.038651     -0.126350     -0.170598
      6.50431      3.69040     12.56598        -0.139534      0.216778      0.030906
      4.35246      3.72582     14.48216        -0.004715     -0.047165      0.093164
      8.96382      6.86870     14.52351        -0.063519      0.012006      0.050610
      8.98489      0.74258     14.56694         0.010989      0.029812      0.035634
      4.33373      0.68868     14.58626         0.008935      0.000589      0.024755
      2.01338     11.42534     14.60020         0.002013     -0.010560      0.014565
      6.65710     11.34625     14.67040        -0.018700      0.005884     -0.000068
 -----------------------------------------------------------------------------------
    total drift:                                0.008172      0.010719      0.007793
```

For each point the relaxation's driver returned the following. Its force is the largest on a free atom, after the crystal's are taken off.

| Point | Energy (eV) | Work added back (eV) | Largest force (eV/Å) | Surface energy (J/m²) | Expected further fall (J/m²) | Electronic cycles |
| --- | --- | --- | --- | --- | --- | --- |
| 1 | −2416.3965 | −0.0142 | 0.631 | 1.8916 | 0.0206 | 32 |
| 2 | −2416.6825 | 0.0055 | 0.273 | 1.8768 | 0.0049 | 6 |
| 3 | −2416.6991 | −0.0023 | 0.230 | 1.8755 | 0.0028 | 5 |

At the lowest point, γ = (E_slab + W − N e_crystal)/2A = (−2416.6991 + (−0.0023) − 72 × (−34.03602))/(2 × 144.77) = 0.11706 eV/Å², or 1.875 J/m². PET-MAD gave 2.000. The largest force on a held atom is 0.72 eV/Å. The relaxation ends here, since a further step is expected to gain under 0.004 J/m².

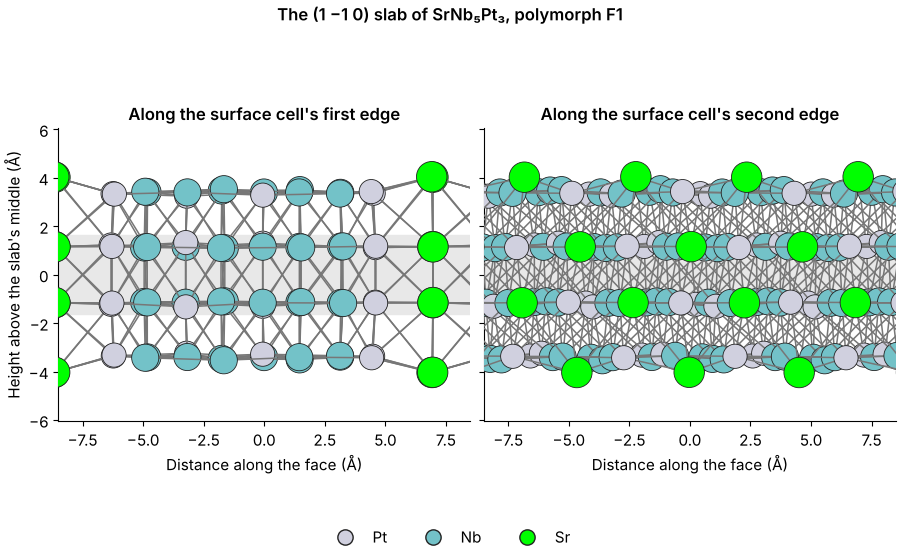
The (1 −1 0) slab at its lowest point in DFT, seen edge on from two directions, with vacuum above and below. The grey band spans the atoms that were held where the crystal has them.

To test the thickness, the same cut is relaxed in PET-MAD with more repeats and a deeper skin of free atoms, in the cut's own symmetry. It returned:

| Atoms | Thickness (Å) | Energy (eV) | Crystal's energy per atom (eV) | γ (J/m²) |
| --- | --- | --- | --- | --- |
| 72 | 7.08 | −602.9863 | −8.876788 | 2.0000 |
| 108 | 11.71 | −922.5261 | −8.876788 | 2.0013 |

To test the mesh, the first point is run again on 5×3×1, with the crystal on 5×3×10. The crystal's energy and then the slab's:

```
  FREE ENERGIE OF THE ION-ELECTRON SYSTEM (eV)
  ---------------------------------------------------
  free  energy   TOTEN  =     -1225.35814912 eV

  energy  without entropy=    -1225.23914739  energy(sigma->0) =    -1225.29864825

  FREE ENERGIE OF THE ION-ELECTRON SYSTEM (eV)
  ---------------------------------------------------
  free  energy   TOTEN  =     -2416.53247961 eV

  energy  without entropy=    -2416.25836195  energy(sigma->0) =    -2416.39542078
```

With −0.0158 eV of work added back, they give 1.8917 J/m² against 1.8916, a change of +0.0001.

Once relaxed it has Sr and Nb outermost. The atom that moved most is Sr 7, by 0.57 Å. The atoms are numbered in the order of VASP's output. In the table x and y lie in the face and z is the height above the slab's middle, all in Å. The move is from the atom's place in the crystal, and a positive outward move is away from the middle. Neighbours are counted out to the bonds' cutoffs.

| Atom | x | y | z | Move | Outward | Neighbours in the crystal, as cut and relaxed |
| --- | --- | --- | --- | --- | --- | --- |
| Sr 1 | 6.758 | 13.881 | −4.027 | 0.551 | +0.542 | 12, 8, 8 |
| Sr 2 | 2.165 | 13.856 | −4.036 | 0.565 | +0.561 | 12, 8, 8 |
| Sr 3 | 4.454 | 13.892 | −1.157 | held |  | 12, 12, 12 |
| Sr 4 | 9.102 | 13.892 | −1.148 | held |  | 12, 12, 12 |
| Sr 5 | 11.309 | 13.895 | 1.151 | held |  | 12, 12, 12 |
| Sr 6 | 6.677 | 13.888 | 1.160 | held |  | 12, 12, 12 |
| Sr 7 | 8.978 | 13.842 | 4.044 | 0.572 | +0.566 | 12, 8, 8 |
| Sr 8 | 4.360 | 13.893 | 4.026 | 0.545 | +0.539 | 12, 8, 8 |
| Nb 9 | 9.102 | 5.258 | −3.530 | 0.048 | −0.008 | 14, 10, 10 |
| Nb 10 | 4.492 | 5.173 | −3.474 | 0.063 | −0.057 | 14, 10, 10 |
| Nb 11 | 9.101 | 2.016 | −3.427 | 0.105 | −0.083 | 13, 9, 9 |
| Nb 12 | 4.501 | 8.390 | −3.494 | 0.068 | −0.014 | 14, 10, 10 |
| Nb 13 | 4.463 | 2.102 | −3.411 | 0.103 | −0.081 | 13, 9, 9 |
| Nb 14 | 9.136 | 8.374 | −3.403 | 0.091 | −0.085 | 14, 10, 10 |
| Nb 15 | 6.811 | 3.755 | −3.397 | 0.123 | −0.084 | 14, 10, 10 |
| Nb 16 | 2.136 | 6.921 | −3.400 | 0.131 | −0.078 | 14, 10, 10 |
| Nb 17 | 6.775 | 10.058 | −3.347 | 0.151 | −0.123 | 13, 9, 9 |
| Nb 18 | 2.196 | 10.065 | −3.381 | 0.139 | −0.086 | 13, 9, 9 |
| Nb 19 | 9.103 | 10.185 | −1.169 | held |  | 13, 13, 13 |
| Nb 20 | 4.460 | 10.089 | −1.165 | held |  | 13, 13, 13 |
| Nb 21 | 9.088 | 6.865 | −1.156 | held |  | 14, 14, 14 |
| Nb 22 | 4.447 | 3.683 | −1.155 | held |  | 14, 14, 14 |
| Nb 23 | 2.144 | 8.379 | −1.145 | held |  | 14, 14, 14 |
| Nb 24 | 6.788 | 2.099 | −1.142 | held |  | 13, 13, 13 |
| Nb 25 | 6.802 | 8.454 | −1.128 | held |  | 14, 14, 14 |
| Nb 26 | 2.165 | 1.969 | −1.125 | held |  | 13, 13, 13 |
| Nb 27 | 6.822 | 5.145 | −1.105 | held |  | 14, 14, 14 |
| Nb 28 | 2.192 | 5.300 | −1.097 | held |  | 14, 14, 14 |
| Nb 29 | 4.301 | 5.301 | 1.097 | held |  | 14, 14, 14 |
| Nb 30 | 8.947 | 5.144 | 1.105 | held |  | 14, 14, 14 |
| Nb 31 | 4.326 | 1.972 | 1.125 | held |  | 13, 13, 13 |
| Nb 32 | 8.970 | 8.455 | 1.127 | held |  | 14, 14, 14 |
| Nb 33 | 8.983 | 2.096 | 1.143 | held |  | 13, 13, 13 |
| Nb 34 | 4.347 | 8.378 | 1.148 | held |  | 14, 14, 14 |
| Nb 35 | 2.045 | 3.684 | 1.155 | held |  | 14, 14, 14 |
| Nb 36 | 6.682 | 6.864 | 1.157 | held |  | 14, 14, 14 |
| Nb 37 | 2.032 | 10.102 | 1.166 | held |  | 13, 13, 13 |
| Nb 38 | 6.668 | 10.174 | 1.169 | held |  | 13, 13, 13 |
| Nb 39 | 4.288 | 10.073 | 3.381 | 0.141 | −0.085 | 13, 9, 9 |
| Nb 40 | 9.006 | 10.057 | 3.351 | 0.152 | −0.119 | 13, 9, 9 |
| Nb 41 | 4.346 | 6.916 | 3.395 | 0.126 | −0.084 | 14, 10, 10 |
| Nb 42 | 8.949 | 3.757 | 3.399 | 0.119 | −0.081 | 14, 10, 10 |
| Nb 43 | 6.624 | 8.370 | 3.396 | 0.097 | −0.094 | 14, 10, 10 |
| Nb 44 | 2.028 | 2.111 | 3.408 | 0.105 | −0.086 | 13, 9, 9 |
| Nb 45 | 1.995 | 8.400 | 3.493 | 0.058 | −0.014 | 14, 10, 10 |
| Nb 46 | 6.655 | 2.018 | 3.426 | 0.102 | −0.084 | 13, 9, 9 |
| Nb 47 | 1.989 | 5.177 | 3.476 | 0.064 | −0.054 | 14, 10, 10 |
| Nb 48 | 6.678 | 5.263 | 3.531 | 0.048 | −0.008 | 14, 10, 10 |
| Pt 49 | 9.118 | 11.362 | −3.428 | 0.177 | −0.086 | 13, 9, 9 |
| Pt 50 | 2.149 | 0.698 | −3.353 | 0.140 | −0.114 | 13, 9, 9 |
| Pt 51 | 4.477 | 11.403 | −3.367 | 0.169 | −0.092 | 13, 9, 9 |
| Pt 52 | 6.780 | 0.729 | −3.318 | 0.151 | −0.090 | 13, 9, 9 |
| Pt 53 | 6.815 | 6.864 | −3.280 | 0.115 | −0.054 | 13, 10, 10 |
| Pt 54 | 2.139 | 3.726 | −3.241 | 0.119 | −0.068 | 13, 10, 10 |
| Pt 55 | 9.266 | 3.691 | −1.328 | held |  | 13, 13, 13 |
| Pt 56 | 4.600 | 6.869 | −1.302 | held |  | 13, 13, 13 |
| Pt 57 | 4.525 | 0.610 | −1.222 | held |  | 13, 13, 13 |
| Pt 58 | 9.102 | 0.641 | −1.171 | held |  | 13, 13, 13 |
| Pt 59 | 6.759 | 11.527 | −1.165 | held |  | 13, 13, 13 |
| Pt 60 | 2.173 | 11.515 | −1.133 | held |  | 13, 13, 13 |
| Pt 61 | 4.330 | 11.513 | 1.122 | held |  | 13, 13, 13 |
| Pt 62 | 6.666 | 0.643 | 1.168 | held |  | 13, 13, 13 |
| Pt 63 | 9.000 | 11.530 | 1.176 | held |  | 13, 13, 13 |
| Pt 64 | 1.971 | 0.609 | 1.228 | held |  | 13, 13, 13 |
| Pt 65 | 1.893 | 6.869 | 1.301 | held |  | 13, 13, 13 |
| Pt 66 | 6.504 | 3.690 | 1.327 | held |  | 13, 13, 13 |
| Pt 67 | 4.352 | 3.726 | 3.243 | 0.119 | −0.064 | 13, 10, 10 |
| Pt 68 | 8.964 | 6.869 | 3.285 | 0.106 | −0.049 | 13, 10, 10 |
| Pt 69 | 8.985 | 0.743 | 3.328 | 0.158 | −0.085 | 13, 9, 9 |
| Pt 70 | 4.334 | 0.689 | 3.348 | 0.137 | −0.117 | 13, 9, 9 |
| Pt 71 | 2.013 | 11.425 | 3.362 | 0.167 | −0.109 | 13, 9, 9 |
| Pt 72 | 6.657 | 11.346 | 3.432 | 0.185 | −0.070 | 13, 9, 9 |

These are the cut slab's bonds that have an atom within 2 Å of the outermost ones, with the same pairs of atoms after relaxing.

| Bond | Count | Mean and range as cut (Å) | Relaxed (Å) |
| --- | --- | --- | --- |
| Nb–Nb | 94 | 3.063 (2.78 to 3.39) | 3.018 (2.68 to 3.40) |
| Nb–Pt | 84 | 2.853 (2.69 to 3.24) | 2.802 (2.55 to 3.24) |
| Pt–Pt | 22 | 3.174 (2.86 to 3.35) | 3.131 (2.88 to 3.28) |
| Pt–Sr | 32 | 3.301 (3.24 to 3.35) | 3.480 (3.25 to 3.76) |
| Sr–Sr | 8 | 3.286 (3.22 to 3.34) | 3.697 (3.68 to 3.72) |

No surface stress is taken from this slab, since a held atom is under more than 0.5 eV/Å or has lost a neighbour.

By Tersoff and Hamann's rule, an STM's current follows the density of the states between the Fermi level and the bias, at the tip. The tip is set to follow the density that those states have on average 2.5 Å above the outermost atom, or 8 times their largest near 5 Å if that is more. From VASP's partial densities the program returned:

| States | Window on the slab's zero (eV) | Levels in it | Density followed (e/Å³) | Lowest and highest tip (Å) | Corrugation (Å) |
| --- | --- | --- | --- | --- | --- |
| filled | 1.43 to 1.93 | 95 | 4.58e−04 | 1.88 and 2.74 | 0.86 |
| empty | 1.93 to 2.43 | 93 | 7.93e−04 | 1.72 and 2.86 | at least 1.14 |

The tip is kept between −2.0 and 5 Å. An image that rests on few levels depends on the k-mesh.

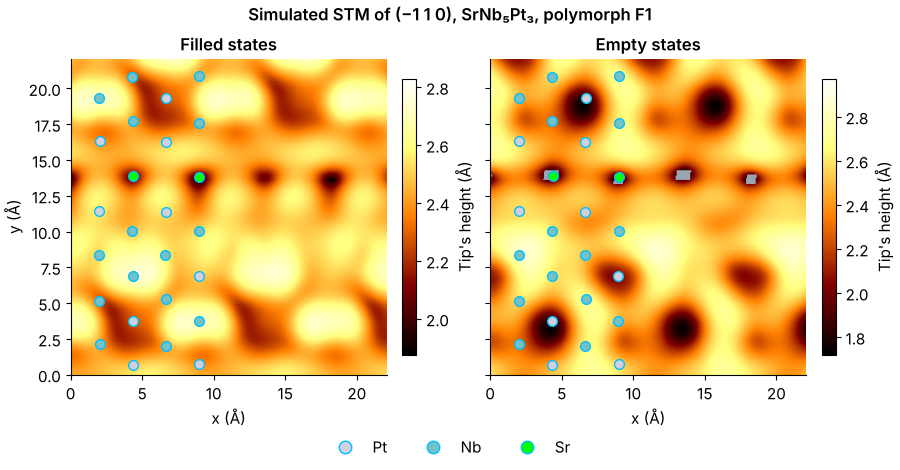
The (1 −1 0) slab's upper side, which is (−1 1 0), in a simulated constant-current STM, from its filled and empty states within 0.5 eV of the Fermi level. Heights are from the outermost atom, and the atoms within 1.2 Å of that are marked in the left half. In the grey areas the tip came within 1.5 Å of an atom, or within 0.15 Å of its lowest allowed height, before it reached that current, and gaps of under about 1 Å between such areas are grey too.

#### The (1 0 −2) face

The slab has 72 atoms in 2 repeats of the crystal, and as cut is 10.0 Å thick between its outermost atoms, with 15.4 Å of vacuum. Its surface cell is 6.688 by 19.311 Å at 85.0°, with an area of 128.66 Å², and its k-mesh is 5×2×1. The cut breaks 28 Nb–Pt bonds, 6 Pt–Pt bonds, 18 Nb–Nb bonds, 8 Pt–Sr bonds and 2 Sr–Sr bonds in each surface cell. For speed the projectors are applied in real space, here and in the crystal's run. Its two sides differ, so a dipole correction is applied, and the energy is the mean of the two. The 29 atoms nearest the middle are held.

The crystal itself is calculated first, in a cell with the same surface vectors and a 5×2×7 mesh, so that errors of the mesh cancel. VASP printed:

```
  FREE ENERGIE OF THE ION-ELECTRON SYSTEM (eV)
  ---------------------------------------------------
  free  energy   TOTEN  =     -1225.36717966 eV

  energy  without entropy=    -1225.24648482  energy(sigma->0) =    -1225.30683224

 POSITION                                       TOTAL-FORCE (eV/Angst)
 -----------------------------------------------------------------------------------
      3.34003     11.28093      4.30231         0.003089      0.009097     -0.001440
      3.34275     13.14274      1.71568         0.000514      0.004646      0.009896
      6.68609     11.26925      4.31379        -0.004027      0.014492      0.002932
      6.68195     13.14890      1.69965        -0.001229      0.010685      0.014550
      1.67102      5.89411      2.46977        -0.004165      0.004939     -0.009462
      3.33044      8.19736      2.09284        -0.017035     -0.020527     -0.018643
      3.34268     16.22832      3.95240        -0.001269     -0.027618     -0.035465
      3.34742     -0.76998      3.55497         0.010275     -0.033018     -0.022120
      1.66942      3.19258      0.55870         0.003619      0.021660      0.023118
      1.67104      4.06522      5.00698        -0.002060     -0.006949      0.003630
      3.35754      6.38251      4.75130         0.005345     -0.056503     -0.036632
      3.34121     18.13368      1.30398         0.000679     -0.040476     -0.010361
      1.66933      1.39915      3.04448         0.003891      0.027037      0.013485
      3.33853      3.69058      2.80874        -0.002872     -0.024508     -0.020150
      5.01168      5.86881      2.37552        -0.000917      0.016660      0.010195
      6.69562      8.18601      2.08764         0.022873     -0.026166     -0.019657
      6.68442     16.16706      3.81867        -0.001323      0.001799     -0.000643
      6.67966     -0.77045      3.55475        -0.006678     -0.026663     -0.021916
      5.01369      3.41290      0.51949        -0.001410      0.055277      0.018875
      5.01241      3.96735      5.01307        -0.000424      0.016158      0.010274
      6.66923      6.37521      4.74307        -0.005900     -0.058356     -0.036255
      6.68599     17.98992      1.28746        -0.004261      0.000323      0.001925
      5.01387      1.43088      3.26726        -0.003844      0.037055      0.043355
      6.68811      3.68980      2.80785         0.012656     -0.028154     -0.017004
      1.66557      8.41949      4.22126        -0.000687      0.032222      0.018156
      4.91472     15.97325      1.75744        -0.010880     -0.009894     -0.008272
      3.13641      5.57485      0.20274         0.008304     -0.000654     -0.002849
      1.65780     10.28772      1.63569         0.001337      0.024419      0.024172
      5.03032     14.11948      4.38271        -0.009179      0.010135      0.007784
      3.58557      1.11636      0.95200        -0.055840      0.014484      0.014588
      5.01696      8.42919      4.18437         0.003866      0.021889      0.020491
      1.76693     15.97150      1.76176         0.015611     -0.006458     -0.010358
      6.89175      5.57479      0.20306        -0.013199      0.000373     -0.002207
      5.02542     10.25634      1.65512        -0.006211      0.019837      0.015369
      1.65334     14.12246      4.38205         0.007646      0.006340      0.004689
      6.44210      1.11626      0.95106         0.053704      0.016416      0.015953
 -----------------------------------------------------------------------------------
    total drift:                                0.004004     -0.010369     -0.016560
```

Its 36 atoms have −1225.3068 eV, or −34.03630 eV each, and its largest force is 0.069 eV/Å. Those leftover forces are taken off the slab's, and the work that they do is added back to its energy, so that only the face moves the atoms.

The slab's point 1:

```
       N       E                     dE             d eps       ncg     rms          rms(c)
DAV:   1    -0.244185917720E+04   -0.24419E+04   -0.89598E+01 10890   0.193E+01    0.130E+02
DAV:   2    -0.246549296317E+04   -0.23634E+02   -0.17090E+02 10905   0.257E+01    0.941E+01
DAV:   3    -0.247934177065E+04   -0.13849E+02   -0.22251E+02 11640   0.308E+01    0.834E+01
DAV:   4    -0.243749212129E+04    0.41850E+02   -0.16333E+02 11670   0.258E+01    0.532E+01
DAV:   5    -0.241444278934E+04    0.23049E+02   -0.61355E+01 10230   0.149E+01    0.289E+01
DAV:   6    -0.241680439978E+04   -0.23616E+01   -0.15487E+01 11205   0.761E+00    0.187E+01
DAV:   7    -0.241653376714E+04    0.27063E+00   -0.30465E+00 10185   0.336E+00    0.141E+01
DAV:   8    -0.241667886823E+04   -0.14510E+00   -0.79598E-01 11145   0.194E+00    0.123E+01
DAV:   9    -0.241649878033E+04    0.18009E+00   -0.56052E-01 11025   0.133E+00    0.976E+00
DAV:  10    -0.241645897243E+04    0.39808E-01   -0.92145E-01 11175   0.172E+00    0.418E+00
DAV:  11    -0.241642162893E+04    0.37343E-01   -0.37791E-01 10725   0.112E+00    0.368E+00
DAV:  12    -0.241642622912E+04   -0.46002E-02   -0.63146E-02 11145   0.439E-01    0.284E+00
DAV:  13    -0.241642802595E+04   -0.17968E-02   -0.19728E-02 11205   0.229E-01    0.200E+00
DAV:  14    -0.241642918205E+04   -0.11561E-02   -0.37531E-02 11670   0.322E-01    0.115E+00
DAV:  15    -0.241643037310E+04   -0.11910E-02   -0.12169E-02 10830   0.204E-01    0.912E-01
DAV:  16    -0.241643061217E+04   -0.23907E-03   -0.27664E-03  9990   0.953E-02    0.812E-01
DAV:  17    -0.241643172981E+04   -0.11176E-02   -0.16944E-03 11445   0.773E-02    0.426E-01
DAV:  18    -0.241643352424E+04   -0.17944E-02   -0.16568E-03 11025   0.641E-02    0.294E-01
DAV:  19    -0.241643384052E+04   -0.31627E-03   -0.30370E-04  9000   0.374E-02    0.234E-01
DAV:  20    -0.241643430158E+04   -0.46107E-03   -0.90526E-05  6450   0.172E-02    0.165E-01
DAV:  21    -0.241643564657E+04   -0.13450E-02   -0.37378E-04  7290   0.258E-02    0.816E-02
DAV:  22    -0.241643633055E+04   -0.68397E-03   -0.15485E-04  6855   0.188E-02    0.489E-02
DAV:  23    -0.241643669512E+04   -0.36457E-03   -0.44172E-05  5895   0.134E-02    0.430E-02
DAV:  24    -0.241643710244E+04   -0.40732E-03   -0.63856E-05  6360   0.131E-02    0.365E-02
DAV:  25    -0.241643786605E+04   -0.76361E-03   -0.13331E-04  6630   0.150E-02    0.352E-02
DAV:  26    -0.241643886669E+04   -0.10006E-02   -0.28420E-04  7065   0.165E-02    0.391E-02
DAV:  27    -0.241643910459E+04   -0.23790E-03   -0.38690E-05  6090   0.986E-03    0.303E-02
DAV:  28    -0.241643936658E+04   -0.26199E-03   -0.21389E-05  5745   0.847E-03    0.222E-02
DAV:  29    -0.241644019800E+04   -0.83142E-03   -0.24635E-04  6360   0.146E-02    0.311E-02
DAV:  30    -0.241644040330E+04   -0.20530E-03   -0.46467E-05  6195   0.102E-02    0.266E-02
DAV:  31    -0.241644049194E+04   -0.88648E-04   -0.10782E-05  5220   0.675E-03    0.209E-02
DAV:  32    -0.241644057384E+04   -0.81895E-04   -0.91158E-06  5250   0.648E-03    0.145E-02
DAV:  33    -0.241644078467E+04   -0.21083E-03   -0.93030E-05  6090   0.893E-03    0.185E-02
DAV:  34    -0.241644082757E+04   -0.42901E-04   -0.13161E-05  5565   0.741E-03    0.137E-02
DAV:  35    -0.241644084614E+04   -0.18567E-04   -0.58876E-06  4935   0.457E-03
   1 F= -.24164408E+04 E0= -.24162897E+04  d E =-.302195E+00

  FREE ENERGIE OF THE ION-ELECTRON SYSTEM (eV)
  ---------------------------------------------------
  free  energy   TOTEN  =     -2416.44084614 eV

  energy  without entropy=    -2416.13865110  energy(sigma->0) =    -2416.28974862

 dipolmoment           0.000000      0.000000     -0.198926 electrons x Angstroem

 POSITION                                       TOTAL-FORCE (eV/Angst)
 -----------------------------------------------------------------------------------
      6.69241     13.41105      8.17211        -0.007945     -0.051756     -0.083552
      3.35014     13.22576      8.21963        -0.012497     -0.047068     -0.060937
      3.34003     11.28093     11.05125        -0.010155      0.354395     -0.258874
      6.68609     11.26925     11.06272         0.005365      0.396813     -0.318444
      6.68197      9.38723     13.66440        -0.009753     -0.122415      0.328956
      3.34278      9.38107     13.68043         0.010374     -0.238154      0.349487
      3.35720      7.30441     16.53075        -0.013585      0.086234     -0.032139
      6.69858      7.25810     16.52101        -0.018757      0.104417     -0.002432
      6.67978     18.05422      8.28394         0.001908     -0.371350     -0.328509
      3.34018     18.21832      8.25610        -0.011183     -0.592907     -0.295951
      6.70292      8.31078      8.94797        -0.107368     -0.347727     -0.122301
      3.32137      8.40088      8.95429         0.084564     -0.329824     -0.019579
      4.99826      5.91636      9.19145         0.076428      0.322114      0.054878
      1.67857      5.96436      9.14588        -0.045269      0.142552      0.200196
      6.68138      3.82488      9.51905         0.005592     -0.114307      0.043238
      3.34012      3.83594      9.52575        -0.023666     -0.155929     -0.000475
      1.66244      1.60631      9.80378         0.005806     -0.228395      0.289952
      5.01143      1.53333     10.02645         0.011259      0.013951      0.019370
      1.67688     18.49991     10.35753        -0.124151      0.036220      0.154395
      5.00034     18.49994     10.35990         0.144790      0.032403      0.120129
      6.68356     16.13766     10.58417         0.005976     -0.136529     -0.095398
      3.34268     16.22832     10.70134        -0.006111     -0.296484      0.314362
      6.66923      6.37521     11.49201         0.116771     -0.078007     -0.326791
      3.35754      6.38251     11.50024        -0.127986     -0.016842     -0.330909
      1.67104      4.06522     11.75592        -0.011328      0.514420     -0.296148
      5.01241      3.96735     11.76201         0.002208      0.182362     -0.078137
      6.68553     18.88938     12.48424        -0.005014      0.175003      0.285766
      3.34127     18.66907     12.52345        -0.009585      0.135873      0.143770
      6.68602     14.22825     13.25221         0.000748     -0.384556     -0.108719
      3.34123     14.37201     13.26872        -0.004217     -0.184647     -0.509864
      6.69564      4.42434     14.05239         0.034895      0.033181      0.145946
      3.33047      4.43569     14.05759         0.007902      0.064937      0.105258
      5.01171      2.10714     14.34027         0.020806     -0.129488      0.171674
      1.67104      2.13244     14.43452        -0.003194     -0.364951      0.352715
      1.67587     19.19472     14.75688         0.036056     -0.136380     -0.143741
      5.01150     19.19544     14.75849        -0.019716     -0.153243     -0.153809
      3.34465     16.87537     14.95506        -0.008587     -0.034440      0.404800
      6.68812     16.92521     15.21094        -0.006061      0.263407      0.340357
      1.67183     14.65302     15.45845         0.038909     -0.122776      0.209680
      5.01392     14.65175     15.45780        -0.028562     -0.112671      0.212280
      6.68961     12.38236     15.88824        -0.024482     -0.250951     -0.572326
      3.34493     12.32594     15.90738        -0.008638     -0.278014     -0.428765
      6.66620      2.47190     16.64562         0.012399      0.396912      0.027838
      3.37572      2.47102     16.64727        -0.035619      0.397759      0.037888
      1.67917      0.31581     17.00355        -0.021212     -0.146603     -0.091307
      5.02207      0.22522     16.99202        -0.011645     -0.178957     -0.149706
      6.68621     15.03439     17.45411         0.004644      0.480374      0.018506
      3.34369     14.91285     17.49860         0.004578      0.374038      0.053789
      6.52069      1.01253      7.94486        -0.019729      0.030879     -0.152198
      3.49510      1.01814      7.95066         0.037017      0.023967     -0.146643
      1.60012     10.37993      8.58858         0.004027     -0.023968      0.137736
      5.07631     10.37385      8.60532         0.021020     -0.044804      0.127664
      4.89003     15.94688      8.57622         0.123014      0.377777      0.178040
      1.79345     15.95034      8.57991        -0.118416      0.356577      0.168203
      5.01696      8.42919     10.93330        -0.013784      0.090604      0.273727
      1.66557      8.41949     10.97019         0.014818     -0.030252      0.274377
      1.65334     14.12246     11.13099         0.137872     -0.242528     -0.313135
      5.03032     14.11948     11.13164        -0.138757     -0.236872     -0.309102
      3.13643      1.81318     12.16749        -0.038245      0.088333     -0.079591
      0.20420      1.81312     12.16781         0.031673      0.100209     -0.090060
      8.11394     16.59275     12.91581         0.077674      0.088753     -0.123983
      5.25742     16.59285     12.91675        -0.069973      0.089459     -0.115201
      1.65783      6.52605     13.60044         0.029810      0.042299      0.300252
      5.02544      6.49467     13.61986        -0.033135     -0.010587      0.217223
      4.91474     12.21158     13.72219         0.133867      0.045952      0.183871
      1.76696     12.20983     13.72651        -0.116311      0.050089      0.179490
      5.01417      4.58889     16.09110        -0.016422      0.088931      0.072886
      1.67854      4.57388     16.12614         0.022503      0.147310      0.005900
      1.61179     10.25899     16.06975         0.074344      0.161232      0.066078
      5.07172     10.26133     16.07468        -0.049932      0.159999      0.058282
      4.80612     17.27167     17.14897         0.116253     -0.128924     -0.252907
      1.88855     17.27386     17.14669        -0.124880     -0.126427     -0.237325
 -----------------------------------------------------------------------------------
    total drift:                               -0.003336      0.006577      0.016868
```

For each point the relaxation's driver returned the following. Its force is the largest on a free atom, after the crystal's are taken off.

| Point | Energy (eV) | Work added back (eV) | Largest force (eV/Å) | Surface energy (J/m²) | Expected further fall (J/m²) | Electronic cycles |
| --- | --- | --- | --- | --- | --- | --- |
| 1 | −2416.2897 | 0.0068 | 0.629 | 2.1376 | 0.0275 | 35 |

At the lowest point, γ = (E_slab + W − N e_crystal)/2A = (−2416.2897 + (0.0068) − 72 × (−34.03630))/(2 × 128.66) = 0.13342 eV/Å², or 2.138 J/m². PET-MAD gave 2.204. The largest force on a held atom is 0.59 eV/Å. No step was taken in DFT, so this is its energy at PET-MAD's geometry, and a step is expected to gain 0.0275 J/m².

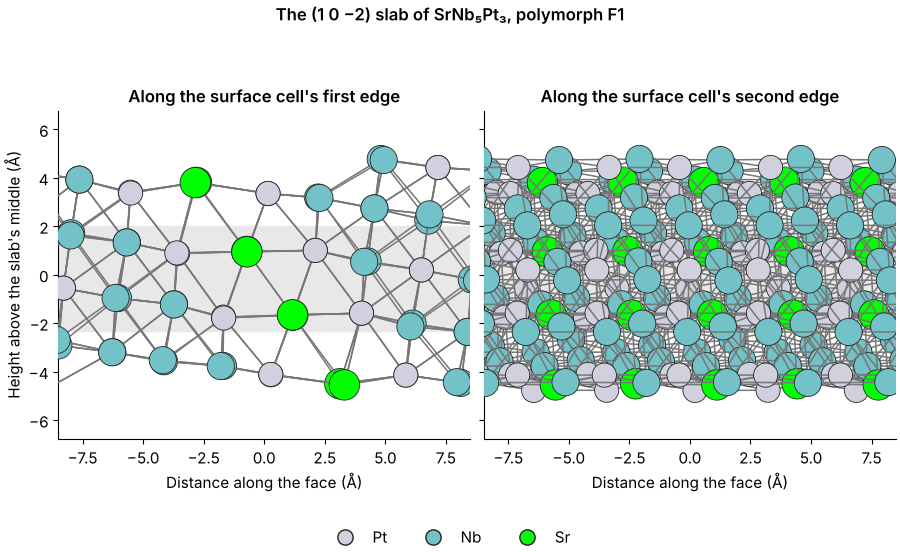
The (1 0 −2) slab as PET-MAD relaxed it, seen edge on from two directions, with vacuum above and below. The grey band spans the atoms that were held where the crystal has them.

To test the thickness, the same cut is relaxed in PET-MAD with more repeats and a deeper skin of free atoms, in the cut's own symmetry. It returned:

| Atoms | Thickness (Å) | Energy (eV) | Crystal's energy per atom (eV) | γ (J/m²) |
| --- | --- | --- | --- | --- |
| 72 | 10.04 | −603.7404 | −8.876951 | 2.2042 |
| 108 | 15.26 | −923.5992 | −8.876951 | 2.1862 |

Once relaxed it has Nb and Pt outermost on top and Pt, Sr and Nb below. The atom that moved most is Sr 1, by 0.38 Å. The atoms are numbered in the order of VASP's output. In the table x and y lie in the face and z is the height above the slab's middle, all in Å. The move is from the atom's place in the crystal, and a positive outward move is away from the middle. Neighbours are counted out to the bonds' cutoffs.

| Atom | x | y | z | Move | Outward | Neighbours in the crystal, as cut and relaxed |
| --- | --- | --- | --- | --- | --- | --- |
| Sr 1 | 6.692 | 13.411 | −4.548 | 0.381 | +0.276 | 12, 9, 9 |
| Sr 2 | 3.350 | 13.226 | −4.500 | 0.259 | +0.245 | 12, 9, 9 |
| Sr 3 | 3.340 | 11.281 | −1.668 | held |  | 12, 12, 12 |
| Sr 4 | 6.686 | 11.269 | −1.657 | held |  | 12, 12, 12 |
| Sr 5 | 6.682 | 9.387 | 0.945 | held |  | 12, 12, 12 |
| Sr 6 | 3.343 | 9.381 | 0.961 | held |  | 12, 12, 12 |
| Sr 7 | 3.357 | 7.304 | 3.811 | 0.341 | +0.264 | 12, 9, 9 |
| Sr 8 | 6.699 | 7.258 | 3.801 | 0.348 | +0.242 | 12, 9, 9 |
| Nb 9 | 6.680 | 18.054 | −4.436 | 0.256 | −0.248 | 13, 10, 10 |
| Nb 10 | 3.340 | 18.218 | −4.464 | 0.220 | −0.203 | 13, 10, 10 |
| Nb 11 | 6.703 | 8.311 | −3.772 | 0.167 | −0.111 | 13, 9, 9 |
| Nb 12 | 3.321 | 8.401 | −3.765 | 0.233 | −0.113 | 13, 9, 9 |
| Nb 13 | 4.998 | 5.916 | −3.528 | 0.083 | −0.067 | 14, 10, 10 |
| Nb 14 | 1.679 | 5.964 | −3.574 | 0.101 | +0.073 | 14, 10, 10 |
| Nb 15 | 6.681 | 3.825 | −3.201 | 0.140 | +0.038 | 14, 11, 11 |
| Nb 16 | 3.340 | 3.836 | −3.194 | 0.149 | +0.032 | 14, 11, 11 |
| Nb 17 | 1.662 | 1.606 | −2.916 | 0.208 | −0.010 | 14, 13, 13 |
| Nb 18 | 5.011 | 1.533 | −2.693 | 0.103 | −0.010 | 14, 13, 13 |
| Nb 19 | 1.677 | 18.500 | −2.362 | 0.064 | −0.054 | 14, 14, 14 |
| Nb 20 | 5.000 | 18.500 | −2.360 | 0.067 | −0.056 | 14, 14, 14 |
| Nb 21 | 6.684 | 16.138 | −2.135 | 0.034 | −0.017 | 13, 13, 13 |
| Nb 22 | 3.343 | 16.228 | −2.018 | held |  | 13, 13, 13 |
| Nb 23 | 6.669 | 6.375 | −1.228 | held |  | 13, 13, 13 |
| Nb 24 | 3.358 | 6.383 | −1.219 | held |  | 13, 13, 13 |
| Nb 25 | 1.671 | 4.065 | −0.964 | held |  | 14, 14, 14 |
| Nb 26 | 5.012 | 3.967 | −0.958 | held |  | 14, 14, 14 |
| Nb 27 | 6.686 | 18.889 | −0.235 | held |  | 14, 14, 14 |
| Nb 28 | 3.341 | 18.669 | −0.196 | held |  | 14, 14, 14 |
| Nb 29 | 6.686 | 14.228 | 0.533 | held |  | 13, 13, 13 |
| Nb 30 | 3.341 | 14.372 | 0.549 | held |  | 13, 13, 13 |
| Nb 31 | 6.696 | 4.424 | 1.333 | held |  | 13, 13, 13 |
| Nb 32 | 3.330 | 4.436 | 1.338 | held |  | 13, 13, 13 |
| Nb 33 | 5.012 | 2.107 | 1.621 | held |  | 14, 14, 14 |
| Nb 34 | 1.671 | 2.132 | 1.715 | held |  | 14, 14, 14 |
| Nb 35 | 1.676 | 19.195 | 2.037 | 0.033 | −0.016 | 14, 14, 14 |
| Nb 36 | 5.011 | 19.195 | 2.039 | 0.032 | −0.015 | 14, 14, 14 |
| Nb 37 | 3.345 | 16.875 | 2.235 | 0.054 | −0.054 | 14, 14, 14 |
| Nb 38 | 6.688 | 16.925 | 2.491 | 0.028 | −0.021 | 14, 14, 14 |
| Nb 39 | 1.672 | 14.653 | 2.739 | 0.081 | −0.061 | 14, 13, 13 |
| Nb 40 | 5.014 | 14.652 | 2.738 | 0.083 | −0.062 | 14, 13, 13 |
| Nb 41 | 6.690 | 12.382 | 3.169 | 0.107 | +0.105 | 13, 10, 10 |
| Nb 42 | 3.345 | 12.326 | 3.188 | 0.141 | −0.010 | 13, 10, 10 |
| Nb 43 | 6.666 | 2.472 | 3.926 | 0.155 | −0.062 | 13, 10, 10 |
| Nb 44 | 3.376 | 2.471 | 3.928 | 0.166 | −0.069 | 13, 10, 10 |
| Nb 45 | 1.679 | 0.316 | 4.284 | 0.035 | +0.032 | 14, 10, 10 |
| Nb 46 | 5.022 | 0.225 | 4.272 | 0.026 | +0.014 | 14, 10, 10 |
| Nb 47 | 6.686 | 15.034 | 4.734 | 0.263 | −0.246 | 14, 8, 8 |
| Nb 48 | 3.344 | 14.913 | 4.779 | 0.241 | −0.241 | 14, 8, 8 |
| Pt 49 | 6.521 | 1.013 | −4.775 | 0.277 | −0.245 | 13, 7, 7 |
| Pt 50 | 3.495 | 1.018 | −4.769 | 0.283 | −0.250 | 13, 7, 7 |
| Pt 51 | 1.600 | 10.380 | −4.131 | 0.231 | −0.204 | 13, 9, 9 |
| Pt 52 | 5.076 | 10.374 | −4.114 | 0.239 | −0.201 | 13, 9, 9 |
| Pt 53 | 4.890 | 15.947 | −4.143 | 0.079 | −0.070 | 13, 10, 10 |
| Pt 54 | 1.793 | 15.950 | −4.140 | 0.077 | −0.069 | 13, 10, 10 |
| Pt 55 | 5.017 | 8.429 | −1.786 | held |  | 13, 13, 13 |
| Pt 56 | 1.666 | 8.419 | −1.749 | held |  | 13, 13, 13 |
| Pt 57 | 1.653 | 14.122 | −1.589 | held |  | 13, 13, 13 |
| Pt 58 | 5.030 | 14.119 | −1.588 | held |  | 13, 13, 13 |
| Pt 59 | 3.136 | 1.813 | −0.552 | held |  | 13, 13, 13 |
| Pt 60 | 0.204 | 1.813 | −0.552 | held |  | 13, 13, 13 |
| Pt 61 | 8.114 | 16.593 | 0.196 | held |  | 13, 13, 13 |
| Pt 62 | 5.257 | 16.593 | 0.197 | held |  | 13, 13, 13 |
| Pt 63 | 1.658 | 6.526 | 0.881 | held |  | 13, 13, 13 |
| Pt 64 | 5.025 | 6.495 | 0.900 | held |  | 13, 13, 13 |
| Pt 65 | 4.915 | 12.212 | 1.003 | held |  | 13, 13, 13 |
| Pt 66 | 1.767 | 12.210 | 1.007 | held |  | 13, 13, 13 |
| Pt 67 | 5.014 | 4.589 | 3.371 | 0.098 | −0.058 | 13, 10, 10 |
| Pt 68 | 1.679 | 4.574 | 3.407 | 0.104 | −0.060 | 13, 10, 10 |
| Pt 69 | 1.612 | 10.259 | 3.350 | 0.298 | −0.277 | 13, 9, 9 |
| Pt 70 | 5.072 | 10.261 | 3.355 | 0.292 | −0.273 | 13, 9, 9 |
| Pt 71 | 4.806 | 17.272 | 4.429 | 0.235 | −0.234 | 13, 9, 9 |
| Pt 72 | 1.889 | 17.274 | 4.427 | 0.238 | −0.237 | 13, 9, 9 |

These are the cut slab's bonds that have an atom within 2 Å of the outermost ones, with the same pairs of atoms after relaxing.

| Bond | Count | Mean and range as cut (Å) | Relaxed (Å) |
| --- | --- | --- | --- |
| Nb–Nb | 90 | 3.052 (2.78 to 3.38) | 3.026 (2.63 to 3.48) |
| Nb–Pt | 70 | 2.852 (2.69 to 3.22) | 2.807 (2.61 to 3.33) |
| Pt–Pt | 18 | 3.223 (2.86 to 3.54) | 3.196 (2.92 to 3.59) |
| Pt–Sr | 32 | 3.303 (3.24 to 3.34) | 3.286 (3.03 to 3.49) |
| Sr–Sr | 8 | 3.274 (3.19 to 3.35) | 3.439 (3.34 to 3.60) |

No surface stress is taken from this slab, since a held atom is under more than 0.5 eV/Å or has lost a neighbour.

By Tersoff and Hamann's rule, an STM's current follows the density of the states between the Fermi level and the bias, at the tip. The tip is set to follow the density that those states have on average 2.5 Å above the outermost atom, or 8 times their largest near 5 Å if that is more. From VASP's partial densities the program returned:

| States | Window on the slab's zero (eV) | Levels in it | Density followed (e/Å³) | Lowest and highest tip (Å) | Corrugation (Å) |
| --- | --- | --- | --- | --- | --- |
| filled | 1.30 to 1.80 | 93 | 4.37e−04 | 1.47 and 3.04 | 1.57 |
| empty | 1.80 to 2.30 | 99 | 5.93e−04 | 1.46 and 3.17 | 1.71 |

The tip is kept between −2.0 and 5 Å. An image that rests on few levels depends on the k-mesh.

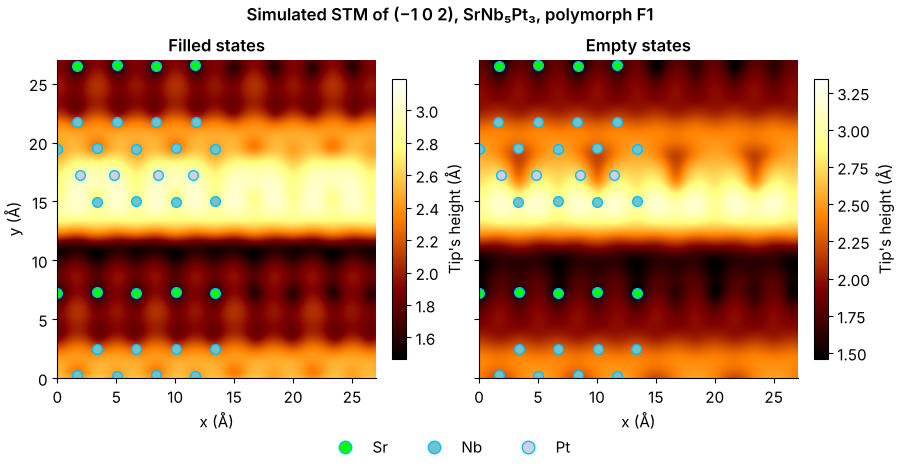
The (1 0 −2) slab's upper side, which is (−1 0 2), in a simulated constant-current STM, from its filled and empty states within 0.5 eV of the Fermi level. Heights are from the outermost atom, and the atoms within 1.2 Å of that are marked in the left half.

### What the slabs give

| Face | DFT (J/m²) | PET-MAD (J/m²) | Ratio | 2γ in DFT (meV/Å²) |
| --- | --- | --- | --- | --- |
| (001) | 0.960 | 1.140 | 0.84 | 119.9 |
| (1 −1 0) | 1.875 | 2.000 | 0.94 | 234.1 |
| (1 0 −2) | 2.138 | 2.204 | 0.97 | 266.8 |

The errors of (001) in J/m² are 0.029 for further relaxation, 0.026 for the thickness and 0.000 for the mesh, which combine as √(0.029² + 0.026² + 0.000²) = 0.039. The errors of (1 −1 0) in J/m² are 0.003 for further relaxation, 0.001 for the thickness and 0.000 for the mesh, which combine as √(0.003² + 0.001² + 0.000²) = 0.003 (rounded up to 0.01). The errors of (1 0 −2) in J/m² are 0.028 for further relaxation, 0.018 for the thickness and 0.000 for the mesh, which combine as √(0.028² + 0.018² + 0.000²) = 0.033. The mesh's was found on (1 −1 0), and is taken for every face. The error bars cover further relaxation, the thickness and the mesh. They don't cover the functional's own error.

The least work that parts the crystal along (001) is that of making two faces, 2γ = 1.921 J/m², or less once the slab is fully relaxed.

### Result

Of the 3 faces calculated in r²SCAN+rVV10, the lowest is (001) at 0.96 ± 0.04 J/m², with Sr outermost. Its cut breaks 8 Sr–Sr bonds and 16 Pt–Sr bonds in each surface cell. Making two such faces takes at most 2γ = 1.92 J/m², or 120 meV/Å². Next come (1 −1 0) at 1.88 ± 0.01 and (1 0 −2) at 2.14 ± 0.03 J/m². PET-MAD gives 1.14, 2.00 and 2.20 for these. The error bars cover further relaxation, the thickness and the mesh. They don't cover the functional's own error. In PET-MAD the 13 faces run from 1.14 to 2.44 J/m².

By PET-MAD's energies the equilibrium crystal has the most area on (001) (43% of its area), (1 −1 0) (19%) and (2 2 −1) (18%), with a mean of 1.69 J/m².

### Limits

The faces are clean, in vacuum and at 0 K, and have the crystal's own composition. A rearrangement that one shake missed, a reconstruction in a larger cell, another termination or adsorbed molecules could lower them. The relaxation of (001) ended with forces of up to 0.44 eV/Å. Its next step was expected to gain 0.029 J/m², and later ones could gain more. The relaxation of (1 −1 0) ended with forces of up to 0.23 eV/Å. Its next step was expected to gain 0.003 J/m², and later ones could gain more. The relaxation of (1 0 −2) ended with forces of up to 0.63 eV/Å. Its next step was expected to gain 0.028 J/m², and later ones could gain more. (001) has one DFT point, at PET-MAD's geometry. (1 0 −2) has one DFT point, at PET-MAD's geometry. The two sides of (001) differ, so its energy is their mean. The two sides of (1 −1 0) differ, so its energy is their mean. The two sides of (1 0 −2) differ, so its energy is their mean. Spin–orbit coupling is left out, though it is strong in Pt. PET-MAD's test of the thickness didn't settle on (001), so that part of its error bar is unsure.

Further known sources of error: the slab's atoms that were held still.

## Adsorption of small molecules on SrNb₅Pt₃, polymorph F1

### Set-up

The slabs are cut from polymorph F1, in its state F1-1, as DFT relaxed it. Its indices are those of the surface energies.

The adsorption energy is E = E_both − E_slab − E_molecule, which is negative where the molecule binds. It bears on how the crystal takes to air, and on its use as a sensor or a catalyst.

The face is (001), on its best cut. It is the upper side of the (001) slab, whose other side differs and isn't searched. It is in a slab of 36 atoms whose surface cell is 6.43 by 6.69 Å at 90.0°, with one molecule in it. The sites are searched in PET-MAD, an open machine-learned potential trained on r²SCAN, with the D3 dispersion correction added. D3 alone treats Pt as Au. In each try the molecule is turned at random, lowered at a random place until it touches, and relaxed together with 10 of the slab's atoms. Those over 4 Å under the top are held. Water is also started split, as OH and H. A molecule counts as split if its own bonds have changed. After each try the molecule is taken away and the face relaxed again. If that lies over 0.05 eV under the clean face, the molecule has also set off a change of the face, and E_slab is the changed face's energy. A try doesn't count if it gains over 6 eV, if it only swaps an H with the slab, or if the molecule or a piece of it ends over 4.5 Å from the slab.

### The search

PET-MAD returned −313.4099 eV for the clean slab, and the following for the molecules alone.

| Molecule | Energy (eV) | Bonds (Å) |
| --- | --- | --- |
| H₂O | −15.3019 | O–H 0.96, O–H 0.96 |
| CO₂ | −24.7570 | C–O 1.16, C–O 1.16 |
| CO | −16.0395 | O–C 1.13 |
| NH₃ | −20.7768 | N–H 1.01, N–H 1.01, N–H 1.01 |

#### H₂O

The contacts are the shortest distance from each of the molecule's elements to the slab, and name the molecule's atom first. The height is its mean above the face's outermost atom.

| Started | Ended | Energy (eV) | E_slab (eV) | Adsorption energy (eV) | Its bonds (Å) | Closest contacts (Å) | Height (Å) | Face's largest move (Å) | Counts |
| --- | --- | --- | --- | --- | --- | --- | --- | --- | --- |
| split | split | −331.4507 | −313.4099 | −2.739 | O–H 0.96 | H–Pt 1.65, O–Sr 2.39 | 1.06 | 0.41 | yes |
| split | split | −331.4333 | −313.4099 | −2.721 | O–H 0.96 | H–Pt 1.65, O–Sr 2.40 | 1.05 | 0.46 | yes |
| split | split | −330.7587 | −313.4099 | −2.047 | O–H 0.96 | H–Sr 2.29, O–Sr 2.34 | 1.49 | 0.62 | yes |
| split | split | −330.7500 | −313.4099 | −2.038 | O–H 0.96 | H–Sr 2.29, O–Sr 2.34 | 1.47 | 0.71 | yes |
| split | split | −330.7318 | −313.4099 | −2.020 | O–H 0.96 | H–Sr 2.32, O–Sr 2.34 | 1.34 | 0.73 | yes |
| split | split | −330.7011 | −313.4099 | −1.989 | O–H 0.96 | H–Sr 2.30, O–Sr 2.32 | 1.21 | 0.59 | yes |
| split | split | −330.6869 | −313.4099 | −1.975 | O–H 0.96 | H–Sr 2.31, O–Sr 2.33 | 1.28 | 0.57 | yes |
| split | split | −330.6852 | −313.4099 | −1.973 | O–H 0.96 | H–Sr 2.27, O–Sr 2.34 | 1.46 | 0.62 | yes |
| split | split | −330.6628 | −313.4099 | −1.951 | O–H 0.97 | H–Sr 2.33, O–Sr 2.37 | 0.38 | 0.55 | yes |
| split | split | −330.6622 | −313.4099 | −1.950 | O–H 0.96 | H–Sr 2.31, O–Sr 2.33 | 1.27 | 0.60 | yes |
| split | split | −330.5101 | −313.4099 | −1.798 | O–H 0.96 | O–Sr 2.46, H–Sr 2.54 | 1.26 | 0.31 | yes |
| split | split | −330.5043 | −313.4099 | −1.792 | O–H 0.96 | O–Sr 2.46, H–Sr 2.55 | 0.95 | 0.31 | yes |
| split | split | −330.4687 | −313.4099 | −1.757 | O–H 0.95 | O–Sr 2.44, H–Sr 2.54 | 1.24 | 0.31 | yes, though still falling |
| split | split | −330.1052 | −313.4099 | −1.393 | O–H 0.96 | O–Sr 2.40, H–Sr 2.42 | 1.10 | 0.64 | yes |
| whole | whole | −329.9203 | −313.4099 | −1.208 | O–H 0.97, O–H 1.00 | O–Sr 2.68, H–Sr 2.84 | 0.62 | 0.37 | yes |
| whole | whole | −329.9151 | −313.4099 | −1.203 | O–H 0.97, O–H 1.00 | O–Sr 2.68, H–Sr 2.83 | 0.58 | 0.21 | yes |
| whole | whole | −329.9110 | −313.4099 | −1.199 | O–H 0.97, O–H 1.00 | O–Sr 2.68, H–Sr 2.87 | 0.62 | 0.29 | yes |
| whole | whole | −329.9060 | −313.4099 | −1.194 | O–H 0.97, O–H 1.00 | O–Sr 2.68, H–Sr 2.85 | 0.62 | 0.25 | yes |
| whole | whole | −329.8892 | −313.4099 | −1.177 | O–H 0.97, O–H 1.00 | O–Sr 2.69, H–Pt 2.76 | 0.62 | 0.14 | yes |
| whole | whole | −329.8712 | −313.4099 | −1.159 | O–H 0.97, O–H 1.00 | O–Sr 2.69, H–Sr 2.81 | 0.65 | 0.29 | yes |
| whole | whole | −329.8686 | −313.4099 | −1.157 | O–H 0.97, O–H 1.00 | O–Sr 2.68, H–Sr 2.86 | 0.64 | 0.27 | yes |
| whole | whole | −329.8611 | −313.4099 | −1.149 | O–H 0.97, O–H 1.00 | O–Sr 2.67, H–Pt 2.67 | 0.66 | 0.14 | yes |
| whole | whole | −329.8609 | −313.4099 | −1.149 | O–H 0.97, O–H 1.00 | H–Pt 2.67, O–Sr 2.67 | 0.66 | 0.14 | yes |
| whole | whole | −329.8587 | −313.4099 | −1.147 | O–H 0.97, O–H 1.00 | H–Pt 2.61, O–Sr 2.69 | 0.66 | 0.12 | yes |
| whole | whole | −329.4676 | −313.4099 | −0.756 | O–H 0.97, O–H 0.98 | O–Sr 2.73, H–Sr 3.16 | 1.94 | 0.09 | yes |
| whole | whole | −329.4642 | −313.4099 | −0.752 | O–H 0.97, O–H 0.98 | O–Sr 2.72, H–Sr 3.15 | 1.91 | 0.14 | yes |
| whole | whole | −329.3165 | −313.4099 | −0.605 | O–H 0.96, O–H 0.97 | O–Sr 2.54, H–Sr 3.02 | 2.77 | 0.12 | yes |
| whole | whole | −329.2977 | −313.4099 | −0.586 | O–H 0.96, O–H 0.97 | O–Sr 2.54, H–Sr 3.03 | 2.82 | 0.04 | yes |

#### CO₂

| Started | Ended | Energy (eV) | E_slab (eV) | Adsorption energy (eV) | Its bonds (Å) | Closest contacts (Å) | Height (Å) | Face's largest move (Å) | Counts |
| --- | --- | --- | --- | --- | --- | --- | --- | --- | --- |
| whole | whole | −340.9792 | −313.4099 | −2.812 | C–O 1.28, C–O 1.30 | C–Pt 2.13, O–Sr 2.49 | 0.32 | 0.80 | yes |
| whole | whole | −340.7344 | −313.4099 | −2.567 | C–O 1.28, C–O 1.29 | O–Sr 2.59, C–Sr 2.80 | 0.67 | 0.29 | yes |
| whole | whole | −340.7136 | −313.4099 | −2.547 | C–O 1.28, C–O 1.29 | O–Sr 2.58, C–Sr 2.80 | 0.64 | 0.27 | yes |
| whole | whole | −340.6955 | −313.4099 | −2.529 | C–O 1.28, C–O 1.29 | O–Sr 2.59, C–Sr 2.80 | 0.65 | 0.31 | yes |
| whole | whole | −340.6698 | −313.4099 | −2.503 | C–O 1.28, C–O 1.29 | O–Sr 2.59, C–Sr 2.80 | 0.65 | 0.30 | yes |
| whole | whole | −340.5865 | −313.4099 | −2.420 | C–O 1.30, C–O 1.31 | O–Sr 2.48, C–Sr 3.05 | 0.79 | 0.39 | yes |
| whole | whole | −340.5862 | −313.4099 | −2.419 | C–O 1.30, C–O 1.30 | O–Sr 2.45, C–Sr 3.00 | 0.87 | 0.33 | yes |
| whole | whole | −339.7206 | −313.4099 | −1.554 | C–O 1.25, C–O 1.27 | O–Sr 2.32, C–Sr 2.70 | 1.72 | 0.21 | yes, though still falling |
| whole | whole | −338.6861 | −313.4099 | −0.519 | C–O 1.16, C–O 1.17 | O–Sr 2.71, C–Sr 3.88 | 3.87 | 0.04 | yes |
| whole | whole | −338.6816 | −313.4099 | −0.515 | C–O 1.16, C–O 1.17 | O–Sr 2.71, C–Sr 3.88 | 3.87 | 0.03 | yes |
| whole | whole | −338.6788 | −313.4099 | −0.512 | C–O 1.16, C–O 1.17 | O–Sr 2.72, C–Sr 3.89 | 3.88 | 0.03 | yes |
| whole | whole | −338.6786 | −313.4099 | −0.512 | C–O 1.16, C–O 1.17 | O–Sr 2.73, C–Sr 3.89 | 3.88 | 0.02 | yes |
| whole | whole | −338.6777 | −313.4099 | −0.511 | C–O 1.16, C–O 1.17 | O–Sr 2.71, C–Sr 3.87 | 3.85 | 0.03 | yes |
| whole | whole | −338.5724 | −313.4099 | −0.405 | C–O 1.16, C–O 1.17 | O–Sr 3.50, C–Sr 4.58 | 4.40 | 0.06 | yes |

#### CO

| Started | Ended | Energy (eV) | E_slab (eV) | Adsorption energy (eV) | Its bonds (Å) | Closest contacts (Å) | Height (Å) | Face's largest move (Å) | Counts |
| --- | --- | --- | --- | --- | --- | --- | --- | --- | --- |
| whole | whole | −331.2917 | −313.4099 | −1.842 | O–C 1.27 | C–Pt 2.05, O–Sr 2.60 | −0.14 | 0.97 | yes |
| whole | whole | −331.1701 | −313.4099 | −1.721 | O–C 1.26 | C–Pt 2.03, O–Sr 2.69 | −0.12 | 0.56 | yes |
| whole | whole | −331.0951 | −313.4099 | −1.646 | O–C 1.27 | C–Pt 2.05, O–Sr 2.65 | −0.16 | 1.02 | yes, though still falling |
| whole | whole | −330.9201 | −313.4099 | −1.471 | O–C 1.25 | C–Pt 2.03, O–Sr 2.62 | 0.23 | 0.82 | yes |
| whole | whole | −330.9132 | −313.4099 | −1.464 | O–C 1.25 | C–Pt 2.03, O–Sr 2.64 | 0.23 | 0.75 | yes |
| whole | whole | −330.9125 | −313.4099 | −1.463 | O–C 1.25 | C–Pt 2.04, O–Sr 2.64 | 0.22 | 0.74 | yes |
| whole | whole | −330.8283 | −313.4099 | −1.379 | O–C 1.23 | C–Pt 1.95, O–Sr 2.48 | 0.45 | 0.59 | yes |
| whole | whole | −330.8071 | −313.4099 | −1.358 | O–C 1.26 | C–Pt 1.97, O–Sr 2.64 | −0.14 | 0.82 | yes, though still falling |
| whole | whole | −330.3959 | −313.4099 | −0.947 | O–C 1.21 | O–Sr 2.50, C–Sr 2.63 | 0.73 | 0.27 | yes, though still falling |
| whole | whole | −330.3666 | −313.4099 | −0.917 | O–C 1.20 | O–Sr 2.51, C–Sr 2.62 | 0.86 | 0.33 | yes, though still falling |
| whole | whole | −330.2340 | −313.4099 | −0.785 | O–C 1.19 | O–Sr 2.45, C–Sr 2.61 | 1.33 | 0.20 | yes, though still falling |
| whole | whole | −330.2144 | −313.4099 | −0.765 | O–C 1.19 | O–Sr 2.45, C–Sr 2.58 | 1.30 | 0.45 | yes, though still falling |
| whole | whole | −330.1854 | −313.4099 | −0.736 | O–C 1.18 | O–Sr 2.49, C–Sr 2.59 | 1.49 | 0.22 | yes, though still falling |
| whole | whole | −329.5793 | −313.4099 | −0.130 | O–C 1.13 | C–Sr 4.93, O–Sr 5.53 | 5.08 | 0.05 | no: it left the face |

#### NH₃

| Started | Ended | Energy (eV) | E_slab (eV) | Adsorption energy (eV) | Its bonds (Å) | Closest contacts (Å) | Height (Å) | Face's largest move (Å) | Counts |
| --- | --- | --- | --- | --- | --- | --- | --- | --- | --- |
| whole | whole | −334.9617 | −313.4099 | −0.775 | N–H 1.02, N–H 1.02, N–H 1.03 | N–Sr 2.70, H–Sr 2.92 | 1.22 | 0.22 | yes |
| whole | whole | −334.9589 | −313.4099 | −0.772 | N–H 1.02, N–H 1.02, N–H 1.03 | N–Sr 2.69, H–Sr 2.90 | 1.37 | 0.25 | yes |
| whole | whole | −334.9529 | −313.4099 | −0.766 | N–H 1.01, N–H 1.02, N–H 1.03 | N–Sr 2.65, H–Sr 2.82 | 1.53 | 0.32 | yes |
| whole | whole | −334.9404 | −313.4099 | −0.754 | N–H 1.01, N–H 1.02, N–H 1.03 | N–Sr 2.65, H–Sr 2.73 | 1.40 | 0.32 | yes |
| whole | whole | −334.9195 | −313.4099 | −0.733 | N–H 1.01, N–H 1.02, N–H 1.03 | N–Sr 2.65, H–Sr 2.75 | 1.54 | 0.28 | yes |
| whole | whole | −334.9168 | −313.4099 | −0.730 | N–H 1.01, N–H 1.02, N–H 1.03 | N–Sr 2.65, H–Sr 2.81 | 1.62 | 0.30 | yes |
| whole | whole | −334.9149 | −313.4099 | −0.728 | N–H 1.02, N–H 1.02, N–H 1.03 | N–Sr 2.69, H–Sr 2.91 | 1.40 | 0.14 | yes |
| whole | whole | −334.9125 | −313.4099 | −0.726 | N–H 1.01, N–H 1.02, N–H 1.02 | N–Sr 2.71, H–Sr 2.99 | 2.12 | 0.11 | yes |
| whole | whole | −334.9016 | −313.4099 | −0.715 | N–H 1.01, N–H 1.02, N–H 1.02 | N–Sr 2.69, H–Sr 3.00 | 2.11 | 0.19 | yes |
| whole | whole | −334.9009 | −313.4099 | −0.714 | N–H 1.01, N–H 1.02, N–H 1.02 | N–Sr 2.69, H–Sr 3.02 | 2.24 | 0.17 | yes |
| whole | whole | −334.8901 | −313.4099 | −0.703 | N–H 1.01, N–H 1.02, N–H 1.02 | N–Sr 2.70, H–Sr 3.06 | 2.26 | 0.11 | yes |
| whole | whole | −334.8894 | −313.4099 | −0.703 | N–H 1.01, N–H 1.02, N–H 1.02 | N–Sr 2.70, H–Sr 2.97 | 2.01 | 0.13 | yes |
| whole | whole | −334.8830 | −313.4099 | −0.696 | N–H 1.01, N–H 1.02, N–H 1.02 | N–Sr 2.71, H–Sr 3.07 | 2.32 | 0.16 | yes |
| whole | whole | −334.8325 | −313.4099 | −0.646 | N–H 1.01, N–H 1.02, N–H 1.02 | N–Sr 2.74, H–Sr 3.14 | 2.40 | 0.13 | yes |

For the most strongly bound try, CO₂, E = −340.9792 − (−313.4099) − (−24.7570) = −2.812 eV.

### The check in DFT

These lowest tries are run as they are in r²SCAN+rVV10, with a dipole correction, a 600 eV cutoff and a 6×6×1 mesh. Forces remain, since DFT relaxes nothing here and the held atoms never moved. For the clean slab VASP printed:

```
       N       E                     dE             d eps       ncg     rms          rms(c)
DAV:   1     0.670290322454E+04    0.67029E+04   -0.33137E+05 14100   0.183E+03
DAV:   2    -0.639426246711E+03   -0.73423E+04   -0.71742E+04 17610   0.746E+02
DAV:   3    -0.154582723637E+04   -0.90640E+03   -0.88709E+03 17835   0.249E+02
DAV:   4    -0.159135015911E+04   -0.45523E+02   -0.43950E+02 18120   0.600E+01
DAV:   5    -0.159487592171E+04   -0.35258E+01   -0.34247E+01 19560   0.142E+01
DAV:   6    -0.159525253240E+04   -0.37661E+00   -0.36770E+00 19995   0.351E+00    0.600E+02
DAV:   7    -0.123175335741E+04    0.36350E+03   -0.47527E+01 16500   0.201E+01    0.402E+02
DAV:   8    -0.122640284994E+04    0.53505E+01   -0.15058E+01 18150   0.960E+00    0.297E+02
DAV:   9    -0.122482517781E+04    0.15777E+01   -0.77779E+01 18360   0.225E+01    0.112E+02
DAV:  10    -0.122555666472E+04   -0.73149E+00   -0.36101E+01 15840   0.149E+01    0.548E+01
DAV:  11    -0.122770789524E+04   -0.21512E+01   -0.11981E+01 15900   0.781E+00    0.521E+01
DAV:  12    -0.122606878680E+04    0.16391E+01   -0.16604E+00 17745   0.304E+00    0.513E+01
DAV:  13    -0.122154032099E+04    0.45285E+01   -0.97878E+00 18855   0.680E+00    0.404E+01
DAV:  14    -0.122183841687E+04   -0.29810E+00   -0.32865E+00 19110   0.366E+00    0.569E+01
DAV:  15    -0.122109206201E+04    0.74635E+00   -0.90738E-01 17670   0.245E+00    0.429E+01
DAV:  16    -0.122067152801E+04    0.42053E+00   -0.44846E-01 17955   0.176E+00    0.383E+01
DAV:  17    -0.122026267186E+04    0.40886E+00   -0.12882E+00 18345   0.307E+00    0.300E+01
DAV:  18    -0.122023941965E+04    0.23252E-01   -0.21887E-01 18810   0.129E+00    0.289E+01
DAV:  19    -0.122022722300E+04    0.12197E-01   -0.18089E-02 19335   0.382E-01    0.255E+01
DAV:  20    -0.122021497791E+04    0.12245E-01   -0.66071E-02 19515   0.570E-01    0.161E+01
DAV:  21    -0.122020968045E+04    0.52975E-02   -0.25212E-02 17400   0.364E-01    0.806E+00
DAV:  22    -0.122020463614E+04    0.50443E-02   -0.57166E-03 18915   0.217E-01    0.432E+00
DAV:  23    -0.122020094153E+04    0.36946E-02   -0.75340E-03 19755   0.218E-01    0.335E+00
DAV:  24    -0.122019844616E+04    0.24954E-02   -0.42194E-03 19380   0.149E-01    0.132E+00
DAV:  25    -0.122019785035E+04    0.59582E-03   -0.56115E-04 15660   0.603E-02    0.118E+00
DAV:  26    -0.122019622271E+04    0.16276E-02   -0.95317E-04 14655   0.760E-02    0.109E+00
DAV:  27    -0.122019405716E+04    0.21655E-02   -0.18497E-03 16410   0.103E-01    0.503E-01
DAV:  28    -0.122019323152E+04    0.82564E-03   -0.44956E-04 13470   0.566E-02    0.247E-01
DAV:  29    -0.122019290644E+04    0.32508E-03   -0.11080E-04 10995   0.289E-02    0.275E-01
DAV:  30    -0.122019186659E+04    0.10399E-02   -0.44875E-04 12345   0.439E-02    0.172E-01
DAV:  31    -0.122019071028E+04    0.11563E-02   -0.11957E-03 14130   0.585E-02    0.443E-01
DAV:  32    -0.122019050725E+04    0.20304E-03   -0.16731E-04 10980   0.268E-02    0.275E-01
DAV:  33    -0.122019031844E+04    0.18880E-03   -0.43541E-05  9075   0.190E-02    0.125E-01
DAV:  34    -0.122019011977E+04    0.19867E-03   -0.20447E-04 10710   0.306E-02    0.976E-02
DAV:  35    -0.122019014006E+04   -0.20284E-04   -0.24567E-04 11280   0.325E-02
   1 F= -.12201901E+04 E0= -.12201224E+04  d E =-.135425E+00

  FREE ENERGIE OF THE ION-ELECTRON SYSTEM (eV)
  ---------------------------------------------------
  free  energy   TOTEN  =     -1220.19014006 eV

  energy  without entropy=    -1220.05471459  energy(sigma->0) =    -1220.12242732

 dipolmoment           0.000000      0.000000      0.052258 electrons x Angstroem
```

With CO₂:

```
       N       E                     dE             d eps       ncg     rms          rms(c)
DAV:   1    -0.336681168741E+04   -0.33668E+04   -0.16345E+04 22035   0.147E+02    0.379E+02
DAV:   2    -0.201481231082E+05   -0.16781E+05   -0.34592E+05 19890   0.923E+02    0.217E+03
DAV:   3    -0.194367246574E+05    0.71140E+03   -0.26497E+04 19860   0.483E+02    0.124E+03
DAV:   4    -0.803889808644E+04    0.11398E+05   -0.88789E+03 21615   0.248E+02    0.132E+03
DAV:   5    -0.673527296710E+04    0.13036E+04   -0.87751E+03 20640   0.179E+02    0.680E+02
DAV:   6    -0.461437015011E+04    0.21209E+04   -0.89132E+03 20805   0.208E+02    0.501E+02
DAV:   7    -0.445143134895E+04    0.16294E+03   -0.69051E+04 21525   0.242E+02    0.930E+02
DAV:   8    -0.504684336160E+04   -0.59541E+03   -0.13024E+04 18885   0.294E+02    0.907E+02
DAV:   9    -0.508127978642E+04   -0.34436E+02   -0.17336E+03 20925   0.863E+01    0.726E+02
DAV:  10    -0.164782028147E+04    0.34335E+04   -0.12890E+04 22425   0.158E+02    0.926E+02
DAV:  11    -0.210748158482E+04   -0.45966E+03   -0.59855E+03 19335   0.118E+02    0.253E+02
DAV:  12    -0.278497730627E+04   -0.67750E+03   -0.67426E+03 19605   0.117E+02    0.475E+02
DAV:  13    -0.193857121312E+04    0.84641E+03   -0.32207E+03 19065   0.107E+02    0.245E+02
DAV:  14    -0.137844754104E+04    0.56012E+03   -0.63917E+03 19515   0.817E+01    0.197E+02
DAV:  15    -0.149610176542E+04   -0.11765E+03   -0.13467E+03 19440   0.717E+01    0.972E+01
DAV:  16    -0.145650676353E+04    0.39595E+02   -0.27379E+02 19830   0.313E+01    0.102E+02
DAV:  17    -0.146630950650E+04   -0.98027E+01   -0.86076E+01 19695   0.204E+01    0.110E+02
DAV:  18    -0.147778679681E+04   -0.11477E+02   -0.25325E+01 19920   0.846E+00    0.115E+02
DAV:  19    -0.149704622391E+04   -0.19259E+02   -0.14445E+01 19890   0.362E+00    0.119E+02
DAV:  20    -0.150062037606E+04   -0.35742E+01   -0.10482E+00 19200   0.157E+00    0.119E+02
DAV:  21    -0.150978096958E+04   -0.91606E+01   -0.15277E+00 20400   0.197E+00    0.122E+02
DAV:  22    -0.148775882421E+04    0.22022E+02   -0.77162E+00 19965   0.341E+00    0.114E+02
DAV:  23    -0.142430777870E+04    0.63451E+02   -0.60150E+01 20190   0.106E+01    0.880E+01
DAV:  24    -0.137547837881E+04    0.48829E+02   -0.33575E+01 16995   0.976E+00    0.706E+01
DAV:  25    -0.132267838845E+04    0.52800E+02   -0.34975E+01 17505   0.139E+01    0.513E+01
DAV:  26    -0.131257366517E+04    0.10105E+02   -0.20088E+01 20055   0.900E+00    0.570E+01
DAV:  27    -0.130970838493E+04    0.28653E+01   -0.46556E+00 20250   0.460E+00    0.564E+01
DAV:  28    -0.130394096810E+04    0.57674E+01   -0.71794E+00 18825   0.448E+00    0.564E+01
DAV:  29    -0.130353858063E+04    0.40239E+00   -0.73729E+00 19155   0.435E+00    0.537E+01
DAV:  30    -0.129394786692E+04    0.95907E+01   -0.58658E+00 16530   0.363E+00    0.516E+01
DAV:  31    -0.127525524779E+04    0.18693E+02   -0.22557E+01 16245   0.641E+00    0.455E+01
DAV:  32    -0.127213472362E+04    0.31205E+01   -0.10704E+01 19590   0.547E+00    0.477E+01
DAV:  33    -0.127071439576E+04    0.14203E+01   -0.20284E+00 18000   0.250E+00    0.469E+01
DAV:  34    -0.126933511457E+04    0.13793E+01   -0.12948E+00 18255   0.176E+00    0.464E+01
DAV:  35    -0.126641657161E+04    0.29185E+01   -0.16153E+00 19515   0.252E+00    0.450E+01
DAV:  36    -0.126484294485E+04    0.15736E+01   -0.24647E+00 20415   0.273E+00    0.456E+01
DAV:  37    -0.126252235876E+04    0.23206E+01   -0.29643E+00 20280   0.481E+00    0.440E+01
DAV:  38    -0.126176736233E+04    0.75500E+00   -0.11201E+00 19455   0.229E+00    0.429E+01
DAV:  39    -0.126055256005E+04    0.12148E+01   -0.80617E-01 19530   0.208E+00    0.415E+01
DAV:  40    -0.125725530953E+04    0.32973E+01   -0.33642E+00 19425   0.349E+00    0.370E+01
DAV:  41    -0.125571028804E+04    0.15450E+01   -0.99916E-01 19890   0.227E+00    0.352E+01
DAV:  42    -0.125541715375E+04    0.29313E+00   -0.77050E-01 18525   0.160E+00    0.356E+01
DAV:  43    -0.125468446098E+04    0.73269E+00   -0.48179E-01 17760   0.108E+00    0.346E+01
DAV:  44    -0.125298661326E+04    0.16978E+01   -0.55753E-01 20160   0.156E+00    0.340E+01
DAV:  45    -0.125209069800E+04    0.89592E+00   -0.35441E-01 19545   0.130E+00    0.332E+01
DAV:  46    -0.125175587877E+04    0.33482E+00   -0.91245E-02 18795   0.693E-01    0.325E+01
DAV:  47    -0.127408125963E+04   -0.22325E+02   -0.42714E+01 20265   0.148E+01    0.426E+01
DAV:  48    -0.127355246683E+04    0.52879E+00   -0.13945E+01 18855   0.617E+00    0.470E+01
DAV:  49    -0.126690400315E+04    0.66485E+01   -0.36294E+00 18975   0.377E+00    0.428E+01
DAV:  50    -0.126320278193E+04    0.37012E+01   -0.76890E+00 19110   0.228E+00    0.419E+01
DAV:  51    -0.126495434301E+04   -0.17516E+01   -0.69606E-01 17280   0.134E+00    0.415E+01
DAV:  52    -0.126524912629E+04   -0.29478E+00   -0.65641E+00 19365   0.445E+00    0.451E+01
DAV:  53    -0.127020850441E+04   -0.49594E+01   -0.31487E+00 18330   0.324E+00    0.454E+01
DAV:  54    -0.127052778476E+04   -0.31928E+00   -0.11296E+00 18480   0.200E+00    0.451E+01
DAV:  55    -0.127162531384E+04   -0.10975E+01   -0.48443E-01 19140   0.122E+00    0.452E+01
DAV:  56    -0.127215057844E+04   -0.52526E+00   -0.58524E-02 18045   0.572E-01    0.450E+01
DAV:  57    -0.126079183936E+04    0.11359E+02   -0.37871E+01 19935   0.109E+01    0.321E+01
DAV:  58    -0.125735714835E+04    0.34347E+01   -0.11340E+01 18600   0.828E+00    0.299E+01
DAV:  59    -0.126219444797E+04   -0.48373E+01   -0.66188E+00 18345   0.633E+00    0.328E+01
DAV:  60    -0.126781337066E+04   -0.56189E+01   -0.45262E+00 18435   0.406E+00    0.341E+01
DAV:  61    -0.127039188939E+04   -0.25785E+01   -0.11633E+00 18840   0.187E+00    0.337E+01
DAV:  62    -0.128772168392E+04   -0.17330E+02   -0.11895E+01 18345   0.650E+00    0.344E+01
DAV:  63    -0.129910342307E+04   -0.11382E+02   -0.59749E+00 19470   0.540E+00    0.334E+01
DAV:  64    -0.130918261326E+04   -0.10079E+02   -0.25893E+00 19560   0.408E+00    0.320E+01
DAV:  65    -0.131035186156E+04   -0.11692E+01   -0.68293E-01 18300   0.204E+00    0.310E+01
DAV:  66    -0.131134039496E+04   -0.98853E+00   -0.79081E-01 17460   0.213E+00    0.300E+01
DAV:  67    -0.131291290406E+04   -0.15725E+01   -0.69337E-01 18555   0.244E+00    0.286E+01
DAV:  68    -0.130965046766E+04    0.32624E+01   -0.22013E+00 20745   0.332E+00    0.263E+01
DAV:  69    -0.130962352216E+04    0.26946E-01   -0.14323E-01 16185   0.925E-01    0.260E+01
DAV:  70    -0.130941452862E+04    0.20899E+00   -0.34473E-02 19905   0.377E-01    0.261E+01
DAV:  71    -0.130949772905E+04   -0.83200E-01   -0.42389E-03 17505   0.166E-01    0.260E+01
DAV:  72    -0.131125093932E+04   -0.17532E+01   -0.15716E+00 20145   0.309E+00    0.247E+01
DAV:  73    -0.130759717982E+04    0.36538E+01   -0.26485E+00 19395   0.306E+00    0.247E+01
DAV:  74    -0.130710557012E+04    0.49161E+00   -0.21106E-01 17940   0.112E+00    0.250E+01
DAV:  75    -0.130749243449E+04   -0.38686E+00   -0.24275E-02 17190   0.443E-01    0.249E+01
DAV:  76    -0.130641989475E+04    0.10725E+01   -0.16991E-02 17505   0.284E-01    0.248E+01
DAV:  77    -0.128424337146E+04    0.22177E+02   -0.37717E+01 19125   0.106E+01    0.255E+01
DAV:  78    -0.128085616582E+04    0.33872E+01   -0.28251E+00 17550   0.377E+00    0.270E+01
DAV:  79    -0.128123562304E+04   -0.37946E+00   -0.27318E-01 19395   0.123E+00    0.274E+01
DAV:  80    -0.128101214229E+04    0.22348E+00   -0.30829E-01 19260   0.122E+00    0.276E+01
DAV:  81    -0.128116264120E+04   -0.15050E+00   -0.30468E-02 16350   0.430E-01    0.276E+01
DAV:  82    -0.127983105423E+04    0.13316E+01   -0.34682E+00 19140   0.316E+00    0.275E+01
DAV:  83    -0.127780749250E+04    0.20236E+01   -0.41551E-01 17715   0.158E+00    0.276E+01
DAV:  84    -0.127596943575E+04    0.18381E+01   -0.35450E-01 19335   0.144E+00    0.269E+01
DAV:  85    -0.127236996968E+04    0.35995E+01   -0.15332E+00 19305   0.278E+00    0.260E+01
DAV:  86    -0.126593211822E+04    0.64379E+01   -0.28301E+00 19455   0.290E+00    0.237E+01
DAV:  87    -0.126469435569E+04    0.12378E+01   -0.91977E+00 18180   0.472E+00    0.249E+01
DAV:  88    -0.126235386506E+04    0.23405E+01   -0.24721E+00 18255   0.298E+00    0.228E+01
DAV:  89    -0.125929953758E+04    0.30543E+01   -0.32798E+00 19260   0.305E+00    0.204E+01
DAV:  90    -0.125890275311E+04    0.39678E+00   -0.11482E+00 18720   0.229E+00    0.195E+01
DAV:  91    -0.125883676735E+04    0.65986E-01   -0.31208E-01 19470   0.172E+00    0.192E+01
DAV:  92    -0.125088200439E+04    0.79548E+01   -0.14776E+01 19680   0.741E+00    0.149E+01
DAV:  93    -0.124967005441E+04    0.12119E+01   -0.31447E+00 18345   0.424E+00    0.159E+01
DAV:  94    -0.124864822921E+04    0.10218E+01   -0.12529E+00 18960   0.251E+00    0.142E+01
DAV:  95    -0.124833206751E+04    0.31616E+00   -0.52230E-01 19965   0.180E+00    0.137E+01
DAV:  96    -0.124817260470E+04    0.15946E+00   -0.20284E-01 17505   0.115E+00    0.128E+01
DAV:  97    -0.124821387923E+04   -0.41275E-01   -0.16792E+00 19845   0.290E+00    0.105E+01
DAV:  98    -0.124812244366E+04    0.91436E-01   -0.73179E-01 18840   0.222E+00    0.104E+01
DAV:  99    -0.124824017656E+04   -0.11773E+00   -0.11539E+00 16695   0.147E+00    0.990E+00
DAV: 100    -0.124803726211E+04    0.20291E+00   -0.56513E-01 17415   0.123E+00    0.930E+00
DAV: 101    -0.124803713901E+04    0.12310E-03   -0.29967E+00 17265   0.157E+00    0.848E+00
DAV: 102    -0.124821607318E+04   -0.17893E+00   -0.13932E+00 20280   0.279E+00    0.903E+00
DAV: 103    -0.124810869166E+04    0.10738E+00   -0.14194E+00 18015   0.218E+00    0.779E+00
DAV: 104    -0.124791240293E+04    0.19629E+00   -0.54848E-01 17850   0.135E+00    0.760E+00
DAV: 105    -0.124782228276E+04    0.90120E-01   -0.24011E-01 17340   0.775E-01    0.669E+00
DAV: 106    -0.124777232664E+04    0.49956E-01   -0.10513E-01 18945   0.596E-01    0.641E+00
DAV: 107    -0.124779017215E+04   -0.17846E-01   -0.81985E-02 20355   0.704E-01    0.702E+00
DAV: 108    -0.124783807408E+04   -0.47902E-01   -0.20751E-01 19455   0.938E-01    0.728E+00
DAV: 109    -0.124775601956E+04    0.82055E-01   -0.86311E-01 18450   0.884E-01    0.764E+00
DAV: 110    -0.124788436546E+04   -0.12835E+00   -0.76840E-01 17655   0.747E-01    0.805E+00
DAV: 111    -0.124779970187E+04    0.84664E-01   -0.15488E+00 17280   0.735E-01    0.844E+00
DAV: 112    -0.124787771817E+04   -0.78016E-01   -0.78376E-01 18030   0.650E-01    0.857E+00
DAV: 113    -0.124780949109E+04    0.68227E-01   -0.19859E-01 18300   0.796E-01    0.876E+00
DAV: 114    -0.124794258904E+04   -0.13310E+00   -0.21971E-01 19335   0.488E-01    0.890E+00
DAV: 115    -0.124795299111E+04   -0.10402E-01   -0.13681E-02 17340   0.190E-01    0.873E+00
DAV: 116    -0.124793785367E+04    0.15137E-01   -0.25639E-03 17190   0.784E-02    0.872E+00
DAV: 117    -0.124787015454E+04    0.67699E-01   -0.21143E-01 19290   0.692E-01    0.871E+00
DAV: 118    -0.124781443541E+04    0.55719E-01   -0.80724E-02 18000   0.571E-01    0.833E+00
DAV: 119    -0.124779720449E+04    0.17231E-01   -0.64467E-02 19770   0.626E-01    0.792E+00
DAV: 120    -0.124777315132E+04    0.24053E-01   -0.56162E-01 17670   0.624E-01    0.730E+00
DAV: 121    -0.124778806353E+04   -0.14912E-01   -0.51395E-02 19080   0.596E-01    0.694E+00
DAV: 122    -0.124889178492E+04   -0.11037E+01   -0.38802E+00 18060   0.222E+00    0.718E+00
DAV: 123    -0.124837756022E+04    0.51422E+00   -0.51957E-01 16290   0.126E+00    0.469E+00
DAV: 124    -0.124859230211E+04   -0.21474E+00   -0.42041E-01 17565   0.116E+00    0.407E+00
DAV: 125    -0.124766613152E+04    0.92617E+00   -0.49263E+00 18315   0.150E+00    0.226E+00
DAV: 126    -0.124794242296E+04   -0.27629E+00   -0.11531E+00 16365   0.177E+00    0.306E+00
DAV: 127    -0.124773741840E+04    0.20500E+00   -0.46553E-01 17625   0.851E-01    0.266E+00
DAV: 128    -0.124770270605E+04    0.34712E-01   -0.15963E-01 17220   0.903E-01    0.173E+00
DAV: 129    -0.124766596219E+04    0.36744E-01   -0.18551E-01 16410   0.548E-01    0.134E+00
DAV: 130    -0.124769027742E+04   -0.24315E-01   -0.42425E-02 17190   0.404E-01    0.149E+00
DAV: 131    -0.124770905361E+04   -0.18776E-01   -0.28096E-02 16965   0.234E-01    0.150E+00
DAV: 132    -0.124771003001E+04   -0.97639E-03   -0.35716E-02 17040   0.270E-01    0.122E+00
DAV: 133    -0.124771888047E+04   -0.88505E-02   -0.17721E-02 17310   0.177E-01    0.108E+00
DAV: 134    -0.124772796729E+04   -0.90868E-02   -0.10556E-02 15090   0.130E-01    0.981E-01
DAV: 135    -0.124772770233E+04    0.26497E-03   -0.15846E-02 13740   0.137E-01    0.759E-01
DAV: 136    -0.124773126393E+04   -0.35616E-02   -0.52645E-03 13980   0.900E-02    0.711E-01
DAV: 137    -0.124773068575E+04    0.57818E-03   -0.26578E-03 14385   0.684E-02    0.573E-01
DAV: 138    -0.124773173643E+04   -0.10507E-02   -0.54760E-04 13875   0.478E-02    0.495E-01
DAV: 139    -0.124773199054E+04   -0.25411E-03   -0.24819E-03 13035   0.675E-02    0.367E-01
DAV: 140    -0.124773299035E+04   -0.99981E-03   -0.64944E-04 12840   0.476E-02    0.305E-01
DAV: 141    -0.124773312291E+04   -0.13257E-03   -0.11276E-04 10350   0.303E-02    0.281E-01
DAV: 142    -0.124773362846E+04   -0.50554E-03   -0.12898E-04 10845   0.276E-02    0.247E-01
DAV: 143    -0.124773392011E+04   -0.29166E-03   -0.64918E-05  9840   0.203E-02    0.242E-01
DAV: 144    -0.124773418585E+04   -0.26574E-03   -0.55115E-05 10290   0.176E-02    0.215E-01
DAV: 145    -0.124773472311E+04   -0.53726E-03   -0.15061E-04 10860   0.222E-02    0.157E-01
DAV: 146    -0.124773496520E+04   -0.24210E-03   -0.38655E-05 10185   0.191E-02    0.129E-01
DAV: 147    -0.124773516842E+04   -0.20322E-03   -0.40873E-05  9930   0.167E-02    0.936E-02
DAV: 148    -0.124773534546E+04   -0.17704E-03   -0.64640E-05 10725   0.175E-02    0.606E-02
DAV: 149    -0.124773547872E+04   -0.13326E-03   -0.46574E-05 10395   0.169E-02    0.363E-02
DAV: 150    -0.124773553006E+04   -0.51341E-04   -0.24629E-05  9435   0.143E-02    0.138E-02
DAV: 151    -0.124773555367E+04   -0.23602E-04   -0.11410E-05  9090   0.116E-02
   1 F= -.12477356E+04 E0= -.12476729E+04  d E =-.125314E+00

  FREE ENERGIE OF THE ION-ELECTRON SYSTEM (eV)
  ---------------------------------------------------
  free  energy   TOTEN  =     -1247.73555367 eV

  energy  without entropy=    -1247.61023996  energy(sigma->0) =    -1247.67289681

 dipolmoment           0.000000      0.000000     -0.119110 electrons x Angstroem

 POSITION                                       TOTAL-FORCE (eV/Angst)
 -----------------------------------------------------------------------------------
      3.84408      5.76562     23.29460        -0.002147     -0.078751     -0.368879
      3.26323      4.76728     23.85124         0.032492      0.012311      0.243867
      4.91503      6.25575     23.84048        -0.011506     -0.029053      0.224732
      3.53929      3.32840      8.25239         0.028405      0.009378     -0.107489
      0.35415      6.67048      8.26300         0.054321      0.008103     -0.020678
      4.48141      1.96750     23.31393        -0.018145      0.058472     -0.026584
      0.85772      5.17630     23.33816         0.007469      0.045004     -0.064830
      0.07915      6.68176     11.68956        -0.085561     -0.003600     -0.250849
      3.12910      6.68619     11.58782         0.092923     -0.018744     -0.261038
      6.28085      3.34287     11.67497         0.331020     -0.010165     -0.273003
      3.38355      3.33924     11.77844        -0.352543      0.006223     -0.274427
      1.60128      1.66393     13.32561         0.024018      0.094703      0.139549
      1.60120      5.01926     13.32612         0.036587     -0.090138      0.117815
      6.34910      3.34118     14.78683         0.048583      0.035673     -0.148223
      3.28389      3.34128     14.78738        -0.186237      0.025574     -0.125313
      0.08046      6.68572     14.94288         0.109947      0.015147      0.024454
      3.12322      6.68554     14.94313         0.113588     -0.018347     -0.011247
      4.81726      1.67239     16.50629         0.040455      0.046287     -0.067243
      4.81753      5.01038     16.50744        -0.041058     -0.050283     -0.055391
      3.19202      6.68354     18.02073         0.206528     -0.174546      0.475317
      0.01274      6.68426     18.02134        -0.148006      0.091601     -0.258556
      3.25365      3.34287     18.09638         0.017166      0.195868     -0.264327
      6.38131      3.34288     18.09716        -0.041452     -0.158799      0.165492
      1.68635      1.63220     19.70683        -0.498005      0.371762     -0.015341
      1.55029      5.04468     19.69598         0.095559     -0.199338     -0.001625
      4.73987      1.64898     19.78146         0.251674      0.002873     -0.099841
      4.87806      5.00090     19.86294        -0.010823     -0.082645     -0.126327
      1.63327      4.77982     10.31616         0.008129      0.104312      0.081419
      1.62279      1.89134     10.32015         0.032727     -0.087871      0.052652
      4.84276      5.18417     10.23554         0.034187     -0.072001      0.185035
      4.85106      1.49233     10.23409         0.012961      0.074699      0.198588
      4.81665      1.42638     13.33285        -0.129889     -0.207998      0.225740
      4.81737      5.25742     13.33347        -0.135645      0.186599      0.249521
      1.60168      4.80827     16.51135        -0.009922      0.044930      0.001593
      1.60197      1.87604     16.51149         0.025263     -0.058364      0.008300
      3.25727      6.43520     21.35814        -0.004751      0.111205      0.149227
      0.04269      0.18113     21.01630         0.013882     -0.131799      0.214491
      3.10036      3.40541     21.02571         0.021120     -0.145373      0.092100
      0.03496      3.18252     21.14194         0.036686      0.077089     -0.028683
 -----------------------------------------------------------------------------------
    total drift:                               -0.000876      0.007130      0.002216
```

For CO₂ alone:

```
  FREE ENERGIE OF THE ION-ELECTRON SYSTEM (eV)
  ---------------------------------------------------
  free  energy   TOTEN  =       -25.19075556 eV

  energy  without entropy=      -25.19075556  energy(sigma->0) =      -25.19075556
```

So E = −1247.6729 − (−1220.1224) − (−25.1908) = −2.360 eV, against PET-MAD's −2.812. The largest force on the molecule's atoms is 0.38 eV/Å.

With H₂O, split:

```
       N       E                     dE             d eps       ncg     rms          rms(c)
DAV:   1     0.682313312261E+04    0.68231E+04   -0.33718E+05 14145   0.186E+03
DAV:   2    -0.613344893356E+03   -0.74365E+04   -0.72750E+04 17475   0.766E+02
DAV:   3    -0.156328954750E+04   -0.94994E+03   -0.93042E+03 18315   0.265E+02
DAV:   4    -0.161452678924E+04   -0.51237E+02   -0.49434E+02 19260   0.665E+01
DAV:   5    -0.161874029211E+04   -0.42135E+01   -0.40789E+01 20220   0.148E+01
DAV:   6    -0.161926496245E+04   -0.52467E+00   -0.50968E+00 20040   0.392E+00    0.599E+02
DAV:   7    -0.125229135941E+04    0.36697E+03   -0.50325E+01 16755   0.205E+01    0.403E+02
DAV:   8    -0.124534222823E+04    0.69491E+01   -0.17742E+01 18570   0.103E+01    0.296E+02
DAV:   9    -0.124168997041E+04    0.36523E+01   -0.95426E+01 18255   0.238E+01    0.113E+02
DAV:  10    -0.124816510592E+04   -0.64751E+01   -0.41896E+01 17610   0.152E+01    0.565E+01
DAV:  11    -0.124869154309E+04   -0.52644E+00   -0.50793E+00 16320   0.480E+00    0.539E+01
DAV:  12    -0.125051506312E+04   -0.18235E+01   -0.12025E+01 18900   0.238E+00    0.549E+01
DAV:  13    -0.125499218590E+04   -0.44771E+01   -0.14158E+00 18285   0.193E+00    0.556E+01
DAV:  14    -0.124787751051E+04    0.71147E+01   -0.21639E+00 17850   0.282E+00    0.472E+01
DAV:  15    -0.123891235873E+04    0.89652E+01   -0.42956E+01 19455   0.132E+01    0.478E+01
DAV:  16    -0.123929363875E+04   -0.38128E+00   -0.52122E+00 17760   0.494E+00    0.562E+01
DAV:  17    -0.123920072413E+04    0.92915E-01   -0.72846E-01 19080   0.202E+00    0.572E+01
DAV:  18    -0.123878683686E+04    0.41389E+00   -0.25347E-01 18105   0.151E+00    0.510E+01
DAV:  19    -0.123803980563E+04    0.74703E+00   -0.21294E+00 18705   0.383E+00    0.307E+01
DAV:  20    -0.123799119567E+04    0.48610E-01   -0.43703E-01 18645   0.185E+00    0.307E+01
DAV:  21    -0.123796653149E+04    0.24664E-01   -0.58087E-02 18135   0.626E-01    0.268E+01
DAV:  22    -0.123794257116E+04    0.23960E-01   -0.27810E-02 18345   0.481E-01    0.237E+01
DAV:  23    -0.123791758726E+04    0.24984E-01   -0.13027E-01 17700   0.948E-01    0.151E+01
DAV:  24    -0.123790822509E+04    0.93622E-02   -0.53381E-02 18870   0.614E-01    0.689E+00
DAV:  25    -0.123790605523E+04    0.21699E-02   -0.12083E-02 18675   0.305E-01    0.592E+00
DAV:  26    -0.123790328747E+04    0.27678E-02   -0.52086E-03 18390   0.166E-01    0.527E+00
DAV:  27    -0.123790143626E+04    0.18512E-02   -0.12288E-02 18570   0.283E-01    0.256E+00
DAV:  28    -0.123790186072E+04   -0.42446E-03   -0.37403E-03 18420   0.151E-01    0.200E+00
DAV:  29    -0.123790091097E+04    0.94975E-03   -0.61865E-04 15345   0.719E-02    0.223E+00
DAV:  30    -0.123789470294E+04    0.62080E-02   -0.33738E-03 16410   0.141E-01    0.126E+00
DAV:  31    -0.123788723456E+04    0.74684E-02   -0.32831E-03 18390   0.143E-01    0.983E-01
DAV:  32    -0.123788305371E+04    0.41808E-02   -0.10035E-03 15225   0.873E-02    0.115E+00
DAV:  33    -0.123787809119E+04    0.49625E-02   -0.11711E-03 15495   0.797E-02    0.122E+00
DAV:  34    -0.123787309079E+04    0.50004E-02   -0.99408E-04 14490   0.742E-02    0.108E+00
DAV:  35    -0.123786767968E+04    0.54111E-02   -0.92602E-04 14985   0.691E-02    0.105E+00
DAV:  36    -0.123785770790E+04    0.99718E-02   -0.38404E-03 15405   0.135E-01    0.894E-01
DAV:  37    -0.123785176350E+04    0.59444E-02   -0.24861E-03 16335   0.102E-01    0.360E-01
DAV:  38    -0.123784922045E+04    0.25431E-02   -0.82434E-04 15120   0.591E-02    0.305E-01
DAV:  39    -0.123784571828E+04    0.35022E-02   -0.14586E-03 15120   0.794E-02    0.290E-01
DAV:  40    -0.123784150982E+04    0.42085E-02   -0.59058E-03 16485   0.155E-01    0.307E-01
DAV:  41    -0.123784096882E+04    0.54100E-03   -0.51603E-03 16920   0.137E-01    0.174E-01
DAV:  42    -0.123784131372E+04   -0.34490E-03   -0.69493E-04 13755   0.536E-02    0.181E-01
DAV:  43    -0.123784240895E+04   -0.10952E-02   -0.92126E-04 14460   0.642E-02    0.142E-01
DAV:  44    -0.123784233143E+04    0.77517E-04   -0.21930E-04 12300   0.379E-02    0.126E-01
DAV:  45    -0.123784321902E+04   -0.88759E-03   -0.22285E-04 11550   0.352E-02    0.105E-01
DAV:  46    -0.123784314189E+04    0.77124E-04   -0.66888E-05 10620   0.314E-02    0.909E-02
DAV:  47    -0.123784363188E+04   -0.48999E-03   -0.15722E-04 12825   0.278E-02    0.805E-02
DAV:  48    -0.123784380021E+04   -0.16832E-03   -0.55327E-05 10710   0.240E-02    0.762E-02
DAV:  49    -0.123784417432E+04   -0.37411E-03   -0.13719E-04 13200   0.273E-02    0.598E-02
DAV:  50    -0.123784445558E+04   -0.28126E-03   -0.38431E-05 10395   0.186E-02    0.585E-02
DAV:  51    -0.123784477098E+04   -0.31540E-03   -0.13658E-04 12420   0.272E-02    0.501E-02
DAV:  52    -0.123784467648E+04    0.94508E-04   -0.23510E-04 13245   0.310E-02    0.316E-02
DAV:  53    -0.123784497821E+04   -0.30174E-03   -0.63952E-05 10965   0.173E-02    0.266E-02
DAV:  54    -0.123784521906E+04   -0.24085E-03   -0.21842E-05  8715   0.127E-02    0.213E-02
DAV:  55    -0.123784545025E+04   -0.23118E-03   -0.29697E-05  8940   0.121E-02    0.149E-02
DAV:  56    -0.123784563179E+04   -0.18154E-03   -0.43839E-05 10365   0.129E-02    0.144E-02
DAV:  57    -0.123784568535E+04   -0.53565E-04   -0.96345E-06  8490   0.102E-02    0.111E-02
DAV:  58    -0.123784574844E+04   -0.63088E-04   -0.12378E-05  8520   0.785E-03    0.974E-03
DAV:  59    -0.123784576391E+04   -0.15472E-04   -0.41719E-06  8025   0.681E-03
   1 F= -.12378458E+04 E0= -.12377816E+04  d E =-.128404E+00

  FREE ENERGIE OF THE ION-ELECTRON SYSTEM (eV)
  ---------------------------------------------------
  free  energy   TOTEN  =     -1237.84576391 eV

  energy  without entropy=    -1237.71736018  energy(sigma->0) =    -1237.78156205

 dipolmoment           0.000000      0.000000     -0.169262 electrons x Angstroem

 POSITION                                       TOTAL-FORCE (eV/Angst)
 -----------------------------------------------------------------------------------
      3.33285      6.51376     25.71232         0.007103     -0.007600     -0.014829
      3.31258      3.32157     22.85830        -0.007278     -0.003000      0.287288
      3.29927      6.54105     24.75233        -0.018170      0.021053      0.203189
      3.53929      3.32840      8.25239         0.030567      0.006465     -0.110505
      0.35415      6.67048      8.26300         0.056861      0.008415     -0.021518
      4.64778      1.25211     23.35661         0.027748      0.091170      0.028896
      1.81447      5.24908     23.38545        -0.025466     -0.066925     -0.031139
      0.07915      6.68176     11.68956        -0.088812     -0.003821     -0.240219
      3.12910      6.68619     11.58782         0.104462     -0.016464     -0.250637
      6.28085      3.34287     11.67497         0.292058     -0.005351     -0.253195
      3.38355      3.33924     11.77844        -0.364508     -0.005354     -0.287609
      1.60128      1.66393     13.32561         0.027846      0.058465      0.131328
      1.60120      5.01926     13.32612         0.037101     -0.062797      0.110135
      6.34910      3.34118     14.78683         0.013719      0.017619     -0.145709
      3.28389      3.34128     14.78738        -0.152193      0.025791     -0.135456
      0.08046      6.68572     14.94288         0.138726     -0.014790      0.045378
      3.12322      6.68554     14.94313         0.088922     -0.005943      0.093965
      4.81726      1.67239     16.50629        -0.017801      0.012917     -0.064511
      4.81753      5.01038     16.50744         0.004867      0.001539      0.033108
      3.19202      6.68354     18.02073         0.107243     -0.042325     -0.300940
      0.01274      6.68426     18.02134        -0.114858     -0.049068      0.044523
      3.25365      3.34287     18.09638         0.133682      0.028602      0.396289
      6.38131      3.34288     18.09716        -0.042082      0.053519     -0.082637
      1.58977      1.70684     19.69816        -0.004212      0.041345      0.075576
      1.59427      4.97953     19.69463        -0.083987     -0.017103      0.043568
      4.84672      1.65984     19.78118         0.078684     -0.015196     -0.078594
      4.84103      5.02136     19.90092         0.024850     -0.035694     -0.228758
      1.63327      4.77982     10.31616         0.026378      0.113805      0.067119
      1.62279      1.89134     10.32015         0.041071     -0.092730      0.034581
      4.84276      5.18417     10.23554         0.026686     -0.074846      0.179769
      4.85106      1.49233     10.23409         0.012711      0.080624      0.192654
      4.81665      1.42638     13.33285        -0.119746     -0.192449      0.229288
      4.81737      5.25742     13.33347        -0.133689      0.160058      0.279034
      1.60168      4.80827     16.51135        -0.019039      0.038679     -0.027516
      1.60197      1.87604     16.51149        -0.031797     -0.015171     -0.051539
      3.13279      0.02173     20.98845        -0.001661      0.002370      0.284500
      0.09301      0.01290     21.14149        -0.018436     -0.000466     -0.206896
      3.22264      3.30648     21.20801        -0.068483     -0.020790     -0.210848
      0.02707      3.32089     21.16187         0.030934     -0.014556     -0.017132
 -----------------------------------------------------------------------------------
    total drift:                               -0.002264      0.015391     -0.000573
```

For H₂O alone:

```
  FREE ENERGIE OF THE ION-ELECTRON SYSTEM (eV)
  ---------------------------------------------------
  free  energy   TOTEN  =       -15.06444121 eV

  energy  without entropy=      -15.06444121  energy(sigma->0) =      -15.06444121
```

So E = −1237.7816 − (−1220.1224) − (−15.0644) = −2.595 eV, against PET-MAD's −2.739. The largest force on the molecule's atoms is 0.29 eV/Å.

With H₂O:

```
       N       E                     dE             d eps       ncg     rms          rms(c)
DAV:   1     0.684079083391E+04    0.68408E+04   -0.33716E+05 14130   0.186E+03
DAV:   2    -0.609425773920E+03   -0.74502E+04   -0.72889E+04 17430   0.766E+02
DAV:   3    -0.155967023087E+04   -0.95024E+03   -0.93059E+03 18330   0.264E+02
DAV:   4    -0.161081433542E+04   -0.51144E+02   -0.49299E+02 19170   0.663E+01
DAV:   5    -0.161506148577E+04   -0.42472E+01   -0.41060E+01 20190   0.148E+01
DAV:   6    -0.161559754040E+04   -0.53605E+00   -0.52061E+00 20220   0.394E+00    0.599E+02
DAV:   7    -0.124894657487E+04    0.36665E+03   -0.50018E+01 16455   0.205E+01    0.403E+02
DAV:   8    -0.124300286618E+04    0.59437E+01   -0.17542E+01 18420   0.102E+01    0.297E+02
DAV:   9    -0.124113717810E+04    0.18657E+01   -0.94195E+01 18375   0.236E+01    0.117E+02
DAV:  10    -0.124267382714E+04   -0.15366E+01   -0.50758E+01 16650   0.161E+01    0.550E+01
DAV:  11    -0.124495934356E+04   -0.22855E+01   -0.15301E+01 16215   0.844E+00    0.507E+01
DAV:  12    -0.124337496351E+04    0.15844E+01   -0.20833E+00 17820   0.338E+00    0.504E+01
DAV:  13    -0.123732643555E+04    0.60485E+01   -0.16993E+01 19095   0.940E+00    0.367E+01
DAV:  14    -0.123772313062E+04   -0.39670E+00   -0.36109E+00 18900   0.406E+00    0.482E+01
DAV:  15    -0.123727771205E+04    0.44542E+00   -0.68955E-01 16635   0.210E+00    0.432E+01
DAV:  16    -0.123677667658E+04    0.50104E+00   -0.62945E-01 18255   0.202E+00    0.385E+01
DAV:  17    -0.123634856741E+04    0.42811E+00   -0.16235E+00 18495   0.333E+00    0.303E+01
DAV:  18    -0.123632986991E+04    0.18697E-01   -0.18500E-01 19275   0.124E+00    0.301E+01
DAV:  19    -0.123630856953E+04    0.21300E-01   -0.30174E-02 18420   0.467E-01    0.254E+01
DAV:  20    -0.123629105368E+04    0.17516E-01   -0.91816E-02 19680   0.589E-01    0.193E+01
DAV:  21    -0.123628748106E+04    0.35726E-02   -0.88796E-02 17925   0.805E-01    0.800E+00
DAV:  22    -0.123628435350E+04    0.31276E-02   -0.73681E-03 19380   0.261E-01    0.557E+00
DAV:  23    -0.123627729693E+04    0.70566E-02   -0.12753E-02 19410   0.286E-01    0.495E+00
DAV:  24    -0.123627258922E+04    0.47077E-02   -0.10129E-02 19320   0.251E-01    0.106E+00
DAV:  25    -0.123627095646E+04    0.16328E-02   -0.25227E-03 18825   0.129E-01    0.854E-01
DAV:  26    -0.123626993563E+04    0.10208E-02   -0.11192E-03 16155   0.887E-02    0.832E-01
DAV:  27    -0.123626815460E+04    0.17810E-02   -0.21267E-03 16410   0.102E-01    0.531E-01
DAV:  28    -0.123626718957E+04    0.96503E-03   -0.65215E-04 14130   0.594E-02    0.470E-01
DAV:  29    -0.123626642923E+04    0.76034E-03   -0.32736E-04 12840   0.365E-02    0.252E-01
DAV:  30    -0.123626514175E+04    0.12875E-02   -0.90243E-04 14745   0.542E-02    0.261E-01
DAV:  31    -0.123626436912E+04    0.77263E-03   -0.60577E-04 13365   0.478E-02    0.148E-01
DAV:  32    -0.123626416915E+04    0.19997E-03   -0.16232E-04 10695   0.309E-02    0.152E-01
DAV:  33    -0.123626406175E+04    0.10740E-03   -0.14550E-04 10425   0.298E-02    0.124E-01
DAV:  34    -0.123626401461E+04    0.47134E-04   -0.10350E-04  9375   0.297E-02    0.103E-01
DAV:  35    -0.123626405580E+04   -0.41183E-04   -0.90651E-05  9870   0.312E-02    0.747E-02
DAV:  36    -0.123626459686E+04   -0.54106E-03   -0.37050E-04 12435   0.432E-02    0.614E-02
DAV:  37    -0.123626560531E+04   -0.10084E-02   -0.30672E-04 10485   0.408E-02    0.664E-02
DAV:  38    -0.123626631759E+04   -0.71228E-03   -0.14204E-04  9225   0.313E-02    0.642E-02
DAV:  39    -0.123626666354E+04   -0.34595E-03   -0.46717E-05  8685   0.245E-02    0.539E-02
DAV:  40    -0.123626727414E+04   -0.61060E-03   -0.82860E-05  9600   0.240E-02    0.683E-02
DAV:  41    -0.123626793074E+04   -0.65660E-03   -0.79933E-05  8940   0.251E-02    0.684E-02
DAV:  42    -0.123626840400E+04   -0.47326E-03   -0.69083E-05  9150   0.210E-02    0.654E-02
DAV:  43    -0.123626863482E+04   -0.23082E-03   -0.33240E-05  8640   0.181E-02    0.853E-02
DAV:  44    -0.123626885571E+04   -0.22089E-03   -0.34608E-05  8940   0.143E-02    0.605E-02
DAV:  45    -0.123626891388E+04   -0.58166E-04   -0.92592E-06  8445   0.114E-02    0.512E-02
DAV:  46    -0.123626899177E+04   -0.77893E-04   -0.11456E-05  8550   0.870E-03    0.353E-02
DAV:  47    -0.123626908570E+04   -0.93930E-04   -0.23469E-05  8685   0.104E-02    0.313E-02
DAV:  48    -0.123626913359E+04   -0.47892E-04   -0.12713E-05  8565   0.792E-03    0.167E-02
DAV:  49    -0.123626913303E+04    0.55671E-06   -0.34494E-06  7410   0.711E-03
   1 F= -.12362691E+04 E0= -.12362003E+04  d E =-.137630E+00

  FREE ENERGIE OF THE ION-ELECTRON SYSTEM (eV)
  ---------------------------------------------------
  free  energy   TOTEN  =     -1236.26913303 eV

  energy  without entropy=    -1236.13150335  energy(sigma->0) =    -1236.20031819

 dipolmoment           0.000000      0.000000      0.029781 electrons x Angstroem

 POSITION                                       TOTAL-FORCE (eV/Angst)
 -----------------------------------------------------------------------------------
      4.82547      5.32605     23.11428        -0.044427     -0.050150     -0.021199
      4.67775      5.07057     24.64172         0.005037     -0.025176      0.004950
      5.19332      5.59752     24.00543         0.050937      0.067630      0.130463
      3.53929      3.32840      8.25239         0.029665      0.008604     -0.111005
      0.35415      6.67048      8.26300         0.054659      0.009346     -0.019539
      4.67504      1.47246     23.29994        -0.016093     -0.001979      0.027462
      1.26123      4.93271     23.29184         0.012354      0.024222     -0.022051
      0.07915      6.68176     11.68956        -0.083007     -0.007206     -0.240852
      3.12910      6.68619     11.58782         0.085251     -0.021559     -0.239726
      6.28085      3.34287     11.67497         0.325093     -0.014844     -0.252308
      3.38355      3.33924     11.77844        -0.372168      0.000840     -0.283853
      1.60128      1.66393     13.32561         0.037801      0.058700      0.112341
      1.60120      5.01926     13.32612         0.013212     -0.065332      0.091408
      6.34910      3.34118     14.78683         0.039100      0.009594     -0.153521
      3.28389      3.34128     14.78738        -0.157738      0.032199     -0.109406
      0.08046      6.68572     14.94288         0.139376     -0.004518      0.074861
      3.12322      6.68554     14.94313         0.071887      0.000120      0.055958
      4.81726      1.67239     16.50629         0.056288      0.043653     -0.016575
      4.81753      5.01038     16.50744        -0.005276     -0.011004      0.107102
      3.19202      6.68354     18.02073         0.080247     -0.210743      0.042678
      0.01274      6.68426     18.02134        -0.105522     -0.059847     -0.035621
      3.25365      3.34287     18.09638         0.124773      0.141306      0.069961
      6.38131      3.34288     18.09716        -0.184717     -0.021352      0.069340
      1.65043      1.69992     19.68392        -0.198868     -0.011493      0.134114
      1.57081      4.96508     19.71404         0.134596      0.048536     -0.088329
      4.75663      1.62948     19.78511         0.198752      0.079120     -0.146276
      4.84208      5.02263     19.92548        -0.042162     -0.000762     -0.205694
      1.63327      4.77982     10.31616         0.014973      0.113953      0.087211
      1.62279      1.89134     10.32015         0.040673     -0.086167      0.052831
      4.84276      5.18417     10.23554         0.029019     -0.077308      0.174797
      4.85106      1.49233     10.23409         0.014819      0.084876      0.192614
      4.81665      1.42638     13.33285        -0.123116     -0.189766      0.218933
      4.81737      5.25742     13.33347        -0.128837      0.161256      0.266720
      1.60168      4.80827     16.51135        -0.028595      0.049611      0.001113
      1.60197      1.87604     16.51149        -0.010935     -0.030298     -0.035027
      3.08987      6.60433     21.15059         0.004384      0.054862     -0.007753
      0.09033      0.10974     21.06495        -0.059569     -0.084749      0.098583
      3.20732      3.39515     21.20482        -0.021843     -0.028620     -0.015029
      6.40123      3.18846     21.15675         0.019978      0.014443     -0.009676
 -----------------------------------------------------------------------------------
    total drift:                               -0.001451     -0.001172      0.001460
```

So E = −1236.2003 − (−1220.1224) − (−15.0644) = −1.013 eV, against PET-MAD's −1.208. The largest force on the molecule's atoms is 0.16 eV/Å.

### Result

| Molecule | PET-MAD (eV) | DFT at that geometry, where checked (eV) | Closest contacts (Å) |
| --- | --- | --- | --- |
| CO₂ | −2.81 | −2.36 | C–Pt 2.13, O–Sr 2.49 |
| H₂O, split | −2.74 | −2.59 | H–Pt 1.65, O–Sr 2.39 |
| CO | −1.84 |  | C–Pt 2.05, O–Sr 2.60 |
| H₂O | −1.21 | −1.01 | O–Sr 2.68, H–Sr 2.84 |
| NH₃ | −0.77 |  | N–Sr 2.70, H–Sr 2.92 |

DFT differs from PET-MAD by +0.45, +0.14 and +0.19 eV. The largest in size, 0.45 eV, is taken as PET-MAD's error bar for the molecules that were checked.

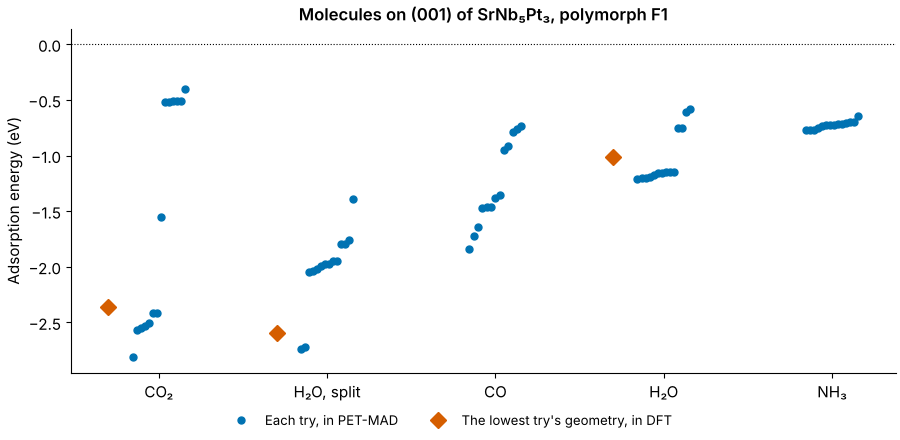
The adsorption energy at the end of each try that counts. Below zero the molecule is bound.

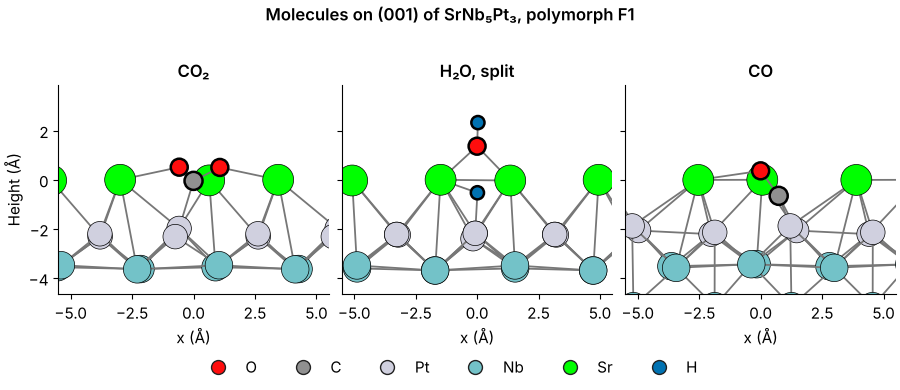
The geometries of the most strongly bound molecules in PET-MAD, seen along y, with a slice of the slab 7.2 Å deep. The molecule's atoms have heavy outlines and are drawn in front, and heights are from the face's outermost atom, which can lie outside the slice.

### Limits

These are static energies at 0 K for one molecule in each cell, with no zero-point energy or entropy. No barrier to splitting was calculated, and a search from random starts can miss the lowest site. Molecules with a spin, such as O₂, were left out, as PET-MAD has none. Spin–orbit coupling is left out, though it is strong in Pt.
